# Simulated properties of TlAgAs3AuO9, polymorph S32 (part 1 of 2)

The nominal charges in TlAgAs3AuO9 are Tl +1, Ag +1, As +5, Au +1 and O -2. A structure search gave the polymorphs and their orderings their names. “The learned potential” is the interatomic potential of that search. PET-MAD and PET-OMat are open learned potentials, and are named wherever they're used. Our DFT code, like VASP, is a plane-wave DFT code. These logs supplement a report on the compound, whose other calculations supply the inputs that aren't derived here.

S32, an ordered state, as relaxed in r²SCAN+rVV10 with no U, in fractional coordinates:
C2/m; a 14.684, b 8.462, c 6.412, α 90.0, β 102.9, γ 90.0
Tl 4i 0.632 0.500 0.023
Ag 4i 0.667 0.000 0.994
As 8j 0.668 0.831 0.496
As 4h 0.000 0.836 0.500
Au 4g 0.000 0.685 0.000
O 4i 0.641 0.000 0.654
O 8j 0.955 0.688 0.675
O 8j 0.785 0.808 0.668
O 4i 0.693 0.000 0.335
O 8j 0.882 0.807 0.345
O 4i 0.977 0.000 0.667
Tl has 6 O at 2.64–2.84 Å; Ag has 2 O at 2.13 Å; As has 6 O at 1.81–1.90 Å; Au has 2 O at 2.04 Å.
By those neighbours, the Tl polyhedra share edges with one another and form isolated groups; no two Ag share an anion; the As polyhedra share edges with one another and form sheets; no two Au share an anion. All the bonds between cations and anions together form a three-dimensional network.

A calculation below may use another cell or other axes, or relax the structure again.

## Elastic constants of TlAgAs3AuO9, polymorph S32

The elastic tensor says how hard the crystal is to deform in each way, and so whether it is mechanically stable, how stiff a polycrystal or a film of it would be, and how fast sound travels in it. It is found here by straining the cell a little, relaxing the atoms and reading the stress.

### The set-up

The calculations are in VASP, with the projector augmented-wave method, plane waves up to 600 eV and r²SCAN+rVV10. The cell has 30 atoms, and its k-mesh is 3×3×3, centred on Γ. There is no spin polarisation or spin–orbit coupling. Every distorted cell keeps that mesh and the same Fourier grids, of which the finer is 96×128×128, so that the errors of the grids cancel between cells. VASP calculates one fixed geometry at a time, which is called a point, and a quasi-Newton optimiser outside it moves the atoms between points, with a first guess at the curvatures that it corrects as it goes. The first point of a run starts from rough orbitals in PBE.

These settings move the minimum a little, so the cell was relaxed again, from where an earlier relaxation had ended, and then the atoms alone. The points' volumes were 388.24, 388.06, 388.06, 388.06 and 388.06 Å³. A soft crystal's stress depends strongly on where its atoms sit, so the limit on forces is 3 meV/Å, or 6 after eight points. VASP's input for the last of these points was:

```
ENCUT = 600
PREC = Normal
LASPH = True
GGA_COMPAT = False
LMAXMIX = 6
LREAL = False
ISIF = 2
ALGO = Normal
EDIFF = 1.5e-06
NELM = 100
NELMIN = 5
NBANDS = 179
ISMEAR = 0
SIGMA = 0.03
NGXF = 96
NGYF = 128
NGZF = 128
NGX = 40
NGY = 54
NGZ = 54
AMIX = 0.4
AMIX_MAG = 0.6
BMIX_MAG = 0.3
AMIN = 0.1
METAGGA = R2SCAN
LUSE_VDW = True
IVDW_NL = 2
BPARAM = 11.95
CPARAM = 0.0093
```

At the first point the electrons settled in these cycles, whose columns are the step, the energy in eV, its change, the change of the band energy, the number of evaluations, and the residuals of the orbitals and of the density:

```
DAV:   1    -0.463555710392E+03   -0.46356E+03   -0.67689E+00  5168   0.206E+01    0.608E+00
DAV:   2    -0.463595809918E+03   -0.40100E-01   -0.83634E-01  5616   0.819E+00    0.389E+00
DAV:   3    -0.463597640989E+03   -0.18311E-02   -0.12924E-01  5968   0.323E+00    0.939E-01
DAV:   4    -0.463598036410E+03   -0.39542E-03   -0.23246E-02  5248   0.211E+00    0.263E-01
DAV:   5    -0.463598802908E+03   -0.76650E-03   -0.11028E-02  6368   0.869E-01    0.961E-02
DAV:   6    -0.463599101697E+03   -0.29879E-03   -0.34478E-03  4736   0.835E-01    0.519E-02
DAV:   7    -0.463599408806E+03   -0.30711E-03   -0.28499E-03  6424   0.275E-01    0.248E-02
DAV:   8    -0.463599457452E+03   -0.48646E-04   -0.50002E-04  5344   0.126E-01    0.125E-02
DAV:   9    -0.463599460677E+03   -0.32242E-05   -0.27726E-05  3992   0.829E-02    0.432E-03
DAV:  10    -0.463599468358E+03   -0.76812E-05   -0.59813E-05  3832   0.301E-02    0.281E-03
DAV:  11    -0.463599469488E+03   -0.11300E-05   -0.38650E-06  3224   0.169E-02
```

For each point the next listing has VASP's last cycle, its energy in eV and its stress, and then the largest force. The stress is in kbar, in the order xx, yy, zz, xy, yz, zx, and is positive in compression. Below, stresses are multiplied by −0.1, to be in GPa and positive in tension, and are put in the order xx, yy, zz, yz, xz, xy.

```
point 1
DAV:  11    -0.463599469488E+03   -0.11300E-05   -0.38650E-06  3224   0.169E-02
   1 F= -.46359947E+03 E0= -.46359947E+03  d E =-.442706E-17
  in kB      -2.92268    -2.87425    -2.97543     0.00000     0.00000     0.12194
  largest force 13.6 meV/Å
point 2
DAV:   8    -0.463599567212E+03   -0.81222E-06   -0.37263E-06  3016   0.236E-02
   1 F= -.46359957E+03 E0= -.46359957E+03  d E =-.465442-112
  in kB      -2.59032    -2.70638    -2.69963     0.00000     0.00000    -0.04832
  largest force 7.3 meV/Å
point 3
DAV:   5    -0.463599571517E+03    0.58510E-06   -0.64843E-07  2168   0.775E-03
   1 F= -.46359957E+03 E0= -.46359957E+03  d E =-.221417E-98
  in kB      -2.66522    -2.76504    -2.76224     0.00000     0.00000    -0.01597
  largest force 7.6 meV/Å
point 4
DAV:   8    -0.463599549129E+03    0.29893E-06   -0.31504E-06  2728   0.187E-02
   1 F= -.46359955E+03 E0= -.46359955E+03  d E =-.142847E-83
  in kB      -2.71759    -2.77842    -2.61604     0.00000     0.00000    -0.00068
  largest force 2.0 meV/Å
point 5
DAV:   5    -0.463599546842E+03   -0.24233E-06   -0.26335E-07  2160   0.546E-03
   1 F= -.46359955E+03 E0= -.46359955E+03  d E =-.196754E-76
  in kB      -2.72150    -2.78807    -2.62117     0.00000     0.00000    -0.00151
  largest force 8.3 meV/Å
```

The last point's cell, and its atoms' positions in Å and forces in eV/Å, follow. The atoms are in the order 18 O, 6 As, 2 Ag, 2 Au and 2 Tl.

```
  volume of cell :      388.06
      direct lattice vectors                 reciprocal lattice vectors
     1.435922787  0.000000000 -6.248282703    -0.000028978 -0.000000000 -0.160050634
     0.000000000 -8.460158133  0.000000000    -0.068110764 -0.118201100 -0.015652588
    -7.341289065  4.230079067  0.001329188    -0.136221528 -0.000000000 -0.031305177

 POSITION                                       TOTAL-FORCE (eV/Angst)
 -----------------------------------------------------------------------------------
     -4.77618     -0.00000     -2.15923         0.001774     -0.000000      0.000162
     -0.19553     -2.64318     -2.03165        -0.000269      0.000136      0.000672
     -2.68045     -1.62201     -2.07217        -0.000580      0.000134     -0.000402
     -3.54528     -0.00000     -4.15541         0.000235     -0.000000      0.000134
     -5.70983      1.58690     -4.21530         0.000269      0.000136     -0.000672
     -0.78697     -1.63529     -4.09098        -0.000595      0.000502     -0.000523
     -2.36009     -4.23008     -2.09154        -0.000235      0.000000     -0.000134
     -5.11839     -2.59479     -2.15598         0.000595     -0.000502      0.000523
     -0.19553     -5.81697     -2.03165        -0.000269     -0.000136      0.000672
     -1.12919     -4.23008     -4.08773        -0.001774     -0.000000     -0.000162
     -3.22491     -2.60807     -4.17478         0.000580     -0.000134      0.000402
     -5.70983     -1.58690     -4.21530         0.000269     -0.000136     -0.000672
      0.13868      0.00000     -2.07816        -0.000129     -0.000000     -0.000188
     -2.68045      1.62201     -2.07217        -0.000580     -0.000134     -0.000402
     -5.11839      2.59479     -2.15598         0.000595      0.000502      0.000523
     -6.04404     -4.23008     -4.16879         0.000129     -0.000000      0.000188
     -0.78697     -6.82487     -4.09098        -0.000595     -0.000502     -0.000523
     -3.22491     -5.85208     -4.17478         0.000580      0.000134      0.000402
     -4.14818     -1.43062     -3.14627        -0.000611     -0.000074      0.001351
     -4.14818      1.43062     -3.14627        -0.000611      0.000074      0.001351
     -1.75719     -5.66070     -3.10068         0.000611     -0.000074     -0.001351
     -1.75719     -2.79945     -3.10068         0.000611      0.000074     -0.001351
      0.71796     -1.38439     -3.12414        -0.000000      0.000153     -0.000000
      0.71796     -7.07577     -3.12414         0.000000     -0.000153      0.000000
     -4.88384      0.00000     -0.03481        -0.005971     -0.000000      0.005731
     -1.02152     -4.23008     -6.21214         0.005971      0.000000     -0.005731
      0.00000     -2.66419      0.00000         0.000000      0.002572     -0.000000
      0.00000     -5.79597      0.00000        -0.000000     -0.002572      0.000000
     -4.00607     -4.23008     -6.10061         0.002000      0.000000      0.001457
     -1.89930     -0.00000     -0.14635        -0.002000      0.000000     -0.001457
 -----------------------------------------------------------------------------------
    total drift:                                0.000000     -0.000000     -0.000000
```

This is the unstrained structure of polymorph S32. Reduced by its symmetry, with the conventional cell in Å and degrees and one atom of each site, it is:

```
C2/m; a 14.683, b 8.460, c 6.411, α 90.0, β 103.0, γ 90.0
Tl 4i 0.632 0.500 0.023
Ag 4i 0.667 0.000 0.994
As 8j 0.668 0.831 0.496
As 4h 0.000 0.836 0.500
Au 4g 0.000 0.685 0.000
O 4i 0.641 0.000 0.654
O 8j 0.955 0.688 0.675
O 8j 0.785 0.808 0.668
O 4i 0.693 0.000 0.335
O 8j 0.882 0.807 0.345
O 4i 0.977 0.000 0.667
Tl has 6 O at 2.64–2.84 Å; Ag has 2 O at 2.13 Å; As has 6 O at 1.81–1.90 Å; Au has 2 O at 2.04 Å.
```

Tensors and directions refer to the frame that has x along a and y along b. In it the conventional cell's vectors, in Å, are:

```
a = 14.6826 0.0000 -0.0027
b = 0.0000 8.4602 0.0000
c = -1.4359 0.0000 6.2483
```

### The strained cells

Hooke's law in Voigt's notation is σ = C ε, where the indices 1 to 6 stand for xx, yy, zz, yz, xz and xy, and a shear is the engineering strain, twice the tensor's entry. The symmetry of this cell leaves 13 independent constants. Each strain gives six stresses, and 4 strains fix them all. Each is taken with both signs, and half the difference of the two stresses is used, which cancels the stress at rest and the term of second order. In each run the first point has the atoms carried along by the strain, and the later ones relax them at a fixed cell. The last geometry is calculated again, from its own orbitals, since the stress settles later than the energy. The forces' change between such repeats is their noise, and can take them a little over the limit.

Strain 1 is ε₁ = 1%.

```
point 1
DAV:  11    -0.463564317889E+03    0.30792E-06   -0.46903E-06  3176   0.157E-02
   1 F= -.46356432E+03 E0= -.46356432E+03  d E =-.834683E-79
  in kB     -31.27077   -10.57442    -8.64545     0.00000     0.00000    -0.88949
  largest force 228.3 meV/Å
point 2
DAV:  11    -0.463574169809E+03   -0.41458E-07   -0.19019E-06  2648   0.136E-02
   1 F= -.46357417E+03 E0= -.46357417E+03  d E =-.222960E-56
  in kB     -23.22349   -10.80954    -5.39302     0.00000    -0.00000    -0.01191
  largest force 15.5 meV/Å
point 3
DAV:   9    -0.463574180388E+03   -0.58747E-06   -0.61883E-06  2960   0.121E-02
   1 F= -.46357418E+03 E0= -.46357418E+03  d E =-.117195E-49
  in kB     -23.71226   -11.07415    -5.35454     0.00000    -0.00000     0.17576
  largest force 14.2 meV/Å
point 4
DAV:   8    -0.463574223706E+03    0.14275E-07   -0.53370E-06  3440   0.228E-02
   1 F= -.46357422E+03 E0= -.46357422E+03  d E =-.338144E-45
  in kB     -23.75486   -11.02282    -5.26788     0.00000    -0.00000     0.23131
  largest force 10.5 meV/Å
point 5
DAV:  14    -0.463574052317E+03    0.26936E-07   -0.11042E-07  2160   0.251E-03
   1 F= -.46357405E+03 E0= -.46357405E+03  d E =-.243130E-40
  in kB     -23.46709   -10.78253    -5.01618     0.00000    -0.00000     0.25955
  largest force 19.4 meV/Å
point 6
DAV:  14    -0.463574239151E+03   -0.61118E-08   -0.11579E-07  2128   0.310E-03
   1 F= -.46357424E+03 E0= -.46357424E+03  d E =-.136882E-37
  in kB     -23.59121   -10.93565    -5.24942     0.00000    -0.00000     0.20350
  largest force 3.2 meV/Å
point 7
DAV:  14    -0.463574225182E+03   -0.13319E-06   -0.45813E-08  1952   0.228E-03
   1 F= -.46357423E+03 E0= -.46357423E+03  d E =-.170808E-36
  in kB     -23.54453   -10.89069    -5.16631     0.00000    -0.00000     0.20166
  largest force 9.4 meV/Å
point 8
DAV:  14    -0.463574237418E+03    0.30996E-07   -0.71338E-08  1944   0.208E-03
   1 F= -.46357424E+03 E0= -.46357424E+03  d E =-.808036E-36
  in kB     -23.57294   -10.91912    -5.21587     0.00000    -0.00000     0.20006
  largest force 0.8 meV/Å
point 9
DAV:  14    -0.463574237242E+03   -0.10521E-07   -0.46953E-09  1920   0.587E-04
   1 F= -.46357424E+03 E0= -.46357424E+03  d E =-.173008E-35
  in kB     -23.57300   -10.91969    -5.21607     0.00000    -0.00000     0.20001
  largest force 2.5 meV/Å
```

The last point's cell, positions and forces are:

```
  volume of cell :      391.94
      direct lattice vectors                 reciprocal lattice vectors
     1.450282000  0.000000000 -6.248282700    -0.000028692  0.000000000 -0.160050635
    -0.000000029 -8.460158100 -0.000000007    -0.067436400 -0.118201101 -0.015652588
    -7.414701986  4.230079075  0.001329203    -0.134872799  0.000000000 -0.031305176

 POSITION                                       TOTAL-FORCE (eV/Angst)
 -----------------------------------------------------------------------------------
     -4.81099      0.00000     -2.15629         0.000178     -0.000000      0.000054
     -0.20166     -2.63976     -2.03129        -0.000081      0.000100      0.000006
     -2.71202     -1.62416     -2.07308         0.000056     -0.000034     -0.000049
     -3.59399      0.00000     -4.15694         0.000062     -0.000000      0.000077
     -5.76276      1.59032     -4.21566         0.000081      0.000100     -0.000006
     -0.79022     -1.63726     -4.08951        -0.000035      0.000072      0.000025
     -2.37043     -4.23008     -2.09001        -0.000062      0.000000     -0.000077
     -5.17420     -2.59282     -2.15745         0.000035     -0.000072     -0.000025
     -0.20166     -5.82040     -2.03129        -0.000081     -0.000100      0.000006
     -1.15343     -4.23008     -4.09066        -0.000178      0.000000     -0.000054
     -3.25240     -2.60592     -4.17388        -0.000056      0.000034      0.000049
     -5.76276     -1.59032     -4.21566         0.000081     -0.000100     -0.000006
      0.15158      0.00000     -2.07585        -0.000094      0.000000     -0.000067
     -2.71202      1.62416     -2.07308         0.000056      0.000034     -0.000049
     -5.17420      2.59282     -2.15745         0.000035      0.000072     -0.000025
     -6.11600     -4.23008     -4.17110         0.000094     -0.000000      0.000067
     -0.79022     -6.82290     -4.08951        -0.000035     -0.000072      0.000025
     -3.25240     -5.85424     -4.17388        -0.000056     -0.000034      0.000049
     -4.18951     -1.43602     -3.14528         0.000072     -0.000092      0.000036
     -4.18951      1.43602     -3.14528         0.000072      0.000092      0.000036
     -1.77491     -5.66610     -3.10167        -0.000072     -0.000092     -0.000036
     -1.77491     -2.79406     -3.10167        -0.000072      0.000092     -0.000036
      0.72514     -1.38844     -3.12414         0.000000      0.000025      0.000000
      0.72514     -7.07172     -3.12414        -0.000000     -0.000025     -0.000000
     -4.94606      0.00000     -0.03523         0.002453     -0.000000      0.000573
     -1.01836     -4.23008     -6.21172        -0.002453      0.000000     -0.000573
     -0.00000     -2.66515     -0.00000         0.000000      0.000244      0.000000
     -0.00000     -5.79501     -0.00000        -0.000000     -0.000244     -0.000000
     -4.03928     -4.23008     -6.09998        -0.000043      0.000000      0.000025
     -1.92514      0.00000     -0.14697         0.000043     -0.000000     -0.000025
 -----------------------------------------------------------------------------------
    total drift:                               -0.000000     -0.000000     -0.000000
```

Strain 1 reversed is ε₁ = −1%.

```
point 1
DAV:  12    -0.463563258518E+03   -0.18530E-06   -0.68909E-06  3472   0.143E-02
   1 F= -.46356326E+03 E0= -.46356326E+03  d E =-.315545E-34
  in kB      27.84813     5.78771     4.01613    -0.00000    -0.00000     1.33157
  largest force 241.2 meV/Å
point 2
DAV:  11    -0.463573045629E+03    0.11867E-06   -0.18583E-06  2552   0.187E-02
   1 F= -.46357305E+03 E0= -.46357305E+03  d E =-.112171E-10
  in kB      18.93023     5.80175     0.37680    -0.00000     0.00000     0.13055
  largest force 17.8 meV/Å
point 3
DAV:   9    -0.463573098478E+03    0.17654E-06   -0.19529E-06  2632   0.894E-03
   1 F= -.46357310E+03 E0= -.46357310E+03  d E =-.829257-102
  in kB      19.35476     6.14393     0.30683    -0.00000     0.00000    -0.24111
  largest force 10.5 meV/Å
point 4
DAV:   7    -0.463573131216E+03   -0.37187E-07   -0.13193E-05  4504   0.274E-02
   1 F= -.46357313E+03 E0= -.46357313E+03  d E =-.164125E-94
  in kB      19.33756     6.08287     0.25018    -0.00000     0.00000    -0.28855
  largest force 12.7 meV/Å
point 5
DAV:  14    -0.463573119352E+03   -0.15716E-08   -0.50319E-08  2112   0.192E-03
   1 F= -.46357312E+03 E0= -.46357312E+03  d E =-.388003E-85
  in kB      19.24999     6.07477     0.33343    -0.00000     0.00000    -0.24389
  largest force 9.0 meV/Å
point 6
DAV:  14    -0.463573126756E+03    0.29067E-07   -0.13240E-07  2064   0.353E-03
   1 F= -.46357313E+03 E0= -.46357313E+03  d E =-.115949E-79
  in kB      19.22368     6.05091     0.26810    -0.00000     0.00000    -0.25486
  largest force 7.5 meV/Å
point 7
DAV:  14    -0.463572979347E+03    0.80108E-08   -0.12702E-07  2160   0.433E-03
   1 F= -.46357298E+03 E0= -.46357298E+03  d E =-.302986E-75
  in kB      19.22715     6.00498    -0.34591    -0.00000     0.00000    -0.36876
  largest force 18.2 meV/Å
point 8
DAV:  14    -0.463573134060E+03   -0.85929E-08   -0.99762E-08  2152   0.386E-03
   1 F= -.46357313E+03 E0= -.46357313E+03  d E =-.152750E-75
  in kB      19.22897     6.02515     0.18479    -0.00000     0.00000    -0.26948
  largest force 5.4 meV/Å
point 9
DAV:  14    -0.463573124589E+03   -0.19107E-07   -0.70368E-08  1944   0.235E-03
   1 F= -.46357312E+03 E0= -.46357312E+03  d E =-.131098E-74
  in kB      19.20761     5.98311     0.08169    -0.00000     0.00000    -0.28442
  largest force 6.7 meV/Å
point 10
DAV:  14    -0.463573134444E+03    0.18357E-07   -0.52353E-08  1920   0.215E-03
   1 F= -.46357313E+03 E0= -.46357313E+03  d E =-.196374E-74
  in kB      19.21778     6.00768     0.15156    -0.00000     0.00000    -0.27545
  largest force 3.5 meV/Å
point 11
DAV:  14    -0.463573134390E+03   -0.90295E-08   -0.25856E-09  1920   0.426E-04
   1 F= -.46357313E+03 E0= -.46357313E+03  d E =-.299798E-74
  in kB      19.21638     6.00677     0.15024    -0.00000     0.00000    -0.27530
  largest force 2.9 meV/Å
```

The last point's cell, positions and forces are:

```
  volume of cell :      384.17
      direct lattice vectors                 reciprocal lattice vectors
     1.421563600 -0.000000000 -6.248282700    -0.000029271  0.000000000 -0.160050635
    -0.000000029 -8.460158100 -0.000000007    -0.068798751 -0.118201101 -0.015652589
    -7.267876185  4.230079075  0.001329203    -0.137597502  0.000000000 -0.031305178

 POSITION                                       TOTAL-FORCE (eV/Angst)
 -----------------------------------------------------------------------------------
     -4.74065      0.00000     -2.16051         0.000008      0.000000     -0.000729
     -0.18893     -2.64669     -2.03219         0.000016      0.000202      0.000050
     -2.64836     -1.62024     -2.07116        -0.000053      0.000151      0.000034
     -3.49686      0.00000     -4.15268         0.000320     -0.000000     -0.000948
     -5.65738      1.58339     -4.21476        -0.000016      0.000202     -0.000050
     -0.78406     -1.63295     -4.09281        -0.000105     -0.000013      0.000067
     -2.34945     -4.23008     -2.09427        -0.000320      0.000000      0.000948
     -5.06225     -2.59713     -2.15414         0.000105      0.000013     -0.000067
     -0.18893     -5.81347     -2.03219         0.000016     -0.000202      0.000050
     -1.10566     -4.23008     -4.08645        -0.000008     -0.000000      0.000729
     -3.19795     -2.60984     -4.17579         0.000053     -0.000151     -0.000034
     -5.65738     -1.58339     -4.21476        -0.000016     -0.000202     -0.000050
      0.12590      0.00000     -2.08037         0.000141     -0.000000      0.000074
     -2.64836      1.62024     -2.07116        -0.000053     -0.000151      0.000034
     -5.06225      2.59713     -2.15414         0.000105     -0.000013     -0.000067
     -5.97221     -4.23008     -4.16658        -0.000141      0.000000     -0.000074
     -0.78406     -6.82721     -4.09281        -0.000105      0.000013      0.000067
     -3.19795     -5.85032     -4.17579         0.000053      0.000151     -0.000034
     -4.10687     -1.42508     -3.14625        -0.000673      0.000033      0.000557
     -4.10687      1.42508     -3.14625        -0.000673     -0.000033      0.000557
     -1.73944     -5.65516     -3.10070         0.000673      0.000033     -0.000557
     -1.73944     -2.80500     -3.10070         0.000673     -0.000033     -0.000557
      0.71078     -1.38015     -3.12414        -0.000000     -0.000136     -0.000000
      0.71078     -7.08001     -3.12414         0.000000      0.000136      0.000000
     -4.82868      0.00000     -0.03306         0.000276      0.000000     -0.001249
     -1.01763     -4.23008     -6.21389        -0.000276     -0.000000      0.001249
     -0.00000     -2.66181     -0.00000         0.000000      0.002939      0.000000
     -0.00000     -5.79835     -0.00000        -0.000000     -0.002939     -0.000000
     -3.97076     -4.23008     -6.10053         0.000598     -0.000000     -0.000468
     -1.87555      0.00000     -0.14643        -0.000598      0.000000      0.000468
 -----------------------------------------------------------------------------------
    total drift:                               -0.000000      0.000000     -0.000000
```

Strain 2 is ε₂ = 1%.

```
point 1
DAV:  10    -0.463566139049E+03    0.35535E-06   -0.49749E-06  2960   0.242E-02
   1 F= -.46356614E+03 E0= -.46356614E+03  d E =-.415390-102
  in kB     -10.67406   -29.86972    -9.58813    -0.00000    -0.00000     1.02546
  largest force 239.6 meV/Å
point 2
DAV:  11    -0.463574878300E+03   -0.30451E-06   -0.23934E-06  2744   0.177E-02
   1 F= -.46357488E+03 E0= -.46357488E+03  d E =-.370736E-66
  in kB     -10.82795   -22.70417    -5.92339    -0.00000    -0.00000    -0.09835
  largest force 11.5 meV/Å
point 3
DAV:   8    -0.463574964471E+03   -0.85990E-06   -0.55769E-06  3432   0.172E-02
   1 F= -.46357496E+03 E0= -.46357496E+03  d E =-.275424E-56
  in kB     -10.91276   -23.06703    -5.88226    -0.00000    -0.00000    -0.34845
  largest force 2.8 meV/Å
point 4
DAV:   5    -0.463574965843E+03    0.26193E-06   -0.37462E-07  2160   0.584E-03
   1 F= -.46357497E+03 E0= -.46357497E+03  d E =-.935470E-52
  in kB     -10.90945   -23.05621    -5.87010    -0.00000    -0.00000    -0.34922
  largest force 11.5 meV/Å
```

The last point's cell, positions and forces are:

```
  volume of cell :      391.94
      direct lattice vectors                 reciprocal lattice vectors
     1.435922800  0.000000000 -6.248282700    -0.000028978  0.000000000 -0.160050635
    -0.000000029 -8.544759700 -0.000000007    -0.068110764 -0.117030792 -0.015652589
    -7.341289085  4.272379875  0.001329203    -0.136221527  0.000000000 -0.031305177

 POSITION                                       TOTAL-FORCE (eV/Angst)
 -----------------------------------------------------------------------------------
     -4.77191      0.00000     -2.15970        -0.001398      0.000000      0.000583
     -0.19845     -2.66023     -2.03002         0.000215     -0.001014      0.001097
     -2.68146     -1.64694     -2.07148        -0.000080      0.000447      0.000267
     -3.54649      0.00000     -4.15434         0.000636     -0.000000     -0.000334
     -5.70691      1.61215     -4.21693        -0.000215     -0.001014     -0.001097
     -0.78476     -1.66084     -4.09095        -0.000935      0.000379     -0.000786
     -2.35887     -4.27238     -2.09261        -0.000636      0.000000      0.000334
     -5.12060     -2.61154     -2.15600         0.000935     -0.000379      0.000786
     -0.19845     -5.88453     -2.03002         0.000215      0.001014      0.001097
     -1.13346     -4.27238     -4.08726         0.001398     -0.000000     -0.000583
     -3.22390     -2.62544     -4.17547         0.000080     -0.000447     -0.000267
     -5.70691     -1.61215     -4.21693        -0.000215      0.001014     -0.001097
      0.14137      0.00000     -2.07902        -0.000699      0.000000      0.000306
     -2.68146      1.64694     -2.07148        -0.000080     -0.000447      0.000267
     -5.12060      2.61154     -2.15600         0.000935      0.000379      0.000786
     -6.04674     -4.27238     -4.16793         0.000699     -0.000000     -0.000306
     -0.78476     -6.88392     -4.09095        -0.000935     -0.000379     -0.000786
     -3.22390     -5.91932     -4.17547         0.000080      0.000447     -0.000267
     -4.14778     -1.44021     -3.14668         0.000350      0.000165     -0.000693
     -4.14778      1.44021     -3.14668         0.000350     -0.000165     -0.000693
     -1.75759     -5.71259     -3.10027        -0.000350      0.000165      0.000693
     -1.75759     -2.83217     -3.10027        -0.000350     -0.000165      0.000693
      0.71796     -1.39276     -3.12414         0.000000      0.002006      0.000000
      0.71796     -7.15200     -3.12414        -0.000000     -0.002006     -0.000000
     -4.89731      0.00000     -0.03546        -0.010801      0.000000     -0.004063
     -1.00805     -4.27238     -6.21150         0.010801     -0.000000      0.004063
     -0.00000     -2.68729     -0.00000        -0.000000     -0.001534     -0.000000
     -0.00000     -5.85747     -0.00000         0.000000      0.001534      0.000000
     -3.99941     -4.27238     -6.09410         0.000089     -0.000000      0.000283
     -1.90595      0.00000     -0.15286        -0.000089      0.000000     -0.000283
 -----------------------------------------------------------------------------------
    total drift:                               -0.000000     -0.000000     -0.000000
```

Strain 2 reversed is ε₂ = −1%.

```
point 1
DAV:  12    -0.463565157307E+03   -0.16423E-06   -0.52923E-06  3232   0.146E-02
   1 F= -.46356516E+03 E0= -.46356516E+03  d E =-.751340E-78
  in kB       5.73138    26.28333     4.90187     0.00000     0.00000    -1.31967
  largest force 259.8 meV/Å
point 2
DAV:  12    -0.463573857678E+03    0.31438E-06   -0.12190E-06  2384   0.108E-02
   1 F= -.46357386E+03 E0= -.46357386E+03  d E =-.141788E-27
  in kB       5.84313    18.30067     1.02230     0.00000     0.00000    -0.03460
  largest force 14.4 meV/Å
point 3
DAV:   9    -0.463573897262E+03   -0.10542E-05   -0.10569E-05  3480   0.138E-02
   1 F= -.46357390E+03 E0= -.46357390E+03  d E =-.723798E-19
  in kB       6.09722    18.70639     1.12157     0.00000     0.00000     0.39288
  largest force 2.6 meV/Å
point 4
DAV:   5    -0.463573895783E+03   -0.15756E-06   -0.28751E-07  2120   0.556E-03
   1 F= -.46357390E+03 E0= -.46357390E+03  d E =-.196784E-16
  in kB       6.08975    18.70210     1.11059     0.00000     0.00000     0.39337
  largest force 16.4 meV/Å
```

The last point's cell, positions and forces are:

```
  volume of cell :      384.17
      direct lattice vectors                 reciprocal lattice vectors
     1.435922800 -0.000000000 -6.248282700    -0.000028978  0.000000000 -0.160050635
    -0.000000029 -8.375556500 -0.000000007    -0.068110764 -0.119395051 -0.015652589
    -7.341289086  4.187778275  0.001329203    -0.136221527  0.000000000 -0.031305177

 POSITION                                       TOTAL-FORCE (eV/Angst)
 -----------------------------------------------------------------------------------
     -4.78059      0.00000     -2.15858         0.000108     -0.000000      0.000461
     -0.19301     -2.62560     -2.03296        -0.000350     -0.000573     -0.001694
     -2.67973     -1.59692     -2.07295         0.001343     -0.000203     -0.001683
     -3.54415      0.00000     -4.15655        -0.000137      0.000000     -0.000072
     -5.71235      1.56218     -4.21399         0.000350     -0.000573      0.001694
     -0.78891     -1.60974     -4.09127        -0.000586      0.001477      0.001955
     -2.36122     -4.18778     -2.09040         0.000137     -0.000000      0.000072
     -5.11645     -2.57804     -2.15569         0.000586     -0.001477     -0.001955
     -0.19301     -5.74996     -2.03296        -0.000350      0.000573     -0.001694
     -1.12478     -4.18778     -4.08837        -0.000108      0.000000     -0.000461
     -3.22563     -2.59086     -4.17400        -0.001343      0.000203      0.001683
     -5.71236     -1.56218     -4.21399         0.000350      0.000573      0.001694
      0.13579      0.00000     -2.07712        -0.000499      0.000000      0.000113
     -2.67973      1.59692     -2.07295         0.001343      0.000203     -0.001683
     -5.11645      2.57804     -2.15569         0.000586      0.001477     -0.001955
     -6.04116     -4.18778     -4.16984         0.000499     -0.000000     -0.000113
     -0.78891     -6.76582     -4.09127        -0.000586     -0.001477      0.001955
     -3.22563     -5.78470     -4.17400        -0.001343     -0.000203      0.001683
     -4.14865     -1.42115     -3.14575        -0.000570      0.001111      0.001335
     -4.14865      1.42115     -3.14575        -0.000570     -0.001111      0.001335
     -1.75672     -5.60893     -3.10121         0.000570      0.001111     -0.001335
     -1.75672     -2.76663     -3.10121         0.000570     -0.001111     -0.001335
      0.71796     -1.37584     -3.12414         0.000000      0.000179      0.000000
      0.71796     -6.99972     -3.12414        -0.000000     -0.000179     -0.000000
     -4.87883      0.00000     -0.03441         0.015504     -0.000000      0.005427
     -1.02654     -4.18778     -6.21255        -0.015504      0.000000     -0.005427
     -0.00000     -2.63785     -0.00000        -0.000000     -0.001859     -0.000000
     -0.00000     -5.73771     -0.00000         0.000000      0.001859      0.000000
     -4.00909     -4.18778     -6.10696        -0.000282      0.000000      0.000519
     -1.89628      0.00000     -0.13999         0.000282     -0.000000     -0.000519
 -----------------------------------------------------------------------------------
    total drift:                                0.000000     -0.000000     -0.000000
```

Strain 3 is ε₃ = 1%, ε₄ = 1.5%.

```
point 1
DAV:  13    -0.463528215099E+03   -0.30733E-06   -0.52194E-06  4520   0.124E-02
   1 F= -.46352822E+03 E0= -.46352822E+03  d E =-.231481-116
  in kB      -8.52105    -9.26721   -42.11946     1.86324   -12.61128    -0.76807
  largest force 378.7 meV/Å
point 2
DAV:  11    -0.463563175500E+03    0.34214E-06   -0.10084E-05  4512   0.542E-02
   1 F= -.46356318E+03 E0= -.46356318E+03  d E =-.255382E-54
  in kB      -5.43061    -5.65296   -26.82245    -0.20190    -3.29382    -0.56200
  largest force 35.3 meV/Å
point 3
DAV:  11    -0.463563635402E+03    0.19059E-06   -0.33471E-06  4064   0.248E-02
   1 F= -.46356364E+03 E0= -.46356364E+03  d E =-.250076E-28
  in kB      -5.15384    -5.69709   -28.24109    -0.48811    -2.93477    -0.58891
  largest force 13.5 meV/Å
point 4
DAV:   9    -0.463563791307E+03   -0.19376E-07   -0.29671E-06  3680   0.190E-02
   1 F= -.46356379E+03 E0= -.46356379E+03  d E =-.111293E-24
  in kB      -5.29941    -5.76663   -28.14282    -0.46402    -3.08745    -0.49435
  largest force 5.7 meV/Å
point 5
DAV:  14    -0.463563796780E+03   -0.94442E-08   -0.67881E-08  2920   0.257E-03
   1 F= -.46356380E+03 E0= -.46356380E+03  d E =-.440795E-21
  in kB      -5.26398    -5.72592   -28.04527    -0.47111    -3.06290    -0.49100
  largest force 2.3 meV/Å
point 6
DAV:  14    -0.463563796803E+03   -0.10186E-09   -0.22358E-09  2824   0.406E-04
   1 F= -.46356380E+03 E0= -.46356380E+03  d E =-.154083E-18
  in kB      -5.26349    -5.72559   -28.04539    -0.47142    -3.06292    -0.49103
  largest force 1.0 meV/Å
```

The last point's cell, positions and forces are:

```
  volume of cell :      391.91
      direct lattice vectors                 reciprocal lattice vectors
     1.435922800 -0.046862100 -6.310765500    -0.000028979  0.001188561 -0.158474801
    -0.000000000 -8.460158100 -0.063451200    -0.068110765 -0.118091446 -0.014620696
    -7.341289100  4.230089100  0.033068100    -0.136221527  0.000232477 -0.030996951

 POSITION                                       TOTAL-FORCE (eV/Angst)
 -----------------------------------------------------------------------------------
     -4.77548     -0.02969     -2.19884         0.000092      0.000222     -0.000115
     -0.19698     -2.66466     -2.05639         0.000049     -0.000033      0.000003
     -2.68434     -1.64505     -2.11678         0.000183     -0.000317     -0.000265
     -3.55151     -0.01656     -4.21094        -0.000249      0.000284      0.000526
     -5.70819      1.57684     -4.24901         0.000117      0.000269      0.000278
     -0.78609     -1.65703     -4.12271         0.000178      0.000079      0.000134
     -2.35386     -4.26037     -2.13021         0.000249     -0.000284     -0.000526
     -5.11927     -2.61991     -2.21844        -0.000178     -0.000079     -0.000134
     -0.19717     -5.85377     -2.09214        -0.000117     -0.000269     -0.000278
     -1.12988     -4.24724     -4.14231        -0.000092     -0.000222      0.000115
     -3.22103     -2.63188     -4.22437        -0.000183      0.000317      0.000265
     -5.70839     -1.61227     -4.28476        -0.000049      0.000033     -0.000003
      0.14624     -0.02729     -2.10399         0.000147     -0.000189     -0.000366
     -2.68279      1.58262     -2.09557        -0.000036      0.000358     -0.000128
     -5.11672      2.56138     -2.17073         0.000006     -0.000272     -0.000467
     -6.05161     -4.24964     -4.23715        -0.000147      0.000189      0.000366
     -0.78864     -6.83831     -4.17042        -0.000006      0.000272      0.000467
     -3.22258     -5.85955     -4.24558         0.000036     -0.000358      0.000128
     -4.14771     -1.45178     -3.20184         0.000436     -0.000051     -0.000532
     -4.14986      1.40606     -3.17926         0.000231     -0.000162     -0.000597
     -1.75551     -5.68299     -3.16188        -0.000231      0.000162      0.000597
     -1.75765     -2.82515     -3.13931        -0.000436      0.000051      0.000532
     -6.62317      2.82326     -3.12600        -0.000046      0.000066     -0.000018
      0.71781     -7.10019     -3.21515         0.000046     -0.000066      0.000018
     -4.89614      0.00413     -0.05198        -0.000315      0.000423     -0.000897
     -1.00923     -4.28106     -6.28917         0.000315     -0.000423      0.000897
      1.43210     -2.70150     -6.32310        -0.000240      0.000740     -0.000037
     -7.33747     -1.57543     -0.01805         0.000240     -0.000740      0.000037
     -4.00327     -4.25658     -6.18184         0.000432      0.000088     -0.000152
     -1.90210     -0.02035     -0.15931        -0.000432     -0.000088      0.000152
 -----------------------------------------------------------------------------------
    total drift:                               -0.000000      0.000000      0.000000
```

Strain 3 reversed is ε₃ = −1%, ε₄ = −1.5%.

```
point 1
DAV:  11    -0.463522282301E+03   -0.12026E-05   -0.65078E-06  4184   0.259E-02
   1 F= -.46352228E+03 E0= -.46352228E+03  d E =-.451109E-79
  in kB       4.17892     5.21354    40.58912    -2.15617    13.90283     0.76120
  largest force 404.8 meV/Å
point 2
DAV:  13    -0.463558881781E+03    0.20063E-06   -0.34538E-06  4032   0.167E-02
   1 F= -.46355888E+03 E0= -.46355888E+03  d E =-.365430E-39
  in kB       0.46303     1.41210    24.08264    -0.08301     4.30616     0.13795
  largest force 42.1 meV/Å
point 3
DAV:   9    -0.463559507807E+03    0.11276E-06   -0.95550E-06  5072   0.527E-02
   1 F= -.46355951E+03 E0= -.46355951E+03  d E =-.215690E-33
  in kB       0.07131     0.95693    24.43342     0.55368     3.56662     0.33975
  largest force 11.8 meV/Å
point 4
DAV:   8    -0.463559551073E+03   -0.12736E-05   -0.83057E-06  5104   0.287E-02
   1 F= -.46355955E+03 E0= -.46355955E+03  d E =-.572690E-31
  in kB       0.20485     1.06182    24.62917     0.52436     3.53334     0.36287
  largest force 6.9 meV/Å
point 5
DAV:  14    -0.463559556442E+03   -0.84692E-08   -0.48501E-08  2944   0.206E-03
   1 F= -.46355956E+03 E0= -.46355956E+03  d E =-.974853E-29
  in kB       0.25130     1.08998    24.68421     0.49129     3.56546     0.37332
  largest force 3.2 meV/Å
point 6
DAV:  14    -0.463559559555E+03   -0.18845E-08   -0.69002E-08  2896   0.219E-03
   1 F= -.46355956E+03 E0= -.46355956E+03  d E =-.248334E-27
  in kB       0.24696     1.09987    24.69865     0.48726     3.58251     0.37821
  largest force 2.1 meV/Å
point 7
DAV:  14    -0.463559559572E+03    0.27649E-09   -0.23003E-09  2776   0.402E-04
   1 F= -.46355956E+03 E0= -.46355956E+03  d E =-.246881E-26
  in kB       0.24838     1.10106    24.69972     0.48743     3.58261     0.37820
  largest force 1.2 meV/Å
```

The last point's cell, positions and forces are:

```
  volume of cell :      384.15
      direct lattice vectors                 reciprocal lattice vectors
     1.435922800  0.046862100 -6.185799900    -0.000028978 -0.001212574 -0.161676493
    -0.000000000 -8.460158100  0.063451200    -0.068110764 -0.118326404 -0.016707107
    -7.341289100  4.230069100 -0.030409700    -0.136221527 -0.000237174 -0.031623188

 POSITION                                       TOTAL-FORCE (eV/Angst)
 -----------------------------------------------------------------------------------
     -4.77764      0.02977     -2.11783        -0.000315      0.000098      0.000225
     -0.19486     -2.62103     -2.00682         0.000118     -0.000030      0.000120
     -2.67682     -1.60145     -2.02689         0.000324      0.000133      0.000098
     -3.53677      0.01614     -4.09515        -0.000056     -0.000262      0.000182
     -5.71064      1.59599     -4.18106         0.000367     -0.000190     -0.000008
     -0.78724     -1.61331     -4.05990        -0.000105      0.000089      0.000215
     -2.36860     -4.19936     -2.05761         0.000056      0.000262     -0.000182
     -5.11813     -2.56991     -2.09286         0.000105     -0.000089     -0.000215
     -0.19472     -5.77922     -1.97170        -0.000367      0.000190      0.000008
     -1.12773     -4.21300     -4.03492         0.000315     -0.000098     -0.000225
     -3.22855     -2.58178     -4.12587        -0.000324     -0.000133     -0.000098
     -5.71050     -1.56219     -4.14593        -0.000118      0.000030     -0.000120
      0.13068      0.02765     -2.05298         0.000116     -0.000029     -0.000018
     -2.67811      1.66339     -2.04820         0.000420     -0.000174     -0.000329
     -5.11988      2.62806     -2.14143        -0.000334      0.000201      0.000543
     -6.03605     -4.21088     -4.09978        -0.000116      0.000029      0.000018
     -0.78549     -6.81129     -4.01133         0.000334     -0.000201     -0.000543
     -3.22725     -5.84661     -4.10456        -0.000420      0.000174      0.000329
     -4.14890     -1.40929     -3.08817        -0.000105     -0.000050      0.000486
     -4.14655      1.45474     -3.11144         0.000064     -0.000187     -0.000675
     -1.75881     -5.63797     -3.04132        -0.000064      0.000187      0.000675
     -1.75647     -2.77394     -3.06459         0.000105      0.000050     -0.000486
      0.71774     -1.36207     -3.08840        -0.000537      0.000198     -0.001091
     -6.62311     -2.82115     -3.06436         0.000537     -0.000198      0.001091
     -4.87283     -0.00446     -0.01406        -0.000787     -0.000161      0.000017
     -1.03254     -4.17877     -6.13869         0.000787      0.000161     -0.000017
     -7.33661      1.55483     -0.01790         0.000170     -0.000244      0.000168
      1.43125     -5.73806     -6.13486        -0.000170      0.000244     -0.000168
     -4.01132     -4.20085     -6.01059        -0.000408      0.000022      0.000018
     -1.89404      0.01762     -0.14217         0.000408     -0.000022     -0.000018
 -----------------------------------------------------------------------------------
    total drift:                                0.000000      0.000000     -0.000000
```

Strain 4 is ε₅ = 1.5%, ε₆ = 1.5%.

```
point 1
DAV:  11    -0.463548301027E+03   -0.99158E-06   -0.64651E-06  4280   0.294E-02
   1 F= -.46354830E+03 E0= -.46354830E+03  d E =-.106205E-22
  in kB      -3.48283    -0.56901    -3.05731   -15.68169     2.19427   -12.57048
  largest force 413.3 meV/Å
point 2
DAV:  12    -0.463578850297E+03    0.10679E-05   -0.33280E-06  4056   0.203E-02
   1 F= -.46357885E+03 E0= -.46357885E+03  d E =-.220921-111
  in kB      -2.61923    -2.76401    -3.03247    -8.78663    -0.01055    -2.63906
  largest force 39.0 meV/Å
point 3
DAV:   9    -0.463579110284E+03    0.23905E-06   -0.21251E-06  3824   0.164E-02
   1 F= -.46357911E+03 E0= -.46357911E+03  d E =-.120051E-82
  in kB      -2.28069    -3.22307    -3.23335    -9.05678    -0.55461    -2.32497
  largest force 24.0 meV/Å
point 4
DAV:   9    -0.463579059879E+03   -0.94884E-06   -0.11040E-05  4928   0.208E-02
   1 F= -.46357906E+03 E0= -.46357906E+03  d E =-.798505E-53
  in kB      -2.17894    -3.33882    -3.15257    -9.02683    -0.80186    -2.12102
  largest force 13.5 meV/Å
point 5
DAV:  14    -0.463579130634E+03   -0.63665E-08   -0.65422E-08  2968   0.248E-03
   1 F= -.46357913E+03 E0= -.46357913E+03  d E =-.147148E-21
  in kB      -2.36131    -3.16634    -3.20837    -8.90592    -0.56733    -2.23644
  largest force 6.1 meV/Å
point 6
DAV:  14    -0.463579146039E+03   -0.53478E-08   -0.54684E-08  2872   0.238E-03
   1 F= -.46357915E+03 E0= -.46357915E+03  d E =-.184333E-18
  in kB      -2.37684    -3.12167    -3.16256    -8.91731    -0.51733    -2.25675
  largest force 3.2 meV/Å
point 7
DAV:  14    -0.463579153008E+03   -0.45184E-08   -0.48484E-08  2800   0.224E-03
   1 F= -.46357915E+03 E0= -.46357915E+03  d E =-.258603E-16
  in kB      -2.35592    -3.17212    -3.19704    -8.95238    -0.53879    -2.23576
  largest force 1.1 meV/Å
point 8
DAV:  14    -0.463579152999E+03   -0.98225E-09   -0.19581E-09  2728   0.380E-04
   1 F= -.46357915E+03 E0= -.46357915E+03  d E =-.105720E-41
  in kB      -2.35479    -3.17106    -3.19546    -8.95232    -0.53879    -2.23552
  largest force 1.1 meV/Å
```

The last point's cell, positions and forces are:

```
  volume of cell :      388.01
      direct lattice vectors                 reciprocal lattice vectors
     1.389060700  0.010769400 -6.237513300     0.001171534 -0.000008787 -0.160059420
    -0.063451200 -8.460158100  0.000000000    -0.067114412 -0.117697743 -0.015149230
    -7.309553500  4.175019400 -0.053730500    -0.136002039  0.001020016 -0.030285162

 POSITION                                       TOTAL-FORCE (eV/Angst)
 -----------------------------------------------------------------------------------
     -4.80952     -0.03188     -2.20180         0.000349      0.000142      0.000170
     -0.24024     -2.64506     -2.03121        -0.000200     -0.000227     -0.000074
     -2.73096     -1.64333     -2.08922         0.000035      0.000913      0.000377
     -3.56020     -0.03239     -4.18715        -0.000326      0.000262      0.000007
     -5.71184      1.54948     -4.26258        -0.000204     -0.000733     -0.000477
     -0.82361     -1.63583     -4.09035         0.000418      0.000024     -0.000029
     -2.42375     -4.24198     -2.10409         0.000326     -0.000262     -0.000007
     -5.16033     -2.63854     -2.20089        -0.000418     -0.000024      0.000029
     -0.27210     -5.82384     -2.02866         0.000204      0.000733      0.000477
     -1.17442     -4.24249     -4.08944        -0.000349     -0.000142     -0.000170
     -3.25298     -2.63104     -4.20203        -0.000035     -0.000913     -0.000377
     -5.74370     -1.62931     -4.26003         0.000200      0.000227      0.000074
      0.11466      0.00675     -2.07343         0.000057      0.000120      0.000239
     -2.69455      1.59576     -2.09493        -0.000242      0.000054     -0.000053
     -5.13258      2.55211     -2.19639        -0.000126      0.000835      0.000620
     -6.09861     -4.28112     -4.21781        -0.000057     -0.000120     -0.000239
     -0.85136     -6.82648     -4.09486         0.000126     -0.000835     -0.000620
     -3.28940     -5.87013     -4.19632         0.000242     -0.000054      0.000053
     -4.18939     -1.46322     -3.18158         0.000374      0.000354      0.000403
     -4.15224      1.39838     -3.18169        -0.000386     -0.000530     -0.000278
     -1.83170     -5.67275     -3.10956         0.000386      0.000530      0.000278
     -1.79456     -2.81115     -3.10967        -0.000374     -0.000354     -0.000403
      0.67752     -1.37933     -3.11969         0.000483      0.000226      0.000081
     -6.66146     -2.89503     -3.17156        -0.000483     -0.000226     -0.000081
     -4.88750     -0.05660     -0.07719        -0.000206     -0.000499      0.000063
     -1.09644     -4.21777     -6.21406         0.000206      0.000499     -0.000063
     -0.02134     -2.66640     -0.00080         0.000041     -0.000110      0.000381
     -5.96261     -1.60797     -6.29045        -0.000041      0.000110     -0.000381
     -4.07756     -4.26278     -6.13462         0.000033     -0.000229     -0.000083
     -1.90639     -0.01159     -0.15662        -0.000033      0.000229      0.000083
 -----------------------------------------------------------------------------------
    total drift:                               -0.000000      0.000000     -0.000000
```

Strain 4 reversed is ε₅ = −1.5%, ε₆ = −1.5%.

```
point 1
DAV:  12    -0.463548886408E+03   -0.74576E-06   -0.39843E-06  4128   0.142E-02
   1 F= -.46354889E+03 E0= -.46354889E+03  d E =-.964213E-93
  in kB      -0.18588    -4.10228    -0.81306    15.26183    -1.82295    12.50397
  largest force 414.8 meV/Å
point 2
DAV:  12    -0.463578841710E+03    0.14702E-05   -0.19205E-06  3728   0.151E-02
   1 F= -.46357884E+03 E0= -.46357884E+03  d E =-.764066E-49
  in kB      -2.28905    -2.54483    -1.98745     8.82210     0.11104     2.93810
  largest force 41.3 meV/Å
point 3
DAV:   9    -0.463579185559E+03   -0.25844E-06   -0.44893E-06  4392   0.322E-02
   1 F= -.46357919E+03 E0= -.46357919E+03  d E =-.124705E-30
  in kB      -2.98940    -2.05968    -1.85410     8.94636     0.49327     2.36325
  largest force 6.9 meV/Å
point 4
DAV:   8    -0.463579196642E+03   -0.12932E-06   -0.37122E-06  4144   0.137E-02
   1 F= -.46357920E+03 E0= -.46357920E+03  d E =-.234001E-20
  in kB      -2.97245    -2.09140    -2.10148     8.96562     0.44562     2.26825
  largest force 10.6 meV/Å
point 5
DAV:  14    -0.463579191528E+03   -0.54206E-08   -0.52833E-08  2944   0.248E-03
   1 F= -.46357919E+03 E0= -.46357919E+03  d E =-.215552E-35
  in kB      -2.95476    -2.11036    -2.03240     8.96737     0.39392     2.27514
  largest force 8.5 meV/Å
point 6
DAV:  14    -0.463579196491E+03   -0.43801E-08   -0.54735E-08  2872   0.260E-03
   1 F= -.46357920E+03 E0= -.46357920E+03  d E =-.218000E-28
  in kB      -2.96646    -2.10408    -1.95757     8.94381     0.41753     2.30955
  largest force 3.2 meV/Å
point 7
DAV:  14    -0.463579199560E+03   -0.80981E-08   -0.42420E-08  2736   0.282E-03
   1 F= -.46357920E+03 E0= -.46357920E+03  d E =-.657561E-27
  in kB      -2.97042    -2.09262    -1.99501     8.95849     0.42366     2.29759
  largest force 1.1 meV/Å
point 8
DAV:  14    -0.463579199562E+03   -0.14552E-10   -0.15842E-09  2728   0.322E-04
   1 F= -.46357920E+03 E0= -.46357920E+03  d E =-.130771E-25
  in kB      -2.97076    -2.09304    -1.99565     8.95799     0.42363     2.29749
  largest force 1.4 meV/Å
```

The last point's cell, positions and forces are:

```
  volume of cell :      388.01
      direct lattice vectors                 reciprocal lattice vectors
     1.482784900 -0.010769400 -6.259052100    -0.001229497 -0.000009221 -0.160059856
     0.063451200 -8.460158100  0.000000000    -0.069122444 -0.118719519 -0.016171007
    -7.373024700  4.285138800  0.056388900    -0.136471668 -0.001023538 -0.032328714

 POSITION                                       TOTAL-FORCE (eV/Angst)
 -----------------------------------------------------------------------------------
     -4.74333      0.03188     -2.11625        -0.000067     -0.000080      0.000120
     -0.15092     -2.64075     -2.03211         0.000064      0.000037      0.000029
     -2.63001     -1.60108     -2.05519         0.000007      0.000074     -0.000029
     -3.52966      0.03213     -4.12284         0.000016      0.000057     -0.000208
     -5.70776      1.62444     -4.16843        -0.000009     -0.000214      0.000221
     -0.75050     -1.63456     -4.09188        -0.000094     -0.000127     -0.000184
     -2.29712     -4.21792     -2.07983        -0.000016     -0.000057      0.000208
     -5.07629     -2.55122     -2.11078         0.000094      0.000127      0.000184
     -0.11903     -5.81023     -2.03423         0.000009      0.000214     -0.000221
     -1.08346     -4.21767     -4.08641         0.000067      0.000080     -0.000120
     -3.19678     -2.58471     -4.14748        -0.000007     -0.000074      0.000029
     -5.67587     -1.54504     -4.17055        -0.000064     -0.000037     -0.000029
      0.16215     -0.00674     -2.08310         0.000009      0.000092      0.000102
     -2.66628      1.64871     -2.04942         0.000230      0.000155      0.000137
     -5.10412      2.63728     -2.11559         0.000085      0.000286     -0.000028
     -5.98894     -4.17904     -4.11956        -0.000009     -0.000092     -0.000102
     -0.72267     -6.82307     -4.08707        -0.000085     -0.000286      0.000028
     -3.16051     -5.83450     -4.15324        -0.000230     -0.000155     -0.000137
     -4.10710     -1.39810     -3.11057        -0.000277     -0.000192      0.000194
     -4.14409      1.46253     -3.11038         0.000007      0.000305      0.000125
     -1.68270     -5.64832     -3.09228        -0.000007     -0.000305     -0.000125
     -1.71969     -2.78769     -3.09209         0.000277      0.000192     -0.000194
     -6.61451      2.89579     -3.07251        -0.000094     -0.000334      0.000095
      0.78773     -7.08157     -3.13015         0.000094      0.000334     -0.000095
     -4.88455      0.05611      0.00833         0.000768      0.001171      0.000074
     -0.94224     -4.24190     -6.21100        -0.000768     -0.001171     -0.000074
     -5.86907      1.61333     -6.20198        -0.000147     -0.000018      0.000042
      0.04228     -5.79912     -0.00068         0.000147      0.000018     -0.000042
     -3.93091     -4.19823     -6.06714        -0.000102     -0.000087      0.000056
     -1.89587      0.01244     -0.13552         0.000102      0.000087     -0.000056
 -----------------------------------------------------------------------------------
    total drift:                               -0.000000     -0.000000     -0.000000
```

### From the stresses to their changes

With a finite basis, VASP's normal stresses carry an offset, which its energies don't, and which falls as one over the volume. It can be read from any strain that changes the volume, provided that both its cells settled and stayed in the same state. Between the two signs, Simpson's rule gives the work per volume as (σ₊ + 4σ₀ + σ₋)·ε/3, and the excess of that over the rise in energy per volume, divided by the change in relative volume, is the offset.

| strain | work (MPa) | rise in energy (MPa) | change in relative volume | offset (GPa) |
| --- | --- | --- | --- | --- |
| 1 | 5.08 | -0.46 | 0.020 | 0.277 |
| 2 | 5.17 | -0.44 | 0.020 | 0.281 |
| 3 | 4.35 | -1.75 | 0.020 | 0.305 |

Their median, 0.281 GPa, times the unstrained volume over the cell's own, is taken off every normal stress from here on. The values span 0.028 GPa. That leaves the unstrained cell with a stress of -0.008 -0.002 -0.018 0.000 0.000 0.000 GPa.

Strain 1. Less the offset, the relaxed stress is 2.080 0.814 0.244 0.000 -0.020 0.000 GPa, and the opposite strain's -2.205 -0.884 -0.298 0.000 0.028 0.000. Half their difference is 2.142 0.849 0.271 0.000 -0.024 0.000 GPa. From the first points, with the atoms clamped, it is 2.959 0.821 0.636 0.000 0.111 0.000 GPa. The atoms relaxed away from where the strain put them. Taking half the difference between the two signs, the root mean square and the largest shift of each element are, in mÅ: O 8.6 and 13.3; As 5.1 and 5.5; Ag 9.9 and 9.9; Au 1.7 and 1.7; Tl 5.8 and 5.8.

Strain 2. Less the offset, the relaxed stress is 0.813 2.028 0.309 0.000 0.035 0.000 GPa, and the opposite strain's -0.892 -2.154 -0.394 0.000 -0.039 0.000. Half their difference is 0.853 2.091 0.352 0.000 0.037 0.000 GPa. From the first points, with the atoms clamped, it is 0.823 2.810 0.727 0.000 -0.117 0.000 GPa. The atoms relaxed away from where the strain put them. Taking half the difference between the two signs, the root mean square and the largest shift of each element are, in mÅ: O 7.8 and 9.6; As 5.0 and 5.4; Ag 9.3 and 9.3; Au 1.9 and 1.9; Tl 8.1 and 8.1.

Strain 3. Less the offset, the relaxed stress is 0.249 0.295 2.527 0.306 0.049 0.047 GPa, and the opposite strain's -0.308 -0.393 -2.753 -0.358 -0.038 -0.049. Half their difference is 0.278 0.344 2.640 0.332 0.043 0.048 GPa. From the first points, with the atoms clamped, it is 0.638 0.727 4.138 1.326 0.076 -0.201 GPa. The atoms relaxed away from where the strain put them. Taking half the difference between the two signs, the root mean square and the largest shift of each element are, in mÅ: O 21.5 and 29.2; As 12.1 and 14.8; Ag 22.4 and 22.4; Au 13.5 and 13.5; Tl 19.7 and 19.7.

Strain 4. Less the offset, the relaxed stress is -0.045 0.037 0.039 0.054 0.224 0.895 GPa, and the opposite strain's 0.017 -0.071 -0.081 -0.042 -0.230 -0.896. Half their difference is -0.031 0.054 0.060 0.048 0.227 0.896 GPa. From the first points, with the atoms clamped, it is 0.165 -0.177 0.112 -0.201 1.254 1.547 GPa. The atoms relaxed away from where the strain put them. Taking half the difference between the two signs, the root mean square and the largest shift of each element are, in mÅ: O 16.2 and 23.0; As 8.4 and 9.9; Ag 20.7 and 20.7; Au 3.1 and 3.1; Tl 6.0 and 6.0.

### Checks

The energies give a second estimate of each strain's stiffness, ε·Cε/|ε|², which owes nothing to the stresses. It can be much noisier, since the number of plane waves changes in steps with the cell, and so is only a check against gross errors. The sag is the work done on a cell, by the trapezoid rule, less its rise in energy, as a mean over the two signs. It is near zero if the response is linear, and large if the atoms or electrons fell into another state.

| strain | stiffness from the stresses (GPa) | from the energies (GPa) | mean sag (meV/atom) | largest shift of an atom (mÅ) | largest stress that the fit misses (GPa) |
| --- | --- | --- | --- | --- | --- |
| 1 | 214.2 | 213.5 | 0.003 | 13.4 | 0.004 |
| 2 | 209.1 | 207.4 | 0.007 | 13.5 | 0.004 |
| 3 | 96.6 | 96.2 | 0.005 | 30.2 | 0.004 |
| 4 | 37.4 | 37.4 | 0.000 | 23.0 | 0.002 |

To test the k-mesh, strain 1's relaxed cells were calculated again on a 4×4×4 mesh, without relaxing further. Less the offset, the stress came out, in GPa, as:

```
strain 1          2.0811 0.8157 0.2449 0.0000 -0.0217 0.0000
strain 1 reversed -2.2033 -0.8828 -0.2978 0.0000 0.0257 0.0000
```

Divided by the strain's smallest component, 1%, the change in half their difference moves a constant by at most 0.02 GPa.

To test the strain's size, strain 4 was repeated at half of it.

For ε₅ = 0.75%, ε₆ = 0.75%, the points were:

```
point 1
DAV:  11    -0.463586911352E+03   -0.65691E-06   -0.77316E-06  4416   0.265E-02
   1 F= -.46358691E+03 E0= -.46358691E+03  d E =-.209581-101
  in kB      -3.22406    -1.69398    -2.90903    -7.78527     1.04853    -6.27736
  largest force 206.2 meV/Å
point 2
DAV:  11    -0.463594518768E+03    0.63519E-07   -0.19806E-06  3752   0.129E-02
   1 F= -.46359452E+03 E0= -.46359452E+03  d E =-.104842E-64
  in kB      -2.67441    -2.74785    -2.91230    -4.39935    -0.01777    -1.37047
  largest force 18.1 meV/Å
point 3
DAV:   8    -0.463594570392E+03   -0.75304E-06   -0.80195E-06  5232   0.306E-02
   1 F= -.46359457E+03 E0= -.46359457E+03  d E =-.209372E-54
  in kB      -2.47430    -2.98804    -2.95252    -4.51041    -0.25930    -1.13553
  largest force 3.4 meV/Å
point 4
DAV:   6    -0.463594553388E+03   -0.88575E-06   -0.76611E-06  5608   0.224E-02
   1 F= -.46359455E+03 E0= -.46359455E+03  d E =-.625134E-48
  in kB      -2.49224    -3.01371    -2.95165    -4.54565    -0.28866    -1.12537
  largest force 11.1 meV/Å
point 5
DAV:  14    -0.463553592886E+03   -0.12082E-05   -0.80493E-06  5416   0.139E-02
   1 F= -.46355359E+03 E0= -.46355359E+03  d E =-.258506E-30
  in kB      -3.30606    -4.86181    -3.35149    -6.72237    -2.47954     0.08696
  largest force 235.1 meV/Å
point 6
DAV:  14    -0.463594406827E+03    0.98546E-06   -0.45970E-06  4688   0.345E-02
   1 F= -.46359441E+03 E0= -.46359441E+03  d E =-.160629E-16
  in kB      -2.57545    -2.98712    -2.98895    -4.60901    -0.31584    -1.12355
  largest force 28.0 meV/Å
point 7
DAV:  14    -0.463594524746E+03   -0.61482E-08   -0.49487E-08  2968   0.235E-03
   1 F= -.46359452E+03 E0= -.46359452E+03  d E =-.417791E-37
  in kB      -2.52547    -3.00798    -2.95754    -4.55183    -0.26776    -1.12824
  largest force 8.1 meV/Å
point 8
DAV:  14    -0.463594537999E+03   -0.11496E-07   -0.21124E-08  2848   0.168E-03
   1 F= -.46359454E+03 E0= -.46359454E+03  d E =-.110801E-33
  in kB      -2.51775    -2.99620    -2.95088    -4.54312    -0.26263    -1.13134
  largest force 8.2 meV/Å
point 9
DAV:  14    -0.463594584006E+03   -0.52896E-08   -0.63691E-08  2968   0.250E-03
   1 F= -.46359458E+03 E0= -.46359458E+03  d E =-.485630E-30
  in kB      -2.48108    -2.97697    -2.96971    -4.46745    -0.21985    -1.15007
  largest force 5.4 meV/Å
point 10
DAV:  14    -0.463594584021E+03   -0.37107E-09   -0.27286E-09  2728   0.436E-04
   1 F= -.46359458E+03 E0= -.46359458E+03  d E =-.491060E-28
  in kB      -2.48124    -2.97718    -2.97012    -4.46741    -0.21976    -1.15023
  largest force 5.2 meV/Å
```

For ε₅ = −0.75%, ε₆ = −0.75%, the points were:

```
point 1
DAV:  11    -0.463586859294E+03   -0.50071E-06   -0.46502E-06  4088   0.301E-02
   1 F= -.46358686E+03 E0= -.46358686E+03  d E =-.116650E-87
  in kB      -1.67219    -3.54712    -1.86985     7.68505    -0.96029     6.25569
  largest force 207.4 meV/Å
point 2
DAV:  10    -0.463594432787E+03    0.19500E-07   -0.10538E-05  5568   0.220E-02
   1 F= -.46359443E+03 E0= -.46359443E+03  d E =-.202486E-50
  in kB      -2.51610    -2.62533    -2.35371     4.40779     0.03955     1.44297
  largest force 18.3 meV/Å
point 3
DAV:   9    -0.463594376066E+03   -0.90260E-06   -0.10222E-05  5248   0.209E-02
   1 F= -.46359438E+03 E0= -.46359438E+03  d E =-.112727E-29
  in kB      -2.83685    -2.40598    -2.19844     4.54954     0.23855     1.10066
  largest force 9.4 meV/Å
point 4
DAV:   8    -0.463594453600E+03   -0.28685E-06   -0.62336E-06  4816   0.230E-02
   1 F= -.46359445E+03 E0= -.46359445E+03  d E =-.109337E-18
  in kB      -2.82603    -2.40748    -2.32366     4.56387     0.23464     1.13897
  largest force 9.7 meV/Å
point 5
DAV:  14    -0.463592012478E+03    0.31338E-07   -0.31225E-07  3048   0.547E-03
   1 F= -.46359201E+03 E0= -.46359201E+03  d E =-.807343E-40
  in kB      -2.76717    -2.55632    -3.05121     4.29844     0.15016     1.51792
  largest force 58.8 meV/Å
point 6
DAV:  14    -0.463594513417E+03   -0.50401E-07   -0.22096E-07  3032   0.399E-03
   1 F= -.46359451E+03 E0= -.46359451E+03  d E =-.447815E-35
  in kB      -2.82083    -2.42406    -2.39677     4.47746     0.21852     1.14249
  largest force 3.7 meV/Å
point 7
DAV:  14    -0.463594506545E+03   -0.27576E-08   -0.31746E-08  2968   0.160E-03
   1 F= -.46359451E+03 E0= -.46359451E+03  d E =-.403138E-32
  in kB      -2.82104    -2.43041    -2.37731     4.48392     0.22025     1.13382
  largest force 1.9 meV/Å
point 8
DAV:  14    -0.463594506549E+03    0.12296E-08   -0.14696E-09  2728   0.325E-04
   1 F= -.46359451E+03 E0= -.46359451E+03  d E =-.755543E-30
  in kB      -2.82186    -2.43136    -2.37817     4.48379     0.22018     1.13389
  largest force 2.9 meV/Å
```

Less the offset, the relaxed stress is -0.032 0.017 0.016 0.022 0.115 0.447 GPa, and the opposite strain's 0.002 -0.037 -0.043 -0.022 -0.113 -0.448. Half their difference is -0.017 0.027 0.030 0.022 0.114 0.448 GPa. Doubled, that is -0.034 0.055 0.059 0.044 0.228 0.895 GPa, against the whole strain's -0.031 0.054 0.060 0.048 0.227 0.896. The difference has a part of 0.0011 GPa that is common to the three normal stresses, and at most 0.0041 GPa besides. The first is read as noise in the pressure, which any strain would have, and over a normal strain of 1% it is 0.11 GPa in a constant. The second holds noise as well as any curvature, and over the whole strain's smallest component, 1.5%, it is 0.28 GPa.

### The tensor

A least-squares fit of a tensor with the crystal's symmetry to all these stresses has 7 to spare. It leaves at most 0.39 GPa unexplained in a constant, and a standard deviation of 0.33 GPa. With the atoms relaxed it is, in GPa:

```
   214.2     85.1     27.5      0.0     -2.2      0.0
    85.1    209.1     34.8      0.0      3.6      0.0
    27.5     34.8    264.0      0.0      4.1      0.0
     0.0      0.0      0.0     22.2      0.0      3.2
    -2.2      3.6      4.1      0.0     15.1      0.0
     0.0      0.0      0.0      3.2      0.0     59.7
```

With the atoms clamped it is:

```
   295.9     82.2     63.7      0.0     11.0      0.0
    82.2    281.0     72.7      0.0    -11.8      0.0
    63.7     72.7    413.8      0.0      7.5      0.0
     0.0      0.0      0.0     88.4      0.0    -13.4
    11.0    -11.8      7.5      0.0     83.6      0.0
     0.0      0.0      0.0    -13.4      0.0    103.1
```

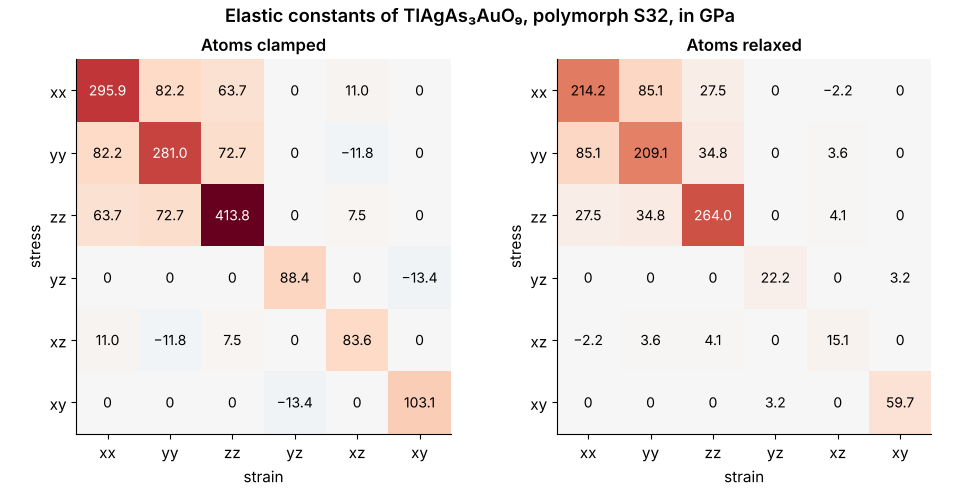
The elastic constants of polymorph S32 in GPa, with the atoms carried along by the strain (left) and after they relax (right). The atoms' own relaxation lowers the six diagonal constants by 26 to 82%.

The error bar of a constant is taken as the root of the summed squares of the fit's scatter, the change with the mesh and the change with the size of the strain, which is √(0.33² + 0.02² + 0.28²) = 0.43 GPa. A constant with an index of 1, 2 or 3 also has the noise in the pressure, which makes √(0.43² + 0.11²) = 0.45 GPa. It covers those alone, as far as the runs here test them. It leaves out the cutoff, the Fourier grids, the limit on forces, the stress left in the unstrained cell, the functional's error and the effect of temperature.

A crystal is mechanically stable if every strain costs energy, which needs all six eigenvalues to be positive in Kelvin's form, where each shear's row and column is multiplied by √2. They are 29.7, 43.8, 119.9, 126.6, 233.8 and 327.4 GPa. It is mechanically stable, since the tensor's least eigenvalue is 29.7 GPa, for a strain in the proportions ε₅ = 1. This tests uniform strains only. The atoms relax within each strained cell's own size and symmetry, so an unstable vibration need not show.

### A polycrystal's moduli

The compliance is the tensor's inverse. In 1/TPa it is:

```
    5.62    -2.26    -0.31     0.00     1.43     0.00
   -2.26     5.81    -0.51     0.00    -1.58     0.00
   -0.31    -0.51     3.90     0.00    -0.98     0.00
    0.00     0.00     0.00    45.50     0.00    -2.44
    1.43    -1.58    -0.98     0.00    67.03     0.00
    0.00     0.00     0.00    -2.44     0.00    16.88
```

Voigt's bound gives every grain the same strain. With A = C₁₁ + C₂₂ + C₃₃ = 687.3, B = C₁₂ + C₁₃ + C₂₃ = 147.4 and D = C₄₄ + C₅₅ + C₆₆ = 97.0 GPa, the bulk modulus is (A + 2B)/9 = 109.1 GPa and the shear modulus (A − B + 3D)/15 = 55.4 GPa. Reuss's bound gives every grain the same stress. The same sums of the compliance are A′ = 15.34, B′ = -3.08 and D′ = 129.41 per TPa, so the bulk modulus is 1/(A′ + 2B′) = 108.9 GPa and the shear modulus 15/(4A′ − 4B′ + 3D′) = 32.5 GPa.

Hill's means of the two bounds are K = 109.0 GPa and G = 43.9 GPa. Young's modulus is then 9KG/(3K + G) = 116.2 GPa, and Poisson's ratio (3K − 2G)/(6K + 2G) = 0.322. The universal index of anisotropy comes from the ratios of the bounds, as 5 × 55.388/32.476 + 109.116/108.884 − 6 = 3.53, where an isotropic solid has 0. The bounds are so far apart that the means are only a rough guide.

Pugh's ratio K/G is 2.48. The larger it is, the more easily the crystal shears for its resistance to compression.

### How it depends on direction

Written with four indices, C_ijkl is the entry of Voigt's matrix, and S_ijkl is that of the compliance above, halved for each of its two pairs of indices that is a shear. Along a unit vector n, Young's modulus is 1/(S_ijkl n_i n_j n_k n_l), and the linear compressibility, by which a pressure shortens that direction, is S_ijkk n_i n_j. The shear modulus and Poisson's ratio also depend on a second direction at right angles, so the table has their ranges. The squares of the three sound speeds are the eigenvalues of C_ijkl n_j n_l over the density. The directions are those of the conventional cell.

| direction | Young's modulus (GPa) | linear compressibility (1/TPa) | shear modulus (GPa) | Poisson's ratio | sound speeds (km/s) |
| --- | --- | --- | --- | --- | --- |
| [1 0 0] | 178.0 | 3.05 | 14.9 to 59.2 | 0.05 to 0.40 | 1.42, 2.82, 5.34 |
| [0 1 0] | 172.0 | 3.05 | 21.9 to 60.0 | 0.03 to 0.44 | 1.71, 2.83, 5.27 |
| [0 0 1] | 141.3 | 3.33 | 18.4 to 22.2 | 0.04 to 0.49 | 1.74, 1.86, 5.77 |
| [1 1 0] | 171.2 | 3.05 | 16.2 to 62.5 | 0.03 to 0.45 | 1.49, 2.88, 5.29 |
| [1 0 1] | 68.8 | 2.62 | 32.5 to 49.5 | 0.18 to 0.64 | 2.71, 2.86, 4.87 |
| [1 0 −1] | 90.0 | 3.44 | 23.0 to 44.9 | 0.13 to 0.56 | 2.40, 2.65, 5.05 |
| [0 1 1] | 73.4 | 3.15 | 30.6 to 72.7 | 0.13 to 0.64 | 2.46, 3.50, 4.55 |
| [1 1 1] | 88.0 | 2.73 | 26.6 to 49.5 | 0.13 to 0.63 | 2.54, 2.80, 4.98 |
| [1 1 −1] | 95.7 | 3.36 | 22.8 to 50.4 | 0.17 to 0.51 | 2.29, 2.76, 5.05 |

Over all directions, given as Cartesian unit vectors, Young's modulus runs from 51.9 GPa along (0.73, 0.00, 0.68) to 257.4 GPa along (0.02, 0.00, 1.00), and the linear compressibility runs from 2.50 per TPa along (0.72, 0.00, 0.70) to 3.64 per TPa along (-0.70, 0.00, 0.72). The shear modulus runs from 14.9 to 99.6 GPa, and Poisson's ratio from 0.02 to 0.78.

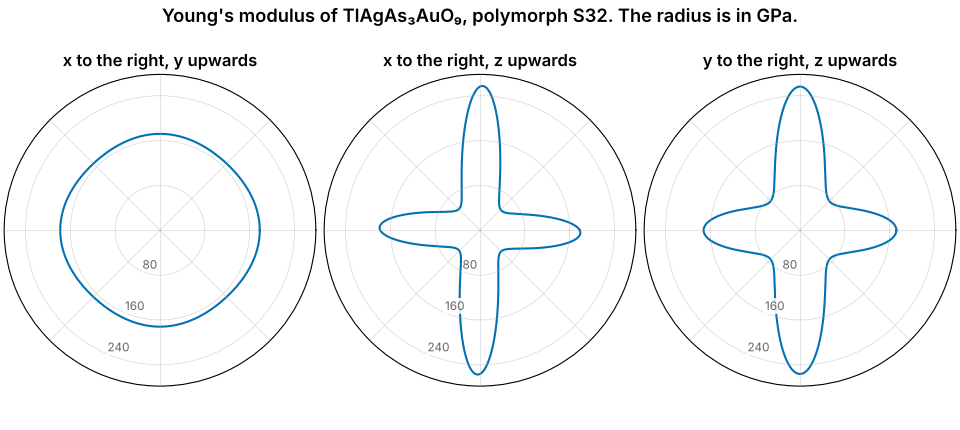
Young's modulus of polymorph S32 along each direction in the three Cartesian planes. An isotropic solid would give three equal circles. Over all directions, in these planes or not, it runs from 51.9 to 257.4 GPa.

### Sound and the Debye temperature

With the standard atomic masses, the cell's 1755.94 u in 388.06 Å³ make a density ρ of 7.514 g/cm³. In a polycrystal the longitudinal speed is √((K + 4G/3)/ρ) = 4.723 km/s and the transverse √(G/ρ) = 2.418 km/s. With these as v_l and v_t, Debye's mean speed is v = [(2/v_t³ + 1/v_l³)/3]^(−1/3) = 2.709 km/s. Averaging the single crystal's own 1/v³ over directions gives 2.578 km/s instead. With 30 atoms in the cell, Debye's wave number is k_D = (6π² N/V)^(1/3) = 1.6605 per Å, and the Debye temperature is ħ k_D v/k_B = 344 K. It governs the lattice's heat capacity at low temperatures, and ignores the optical branches.

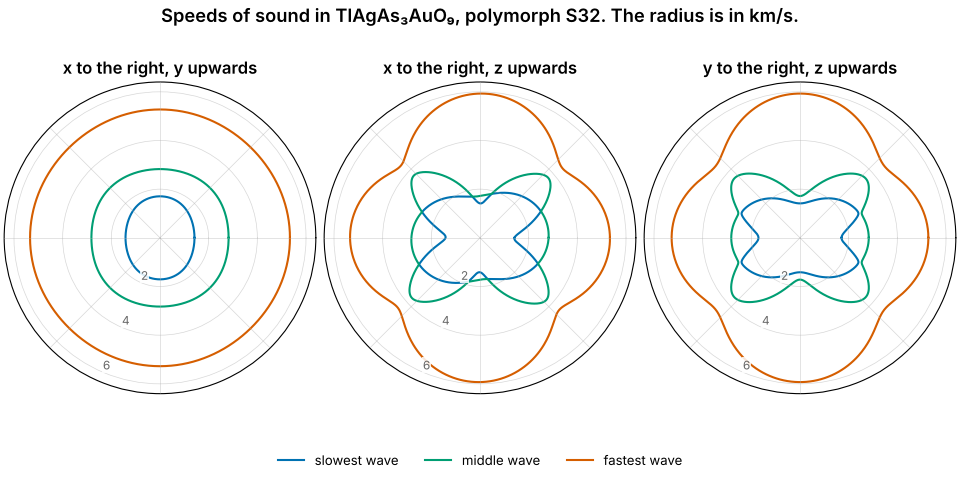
The phase speeds of the three sound waves of polymorph S32 along each direction in the three Cartesian planes. In these planes the slowest falls to 1.41 km/s, and the fastest reaches 5.93 km/s.

For error bars, the working above was repeated on 1,000 tensors. In each, every independent constant was shifted by a Gaussian draw with a standard deviation of 0.43 GPa. The noise in the pressure, 0.11 GPa, was drawn once for all the constants whose indices are both at most 3, and separately for each that has one such index. Half the range that holds the middle 68% of the results gives K = 109.0 ± 0.2 GPa, G = 43.9 ± 0.3 GPa, a Young's modulus of 116.2 ± 0.7 GPa, a Poisson's ratio of 0.322 ± 0.001, a longitudinal speed of 4.72 ± 0.01 km/s, a transverse speed of 2.42 ± 0.01 km/s and a Debye temperature of 344 ± 1 K. These leave out the uncertainty of Hill's mean itself, which the bounds put within ±0.1 GPa for K and ±11.5 GPa for G.

### Films

A film that is held to a substrate has an equal strain e in its plane and no stress on its faces. Its energy per volume is M e², where M is the plane's biaxial modulus, and its strain along the normal is proportional to e. The tensor gives these for the low-index planes:

| plane | biaxial modulus (GPa) | normal strain over e | energy at a misfit of 2% (meV/atom) |
| --- | --- | --- | --- |
| (1 0 0) | 163.0 | -0.96 | 5.3 |
| (0 1 0) | 232.2 | -0.57 | 7.5 |
| (0 0 1) | 289.4 | -0.24 | 9.3 |
| (1 1 0) | 219.0 | -0.65 | 7.1 |
| (1 0 1) | 159.7 | -0.98 | 5.2 |
| (1 0 −1) | 163.1 | -1.05 | 5.3 |
| (0 1 1) | 153.8 | -1.06 | 5.0 |
| (1 1 1) | 152.0 | -1.05 | 4.9 |
| (1 1 −1) | 133.0 | -1.21 | 4.3 |

### How far to trust it

These are the constants of a perfect crystal at 0 K without vibrations. Warming usually softens a crystal, and pores soften a polycrystal much more. No error bar here covers the functional's own error.

## Compression and biaxial strain of TlAgAs3AuO9, polymorph S32

The elastic constants hold for small strains. These calculations go further, to see how the crystal stiffens under pressure, which of its bonds give way, and what it would cost to hold it to a substrate. They also follow its gap.

### The set-up

The settings and the unstrained structure are those of the elastic constants: VASP with plane waves up to 600 eV and r²SCAN+rVV10, in a cell of 30 atoms with a 3×3×3 k-mesh. There is no spin polarisation or spin–orbit coupling. Normal stresses first have the finite basis's offset taken off, which the strained cells put at 0.281 GPa, with tension positive, times the unstrained volume over the cell's own. The unstrained cell keeps a stress of -0.008 -0.002 -0.018 0.000 0.000 0.000 GPa, with tension positive and in the order xx, yy, zz, yz, xz, xy. All pressures, stresses and energies here are counted from the unstrained cell's. A gap is the least over the k-mesh and the two k-points at which an earlier k-mesh had its band edges, so an edge that moved elsewhere, or to another k-point that was equivalent before the strain, would be missed. The k-points are in the calculated cell's reciprocal vectors. A relaxation starts from a guess in the open learned potential PET-OMat, as far as that stays near the start, and DFT takes it to forces under 10 meV/Å, or 20 after eight points. One that doesn't get there may end by repeating its best geometry. For each point the listings have VASP's last cycle, its energy in eV and its stress, and then the largest force. The stress is in kbar, in the order xx, yy, zz, xy, yz, zx, and is positive in compression, so a tenth of the mean of the first three is a pressure in GPa. The unstrained cell's last point was:

```
DAV:   5    -0.463599546842E+03   -0.24233E-06   -0.26335E-07  2160   0.546E-03
   1 F= -.46359955E+03 E0= -.46359955E+03  d E =-.196754E-76
  in kB      -2.72150    -2.78807    -2.62117     0.00000     0.00000    -0.00151
```

The levels, in eV, are:

```
on the mesh  k = 0.3333 0.3333 0.3333  highest filled 3.5744  lowest empty 6.3132
on the mesh  k = 0.0000 0.0000 0.0000  highest filled 2.8497  lowest empty 5.2837
at an edge   k = 0.5000 0.3333 0.3333  highest filled 3.6629  lowest empty 6.6732
at an edge   k = 0.0000 0.0000 0.0000  highest filled 2.8497  lowest empty 5.2837
```

The gap is 5.2837 − 3.6629 = 1.6208 eV.

### Under pressure

At each pressure the cell and the atoms relax to the least enthalpy, E + PV. The cell keeps its atoms and whatever symmetry it has, so a transition that needs a larger or less symmetric one would not show. Space groups are those found within 0.01 Å.

At a target of -1.50 GPa the points were:

```
point 1
DAV:  12    -0.463576363788E+03   -0.48531E-07   -0.33927E-06  3216   0.114E-02
   1 F= -.46357636E+03 E0= -.46357636E+03  d E =-.198452E-35
  in kB     -16.30652   -16.27075   -16.22707    -0.00000     0.00000    -0.18497
  largest force 16.3 meV/Å
point 2
DAV:   9    -0.463573913390E+03   -0.38688E-06   -0.14216E-05  4144   0.253E-02
   1 F= -.46357391E+03 E0= -.46357391E+03  d E =-.619894E-17
  in kB     -17.67354   -17.70486   -17.61113    -0.00000     0.00000    -0.12064
  largest force 8.1 meV/Å
```

The last point's cell, positions and forces are:

```
  volume of cell :      393.59
      direct lattice vectors                 reciprocal lattice vectors
     1.447281038  0.000000000 -6.279078025    -0.000147395 -0.000000000 -0.159293023
    -0.000000000 -8.500560710  0.000000000    -0.067806754 -0.117639299 -0.015628955
    -7.375469716  4.250280355  0.006824553    -0.135613508 -0.000000000 -0.031257910

 POSITION                                       TOTAL-FORCE (eV/Angst)
 -----------------------------------------------------------------------------------
     -4.78637      0.00000     -2.17262        -0.000617     -0.000000      0.000158
     -0.19761     -2.64632     -2.03606         0.000085      0.000072      0.000013
     -2.69400     -1.63150     -2.08622         0.000448      0.001512     -0.000859
     -3.57002      0.00000     -4.17911        -0.001453     -0.000000      0.001465
     -5.73058      1.60396     -4.23619        -0.000085      0.000072     -0.000013
     -0.78565     -1.65048     -4.10150        -0.000178     -0.000210      0.000422
     -2.35817     -4.25028     -2.09314         0.001453      0.000000     -0.001465
     -5.14254     -2.59980     -2.17075         0.000178      0.000210     -0.000422
     -0.19761     -5.85424     -2.03606         0.000085     -0.000072      0.000013
     -1.14182     -4.25028     -4.09964         0.000617      0.000000     -0.000158
     -3.23419     -2.61879     -4.18603        -0.000448     -0.001512      0.000859
     -5.73058     -1.60396     -4.23619        -0.000085     -0.000072     -0.000013
      0.15178      0.00000     -2.09030         0.000843      0.000000     -0.000748
     -2.69400      1.63150     -2.08622         0.000448     -0.001512     -0.000859
     -5.14254      2.59980     -2.17075         0.000178     -0.000210     -0.000422
     -6.07997     -4.25028     -4.18196        -0.000843     -0.000000      0.000748
     -0.78565     -6.85008     -4.10150        -0.000178      0.000210      0.000422
     -3.23419     -5.88178     -4.18603        -0.000448      0.001512      0.000859
     -4.16526     -1.43697     -3.16372         0.001605      0.000759     -0.003053
     -4.16526      1.43697     -3.16372         0.001605     -0.000759     -0.003053
     -1.76293     -5.68725     -3.10853        -0.001605      0.000759      0.003053
     -1.76293     -2.81331     -3.10853        -0.001605     -0.000759      0.003053
      0.72364     -1.38970     -3.13954         0.000000      0.000132     -0.000000
      0.72364     -7.11086     -3.13954         0.000000     -0.000132      0.000000
     -4.92333      0.00000     -0.03939         0.000050      0.000000     -0.008123
     -1.00486     -4.25028     -6.23286        -0.000050     -0.000000      0.008123
      0.00000     -2.67083      0.00000        -0.000000     -0.002087      0.000000
      0.00000     -5.82973      0.00000         0.000000      0.002087     -0.000000
     -4.01246     -4.25028     -6.11893        -0.000223     -0.000000      0.001626
     -1.91573      0.00000     -0.15333         0.000223      0.000000     -0.001626
 -----------------------------------------------------------------------------------
    total drift:                                0.000000     -0.000000     -0.000000
```

The levels, in eV, are:

```
on the mesh  k = 0.3333 0.3333 0.3333  highest filled 3.3802  lowest empty 6.1060
on the mesh  k = 0.0000 0.0000 0.0000  highest filled 2.6536  lowest empty 5.0767
at an edge   k = 0.5000 0.3333 0.3333  highest filled 3.4687  lowest empty 6.4619
at an edge   k = 0.0000 0.0000 0.0000  highest filled 2.6537  lowest empty 5.0767
```

The gap is 5.0767 − 3.4687 = 1.6080 eV.

At a target of 1.50 GPa the points were:

```
point 1
DAV:  11    -0.463577955456E+03   -0.12867E-05   -0.53216E-06  2960   0.201E-02
   1 F= -.46357796E+03 E0= -.46357796E+03  d E =-.101085E-22
  in kB      10.88451    10.69040    11.04077    -0.00000    -0.00000     0.20451
  largest force 16.2 meV/Å
point 2
DAV:   8    -0.463575526624E+03   -0.29286E-06   -0.93108E-06  3584   0.315E-02
   1 F= -.46357553E+03 E0= -.46357553E+03  d E =-.328307E-16
  in kB      12.07583    11.97345    12.17383    -0.00000    -0.00000     0.05510
  largest force 8.4 meV/Å
```

The last point's cell, positions and forces are:

```
  volume of cell :      382.92
      direct lattice vectors                 reciprocal lattice vectors
     1.427411505  0.000000000 -6.219701727     0.000026162  0.000000000 -0.160773410
    -0.000000029 -8.423316897 -0.000000007    -0.068409008 -0.118718079 -0.015699757
    -7.308706056  4.211658473 -0.001189328    -0.136818015  0.000000000 -0.031399514

 POSITION                                       TOTAL-FORCE (eV/Angst)
 -----------------------------------------------------------------------------------
     -4.76402      0.00000     -2.14189        -0.000014      0.000000     -0.002218
     -0.19256     -2.64041     -2.02782         0.000989     -0.001244     -0.001093
     -2.66570     -1.61491     -2.05736        -0.000168     -0.000749     -0.001315
     -3.52057      0.00000     -4.12879        -0.001180      0.000000      0.002258
     -5.68873      1.57125     -4.19307        -0.000989     -0.001244      0.001093
     -0.78697     -1.62111     -4.08171        -0.000221      0.000007      0.001635
     -2.36073     -4.21166     -2.09210         0.001180     -0.000000     -0.002258
     -5.09432     -2.59055     -2.13918         0.000221     -0.000007     -0.001635
     -0.19256     -5.78291     -2.02782         0.000989      0.001244     -0.001093
     -1.11728     -4.21166     -4.07900         0.000014     -0.000000      0.002218
     -3.21559     -2.59675     -4.16353         0.000168      0.000749      0.001315
     -5.68873     -1.57125     -4.19307        -0.000989      0.001244      0.001093
      0.12703      0.00000     -2.06720        -0.000217      0.000000     -0.001257
     -2.66570      1.61491     -2.05736        -0.000168      0.000749     -0.001315
     -5.09432      2.59055     -2.13918         0.000221      0.000007     -0.001635
     -6.00832     -4.21166     -4.15369         0.000217     -0.000000      0.001257
     -0.78697     -6.80221     -4.08171        -0.000221     -0.000007      0.001635
     -3.21559     -5.82657     -4.16353         0.000168     -0.000749      0.001315
     -4.13092     -1.42474     -3.12631        -0.001243     -0.001703      0.000303
     -4.13092      1.42474     -3.12631        -0.001243      0.001703      0.000303
     -1.75037     -5.63640     -3.09458         0.001243     -0.001703     -0.000303
     -1.75037     -2.78692     -3.09458         0.001243      0.001703     -0.000303
      0.71371     -1.37934     -3.10985         0.000000      0.008021      0.000000
      0.71371     -7.04398     -3.10985        -0.000000     -0.008021     -0.000000
     -4.84952      0.00000     -0.02557         0.002934     -0.000000     -0.000871
     -1.03178     -4.21166     -6.19532        -0.002934      0.000000      0.000871
     -0.00000     -2.65722     -0.00000         0.000000      0.008400      0.000000
     -0.00000     -5.76610     -0.00000        -0.000000     -0.008400     -0.000000
     -3.99724     -4.21166     -6.07878         0.000712     -0.000000     -0.000172
     -1.88406      0.00000     -0.14211        -0.000712      0.000000      0.000172
 -----------------------------------------------------------------------------------
    total drift:                                0.000000     -0.000000     -0.000000
```

The levels, in eV, are:

```
on the mesh  k = 0.3333 0.3333 0.3333  highest filled 3.7615  lowest empty 6.5096
on the mesh  k = 0.0000 0.0000 0.0000  highest filled 3.0414  lowest empty 5.4796
at an edge   k = 0.5000 0.3333 0.3333  highest filled 3.8499  lowest empty 6.8709
at an edge   k = 0.0000 0.0000 0.0000  highest filled 3.0412  lowest empty 5.4797
```

The gap is 5.4796 − 3.8499 = 1.6297 eV.

At a target of 4.00 GPa the points were:

```
point 1
DAV:  12    -0.463456612505E+03   -0.21540E-06   -0.78386E-07  2640   0.150E-02
   1 F= -.46345661E+03 E0= -.46345661E+03  d E =-.371079-100
  in kB      33.48954    33.24622    34.12133     0.00000    -0.00000     0.53787
  largest force 41.3 meV/Å
point 2
DAV:  10    -0.463442602581E+03   -0.25044E-06   -0.26307E-06  2600   0.166E-02
   1 F= -.46344260E+03 E0= -.46344260E+03  d E =-.246506E-62
  in kB      36.89876    36.78033    37.05595     0.00000    -0.00000     0.25387
  largest force 9.2 meV/Å
```

The last point's cell, positions and forces are:

```
  volume of cell :      375.12
      direct lattice vectors                 reciprocal lattice vectors
     1.413796273  0.000000000 -6.177712962     0.000118939 -0.000000000 -0.161844982
     0.000000000 -8.365716982  0.000000000    -0.068886492 -0.119535481 -0.015764971
    -7.257096481  4.182858491 -0.005333201    -0.137772985 -0.000000000 -0.031529942

 POSITION                                       TOTAL-FORCE (eV/Angst)
 -----------------------------------------------------------------------------------
     -4.74590      0.00000     -2.12014         0.000739      0.000000     -0.002329
     -0.18802     -2.63581     -2.02124         0.000634     -0.001700     -0.003025
     -2.64320     -1.60242     -2.03592        -0.000518     -0.004074     -0.002693
     -3.48132     -0.00000     -4.09212         0.000020     -0.000000      0.002422
     -5.65528      1.54705     -4.16181        -0.000634     -0.001700      0.003025
     -0.78710     -1.59975     -4.06711        -0.000041     -0.000795      0.003089
     -2.36198     -4.18286     -2.09092        -0.000020      0.000000     -0.002422
     -5.05620     -2.58311     -2.11594         0.000041      0.000795     -0.003089
     -0.18802     -5.72991     -2.02124         0.000634      0.001700     -0.003025
     -1.09740     -4.18286     -4.06291        -0.000739     -0.000000      0.002329
     -3.20010     -2.58044     -4.14713         0.000518      0.004074      0.002693
     -5.65528     -1.54705     -4.16181        -0.000634      0.001700      0.003025
      0.10938      0.00000     -2.05126        -0.001527      0.000000     -0.002253
     -2.64320      1.60242     -2.03592        -0.000518      0.004074     -0.002693
     -5.05620      2.58311     -2.11594         0.000041     -0.000795     -0.003089
     -5.95268     -4.18286     -4.13179         0.001527     -0.000000      0.002253
     -0.78710     -6.76597     -4.06711        -0.000041      0.000795      0.003089
     -3.20010     -5.78528     -4.14713         0.000518     -0.004074      0.002693
     -4.10361     -1.41528     -3.09946        -0.000741     -0.001262      0.005338
     -4.10361      1.41528     -3.09946        -0.000741      0.001262      0.005338
     -1.73969     -5.59813     -3.08359         0.000741     -0.001262     -0.005338
     -1.73969     -2.76758     -3.08359         0.000741      0.001262     -0.005338
      0.70690     -1.37130     -3.08886         0.000000      0.000874     -0.000000
      0.70690     -6.99442     -3.08886         0.000000     -0.000874      0.000000
     -4.79500     -0.00000     -0.01598         0.003842     -0.000000      0.008395
     -1.04830     -4.18286     -6.16707        -0.003842      0.000000     -0.008395
      0.00000     -2.64588      0.00000         0.000000      0.004808     -0.000000
      0.00000     -5.71983      0.00000         0.000000     -0.004808      0.000000
     -3.98396     -4.18286     -6.04713         0.001968      0.000000     -0.001483
     -1.85934     -0.00000     -0.13592        -0.001968     -0.000000      0.001483
 -----------------------------------------------------------------------------------
    total drift:                               -0.000000     -0.000000     -0.000000
```

The levels, in eV, are:

```
on the mesh  k = 0.3333 0.3333 0.3333  highest filled 4.0551  lowest empty 6.8177
on the mesh  k = 0.0000 0.0000 0.0000  highest filled 3.3423  lowest empty 5.7850
at an edge   k = 0.5000 0.3333 0.3333  highest filled 4.1432  lowest empty 7.1711
at an edge   k = 0.0000 0.0000 0.0000  highest filled 3.3423  lowest empty 5.7850
```

The gap is 5.7850 − 4.1432 = 1.6418 eV.

At a target of 7.00 GPa the points were:

```
point 1
DAV:  11    -0.463193410536E+03   -0.26785E-06   -0.69804E-07  2600   0.198E-02
   1 F= -.46319341E+03 E0= -.46319341E+03  d E =-.108738E-62
  in kB      60.68215    60.80625    62.48442     0.00000     0.00000     0.61149
  largest force 70.6 meV/Å
point 2
DAV:  10    -0.463158224113E+03   -0.11649E-05   -0.87828E-06  3096   0.257E-02
   1 F= -.46315822E+03 E0= -.46315822E+03  d E =-.193437E-41
  in kB      66.86158    66.62235    66.96135     0.00000     0.00000     0.27772
  largest force 9.9 meV/Å
```

The last point's cell, positions and forces are:

```
  volume of cell :      366.77
      direct lattice vectors                 reciprocal lattice vectors
     1.398947373 -0.000000000 -6.133978796     0.000215247  0.000000000 -0.162977231
     0.000000000 -8.302860919 -0.000000000    -0.069430455 -0.120440413 -0.015834674
    -7.199282187  4.151430460 -0.009508206    -0.138860911  0.000000000 -0.031669348

 POSITION                                       TOTAL-FORCE (eV/Angst)
 -----------------------------------------------------------------------------------
     -4.72508      0.00000     -2.09783         0.000369     -0.000000     -0.003932
     -0.18289     -2.63065     -2.01388         0.000321     -0.001410     -0.003975
     -2.61812     -1.58870     -2.01322        -0.000827     -0.005511     -0.001109
     -3.43716     -0.00000     -4.05398         0.000540      0.000000      0.003641
     -5.61745      1.52078     -4.12961        -0.000321     -0.001410      0.003975
     -0.78723     -1.57648     -4.05143         0.005757     -0.003047      0.005755
     -2.36318     -4.15143     -2.08951        -0.000540     -0.000000     -0.003641
     -5.01311     -2.57495     -2.09205        -0.005757      0.003047     -0.005755
     -0.18289     -5.67221     -2.01388         0.000321      0.001410     -0.003975
     -1.07526     -4.15143     -4.04565        -0.000369      0.000000      0.003932
     -3.18222     -2.56273     -4.13026         0.000827      0.005511      0.001109
     -5.61745     -1.52078     -4.12961        -0.000321      0.001410      0.003975
      0.09018     -0.00000     -2.03503        -0.000816     -0.000000     -0.003460
     -2.61812      1.58870     -2.01322        -0.000827      0.005511     -0.001109
     -5.01311      2.57495     -2.09205        -0.005757     -0.003047     -0.005755
     -5.89052     -4.15143     -4.10846         0.000816      0.000000      0.003460
     -0.78723     -6.72638     -4.05143         0.005757      0.003047      0.005755
     -3.18222     -5.74013     -4.13026         0.000827     -0.005511      0.001109
     -4.07288     -1.40476     -3.07207        -0.001191     -0.002345      0.009545
     -4.07288      1.40476     -3.07207        -0.001191      0.002345      0.009545
     -1.72745     -5.55619     -3.07142         0.001191     -0.002345     -0.009545
     -1.72745     -2.74667     -3.07142         0.001191      0.002345     -0.009545
      0.69947     -1.36224     -3.06699        -0.000000      0.003795      0.000000
      0.69947     -6.94062     -3.06699        -0.000000     -0.003795     -0.000000
     -4.73464      0.00000     -0.00632        -0.007258      0.000000      0.000333
     -1.06570     -4.15143     -6.13716         0.007258     -0.000000     -0.000333
      0.00000     -2.63272     -0.00000        -0.000000      0.005960      0.000000
      0.00000     -5.67014     -0.00000        -0.000000     -0.005960     -0.000000
     -3.96879     -4.15143     -6.01319         0.003021     -0.000000     -0.001036
     -1.83155      0.00000     -0.13030        -0.003021      0.000000      0.001036
 -----------------------------------------------------------------------------------
    total drift:                                0.000038     -0.000054      0.000025
```

The levels, in eV, are:

```
on the mesh  k = 0.3333 0.3333 0.3333  highest filled 4.3840  lowest empty 7.1590
on the mesh  k = 0.0000 0.0000 0.0000  highest filled 3.6802  lowest empty 6.1215
at an edge   k = 0.5000 0.3333 0.3333  highest filled 4.4717  lowest empty 7.4677
at an edge   k = 0.0000 0.0000 0.0000  highest filled 3.6801  lowest empty 6.1216
```

The gap is 6.1215 − 4.4717 = 1.6498 eV.

At a target of 10.00 GPa the points were:

```
point 1
DAV:  12    -0.462827915012E+03   -0.11167E-06   -0.87872E-07  2648   0.269E-02
   1 F= -.46282792E+03 E0= -.46282792E+03  d E =-.133468E-17
  in kB      87.71717    88.47818    91.01334     0.00000    -0.00000     0.38939
  largest force 98.6 meV/Å
point 2
DAV:  11    -0.462767359508E+03    0.13048E-05   -0.28282E-06  3024   0.126E-02
   1 F= -.46276736E+03 E0= -.46276736E+03  d E =-.204292E-85
  in kB      96.53512    96.35223    96.79213    -0.00000    -0.00000    -0.03707
  largest force 11.0 meV/Å
point 3
DAV:   9    -0.462757873330E+03   -0.40325E-06   -0.54292E-06  3448   0.162E-02
   1 F= -.46275787E+03 E0= -.46275787E+03  d E =-.677279E-53
  in kB      97.41614    97.42522    97.54238     0.00000     0.00000    -0.07856
  largest force 14.0 meV/Å
point 4
DAV:   9    -0.462761292693E+03   -0.20104E-06   -0.20993E-06  2456   0.158E-02
   1 F= -.46276129E+03 E0= -.46276129E+03  d E =-.375176E-44
  in kB      97.14052    97.10063    97.24199    -0.00000    -0.00000    -0.03102
  largest force 10.6 meV/Å
point 5
DAV:   6    -0.462763055301E+03    0.91875E-06   -0.11171E-05  4216   0.263E-02
   1 F= -.46276306E+03 E0= -.46276306E+03  d E =-.231868E-42
  in kB      96.95825    96.91693    97.05973    -0.00000     0.00000    -0.06194
  largest force 14.0 meV/Å
point 6
DAV:  11    -0.462800190274E+03    0.12828E-06   -0.12623E-05  4168   0.420E-02
   1 F= -.46280019E+03 E0= -.46280019E+03  d E =-.822245E-44
  in kB      93.41826    93.00799    93.66739    -0.00000     0.00000    -0.33743
  largest force 143.2 meV/Å
point 7
DAV:  13    -0.462763564218E+03   -0.61409E-08   -0.19344E-06  2576   0.160E-02
   1 F= -.46276356E+03 E0= -.46276356E+03  d E =-.308043E-41
  in kB      96.83497    96.74975    96.94354    -0.00000    -0.00000    -0.03811
  largest force 10.7 meV/Å
point 8
DAV:   8    -0.462762338534E+03    0.41330E-06   -0.90081E-06  3848   0.167E-02
   1 F= -.46276234E+03 E0= -.46276234E+03  d E =-.487159E-41
  in kB      96.98123    96.88991    97.09088    -0.00000    -0.00000    -0.00199
  largest force 6.6 meV/Å
```

The last point's cell, positions and forces are:

```
  volume of cell :      359.28
      direct lattice vectors                 reciprocal lattice vectors
     1.376239886  0.000000000 -6.092949145     0.000557134  0.000000000 -0.163998291
    -0.000000029 -8.243973402 -0.000000007    -0.069903771 -0.121300731 -0.015789457
    -7.147205605  4.121986726 -0.024280448    -0.139807542  0.000000001 -0.031578914

 POSITION                                       TOTAL-FORCE (eV/Angst)
 -----------------------------------------------------------------------------------
     -4.71316      0.00000     -2.08647        -0.000239      0.000000     -0.001629
     -0.18459     -2.62488     -2.00677         0.000348      0.000266     -0.000408
     -2.60241     -1.57635     -1.99623        -0.000050     -0.000330     -0.000168
     -3.39930      0.00000     -4.02526        -0.000018      0.000000     -0.000027
     -5.58638      1.49711     -4.11046        -0.000348      0.000266      0.000408
     -0.79022     -1.55550     -4.03754        -0.000148     -0.000151      0.000326
     -2.37166     -4.12199     -2.09197         0.000018     -0.000000      0.000027
     -4.98075     -2.56649     -2.07969         0.000148      0.000151     -0.000326
     -0.18459     -5.61909     -2.00677         0.000348     -0.000266     -0.000408
     -1.05781     -4.12199     -4.03076         0.000239     -0.000000      0.001629
     -3.16856     -2.54563     -4.12100         0.000050      0.000330      0.000168
     -5.58638     -1.49711     -4.11046        -0.000348     -0.000266      0.000408
      0.06828      0.00000     -2.02002        -0.000082      0.000000     -0.000653
     -2.60241      1.57635     -1.99623        -0.000050      0.000330     -0.000168
     -4.98075      2.56649     -2.07969         0.000148     -0.000151     -0.000326
     -5.83924     -4.12199     -4.09721         0.000082     -0.000000      0.000653
     -0.79022     -6.68848     -4.03754        -0.000148      0.000151      0.000326
     -3.16856     -5.69834     -4.12100         0.000050     -0.000330      0.000168
     -4.04964     -1.39498     -3.05439         0.000184     -0.000117     -0.000331
     -4.04964      1.39498     -3.05439         0.000184      0.000117     -0.000331
     -1.72132     -5.51697     -3.06284        -0.000184     -0.000117      0.000331
     -1.72132     -2.72701     -3.06284        -0.000184      0.000117      0.000331
      0.68812     -1.35377     -3.04647         0.000000      0.000180      0.000000
      0.68812     -6.89020     -3.04647        -0.000000     -0.000180     -0.000000
     -3.30878      0.00000     -6.09954         0.005731     -0.000000      0.003183
     -2.46218     -4.12199     -0.01769        -0.005731      0.000000     -0.003183
     -0.00000     -2.61813     -0.00000        -0.000000     -0.000571     -0.000000
     -0.00000     -5.62584     -0.00000         0.000000      0.000571      0.000000
     -3.96070     -4.12199     -5.98977         0.000270     -0.000000      0.000044
     -1.81027      0.00000     -0.12746        -0.000270      0.000000     -0.000044
 -----------------------------------------------------------------------------------
    total drift:                                0.000000     -0.000000     -0.000000
```

The levels, in eV, are:

```
on the mesh  k = 0.3333 0.3333 0.3333  highest filled 4.6919  lowest empty 7.4740
on the mesh  k = 0.0000 0.0000 0.0000  highest filled 3.9930  lowest empty 6.4385
at an edge   k = 0.5000 0.3333 0.3333  highest filled 4.7795  lowest empty 7.7290
at an edge   k = 0.0000 0.0000 0.0000  highest filled 3.9930  lowest empty 6.4384
```

The gap is 6.4384 − 4.7795 = 1.6589 eV.

Together, the points are:

| pressure (GPa) | volume (Å³/atom) | energy (meV/atom) | a, b, c (Å) | space group | gap (eV) | Ag–O (Å) | As–O (Å) | Au–O (Å) | Tl–O (Å) |
| --- | --- | --- | --- | --- | --- | --- | --- | --- | --- |
| -1.499 | 13.120 | 0.85 | 14.7509, 8.5006, 6.4437 | C2/m | 1.608 | 2.1395 | 1.8482 | 2.0458 | 2.7879 |
| 0.000 | 12.935 | 0.00 | 14.6826, 8.4602, 6.4112 | C2/m | 1.621 | 2.1285 | 1.8433 | 2.0411 | 2.7674 |
| 1.482 | 12.764 | 0.80 | 14.6174, 8.4233, 6.3814 | C2/m | 1.630 | 2.1184 | 1.8388 | 2.0370 | 2.7483 |
| 3.972 | 12.504 | 5.23 | 14.5142, 8.3657, 6.3374 | C2/m | 1.642 | 2.1043 | 1.8318 | 2.0300 | 2.7197 |
| 6.969 | 12.226 | 14.71 | 14.3986, 8.3029, 6.2915 | C2/m | 1.650 | 2.0902 | 1.8243 | 2.0222 | 2.6895 |
| 9.992 | 11.976 | 27.91 | 14.2945, 8.2440, 6.2464 | C2/m | 1.659 | 2.0782 | 1.8174 | 2.0153 | 2.6633 |

By 9.99 GPa the crystal's lengths have changed by -2.54% on average, and its mean bond lengths by -2.37% for Ag–O, -1.40% for As–O, -1.27% for Au–O and -3.76% for Tl–O. The columns of bonds follow the same pairs of atoms at every pressure, those that at rest are within 1.2 times an atom's nearest distance and under 1 Å longer than the sum of the covalent radii, or else under 1.1 times that sum, counting only a cation's distances to anions.

The Birch–Murnaghan equation of third order is P = (3K/2)(x⁷ − x⁵)[1 + (3/4)(K′ − 4)(x² − 1)], with x = (V₀/V)^(1/3). With V₀ held at 12.935 Å³/atom, a fit to 6 points gives K = 108.4 ± 0.3 GPa and K′ = 4.64 ± 0.09, where the error bars are the standard errors of the fit. It returns the pressures -1.485 0.000 1.489 3.977 6.972 9.989 GPa, and misses none by more than 0.014. The same equation fitted to the energies, with V₀ free, gives V₀ = 12.937 Å³/atom, K = 108.5 GPa and K′ = 4.61. A single crystal under pressure has the same stress everywhere, so K should equal Reuss's bound from the elastic tensor, which is 108.9 GPa.

The parabola through the three points nearest to zero pressure gives the gap a slope of +7.3 ± 0.8 meV/GPa. Against the logarithm of the volume the slope, which is the gap's deformation potential, is -0.78 ± 0.04 eV. The error bar is the largest change as further points join the fit.

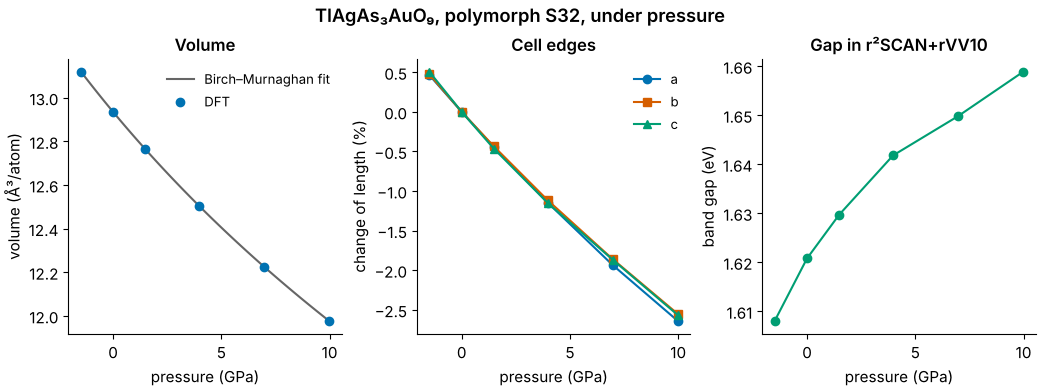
The volume of polymorph S32 against pressure (left), and the change in its cell's edges (middle) and its gap in DFT (right). That is the conventional C2/m cell of these runs, whose a, b and c at rest are 14.68, 8.46 and 6.41 Å. At 9.99 GPa the volume is 7.4% smaller than at rest.

### As a strained film

The (1 −1 0) planes are the lattice's most widely spaced, with the normal (-0.50, 0.86, -0.11), and are the one orientation tried for a film. That plane is stretched or squeezed equally in all directions, as a substrate would hold it, with a positive misfit for a stretch, while the atoms, the thickness and the tilt of the cell's third axis relax. The cell is bulk crystal, with no surface or interface.

At a misfit of -3.0% the points were:

```
point 1
DAV:  12    -0.463082139081E+03   -0.83305E-06   -0.61920E-06  4120   0.271E-02
   1 F= -.46308214E+03 E0= -.46308214E+03  d E =-.189949E-57
  in kB      38.55395     8.59450    76.92015    26.73524    10.47576    -2.90812
  largest force 78.0 meV/Å
point 2
DAV:  13    -0.463086703654E+03   -0.59197E-06   -0.99052E-07  3368   0.877E-03
   1 F= -.46308670E+03 E0= -.46308670E+03  d E =-.284206E-27
  in kB      43.66522    13.43878    80.45045    26.63454     9.65036    -2.34227
  largest force 10.7 meV/Å
point 3
DAV:   8    -0.463086754895E+03   -0.21028E-06   -0.74697E-06  5392   0.250E-02
   1 F= -.46308675E+03 E0= -.46308675E+03  d E =-.315463E-37
  in kB      43.88368    13.77272    80.29569    26.54506     9.54424    -2.30161
  largest force 10.1 meV/Å
point 4
DAV:   8    -0.463086749116E+03   -0.32195E-06   -0.31713E-06  3728   0.152E-02
   1 F= -.46308675E+03 E0= -.46308675E+03  d E =-.227661E-22
  in kB      43.84806    13.74640    80.23681    26.55980     9.56365    -2.28907
  largest force 13.9 meV/Å
point 5
DAV:   8    -0.463086724101E+03    0.13997E-06   -0.22880E-06  3696   0.208E-02
   1 F= -.46308672E+03 E0= -.46308672E+03  d E =-.112407E-18
  in kB      43.73635    13.61195    80.26323    26.55195     9.62851    -2.31112
  largest force 9.3 meV/Å
```

The last point's cell, positions and forces are:

```
  volume of cell :      372.78
      direct lattice vectors                 reciprocal lattice vectors
     1.357916704  0.060615002 -6.068948648     0.001354165 -0.002396835 -0.164494132
     0.175790702 -8.509146260  0.125433456    -0.071727315 -0.119256554 -0.017239964
    -7.297468423  4.407058174 -0.124289956    -0.138509699 -0.003318808 -0.031024451

 POSITION                                       TOTAL-FORCE (eV/Angst)
 -----------------------------------------------------------------------------------
     -4.75836      0.14600     -2.11129         0.000302      0.000460     -0.000031
     -0.17421     -2.60382     -1.96661        -0.000056     -0.000004      0.000547
     -2.60057     -1.53222     -1.98754        -0.000076      0.000717     -0.000027
     -3.44639      0.12048     -4.02796        -0.000467      0.000043     -0.001034
     -5.68204      1.71636     -4.16294         0.000273     -0.000062      0.000276
     -0.74967     -1.60002     -4.02456         0.000143      0.000376      0.000751
     -2.31737     -4.16195     -2.03984         0.000467     -0.000043      0.001034
     -5.01409     -2.44145     -2.04325        -0.000143     -0.000376     -0.000751
     -0.08172     -5.75784     -1.90487        -0.000273      0.000062     -0.000276
     -1.00540     -4.18747     -3.95651        -0.000302     -0.000460      0.000031
     -3.16319     -2.50925     -4.08027         0.000076     -0.000717      0.000027
     -5.58955     -1.43765     -4.10120         0.000056      0.000004     -0.000547
      0.07176      0.03170     -2.00980         0.000419      0.000491      0.000027
     -2.70610      1.78385     -2.01167         0.000602     -0.000721     -0.000632
     -5.08935      2.79554     -2.16091        -0.000368     -0.000237      0.000919
     -5.83552     -4.07317     -4.05801        -0.000419     -0.000491     -0.000027
     -0.67441     -6.83701     -3.90690         0.000368      0.000237     -0.000919
     -3.05766     -5.82532     -4.05614        -0.000602      0.000721      0.000632
     -4.04919     -1.29713     -3.04545        -0.000450     -0.000858      0.003295
     -4.14643      1.56182     -3.09309        -0.000280     -0.000617      0.001702
     -1.61733     -5.60330     -2.97472         0.000280      0.000617     -0.001702
     -1.71457     -2.74434     -3.02236         0.000450      0.000858     -0.003295
     -6.56989      3.05217     -3.15050        -0.001157      0.000003     -0.002591
      0.80612     -7.09364     -2.91730         0.001157     -0.000003      0.002591
     -3.40472      0.22160     -6.10332         0.003728      0.008173      0.002471
     -2.35904     -4.26308      0.03551        -0.003728     -0.008173     -0.002471
     -7.23128      1.69801     -0.09780         0.000467      0.000108      0.000361
      1.46752     -5.73948     -5.97001        -0.000467     -0.000108     -0.000361
     -3.90748     -4.10544     -5.92435         0.000580      0.000496     -0.000265
     -1.85628      0.06396     -0.14345        -0.000580     -0.000496      0.000265
 -----------------------------------------------------------------------------------
    total drift:                               -0.000000      0.000000     -0.000000
```

The levels, in eV, are:

```
on the mesh  k = -0.3333 0.3333 0.3333  highest filled 4.2396  lowest empty 6.9704
on the mesh  k = 0.0000 0.0000 0.0000  highest filled 3.5834  lowest empty 5.9730
at an edge   k = 0.5000 0.3333 0.3333  highest filled 4.3261  lowest empty 7.2927
at an edge   k = 0.0000 0.0000 0.0000  highest filled 3.5834  lowest empty 5.9730
```

The gap is 5.9730 − 4.3261 = 1.6469 eV.

At a misfit of -1.5% the points were:

```
point 1
DAV:  11    -0.463474128457E+03   -0.10171E-05   -0.13508E-05  4512   0.319E-02
   1 F= -.46347413E+03 E0= -.46347413E+03  d E =-.394320E-84
  in kB      17.07861     2.23876    34.78539    12.97953     4.82200    -1.52543
  largest force 38.6 meV/Å
point 2
DAV:  10    -0.463475308941E+03   -0.38993E-06   -0.26303E-06  3792   0.170E-02
   1 F= -.46347531E+03 E0= -.46347531E+03  d E =-.127078E-38
  in kB      19.75730     5.16768    36.03402    12.79131     4.41417    -1.20358
  largest force 5.0 meV/Å
```

The last point's cell, positions and forces are:

```
  volume of cell :      380.24
      direct lattice vectors                 reciprocal lattice vectors
     1.396414088  0.031182764 -6.158708859     0.000658641 -0.001191756 -0.162228391
     0.085630337 -8.480869834  0.062649512    -0.069880082 -0.118739491 -0.016445680
    -7.317075607  4.314720069 -0.061403695    -0.137358717 -0.001617024 -0.031152645

 POSITION                                       TOTAL-FORCE (eV/Angst)
 -----------------------------------------------------------------------------------
     -4.76468      0.07201     -2.13104        -0.000115     -0.000421     -0.004129
     -0.18501     -2.62394     -1.99998         0.001043      0.000431     -0.003427
     -2.64017     -1.57630     -2.02971        -0.001886     -0.001626     -0.001978
     -3.49771      0.05966     -4.09094         0.000028      0.000480      0.003740
     -5.69449      1.65052     -4.18772        -0.001791     -0.000302      0.002557
     -0.76978     -1.61518     -4.05764         0.002330     -0.001751      0.002735
     -2.33732     -4.19462     -2.06652        -0.000028     -0.000480     -0.003740
     -5.06525     -2.51979     -2.09982        -0.002330      0.001751     -0.002735
     -0.14054     -5.78549     -1.96974         0.001791      0.000302     -0.002557
     -1.07035     -4.20698     -4.02642         0.000115      0.000421      0.004129
     -3.19486     -2.55867     -4.12775         0.001886      0.001626      0.001978
     -5.65002     -1.51103     -4.15748        -0.001043     -0.000431      0.003427
      0.10399      0.01749     -2.04400         0.000384     -0.000207     -0.003902
     -2.69061      1.70040     -2.04288        -0.002490      0.004079     -0.001301
     -5.10368      2.69331     -2.15449        -0.000113      0.000106     -0.004127
     -5.93902     -4.15246     -4.11346        -0.000384      0.000207      0.003902
     -0.73135     -6.82828     -4.00297         0.000113     -0.000106      0.004127
     -3.14442     -5.83536     -4.11458         0.002490     -0.004079      0.001301
     -4.09873     -1.36408     -3.09407         0.002486     -0.001411      0.003069
     -4.14655      1.49555     -3.11690        -0.002017     -0.000255      0.002553
     -1.68848     -5.63051     -3.04057         0.002017      0.000255     -0.002553
     -1.73631     -2.77089     -3.06339        -0.002486      0.001411     -0.003069
     -6.59592      2.94595     -3.13516         0.000742      0.000214     -0.001559
      0.76089     -7.08092     -3.02230        -0.000742     -0.000214      0.001559
     -4.82077      0.07555     -0.03122        -0.001116      0.001724     -0.000245
     -1.01426     -4.21052     -6.12624         0.001116     -0.001724      0.000245
     -7.28478      1.62986     -0.04754         0.000730     -0.003220      0.000921
      1.44975     -5.76483     -6.10993        -0.000730      0.003220     -0.000921
     -3.95937     -4.16772     -6.01183         0.001982     -0.000206     -0.000460
     -1.87566      0.03276     -0.14563        -0.001982      0.000206      0.000460
 -----------------------------------------------------------------------------------
    total drift:                               -0.000000      0.000000     -0.000000
```

The levels, in eV, are:

```
on the mesh  k = -0.3333 0.3333 0.3333  highest filled 3.9067  lowest empty 6.6468
on the mesh  k = 0.0000 0.0000 0.0000  highest filled 3.2045  lowest empty 5.6285
at an edge   k = 0.5000 0.3333 0.3333  highest filled 3.9946  lowest empty 6.9910
at an edge   k = 0.0000 0.0000 0.0000  highest filled 3.2044  lowest empty 5.6286
```

The gap is 5.6285 − 3.9946 = 1.6339 eV.

At a misfit of +1.5% the points were:

```
point 1
DAV:  11    -0.463483573898E+03   -0.39421E-07   -0.12943E-05  4632   0.215E-02
   1 F= -.46348357E+03 E0= -.46348357E+03  d E =-.833278E-54
  in kB     -21.87433    -7.85806   -35.07244   -12.34503    -4.61908     1.47955
  largest force 32.7 meV/Å
point 2
DAV:  10    -0.463484761903E+03    0.62188E-06   -0.12613E-05  4896   0.206E-02
   1 F= -.46348476E+03 E0= -.46348476E+03  d E =-.158953E-30
  in kB     -23.62811    -9.94275   -36.40004   -12.13952    -4.02506     1.00699
  largest force 9.7 meV/Å
point 3
DAV:   9    -0.463484722446E+03   -0.82509E-06   -0.41364E-06  4304   0.183E-02
   1 F= -.46348472E+03 E0= -.46348472E+03  d E =-.133581E-22
  in kB     -24.18364   -10.57160   -36.38853   -12.03128    -3.77699     1.02140
  largest force 11.2 meV/Å
point 4
DAV:   9    -0.463484815654E+03    0.28114E-06   -0.13088E-06  3256   0.123E-02
   1 F= -.46348482E+03 E0= -.46348482E+03  d E =-.317511E-18
  in kB     -23.94434   -10.30520   -36.40924   -12.06355    -3.90809     1.01517
  largest force 6.9 meV/Å
```

The last point's cell, positions and forces are:

```
  volume of cell :      396.05
      direct lattice vectors                 reciprocal lattice vectors
     1.480061364 -0.039227411 -6.336804194    -0.000804843  0.001340004 -0.158004532
    -0.082465035 -8.446611252 -0.071213913    -0.066419786 -0.117617556 -0.014785296
    -7.368165611  4.151731149  0.072741929    -0.135137287  0.001585554 -0.031573277

 POSITION                                       TOTAL-FORCE (eV/Angst)
 -----------------------------------------------------------------------------------
     -4.78762     -0.07497     -2.18122        -0.000389     -0.000036     -0.001212
     -0.20502     -2.66776     -2.06384        -0.000399      0.000283      0.000095
     -2.71649     -1.67746     -2.11280        -0.000223      0.000439     -0.000215
     -3.58668     -0.06037     -4.20817         0.000551      0.000026     -0.000748
     -5.72485      1.52218     -4.23478        -0.000112     -0.000203     -0.000160
     -0.79972     -1.66099     -4.12588         0.000103     -0.000896      0.000409
     -2.38389     -4.27373     -2.12710        -0.000551     -0.000026      0.000748
     -5.17084     -2.67312     -2.20940        -0.000103      0.000896     -0.000409
     -0.24571     -5.85629     -2.10050         0.000112      0.000203      0.000160
     -1.18295     -4.25914     -4.15406         0.000389      0.000036      0.001212
     -3.25408     -2.65665     -4.22247         0.000223     -0.000439      0.000215
     -5.76555     -1.66635     -4.27144         0.000399     -0.000283     -0.000095
      0.17618     -0.02312     -2.11274         0.000024      0.000280     -0.000249
     -2.66837      1.54502     -2.09584        -0.000243     -0.000122      0.000289
     -5.13102      2.49528     -2.15156         0.000065     -0.000202     -0.000256
     -6.14675     -4.31098     -4.22253        -0.000024     -0.000280      0.000249
     -0.83955     -6.82938     -4.18372        -0.000065      0.000202      0.000256
     -3.30220     -5.87913     -4.23943         0.000243      0.000122     -0.000289
     -4.19503     -1.49938     -3.19264         0.000365      0.000413     -0.001447
     -4.14943      1.36336     -3.16813        -0.000119     -0.000303     -0.001502
     -1.82114     -5.69747     -3.16715         0.000119      0.000303      0.001502
     -1.77554     -2.83472     -3.14263        -0.000365     -0.000413      0.001447
      0.71863     -1.40511     -3.17465         0.000183      0.000834      0.000051
     -6.68920     -2.92899     -3.16063        -0.000183     -0.000834     -0.000051
     -4.95090     -0.06350     -0.03037        -0.006583      0.001828     -0.000469
     -1.01967     -4.27061     -6.30491         0.006583     -0.001828      0.000469
      1.44701     -2.68783     -6.35199        -0.000243      0.000398     -0.000176
     -7.41758     -1.64627      0.01672         0.000243     -0.000398      0.000176
     -4.04829     -4.29423     -6.18253         0.003313     -0.000130     -0.000680
     -1.92227     -0.03988     -0.15275        -0.003313      0.000130      0.000680
 -----------------------------------------------------------------------------------
    total drift:                               -0.000000     -0.000000     -0.000000
```

The levels, in eV, are:

```
on the mesh  k = 0.3333 0.3333 0.3333  highest filled 3.2626  lowest empty 5.9779
on the mesh  k = 0.0000 0.0000 0.0000  highest filled 2.5476  lowest empty 4.9441
at an edge   k = 0.5000 0.3333 0.3333  highest filled 3.3424  lowest empty 6.3434
at an edge   k = 0.0000 0.0000 0.0000  highest filled 2.5476  lowest empty 4.9442
```

The gap is 4.9441 − 3.3424 = 1.6017 eV.

At a misfit of +3.0% the points were:

```
point 1
DAV:  11    -0.463149345289E+03    0.16496E-06   -0.79362E-06  4720   0.178E-02
   1 F= -.46314935E+03 E0= -.46314935E+03  d E =-.896295-116
  in kB     -39.89990   -12.10964   -60.95314   -23.95725    -9.11454     2.65019
  largest force 65.0 meV/Å
point 2
DAV:  12    -0.463154788573E+03    0.11964E-05   -0.13839E-06  3528   0.263E-02
   1 F= -.46315479E+03 E0= -.46315479E+03  d E =-.224894E-53
  in kB     -43.70146   -17.05263   -64.51176   -23.52804    -7.47833     1.87046
  largest force 12.0 meV/Å
point 3
DAV:   9    -0.463154847272E+03   -0.67268E-06   -0.78238E-06  4920   0.169E-02
   1 F= -.46315485E+03 E0= -.46315485E+03  d E =-.115661E-18
  in kB     -43.76353   -17.28934   -64.77942   -23.38413    -7.09050     1.72525
  largest force 18.4 meV/Å
point 4
DAV:   8    -0.463154915189E+03   -0.47265E-07   -0.96642E-06  5360   0.256E-02
   1 F= -.46315492E+03 E0= -.46315492E+03  d E =-.559074E-37
  in kB     -43.71594   -17.19727   -64.71468   -23.41770    -7.04016     1.73842
  largest force 6.2 meV/Å
```

The last point's cell, positions and forces are:

```
  volume of cell :      404.25
      direct lattice vectors                 reciprocal lattice vectors
     1.524906866 -0.079752531 -6.424817851    -0.001570817  0.002659262 -0.156052274
    -0.162327183 -8.438398163 -0.142163438    -0.064787706 -0.117025012 -0.013924469
    -7.397355949  4.078215253  0.143957779    -0.134085550  0.003116177 -0.031863394

 POSITION                                       TOTAL-FORCE (eV/Angst)
 -----------------------------------------------------------------------------------
     -4.80234     -0.14960     -2.20613         0.000511      0.001104      0.000189
     -0.21493     -2.69331     -2.09535        -0.000554      0.000759     -0.000637
     -2.75170     -1.73509     -2.15318        -0.000402      0.000780     -0.000772
     -3.62392     -0.11988     -4.25816         0.000528      0.001044      0.000223
     -5.74048      1.45871     -4.25610        -0.000845      0.000059      0.001449
     -0.81049     -1.68964     -4.16157         0.000831     -0.001701      0.000498
     -2.41086     -4.32006     -2.16486        -0.000528     -0.001044     -0.000223
     -5.22428     -2.75030     -2.26145        -0.000831      0.001701     -0.000498
     -0.29429     -5.89864     -2.16693         0.000845     -0.000059     -0.001449
     -1.23243     -4.29034     -4.21690        -0.000511     -0.001104     -0.000189
     -3.28308     -2.70485     -4.26984         0.000402     -0.000780      0.000772
     -5.81985     -1.74662     -4.32767         0.000554     -0.000759      0.000637
      0.21492     -0.04896     -2.14743        -0.000399      0.001125     -0.001806
     -2.65791      1.47073     -2.11859        -0.001710      0.002283      0.000893
     -5.14387      2.39793     -2.15149         0.000552     -0.000327     -0.000888
     -6.24969     -4.39098     -4.27559         0.000399     -0.001125      0.001806
     -0.89091     -6.83786     -4.27154        -0.000552      0.000327      0.000888
     -3.37687     -5.91066     -4.30443         0.001710     -0.002283     -0.000893
     -4.24150     -1.56770     -3.23909        -0.001872     -0.000693      0.001123
     -4.15183      1.29656     -3.19141         0.000620     -0.000593      0.000798
     -1.88295     -5.73650     -3.23161        -0.000620      0.000593     -0.000798
     -1.79328     -2.87223     -3.18393         0.001872      0.000693     -0.001123
      0.72175     -1.42665     -3.22781        -0.000028      0.000436     -0.001518
     -6.75653     -3.01328     -3.19522         0.000028     -0.000436      0.001518
     -5.01972     -0.12567     -0.02701         0.002937      0.004722     -0.002665
     -1.01506     -4.31427     -6.39601        -0.002937     -0.004722      0.002665
      1.46086     -2.71799     -6.45654         0.000335      0.001011      0.000761
     -7.49564     -1.72195      0.03352        -0.000335     -0.001011     -0.000761
     -4.08914     -4.35560     -6.25682        -0.000856      0.002263      0.001155
     -1.94564     -0.08434     -0.16620         0.000856     -0.002263     -0.001155
 -----------------------------------------------------------------------------------
    total drift:                               -0.000000     -0.000000     -0.000000
```

The levels, in eV, are:

```
on the mesh  k = 0.3333 0.3333 0.3333  highest filled 2.9652  lowest empty 5.6486
on the mesh  k = 0.0000 0.0000 0.0000  highest filled 2.3021  lowest empty 4.6148
at an edge   k = 0.5000 0.3333 0.3333  highest filled 3.0343  lowest empty 6.0103
at an edge   k = 0.0000 0.0000 0.0000  highest filled 2.3020  lowest empty 4.6148
```

The gap is 4.6148 − 3.0343 = 1.5805 eV.

The stress that the unstrained cell keeps does work on any strain, which would favour one sign. So the strain energy is the energy less V₀ σ₀:ε, where ε is the whole strain of the relaxed cell. Together, the points are:

| misfit (%) | energy (meV/atom) | strain energy (meV/atom) | from the elastic tensor (meV/atom) | mean tension in the plane (GPa) | strain along the normal (%) | space group | gap (eV) |
| --- | --- | --- | --- | --- | --- | --- | --- |
| -3.0 | 17.09 | 17.04 | 15.92 | -7.307 | 2.10 | P-1 | 1.647 |
| -1.5 | 4.14 | 4.12 | 3.98 | -3.460 | 0.99 | P-1 | 1.634 |
| 0.0 | 0.00 | 0.00 | 0.00 | 0.000 | 0.00 | C2/m | 1.621 |
| 1.5 | 3.82 | 3.85 | 3.98 | 3.130 | -0.93 | P-1 | 1.602 |
| 3.0 | 14.82 | 14.87 | 15.92 | 5.886 | -1.81 | P-1 | 1.581 |

The elastic tensor gives this plane a biaxial modulus M of 219.0 GPa, an energy of M e² per volume, and a strain along the normal of -0.65 e. The strain energies depart from that as the response stops being linear.

A strain can split a band edge or change which band it is, so the gap's slope is given for each side, from the unstrained point and the nearest other. For each 1% by which the misfit rises it is -8.73 ± 0.03 meV when squeezed and -13 ± 1 meV when stretched. The error bar is the change when the further point is used instead.

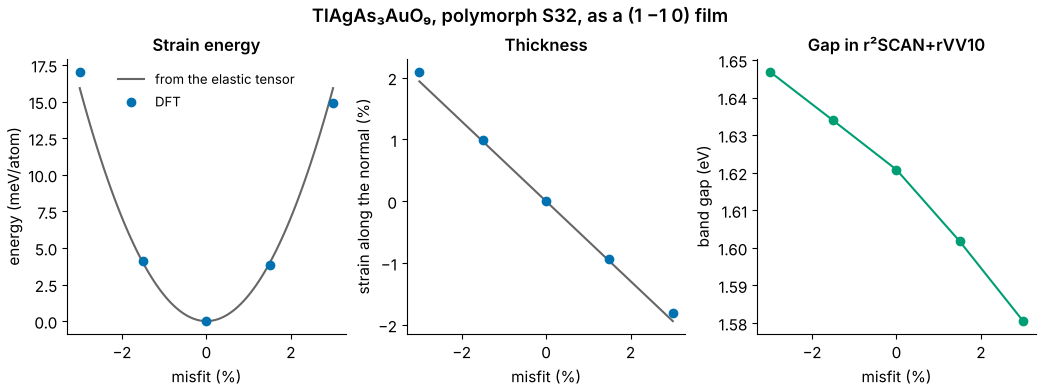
The strain energy of polymorph S32 when its (1 −1 0) plane is stretched or squeezed equally in all directions (left), and its strain along the normal (middle) and its gap in DFT (right). The grey lines are what the elastic tensor predicts.

### How far to trust it

The error bars are those of the fits, and leave out the functional's error and the effect of temperature. These runs follow this polymorph alone, in its own cell and symmetry, so they would miss most transitions. These gaps are those of r²SCAN+rVV10, which are usually too small, so their changes mean more than their sizes.

## Ideal strength of TlAgAs3AuO9, polymorph S32

The ideal strength is the highest stress that a perfect crystal bears before it gives way. A real one fails at its flaws far sooner, but the ideal strength sets the limit, and shows which bonds go first and whether shear or tension is the easier way to fail.

The settings and the unstrained structure are those of the elastic constants: VASP with plane waves up to 600 eV and r²SCAN+rVV10, in a cell of 30 atoms with a 3×3×3 k-mesh. There is no spin polarisation or spin–orbit coupling. A load is applied in steps, each to the last one's relaxed cell. One strain is imposed, and the other five and the atoms relax until those stresses match the unstrained cell's, to forces under 10 meV/Å, or 20 after eight points. A relaxation starts from a guess in the open learned potential PET-OMat, where that stays near the start. That guess could break a bond too soon, so where the stress falls by over 3% straight after its highest, the step is done again without it. A load ends once its stress has fallen by about 2% from its highest, or after twelve steps, or at a step that doesn't settle. So only the first peak is found, which may be a slip or a change of structure rather than a fracture. The first pull is across the most widely spaced planes. The shear slides the most widely spaced planes along their shortest repeat, in one sense only. The cell keeps whatever symmetry the load leaves it, so a weaker way of failing that breaks that symmetry, or needs a larger cell, would be missed. The numbers of k-points and of points in the Fourier grids stay as they were, so along a stretch the k-mesh gets finer and the grids coarser.

For each point the listings have VASP's last cycle, its energy in eV and its stress, and then the largest force. The stress is in kbar, in the order xx, yy, zz, xy, yz, zx, and is positive in compression. In the tables it is multiplied by −0.1 and resolved on the load. It is the true stress, and the strain is the engineering one. Normal stresses first have the finite basis's offset taken off, which is 0.281 GPa, with tension positive, times the unstrained volume over the cell's own. The unstrained cell keeps a stress of -0.008 -0.002 -0.018 0.000 0.000 0.000 GPa, with tension positive and in the order xx, yy, zz, yz, xz, xy. Indices are the conventional cell's, and Cartesian directions refer to the frame that has x along a and y along b. The unstrained cell's last point was:

```
DAV:   5    -0.463599546842E+03   -0.24233E-06   -0.26335E-07  2160   0.546E-03
   1 F= -.46359955E+03 E0= -.46359955E+03  d E =-.196754E-76
  in kB      -2.72150    -2.78807    -2.62117     0.00000     0.00000    -0.00151
```

Gaps are followed on the k-mesh alone, whose points are in the calculated cell's reciprocal vectors, so the true one may be smaller.

The levels, in eV, are:

```
on the mesh  k = 0.3333 0.3333 0.3333  highest filled 3.5744  lowest empty 6.3132
on the mesh  k = 0.0000 0.0000 0.0000  highest filled 2.8497  lowest empty 5.2837
```

The gap is 5.2837 − 3.5744 = 1.7093 eV.

### The pull across (1 −1 0)

In Cartesian axes the pull is along (-0.50, 0.86, -0.11). Each step adds a strain of 3% to the last cell. At step 5 the stress fell when the relaxation started from the guess, so that run is set aside, and from that step on the listings are of runs without one.

Step 1:

```
point 1
DAV:   9    -0.463424997223E+03    0.23594E-06   -0.10041E-05  4560   0.610E-02
   1 F= -.46342500E+03 E0= -.46342500E+03  d E =-.404580-105
  in kB     -12.41771   -35.76159    -0.63407    20.20436     6.12452    -3.22025
  largest force 52.6 meV/Å
point 2
DAV:  10    -0.463426454547E+03    0.11379E-05   -0.16836E-06  3472   0.256E-02
   1 F= -.46342645E+03 E0= -.46342645E+03  d E =-.339736E-41
  in kB     -14.47581   -38.15785    -3.12902    20.39580     4.87325    -2.77960
  largest force 4.0 meV/Å
```

The last point's cell, positions and forces are:

```
  volume of cell :      393.81
      direct lattice vectors                 reciprocal lattice vectors
     1.393452235  0.024799272 -6.225643390     0.001020893 -0.001245011 -0.160402427
     0.142607429 -8.615046166  0.067775878    -0.070046519 -0.117362510 -0.016145638
    -7.405592207  4.431161738 -0.081527206    -0.136189863 -0.002494281 -0.030492579

 POSITION                                       TOTAL-FORCE (eV/Angst)
 -----------------------------------------------------------------------------------
     -4.79664      0.10272     -2.19102        -0.000717      0.003173      0.000053
     -0.19038     -2.63180     -2.00542         0.000705      0.000620      0.000728
     -2.66508     -1.57954     -2.07662        -0.001358      0.001357      0.001023
     -3.55258      0.08912     -4.16981        -0.000186     -0.002927     -0.000457
     -5.75237      1.73808     -4.26341         0.001937     -0.001968     -0.000472
     -0.76029     -1.66010     -4.08318         0.001368     -0.001100     -0.001146
     -2.31695     -4.24820     -2.06959         0.000186      0.002927      0.000457
     -5.10924     -2.49898     -2.15621        -0.001368      0.001100      0.001146
     -0.11716     -5.89716     -1.97598        -0.001937      0.001968      0.000472
     -1.07289     -4.26180     -4.04838         0.000717     -0.003173     -0.000053
     -3.20445     -2.57955     -4.16278         0.001358     -0.001357     -0.001023
     -5.67916     -1.52728     -4.23398        -0.000705     -0.000620     -0.000728
      0.11942      0.01472     -2.07024        -0.000665     -0.000364      0.001692
     -2.74836      1.75337     -2.08692        -0.001191      0.002235      0.003133
     -5.17344      2.75507     -2.21651        -0.000849      0.003451      0.000735
     -5.98895     -4.17381     -4.16915         0.000665      0.000364     -0.001692
     -0.69609     -6.91415     -4.02288         0.000849     -0.003451     -0.000735
     -3.12117     -5.91245     -4.15247         0.001191     -0.002235     -0.003133
     -4.12311     -1.35186     -3.15851         0.003050      0.000610      0.000240
     -4.20349      1.54405     -3.18122        -0.001980      0.000010     -0.001359
     -1.66605     -5.70314     -3.05817         0.001980     -0.000010      0.001359
     -1.74643     -2.80723     -3.08089        -0.003050     -0.000610     -0.000240
     -6.67140      3.04348     -3.18657        -0.000026      0.000820     -0.001877
      0.80187     -7.20257     -3.05282         0.000026     -0.000820      0.001877
     -4.89992      0.12162     -0.07013         0.002515     -0.002038     -0.000352
     -0.96961     -4.28071     -6.16927        -0.002515      0.002038      0.000352
     -7.35249      1.71794     -0.06531         0.001695      0.002432     -0.001079
      1.48296     -5.87702     -6.17408        -0.001695     -0.002432      0.001079
     -3.95503     -4.20675     -6.07572        -0.000546     -0.000049      0.000599
     -1.91450      0.04766     -0.16367         0.000546      0.000049     -0.000599
 -----------------------------------------------------------------------------------
    total drift:                                0.000000     -0.000000     -0.000000
```

The levels, in eV, are:

```
on the mesh  k = -0.3333 0.3333 0.3333  highest filled 3.4221  lowest empty 6.1080
on the mesh  k = 0.0000 0.0000 0.0000  highest filled 2.7069  lowest empty 5.1035
```

The gap is 5.1035 − 3.4221 = 1.6814 eV.

Step 2:

```
point 1
DAV:   9    -0.462901514610E+03    0.52881E-06   -0.67438E-06  4232   0.389E-02
   1 F= -.46290151E+03 E0= -.46290151E+03  d E =-.234965E-22
  in kB     -23.63968   -70.00646    -1.48705    39.92599    10.54606    -6.17425
  largest force 57.3 meV/Å
point 2
DAV:  11    -0.462903707060E+03    0.13538E-05   -0.50481E-06  4624   0.155E-02
   1 F= -.46290371E+03 E0= -.46290371E+03  d E =-.230564E-25
  in kB     -25.82144   -72.53724    -3.70917    40.17791     9.35309    -5.52889
  largest force 8.2 meV/Å
```

The last point's cell, positions and forces are:

```
  volume of cell :      399.68
      direct lattice vectors                 reciprocal lattice vectors
     1.353993853  0.041281249 -6.202658418     0.001974754 -0.002217111 -0.160804876
     0.289676855 -8.777607282  0.124579385    -0.071991364 -0.116536159 -0.016490771
    -7.475246774  4.639950629 -0.155773007    -0.136206932 -0.004917534 -0.029765681

 POSITION                                       TOTAL-FORCE (eV/Angst)
 -----------------------------------------------------------------------------------
     -4.82230      0.20512     -2.22248        -0.001051      0.004009      0.002254
     -0.18336     -2.62220     -1.97805        -0.001150      0.002171      0.000763
     -2.64824     -1.53822     -2.08240        -0.000915      0.000719      0.002373
     -3.55725      0.17480     -4.18174        -0.000811     -0.005003     -0.001171
     -5.79772      1.88557     -4.30407         0.001436     -0.000949     -0.002882
     -0.73105     -1.69112     -4.07561         0.001527     -0.001932     -0.001191
     -2.27433     -4.27118     -2.05211         0.000811      0.005003      0.001171
     -5.10053     -2.40525     -2.15824        -0.001527      0.001932      0.001191
     -0.03386     -5.98194     -1.92978        -0.001436      0.000949      0.002882
     -1.00927     -4.30150     -4.01137         0.001051     -0.004009     -0.002254
     -3.18334     -2.55815     -4.15145         0.000915     -0.000719     -0.002373
     -5.64821     -1.47418     -4.25581         0.001150     -0.002171     -0.000763
      0.10061      0.02600     -2.06154         0.000191      0.000967      0.000796
     -2.81951      1.88808     -2.09649        -0.001932      0.001057      0.001826
     -5.22890      2.92157     -2.27273        -0.000565      0.001507      0.001980
     -5.93219     -4.12238     -4.17231        -0.000191     -0.000967     -0.000796
     -0.60267     -7.01795     -3.96112         0.000565     -0.001507     -0.001980
     -3.01206     -5.98445     -4.13736         0.001932     -0.001057     -0.001826
     -4.09778     -1.27784     -3.17332         0.007545      0.001375     -0.002788
     -4.26100      1.65837     -3.21136        -0.003753     -0.000977     -0.000605
     -1.57058     -5.75474     -3.02249         0.003753      0.000977      0.000605
     -1.73380     -2.81853     -3.06053        -0.007545     -0.001375      0.002788
     -6.72347      3.24441     -3.24105        -0.000668      0.000389      0.000648
      0.89189     -7.34078     -2.99281         0.000668     -0.000389     -0.000648
     -4.91589      0.24580     -0.10366         0.000866     -0.000274      0.000421
     -0.91568     -4.34218     -6.13019        -0.000866      0.000274     -0.000421
     -7.36529      1.87378     -0.12419         0.001475     -0.000187      0.000930
      1.53372     -5.97016     -6.10967        -0.001475      0.000187     -0.000930
     -3.90001     -4.18974     -6.05713         0.000484     -0.001277      0.000518
     -1.93156      0.09337     -0.17672        -0.000484      0.001277     -0.000518
 -----------------------------------------------------------------------------------
    total drift:                               -0.000000      0.000000     -0.000000
```

The levels, in eV, are:

```
on the mesh  k = -0.3333 0.3333 0.3333  highest filled 3.2805  lowest empty 5.8522
on the mesh  k = 0.0000 0.0000 0.0000  highest filled 2.6047  lowest empty 4.8893
```

The gap is 4.8893 − 3.2805 = 1.6088 eV.

Step 3:

```
point 1
DAV:  11    -0.462042946446E+03   -0.17830E-06   -0.51308E-06  4320   0.198E-02
   1 F= -.46204295E+03 E0= -.46204295E+03  d E =-.236013-105
  in kB     -34.15399  -101.74830    -1.96407    57.78307    14.82288    -8.87438
  largest force 65.1 meV/Å
point 2
DAV:   9    -0.462045533277E+03    0.61324E-06   -0.99335E-06  5656   0.516E-02
   1 F= -.46204553E+03 E0= -.46204553E+03  d E =-.193958E-70
  in kB     -36.02482  -103.33859    -4.22196    57.95507    13.46760    -7.92390
  largest force 8.6 meV/Å
```

The last point's cell, positions and forces are:

```
  volume of cell :      405.57
      direct lattice vectors                 reciprocal lattice vectors
     1.322109441  0.052863373 -6.180266654     0.002709821 -0.003015819 -0.161251416
     0.441586902 -8.947898348  0.174769715    -0.073983134 -0.115737685 -0.016816764
    -7.548550375  4.856899021 -0.217689543    -0.136329130 -0.007298817 -0.029226550

 POSITION                                       TOTAL-FORCE (eV/Angst)
 -----------------------------------------------------------------------------------
     -4.84910      0.31303     -2.24870         0.001114      0.006801     -0.001508
     -0.17370     -2.61229     -1.94623        -0.002148      0.002871      0.000837
     -2.62585     -1.49608     -2.08633        -0.000476     -0.000012      0.000901
     -3.55233      0.25657     -4.18707        -0.004209     -0.007487      0.000576
     -5.84206      2.02676     -4.33257         0.003245     -0.001189     -0.002745
     -0.69760     -1.73017     -4.06610         0.003924     -0.000842     -0.000906
     -2.23253     -4.29470     -2.03612         0.004209      0.007487     -0.000576
     -5.08725     -2.30797     -2.15709        -0.003924      0.000842      0.000906
      0.05721     -6.06490     -1.89062        -0.003245      0.001189      0.002745
     -0.93576     -4.35117     -3.97449        -0.001114     -0.006801      0.001508
     -3.15900     -2.54206     -4.13686         0.000476      0.000012     -0.000901
     -5.61115     -1.42584     -4.27696         0.002148     -0.002871     -0.000837
      0.08493      0.03765     -2.05272         0.000774     -0.001387     -0.000448
     -2.88974      2.02974     -2.09979        -0.001141      0.001930     -0.000063
     -5.28224      3.09755     -2.32188        -0.004179     -0.000689      0.000640
     -5.86978     -4.07579     -4.17047        -0.000774      0.001387      0.000448
     -0.50261     -7.13569     -3.90130         0.004179      0.000689     -0.000640
     -2.89511     -6.06788     -4.12339         0.001141     -0.001930      0.000063
     -4.06621     -1.20419     -3.18789         0.006768      0.001311     -0.004417
     -4.31828      1.77576     -3.23292        -0.004501     -0.001225      0.000976
     -1.46657     -5.81390     -2.99026         0.004501      0.001225     -0.000976
     -1.71865     -2.83395     -3.03530        -0.006768     -0.001311      0.004417
     -6.77785      3.45079     -3.28048         0.000929      0.002430     -0.001217
      0.99300     -7.48893     -2.94271        -0.000929     -0.002430      0.001217
     -4.92776      0.37522     -0.12983        -0.004813     -0.004637     -0.002307
     -0.85709     -4.41336     -6.09336         0.004813      0.004637      0.002307
     -7.37881      2.03108     -0.16927         0.001087      0.001016      0.000498
      1.59395     -6.06922     -6.05391        -0.001087     -0.001016     -0.000498
     -3.83752     -4.17723     -6.03703         0.000689      0.000308      0.001710
     -1.94734      0.13910     -0.18616        -0.000689     -0.000308     -0.001710
 -----------------------------------------------------------------------------------
    total drift:                               -0.000000      0.000000     -0.000000
```

The levels, in eV, are:

```
on the mesh  k = -0.3333 0.3333 0.3333  highest filled 3.1465  lowest empty 5.5592
on the mesh  k = 0.0000 0.0000 0.0000  highest filled 2.5215  lowest empty 4.6484
```

The gap is 4.6484 − 3.1465 = 1.5019 eV.

Step 4:

```
point 1
DAV:  11    -0.460885502780E+03   -0.13642E-06   -0.84682E-06  4136   0.313E-02
   1 F= -.46088550E+03 E0= -.46088550E+03  d E =-.230428E-49
  in kB     -42.87586  -127.40052    -2.80859    72.26998    18.36768   -10.64273
  largest force 93.8 meV/Å
point 2
DAV:  10    -0.460889602416E+03    0.83560E-06   -0.29393E-06  3904   0.222E-02
   1 F= -.46088960E+03 E0= -.46088960E+03  d E =-.180349E-21
  in kB     -44.27564  -127.79633    -4.68577    71.96755    16.76428    -9.62364
  largest force 17.3 meV/Å
point 3
DAV:   9    -0.460889818511E+03   -0.30967E-06   -0.22946E-06  3720   0.126E-02
   1 F= -.46088982E+03 E0= -.46088982E+03  d E =-.507342E-17
  in kB     -43.96831  -127.15552    -4.61437    71.74205    16.31708    -9.36734
  largest force 9.1 meV/Å
```

The last point's cell, positions and forces are:

```
  volume of cell :      411.69
      direct lattice vectors                 reciprocal lattice vectors
     1.302797399  0.050056922 -6.158170553     0.003112502 -0.003406885 -0.161755114
     0.600029192 -9.127138894  0.203781510    -0.076012249 -0.114940394 -0.017015138
    -7.630371800  5.083694154 -0.253896806    -0.136501161 -0.009620248 -0.028955826

 POSITION                                       TOTAL-FORCE (eV/Angst)
 -----------------------------------------------------------------------------------
     -4.87903      0.43221     -2.26648        -0.000241     -0.001401     -0.000309
     -0.15780     -2.60331     -1.91067        -0.000642      0.000305      0.000382
     -2.59690     -1.45750     -2.08888        -0.000253     -0.002368     -0.000209
     -3.53496      0.31724     -4.18247         0.000912      0.002650     -0.000900
     -5.88454      2.15078     -4.33919        -0.000513      0.002688      0.000377
     -0.65785     -1.78377     -4.05573         0.000164     -0.000395     -0.000577
     -2.19258     -4.31063     -2.02582        -0.000912     -0.002650      0.000900
     -5.06970     -2.20962     -2.15255        -0.000164      0.000395      0.000577
      0.15699     -6.14416     -1.86909         0.000513     -0.002688     -0.000377
     -0.84852     -4.42560     -3.94181         0.000241      0.001401      0.000309
     -3.13064     -2.53589     -4.11941         0.000253      0.002368      0.000209
     -5.56975     -1.39008     -4.29762         0.000642     -0.000305     -0.000382
      0.07821      0.04394     -2.04194        -0.000967     -0.001165     -0.001361
     -2.96121      2.18247     -2.08877        -0.000741      0.000123      0.000254
     -5.33700      3.28752     -2.35940         0.001685     -0.003379     -0.000490
     -5.80575     -4.03733     -4.16635         0.000967      0.001165      0.001361
     -0.39054     -7.28091     -3.84888        -0.001685      0.003379      0.000490
     -2.76634     -6.17586     -4.11951         0.000741     -0.000123     -0.000254
     -4.02557     -1.14086     -3.20622         0.001471     -0.001782      0.000662
     -4.38176      1.89966     -3.23743        -0.001320      0.001797      0.000973
     -1.34578     -5.89304     -2.97086         0.001320     -0.001797     -0.000973
     -1.70198     -2.85253     -3.00207        -0.001471      0.001782     -0.000662
     -6.84209      3.66398     -3.28926         0.000800      0.000387      0.000538
      1.11455     -7.65737     -2.91902        -0.000800     -0.000387     -0.000538
     -4.94259      0.50217     -0.14537         0.002905      0.008499      0.001337
     -0.78496     -4.49556     -6.06291        -0.002905     -0.008499     -0.001337
     -7.39227      2.19169     -0.18958        -0.003744      0.000262     -0.003803
      1.66472     -6.18507     -6.01871         0.003744     -0.000262      0.003803
     -3.76018     -4.18057     -6.01269         0.000132      0.000253     -0.000067
     -1.96736      0.18718     -0.19560        -0.000132     -0.000253      0.000067
 -----------------------------------------------------------------------------------
    total drift:                                0.000000     -0.000000     -0.000000
```

The levels, in eV, are:

```
on the mesh  k = -0.3333 0.3333 0.3333  highest filled 3.0163  lowest empty 5.2660
on the mesh  k = 0.0000 0.0000 0.0000  highest filled 2.4342  lowest empty 4.4021
```

The gap is 4.4021 − 3.0163 = 1.3858 eV.

Step 5:

```
point 1
DAV:  12    -0.459386282031E+03   -0.66486E-06   -0.27343E-06  4256   0.114E-02
   1 F= -.45938628E+03 E0= -.45938628E+03  d E =-.393571-120
  in kB     -68.12440  -167.88255   -20.98399    86.66170    26.21590   -15.21292
  largest force 515.2 meV/Å
point 2
DAV:  13    -0.459628707519E+03   -0.14249E-05   -0.57707E-06  5080   0.150E-02
   1 F= -.45962871E+03 E0= -.45962871E+03  d E =-.106534E-12
  in kB     -47.19160  -123.89530    -5.89668    70.14198    20.37563    -8.19721
  largest force 429.7 meV/Å
point 3
DAV:  13    -0.459851475901E+03    0.62015E-06   -0.18728E-06  3648   0.129E-02
   1 F= -.45985148E+03 E0= -.45985148E+03  d E =-.395688E-17
  in kB     -27.60772   -62.88770     7.72982    45.56521    19.07440    -5.37026
  largest force 1341.9 meV/Å
point 4
DAV:  14    -0.459958074437E+03    0.33231E-06   -0.13432E-06  3616   0.106E-02
   1 F= -.45995807E+03 E0= -.45995807E+03  d E =-.540312E-61
  in kB      -0.96171     2.92711    24.86526    18.42186    12.71979    -4.43643
  largest force 2543.1 meV/Å
point 5
DAV:  12    -0.460087648239E+03    0.13539E-05   -0.23400E-06  3640   0.140E-02
   1 F= -.46008765E+03 E0= -.46008765E+03  d E =-.153261E-20
  in kB      19.14783   -47.04253    28.69432    24.67217    10.86466    -0.42551
  largest force 2067.4 meV/Å
point 6
DAV:  14    -0.460288044662E+03   -0.56331E-06   -0.10401E-05  6160   0.272E-02
   1 F= -.46028804E+03 E0= -.46028804E+03  d E =-.522696E-32
  in kB     -20.64775   -45.64560    -9.18011    25.42175     8.56722     3.45153
  largest force 1586.9 meV/Å
point 7
DAV:  12    -0.460584961774E+03    0.10571E-06   -0.13723E-05  6432   0.265E-02
   1 F= -.46058496E+03 E0= -.46058496E+03  d E =-.313284E-14
  in kB     -21.38185   -25.48774    -9.15095    21.45332     4.64919     0.21797
  largest force 908.0 meV/Å
point 8
DAV:  14    -0.460326965897E+03    0.43467E-06   -0.21100E-06  3808   0.138E-02
   1 F= -.46032697E+03 E0= -.46032697E+03  d E =-.385782E-20
  in kB       7.80131    -1.30518    15.52529    -0.86335    26.22946   -12.42279
  largest force 2424.4 meV/Å
point 9
DAV:  12    -0.460699045518E+03    0.71183E-06   -0.87477E-06  5384   0.221E-02
   1 F= -.46069905E+03 E0= -.46069905E+03  d E =-.555677E-11
  in kB     -13.54894   -28.64055    -1.05748    19.67240     5.75265     0.90837
  largest force 345.9 meV/Å
point 10
DAV:  11    -0.460745390195E+03    0.52647E-06   -0.41499E-06  4640   0.173E-02
   1 F= -.46074539E+03 E0= -.46074539E+03  d E =-.189241E-13
  in kB      -7.13636   -23.06203    -0.05057    14.56983     7.95893    -1.75633
  largest force 441.8 meV/Å
point 11
DAV:  11    -0.460792760179E+03   -0.10491E-05   -0.10981E-05  5136   0.224E-02
   1 F= -.46079276E+03 E0= -.46079276E+03  d E =-.466511E-13
  in kB      -7.53613   -14.49552     0.21411    10.18856     5.73180    -1.85723
  largest force 386.7 meV/Å
point 12
DAV:  12    -0.460819174122E+03   -0.52844E-06   -0.29473E-06  4280   0.165E-02
   1 F= -.46081917E+03 E0= -.46081917E+03  d E =-.886062E-12
  in kB      -9.32679   -15.64077    -2.46758    10.73900     2.24925    -1.08320
  largest force 224.1 meV/Å
point 13
DAV:  13    -0.460835359189E+03    0.10914E-09   -0.26736E-06  4120   0.156E-02
   1 F= -.46083536E+03 E0= -.46083536E+03  d E =-.274263-105
  in kB     -10.24698   -20.50374    -5.01993     9.15264     2.25753     0.72075
  largest force 254.7 meV/Å
point 14
DAV:  12    -0.460844899014E+03    0.11828E-05   -0.16458E-06  3840   0.127E-02
   1 F= -.46084490E+03 E0= -.46084490E+03  d E =-.549737-115
  in kB      -6.37049   -16.28720    -3.30439     8.43704    -0.05210    -0.40260
  largest force 171.6 meV/Å
point 15
DAV:  13    -0.460853692810E+03    0.62309E-06   -0.35692E-06  4320   0.125E-02
   1 F= -.46085369E+03 E0= -.46085369E+03  d E =-.245766-111
  in kB      -5.95005   -16.93407    -3.54593     6.46460     1.60055    -0.45657
  largest force 205.5 meV/Å
point 16
DAV:  12    -0.460863879654E+03    0.13852E-05   -0.21788E-06  3920   0.146E-02
   1 F= -.46086388E+03 E0= -.46086388E+03  d E =-.167396-112
  in kB      -6.97166   -15.44036    -2.91917     6.45687     0.96485    -0.47884
  largest force 95.6 meV/Å
point 17
DAV:  14    -0.460867722332E+03    0.70890E-06   -0.11456E-06  3520   0.879E-03
   1 F= -.46086772E+03 E0= -.46086772E+03  d E =-.645475-102
  in kB      -6.36790   -13.52978    -2.60565     4.71440     1.06376    -0.68639
  largest force 236.5 meV/Å
point 18
DAV:  10    -0.460870784962E+03    0.11297E-05   -0.75956E-06  5728   0.188E-02
   1 F= -.46087078E+03 E0= -.46087078E+03  d E =-.130905E-99
  in kB      -5.20133   -11.50406    -2.49281     5.11006     1.78889    -1.09756
  largest force 78.9 meV/Å
```

The last point's cell, positions and forces are:

```
  volume of cell :      435.47
      direct lattice vectors                 reciprocal lattice vectors
     1.350146448 -0.404355723 -6.154050682     0.001883059  0.008458258 -0.162637227
     0.601696545 -9.654023085 -0.495109223    -0.075721048 -0.107814475 -0.009528538
    -7.670891671  5.370640864  0.190494662    -0.135970984 -0.006968122 -0.029373034

 POSITION                                       TOTAL-FORCE (eV/Angst)
 -----------------------------------------------------------------------------------
     -4.97496      0.83612     -1.92695         0.004115      0.039654     -0.023597
     -0.09769     -2.73627     -1.87291         0.008875     -0.006036     -0.004729
     -2.70921     -1.77233     -2.15046        -0.042361      0.030795      0.011344
     -3.74021     -0.18473     -4.01311         0.010389      0.064641     -0.033931
     -6.01377      2.43452     -3.81964        -0.014134     -0.005217     -0.019843
     -0.67954     -2.01354     -4.04254        -0.003961     -0.025784      0.003553
     -1.97884     -4.50300     -2.44556        -0.010389     -0.064641      0.033931
     -5.03951     -2.67420     -2.41612         0.003961      0.025784     -0.003553
      0.29472     -7.12226     -2.63903         0.014134      0.005217      0.019843
     -0.74409     -5.52386     -4.53172        -0.004115     -0.039654      0.023597
     -3.00984     -2.91541     -4.30820         0.042361     -0.030795     -0.011344
     -5.62136     -1.95147     -4.58575        -0.008875      0.006036      0.004729
      0.13508     -0.18069     -2.01117         0.001310      0.013260     -0.012732
     -2.24536     -7.19597     -2.33310        -0.007999      0.001376     -0.011662
     -5.27324      3.65769     -1.93668        -0.017183      0.010769      0.000523
     -5.85413     -4.50705     -4.44750        -0.001310     -0.013260      0.012732
     -0.44581     -8.34543     -4.52198         0.017183     -0.010769     -0.000523
     -3.47368      2.50824     -4.12556         0.007999     -0.001376      0.011662
     -4.02435     -1.73690     -3.50879        -0.013450     -0.036148      0.027432
     -4.50222      2.23800     -2.69856        -0.021942     -0.036355      0.066439
     -1.21683     -6.92574     -3.76010         0.021942      0.036355     -0.066439
     -1.69470     -2.95084     -2.94987         0.013450      0.036148     -0.027432
     -6.87569      3.78544     -2.83741         0.026051      0.027750     -0.012665
      1.15664     -8.47317     -3.62126        -0.026051     -0.027750      0.012665
     -4.03261      0.32269     -6.03440        -0.001879      0.011191     -0.009982
     -1.68643     -5.01043     -0.42426         0.001879     -0.011191      0.009982
      1.45565     -3.08621     -6.01732         0.007450      0.001449      0.018569
     -7.17470     -1.60153     -0.44134        -0.007450     -0.001449     -0.018569
     -3.45846     -4.76751     -6.21925        -0.005393     -0.013478     -0.007056
     -2.26059      0.07978     -0.23941         0.005393      0.013478      0.007056
 -----------------------------------------------------------------------------------
    total drift:                                0.000000     -0.000000     -0.000000
```

The levels, in eV, are:

```
on the mesh  k = -0.3333 0.0000 0.3333  highest filled 2.4322  lowest empty 4.9379
on the mesh  k = 0.0000 0.0000 0.0000  highest filled 2.0965  lowest empty 4.3515
```

The gap is 4.3515 − 2.4322 = 1.9193 eV.

The table follows the longest of each kind of bond that the unstrained crystal has, which are the contacts within 1.2 times an atom's nearest distance and under 1 Å longer than the sum of the covalent radii, or else under 1.1 times that sum, counting only a cation's distances to anions. Together, the steps are:

| strain (%) | stress (GPa) | energy (meV/atom) | volume (Å³/atom) | space group | gap on the mesh (eV) | longest Ag–O (Å) | longest As–O (Å) | longest Au–O (Å) | longest Tl–O (Å) |
| --- | --- | --- | --- | --- | --- | --- | --- | --- | --- |
| 0.00 | -0.004 | 0.00 | 12.935 | C2/m | 1.709 | 2.130 | 1.901 | 2.041 | 2.844 |
| 3.00 | 4.780 | 5.77 | 13.127 | P-1 | 1.681 | 2.127 | 1.926 | 2.038 | 2.894 |
| 6.09 | 9.420 | 23.19 | 13.323 | P-1 | 1.609 | 2.128 | 1.958 | 2.036 | 2.944 |
| 9.28 | 13.583 | 51.80 | 13.519 | P-1 | 1.502 | 2.131 | 2.003 | 2.035 | 2.999 |
| 12.56 | 16.798 | 90.32 | 13.723 | P-1 | 1.386 | 2.137 | 2.076 | 2.035 | 3.060 |
| 15.82 | 1.218 | 90.96 | 14.516 | P-1 | 1.919 | 2.104 | 3.166 | 2.023 | 3.097 |

At step 5 the atoms were still moving when the relaxation stopped, with a force of 79 meV/Å, so that row is no relaxed state. In the relaxed steps the other five stresses stay within 0.024 GPa of the unstrained cell's. The first step's rise in stress over its strain is 159.5 GPa, where the elastic tensor, calculated separately, gives 163.2 for a very small one. The work of a step is the mean of stress times volume at its two ends, times its logarithmic strain, summed over the components. Up to step 4 that comes to 89.9 meV per atom, against a rise in energy of 90.3.

The stress was at its highest in the last relaxed step, and the next step did not settle, so that stress, 16.80 GPa at a strain of 12.6%, is only a lower bound on this path's strength.

### The pull along [0 0 1]

In Cartesian axes the pull is along (-0.22, 0.00, 0.97). Each step adds a strain of 3% to the last cell. At step 4 the stress fell when the relaxation started from the guess, so that run is set aside, and from that step on the listings are of runs without one.

Step 1:

```
point 1
DAV:  11    -0.463453179991E+03   -0.80452E-06   -0.43845E-06  2960   0.169E-02
   1 F= -.46345318E+03 E0= -.46345318E+03  d E =-.131755E-18
  in kB      -3.68664    -0.62944   -39.34260     0.00000     0.00000     8.10509
  largest force 31.2 meV/Å
point 2
DAV:   9    -0.463454662220E+03    0.20003E-06   -0.12958E-05  3312   0.267E-02
   1 F= -.46345466E+03 E0= -.46345466E+03  d E =-.565036E-14
  in kB      -4.70796    -2.49218   -40.55243    -0.00000     0.00000     8.81416
  largest force 8.8 meV/Å
```

The last point's cell, positions and forces are:

```
  volume of cell :      393.48
      direct lattice vectors                 reciprocal lattice vectors
     1.630633122  0.000000000 -6.400735996    -0.004891778  0.000000000 -0.157478249
    -0.000000029 -8.454127446 -0.000000007    -0.068761580 -0.118285418 -0.017517503
    -7.329505064  4.227063748  0.227677889    -0.137523159  0.000000001 -0.035035005

 POSITION                                       TOTAL-FORCE (eV/Angst)
 -----------------------------------------------------------------------------------
     -4.63747      0.00000     -2.06146         0.004327     -0.000000      0.001405
     -0.07800     -2.63651     -2.05352        -0.004477     -0.006068     -0.000654
     -2.54853     -1.61521     -2.04898         0.002185      0.003956     -0.002079
     -3.47725      0.00000     -4.12111        -0.004769      0.000000     -0.000977
     -5.62087      1.59056     -4.11953         0.004477     -0.006068      0.000654
     -0.70869     -1.64354     -4.12295         0.008324      0.002030      0.001872
     -2.22162     -4.22706     -2.05195         0.004769     -0.000000      0.000977
     -4.99018     -2.58353     -2.05010        -0.008324     -0.002030     -0.001872
     -0.07800     -5.81762     -2.05352        -0.004477      0.006068     -0.000654
     -1.06140     -4.22706     -4.11160        -0.004327      0.000000     -0.001405
     -3.15035     -2.61185     -4.12408        -0.002185     -0.003956      0.002079
     -5.62087     -1.59056     -4.11953         0.004477      0.006068      0.000654
      0.25424      0.00000     -2.14136        -0.001716      0.000000     -0.000879
     -2.54853      1.61521     -2.04898         0.002185     -0.003956     -0.002079
     -4.99018      2.58353     -2.05010        -0.008324      0.002030     -0.001872
     -5.95311     -4.22706     -4.03169         0.001716     -0.000000      0.000879
     -0.70869     -6.81059     -4.12295         0.008324     -0.002030      0.001872
     -3.15035     -5.84227     -4.12408        -0.002185      0.003956      0.002079
     -4.04671     -1.42484     -3.08124        -0.000476      0.000621      0.003295
     -4.04671      1.42484     -3.08124        -0.000476     -0.000621      0.003295
     -1.65216     -5.65190     -3.09181         0.000476      0.000621     -0.003295
     -1.65216     -2.80222     -3.09181         0.000476     -0.000621     -0.003295
      0.81532     -1.37978     -3.20037         0.000000      0.006507      0.000000
      0.81532     -7.07435     -3.20037        -0.000000     -0.006507     -0.000000
     -4.89454      0.00000      0.10463        -0.006842      0.000000     -0.001671
     -0.80433     -4.22706     -6.27768         0.006842     -0.000000      0.001671
     -0.00000     -2.63247     -0.00000        -0.000000     -0.002546     -0.000000
     -0.00000     -5.82166     -0.00000         0.000000      0.002546      0.000000
     -3.80110     -4.22706     -6.06507         0.001324     -0.000000      0.002493
     -1.89777      0.00000     -0.10799        -0.001324      0.000000     -0.002493
 -----------------------------------------------------------------------------------
    total drift:                                0.000075      0.000010     -0.000000
```

The levels, in eV, are:

```
on the mesh  k = 0.3333 0.3333 0.3333  highest filled 3.3052  lowest empty 6.0438
on the mesh  k = 0.0000 0.0000 0.0000  highest filled 2.6460  lowest empty 4.9596
```

The gap is 4.9596 − 3.3052 = 1.6544 eV.

Step 2:

```
point 1
DAV:  12    -0.463033186917E+03   -0.49158E-06   -0.54178E-06  3048   0.107E-02
   1 F= -.46303319E+03 E0= -.46303319E+03  d E =-.595052E-80
  in kB      -5.97286    -0.54840   -69.83107     0.00000    -0.00000    15.16617
  largest force 62.6 meV/Å
point 2
DAV:  12    -0.463035810725E+03    0.41323E-06   -0.96133E-07  2344   0.947E-03
   1 F= -.46303581E+03 E0= -.46303581E+03  d E =-.624338E-43
  in kB      -6.23873    -2.50880   -72.10778     0.00000    -0.00000    15.80606
  largest force 10.9 meV/Å
point 3
DAV:   9    -0.463035805604E+03    0.78355E-07   -0.19460E-06  2624   0.213E-02
   1 F= -.46303581E+03 E0= -.46303581E+03  d E =-.845072E-18
  in kB      -6.39261    -2.91983   -72.44029     0.00000    -0.00000    16.00925
  largest force 26.8 meV/Å
point 4
DAV:   9    -0.463035921795E+03    0.18629E-06   -0.19450E-06  2576   0.164E-02
   1 F= -.46303592E+03 E0= -.46303592E+03  d E =-.235168E-18
  in kB      -6.36621    -2.77445   -71.95106     0.00000    -0.00000    15.90949
  largest force 8.4 meV/Å
```

The last point's cell, positions and forces are:

```
  volume of cell :      399.48
      direct lattice vectors                 reciprocal lattice vectors
     1.806599234 -0.000000000 -6.566510923    -0.009205111  0.000000000 -0.154820415
     0.000000000 -8.456739130 -0.000000000    -0.069504574 -0.118248888 -0.019122318
    -7.313403180  4.228369565  0.434830835    -0.139009148  0.000000000 -0.038244636

 POSITION                                       TOTAL-FORCE (eV/Angst)
 -----------------------------------------------------------------------------------
     -4.52298      0.00000     -2.01454         0.001231     -0.000000     -0.000145
      0.02237     -2.62574     -2.06738        -0.000583     -0.000062      0.000141
     -2.43353     -1.60189     -2.04274        -0.000502     -0.000261      0.000447
     -3.40170     -0.00000     -4.11763         0.000520     -0.000000     -0.000609
     -5.52918      1.60263     -4.06430         0.000583     -0.000062     -0.000141
     -0.63506     -1.65977     -4.15414        -0.000213      0.000007      0.000200
     -2.10510     -4.22837     -2.01405        -0.000520      0.000000      0.000609
     -4.87175     -2.56860     -1.97754         0.000213     -0.000007     -0.000200
      0.02237     -5.83100     -2.06738        -0.000583      0.000062      0.000141
     -0.98383     -4.22837     -4.11714        -0.001231      0.000000      0.000145
     -3.07328     -2.62647     -4.08894         0.000502      0.000261     -0.000447
     -5.52918     -1.60263     -4.06430         0.000583      0.000062     -0.000141
      0.37192      0.00000     -2.20739         0.000246     -0.000000     -0.000308
     -2.43353      1.60189     -2.04274        -0.000502      0.000261      0.000447
     -4.87175      2.56860     -1.97754         0.000213      0.000007     -0.000200
     -5.87872     -4.22837     -3.92429        -0.000246      0.000000      0.000308
     -0.63506     -6.79697     -4.15414        -0.000213     -0.000007      0.000200
     -3.07328     -5.83026     -4.08894         0.000502     -0.000261     -0.000447
     -3.95017     -1.41829     -3.05251        -0.001270     -0.000267      0.000342
     -3.95017      1.41829     -3.05251        -0.001270      0.000267      0.000342
     -1.55664     -5.64666     -3.07917         0.001270     -0.000267     -0.000342
     -1.55664     -2.81008     -3.07917         0.001270      0.000267     -0.000342
      0.90330     -1.37416     -3.28326        -0.000000     -0.000176     -0.000000
      0.90330     -7.08258     -3.28326        -0.000000      0.000176      0.000000
     -4.93456     -0.00000      0.20108         0.008068      0.000000      0.002338
     -0.57224     -4.22837     -6.33276        -0.008068     -0.000000     -0.002338
      0.00000     -2.59334     -0.00000        -0.000000     -0.000476     -0.000000
      0.00000     -5.86340     -0.00000        -0.000000      0.000476      0.000000
     -3.56005     -4.22837     -6.07668        -0.002865      0.000000      0.001642
     -1.94675     -0.00000     -0.05500         0.002865     -0.000000     -0.001642
 -----------------------------------------------------------------------------------
    total drift:                                0.000000     -0.000000     -0.000000
```

The levels, in eV, are:

```
on the mesh  k = 0.3333 0.3333 0.3333  highest filled 3.0028  lowest empty 5.7191
on the mesh  k = 0.0000 0.0000 0.0000  highest filled 2.4261  lowest empty 4.6486
```

The gap is 4.6486 − 3.0028 = 1.6458 eV.

Step 3:

```
point 1
DAV:  10    -0.462412304133E+03    0.12112E-05   -0.30010E-06  2872   0.135E-02
   1 F= -.46241230E+03 E0= -.46241230E+03  d E =-.849987E-52
  in kB      -6.66250    -0.84107   -87.56624    -0.00000     0.00000    19.42579
  largest force 77.6 meV/Å
point 2
DAV:  12    -0.462418064004E+03    0.46730E-06   -0.98265E-07  2440   0.766E-03
   1 F= -.46241806E+03 E0= -.46241806E+03  d E =-.260025E-23
  in kB      -7.23929    -2.33808   -90.29960    -0.00000     0.00000    20.03360
  largest force 16.0 meV/Å
point 3
DAV:   9    -0.462418091908E+03    0.59665E-06   -0.50419E-06  3136   0.160E-02
   1 F= -.46241809E+03 E0= -.46241809E+03  d E =-.763577E-35
  in kB      -7.12662    -2.62429   -89.91750    -0.00000     0.00000    19.98368
  largest force 10.7 meV/Å
point 4
DAV:   8    -0.462418121585E+03    0.73857E-06   -0.34565E-06  3120   0.185E-02
   1 F= -.46241812E+03 E0= -.46241812E+03  d E =-.875605E-23
  in kB      -7.20280    -2.73468   -89.89766    -0.00000     0.00000    19.95660
  largest force 8.6 meV/Å
point 5
DAV:  12    -0.462407239061E+03    0.87458E-06   -0.16718E-06  2456   0.141E-02
   1 F= -.46240724E+03 E0= -.46240724E+03  d E =-.584662E-12
  in kB      -7.39772    -3.79948   -89.25028    -0.00000     0.00000    19.69613
  largest force 144.3 meV/Å
point 6
DAV:  11    -0.462418146094E+03    0.12299E-05   -0.12490E-05  4248   0.255E-02
   1 F= -.46241815E+03 E0= -.46241815E+03  d E =-.187556E-11
  in kB      -7.29132    -2.79921   -90.01218    -0.00000     0.00000    19.96869
  largest force 15.7 meV/Å
point 7
DAV:   7    -0.462418137489E+03    0.10628E-05   -0.12063E-05  3832   0.239E-02
   1 F= -.46241814E+03 E0= -.46241814E+03  d E =-.976878-127
  in kB      -7.20238    -2.69334   -89.91133    -0.00000     0.00000    19.92733
  largest force 4.2 meV/Å
```

The last point's cell, positions and forces are:

```
  volume of cell :      405.59
      direct lattice vectors                 reciprocal lattice vectors
     1.979489434  0.000000000 -6.741493893    -0.013400326 -0.000000000 -0.152269782
     0.000000000 -8.472442539  0.000000000    -0.070412036 -0.118029718 -0.020674925
    -7.289420014  4.236221269  0.641496990    -0.140824071 -0.000000000 -0.041349850

 POSITION                                       TOTAL-FORCE (eV/Angst)
 -----------------------------------------------------------------------------------
     -4.42366      0.00000     -2.00476         0.000214     -0.000000      0.000444
      0.11639     -2.61133     -2.06667        -0.000738     -0.000295     -0.000542
     -2.32578     -1.58730     -2.03965        -0.000265     -0.000441     -0.000472
     -3.30966      0.00000     -4.12732         0.000525     -0.000000      0.000922
     -5.42632      1.62489     -4.03333         0.000738     -0.000295      0.000542
     -0.55847     -1.68652     -4.17901         0.000174      0.000039      0.000005
     -2.00027     -4.23622     -1.97268        -0.000525      0.000000     -0.000922
     -4.75146     -2.54970     -1.92098        -0.000174     -0.000039     -0.000005
      0.11639     -5.86112     -2.06667        -0.000738      0.000295     -0.000542
     -0.88627     -4.23622     -4.09524        -0.000214      0.000000     -0.000444
     -2.98415     -2.64892     -4.06034         0.000265      0.000441      0.000472
     -5.42632     -1.62489     -4.03333         0.000738      0.000295      0.000542
      0.49954      0.00000     -2.27501        -0.000409      0.000000     -0.000099
     -2.32578      1.58730     -2.03965        -0.000265      0.000441     -0.000472
     -4.75146      2.54970     -1.92098        -0.000174      0.000039     -0.000005
     -5.80948     -4.23622     -3.82498         0.000409     -0.000000      0.000099
     -0.55847     -6.78592     -4.17901         0.000174     -0.000039      0.000005
     -2.98415     -5.82352     -4.06034         0.000265     -0.000441      0.000472
     -3.84894     -1.41142     -3.04629        -0.000281     -0.000114     -0.000309
     -3.84894      1.41142     -3.04629        -0.000281      0.000114     -0.000309
     -1.46099     -5.64764     -3.05371         0.000281     -0.000114      0.000309
     -1.46099     -2.82480     -3.05371         0.000281      0.000114      0.000309
      0.98974     -1.36679     -3.37075         0.000000     -0.000705      0.000000
      0.98974     -7.10565     -3.37075         0.000000      0.000705     -0.000000
     -5.00860     -0.00000      0.25421        -0.004136     -0.000000      0.000409
     -0.30133     -4.23622     -6.35421         0.004136      0.000000     -0.000409
      0.00000     -2.54330      0.00000         0.000000      0.001948     -0.000000
      0.00000     -5.92915      0.00000         0.000000     -0.001948      0.000000
     -3.27081     -4.23622     -6.10437         0.001534     -0.000000      0.000363
     -2.03912      0.00000      0.00438        -0.001534      0.000000     -0.000363
 -----------------------------------------------------------------------------------
    total drift:                                0.000000     -0.000000     -0.000000
```

The levels, in eV, are:

```
on the mesh  k = 0.3333 0.3333 0.3333  highest filled 2.6899  lowest empty 5.4159
on the mesh  k = 0.0000 0.0000 0.0000  highest filled 2.1980  lowest empty 4.4010
```

The gap is 4.4010 − 2.6899 = 1.7111 eV.

Step 4:

```
point 1
DAV:   9    -0.461391697883E+03   -0.28242E-06   -0.30500E-06  2928   0.172E-02
   1 F= -.46139170E+03 E0= -.46139170E+03  d E =-.143302E-61
  in kB     -22.92808   -18.83273  -174.87756    -0.00000     0.00000    22.41857
  largest force 887.0 meV/Å
point 2
DAV:  12    -0.461690848889E+03    0.14354E-05   -0.66693E-06  3712   0.244E-02
   1 F= -.46169085E+03 E0= -.46169085E+03  d E =-.392207E-81
  in kB     -13.07274    -2.71942  -106.34399     0.00000     0.00000    18.92194
  largest force 102.8 meV/Å
point 3
DAV:  13    -0.461728235302E+03   -0.26339E-06   -0.24665E-06  3000   0.141E-02
   1 F= -.46172824E+03 E0= -.46172824E+03  d E =-.192276E-52
  in kB      -8.43862    -2.15142   -84.30131     0.00000     0.00000    20.61311
  largest force 65.4 meV/Å
point 4
DAV:  19    -0.461736625782E+03   -0.41654E-06   -0.17515E-06  2496   0.144E-02
   1 F= -.46173663E+03 E0= -.46173663E+03  d E =-.536285E-25
  in kB      -6.31637    -2.52372   -78.66800    -0.00000     0.00000    19.32951
  largest force 39.2 meV/Å
point 5
DAV:  13    -0.461737470168E+03    0.34484E-06   -0.50779E-06  3304   0.134E-02
   1 F= -.46173747E+03 E0= -.46173747E+03  d E =-.183029E-22
  in kB      -6.98491    -2.90610   -75.90068    -0.00000     0.00000    17.54591
  largest force 22.1 meV/Å
point 6
DAV:  12    -0.461737960046E+03   -0.44416E-06   -0.44552E-06  3376   0.140E-02
   1 F= -.46173796E+03 E0= -.46173796E+03  d E =-.776207E-21
  in kB      -6.85531    -2.68839   -78.71409    -0.00000     0.00000    18.08401
  largest force 17.4 meV/Å
point 7
DAV:   9    -0.461738012127E+03   -0.87020E-08   -0.11333E-05  4136   0.195E-02
   1 F= -.46173801E+03 E0= -.46173801E+03  d E =-.171091E-20
  in kB      -6.87839    -2.60304   -77.73718    -0.00000     0.00000    18.03065
  largest force 4.5 meV/Å
```

The last point's cell, positions and forces are:

```
  volume of cell :      412.17
      direct lattice vectors                 reciprocal lattice vectors
     2.144490827 -0.000000000 -6.927017250    -0.017464080  0.000000000 -0.149768872
    -0.000000030 -8.514597097 -0.000000009    -0.071548405 -0.117445369 -0.022150212
    -7.249997874  4.257298573  0.845399596    -0.143096808  0.000000001 -0.044300423

 POSITION                                       TOTAL-FORCE (eV/Angst)
 -----------------------------------------------------------------------------------
     -4.34343      0.00000     -2.05203         0.001154      0.000000     -0.004064
      0.20128     -2.59382     -2.04407        -0.000213      0.000036     -0.000649
     -2.22746     -1.57070     -2.04138        -0.000640      0.000131     -0.000467
     -3.19904      0.00000     -4.15429        -0.000575      0.000000      0.001364
     -5.30679      1.66348     -4.03755         0.000213      0.000036      0.000649
     -0.47434     -1.73590     -4.19550         0.000380      0.000086     -0.000014
     -1.90647     -4.25730     -1.92732         0.000575     -0.000000     -0.001364
     -4.63117     -2.52140     -1.88612        -0.000380     -0.000086      0.000014
      0.20128     -5.92077     -2.04407        -0.000213     -0.000036     -0.000649
     -0.76208     -4.25730     -4.02959        -0.001154     -0.000000      0.004064
     -2.87804     -2.68660     -4.04023         0.000640     -0.000131      0.000467
     -5.30679     -1.66348     -4.03755         0.000213     -0.000036      0.000649
      0.63432      0.00000     -2.34468         0.000348     -0.000000      0.000348
     -2.22746      1.57070     -2.04138        -0.000640     -0.000131     -0.000467
     -4.63117      2.52140     -1.88612        -0.000380      0.000086      0.000014
     -5.73983     -4.25730     -3.73694        -0.000348      0.000000     -0.000348
     -0.47434     -6.77870     -4.19550         0.000380     -0.000086     -0.000014
     -2.87804     -5.82800     -4.04023         0.000640      0.000131      0.000467
     -3.73473     -1.40341     -3.07693        -0.000406     -0.000322      0.001264
     -3.73473      1.40341     -3.07693        -0.000406      0.000322      0.001264
     -1.37077     -5.66071     -3.00469         0.000406     -0.000322     -0.001264
     -1.37077     -2.85389     -3.00469         0.000406      0.000322     -0.001264
      1.07225     -1.35447     -3.46351        -0.000000     -0.000107     -0.000000
      1.07225     -7.16012     -3.46351         0.000000      0.000107      0.000000
     -5.20611      0.00000      0.09049         0.000459     -0.000000      0.004434
      0.10061     -4.25730     -6.17211        -0.000459      0.000000     -0.004434
     -0.00000     -2.47195     -0.00000        -0.000000     -0.000947     -0.000000
     -0.00000     -6.04265     -0.00000         0.000000      0.000947      0.000000
     -2.89197     -4.25730     -6.16391         0.000466     -0.000000     -0.000695
     -2.21354      0.00000      0.08229        -0.000466      0.000000      0.000695
 -----------------------------------------------------------------------------------
    total drift:                               -0.000000      0.000000     -0.000000
```

The levels, in eV, are:

```
on the mesh  k = 0.3333 0.3333 0.3333  highest filled 2.2996  lowest empty 5.2220
on the mesh  k = 0.0000 0.0000 0.0000  highest filled 1.9882  lowest empty 4.2960
```

The gap is 4.2960 − 2.2996 = 1.9964 eV.

The table follows the longest of each kind of bond that the unstrained crystal has, which are the contacts within 1.2 times an atom's nearest distance and under 1 Å longer than the sum of the covalent radii, or else under 1.1 times that sum, counting only a cation's distances to anions. Together, the steps are:

| strain (%) | stress (GPa) | energy (meV/atom) | volume (Å³/atom) | space group | gap on the mesh (eV) | longest Ag–O (Å) | longest As–O (Å) | longest Au–O (Å) | longest Tl–O (Å) |
| --- | --- | --- | --- | --- | --- | --- | --- | --- | --- |
| 0.00 | -0.018 | 0.00 | 12.935 | C2/m | 1.709 | 2.130 | 1.901 | 2.041 | 2.844 |
| 3.00 | 3.984 | 4.83 | 13.116 | C2/m | 1.654 | 2.185 | 1.922 | 2.055 | 2.961 |
| 6.13 | 7.288 | 18.79 | 13.316 | C2/m | 1.646 | 2.264 | 1.955 | 2.068 | 3.164 |
| 9.40 | 9.178 | 39.38 | 13.520 | C2/m | 1.711 | 2.377 | 2.003 | 2.071 | 3.412 |
| 12.79 | 7.941 | 62.05 | 13.739 | C2/m | 1.996 | 2.686 | 2.076 | 2.058 | 3.742 |

In the relaxed steps the other five stresses stay within 0.066 GPa of the unstrained cell's. The first step's rise in stress over its strain is 133.5 GPa, where the elastic tensor, calculated separately, gives 141.3 for a very small one. The work of a step is the mean of stress times volume at its two ends, times its logarithmic strain, summed over the components. Up to step 3 that comes to 38.7 meV per atom, against a rise in energy of 39.4.

The highest stress is 9.18 GPa, at step 3, so the peak lies at a strain between 6.1 and 12.8%. If the curve bends downwards, no step rises by more than the one before it, so the peak is at most 2 × 9.178 − 7.288 = 11.07 GPa. The strength is then 9.18 to 11.07 GPa. At step 4 the bond that has stretched most in proportion, which need not be the longest, is Tl–O, from 2.81 Å at rest to 3.74. By the last relaxed step a new bond has formed, Tl–O, from 3.51 Å at rest to 3.02, so the structure is rearranging and not only stretching. A contact that was no bond at rest counts as a new one once it comes from beyond 1.25 to within 1.15 times its atom's nearest distance at rest, or from beyond 1.5 to within 1.2, if it is then under 1 Å longer than the sum of the covalent radii.

### The pull along [1 0 0]

In Cartesian axes the pull is along (1.00, 0.00, 0.00). Each step adds a strain of 3% to the last cell. Step 5, where the stress falls, started without a guess.

Step 1:

```
point 1
DAV:  10    -0.463409700860E+03   -0.28559E-06   -0.12556E-05  3304   0.180E-02
   1 F= -.46340970E+03 E0= -.46340970E+03  d E =-.231766E-28
  in kB     -51.97832    -0.50412    -0.08842     0.00000    -0.00000     1.80620
  largest force 65.5 meV/Å
point 2
DAV:  10    -0.463411336534E+03    0.10267E-05   -0.38248E-06  3392   0.195E-02
   1 F= -.46341134E+03 E0= -.46341134E+03  d E =-.191516E-16
  in kB     -54.52772    -2.83454    -2.37574     0.00000    -0.00000     0.10800
  largest force 8.6 meV/Å
point 3
DAV:   9    -0.463411293948E+03   -0.86770E-06   -0.11104E-05  4080   0.221E-02
   1 F= -.46341129E+03 E0= -.46341129E+03  d E =-.401456E-11
  in kB     -54.51363    -2.92058    -2.99043     0.00000     0.00000    -0.07091
  largest force 12.6 meV/Å
point 4
DAV:   9    -0.463411400996E+03   -0.11861E-05   -0.14163E-05  3800   0.224E-02
   1 F= -.46341140E+03 E0= -.46341140E+03  d E =-.686461-116
  in kB     -54.36029    -2.75829    -2.59654     0.00000    -0.00000    -0.01588
  largest force 13.4 meV/Å
point 5
DAV:   8    -0.463411344286E+03   -0.22479E-06   -0.13937E-05  4856   0.215E-02
   1 F= -.46341134E+03 E0= -.46341134E+03  d E =-.285295-110
  in kB     -54.24204    -2.67501    -2.77868     0.00000     0.00000    -0.15560
  largest force 6.9 meV/Å
```

The last point's cell, positions and forces are:

```
  volume of cell :      394.53
      direct lattice vectors                 reciprocal lattice vectors
     1.461861588  0.000000000 -6.234890101     0.000411881  0.000000000 -0.160291179
    -0.000000028 -8.363295443 -0.000000006    -0.066084294 -0.119570091 -0.015494434
    -7.561538644  4.181647747 -0.019429989    -0.132168588  0.000000000 -0.030988867

 POSITION                                       TOTAL-FORCE (eV/Angst)
 -----------------------------------------------------------------------------------
     -4.89711      0.00000     -2.15747         0.000190     -0.000000      0.001391
     -0.21881     -2.61535     -2.03069        -0.001769     -0.001689     -0.002195
     -2.78428     -1.60031     -2.07795        -0.000492      0.002462     -0.001375
     -3.69646      0.00000     -4.16344         0.006577     -0.000000     -0.002107
     -5.88087      1.56630     -4.22364         0.001769     -0.001689      0.002195
     -0.80763     -1.60953     -4.08323         0.003918      0.000725      0.001346
     -2.40322     -4.18165     -2.09088        -0.006577      0.000000      0.002107
     -5.29205     -2.57211     -2.17110        -0.003918     -0.000725     -0.001346
     -0.21881     -5.74794     -2.03069        -0.001769      0.001689     -0.002195
     -1.20257     -4.18165     -4.09685        -0.000190      0.000000     -0.001391
     -3.31539     -2.58134     -4.17637         0.000492     -0.002462      0.001375
     -5.88087     -1.56630     -4.22364         0.001769      0.001689      0.002195
      0.16533      0.00000     -2.06458         0.000426      0.000000     -0.002466
     -2.78428      1.60031     -2.07795        -0.000492     -0.002462     -0.001375
     -5.29205      2.57211     -2.17110        -0.003918      0.000725     -0.001346
     -6.26501     -4.18165     -4.18974        -0.000426     -0.000000      0.002466
     -0.80763     -6.75376     -4.08323         0.003918     -0.000725      0.001346
     -3.31539     -5.78196     -4.17637         0.000492      0.002462      0.001375
     -4.28054     -1.43554     -3.14766        -0.000792      0.005177     -0.002707
     -4.28054      1.43554     -3.14766        -0.000792     -0.005177     -0.002707
     -1.81914     -5.61718     -3.10666         0.000792      0.005177      0.002707
     -1.81914     -2.74611     -3.10666         0.000792     -0.005177      0.002707
      0.73093     -1.38755     -3.11745         0.000000      0.004234      0.000000
      0.73093     -6.97575     -3.11745        -0.000000     -0.004234     -0.000000
     -5.04945      0.00000     -0.04632        -0.000418      0.000000     -0.003874
     -1.05023     -4.18165     -6.20800         0.000418     -0.000000      0.003874
     -0.00000     -2.64353     -0.00000        -0.000000     -0.000873     -0.000000
     -0.00000     -5.71977     -0.00000         0.000000      0.000873      0.000000
     -4.13953     -4.18165     -6.10689         0.005599     -0.000000     -0.002249
     -1.96014      0.00000     -0.14743        -0.005599      0.000000      0.002249
 -----------------------------------------------------------------------------------
    total drift:                               -0.000000     -0.000000     -0.000000
```

The levels, in eV, are:

```
on the mesh  k = 0.3333 0.3333 0.3333  highest filled 3.4205  lowest empty 6.1050
on the mesh  k = 0.0000 0.0000 0.0000  highest filled 2.7155  lowest empty 5.0874
```

The gap is 5.0874 − 3.4205 = 1.6669 eV.

Step 2:

```
point 1
DAV:   9    -0.462852247319E+03   -0.10681E-05   -0.11455E-05  3408   0.219E-02
   1 F= -.46285225E+03 E0= -.46285225E+03  d E =-.139743-125
  in kB     -99.14957    -0.37719    -0.33582     0.00000    -0.00000     1.37530
  largest force 61.3 meV/Å
point 2
DAV:   9    -0.462854323137E+03    0.72562E-06   -0.11889E-05  4624   0.168E-02
   1 F= -.46285432E+03 E0= -.46285432E+03  d E =-.208759E-93
  in kB    -101.60837    -2.79270    -2.47627     0.00000    -0.00000     0.12542
  largest force 8.0 meV/Å
```

The last point's cell, positions and forces are:

```
  volume of cell :      401.28
      direct lattice vectors                 reciprocal lattice vectors
     1.492647817 -0.000000000 -6.223047839     0.000736419  0.000000000 -0.160516328
    -0.000000027 -8.270129934 -0.000000006    -0.064127259 -0.120917084 -0.015381436
    -7.788425783  4.135064992 -0.035731843    -0.128254517  0.000000000 -0.030762872

 POSITION                                       TOTAL-FORCE (eV/Angst)
 -----------------------------------------------------------------------------------
     -5.01648      0.00000     -2.15179         0.002275     -0.000000     -0.001053
     -0.23377     -2.59167     -2.03001         0.003481      0.001181      0.002964
     -2.88494     -1.57627     -2.08349        -0.000484     -0.002853      0.001242
     -3.85158      0.00000     -4.17056        -0.001063      0.000000     -0.000702
     -6.06201      1.54339     -4.22877        -0.003481      0.001181     -0.002964
     -0.83222     -1.58240     -4.07317        -0.003837      0.000107     -0.002592
     -2.44420     -4.13506     -2.08822         0.001063     -0.000000      0.000702
     -5.46356     -2.55266     -2.18561         0.003837     -0.000107      0.002592
     -0.23377     -5.67846     -2.03001         0.003481     -0.001181      0.002964
     -1.27930     -4.13506     -4.10699        -0.002275      0.000000      0.001053
     -3.41084     -2.55879     -4.17529         0.000484      0.002853     -0.001242
     -6.06201     -1.54339     -4.22877        -0.003481     -0.001181     -0.002964
      0.19802      0.00000     -2.05100         0.004380     -0.000000      0.004213
     -2.88494      1.57627     -2.08349        -0.000484      0.002853      0.001242
     -5.46356      2.55266     -2.18561         0.003837      0.000107      0.002592
     -6.49380     -4.13506     -4.20778        -0.004380      0.000000     -0.004213
     -0.83222     -6.68773     -4.07317        -0.003837     -0.000107     -0.002592
     -3.41084     -5.71134     -4.17529         0.000484     -0.002853     -0.001242
     -4.41227     -1.43986     -3.14503         0.002710     -0.002032      0.003831
     -4.41227      1.43986     -3.14503         0.002710      0.002032      0.003831
     -1.88350     -5.57493     -3.11375        -0.002710     -0.002032     -0.003831
     -1.88350     -2.69520     -3.11375        -0.002710      0.002032     -0.003831
      0.74632     -1.39086     -3.11152        -0.000000     -0.003795     -0.000000
      0.74632     -6.87927     -3.11152         0.000000      0.003795      0.000000
     -5.22988      0.00000     -0.05655         0.000532     -0.000000      0.000224
     -1.06590     -4.13506     -6.20223        -0.000532      0.000000     -0.000224
     -0.00000     -2.61931     -0.00000         0.000000      0.008040      0.000000
     -0.00000     -5.65082     -0.00000        -0.000000     -0.008040     -0.000000
     -4.28241     -4.13506     -6.11251         0.000078      0.000000     -0.000569
     -2.01337      0.00000     -0.14627        -0.000078     -0.000000      0.000569
 -----------------------------------------------------------------------------------
    total drift:                               -0.000000      0.000000     -0.000000
```

The levels, in eV, are:

```
on the mesh  k = 0.3333 0.3333 0.3333  highest filled 3.2646  lowest empty 5.8579
on the mesh  k = 0.0000 0.0000 0.0000  highest filled 2.5876  lowest empty 4.8518
```

The gap is 4.8518 − 3.2646 = 1.5872 eV.

Step 3:

```
point 1
DAV:   9    -0.461961548138E+03    0.34784E-06   -0.59813E-06  3208   0.196E-02
   1 F= -.46196155E+03 E0= -.46196155E+03  d E =-.930149-106
  in kB    -139.55726    -0.82397    -0.18287     0.00000    -0.00000     1.96095
  largest force 75.4 meV/Å
point 2
DAV:   9    -0.461964951208E+03    0.23266E-06   -0.95889E-06  4000   0.208E-02
   1 F= -.46196495E+03 E0= -.46196495E+03  d E =-.264286E-73
  in kB    -140.26477    -2.75465    -2.39883    -0.00000    -0.00000     0.21089
  largest force 12.1 meV/Å
point 3
DAV:   8    -0.461965062873E+03   -0.83810E-06   -0.11159E-05  3936   0.254E-02
   1 F= -.46196506E+03 E0= -.46196506E+03  d E =-.129854E-59
  in kB    -140.03307    -2.81129    -2.62086     0.00000    -0.00000    -0.06815
  largest force 5.2 meV/Å
```

The last point's cell, positions and forces are:

```
  volume of cell :      408.31
      direct lattice vectors                 reciprocal lattice vectors
     1.521246768 -0.000000000 -6.213039521     0.001133184  0.000000000 -0.160674360
    -0.000000000 -8.177954848 -0.000000000    -0.062219658 -0.122279961 -0.015234323
    -8.022192514  4.088977424 -0.056577924    -0.124439316  0.000000000 -0.030468647

 POSITION                                       TOTAL-FORCE (eV/Angst)
 -----------------------------------------------------------------------------------
     -5.13684     -0.00000     -2.14310         0.000472     -0.000000     -0.000406
     -0.23508     -2.57047     -2.02991         0.000678      0.000073     -0.000576
     -2.98743     -1.55368     -2.09066        -0.001114     -0.000756     -0.001603
     -4.02118     -0.00000     -4.17928        -0.000193     -0.000000     -0.000496
     -6.26587      1.51851     -4.23971        -0.000678      0.000073      0.000576
     -0.87011     -1.55037     -4.06064         0.000106     -0.000752      0.001811
     -2.47977     -4.08898     -2.09034         0.000193      0.000000      0.000496
     -5.63084     -2.53861     -2.20897        -0.000106      0.000752     -0.001811
     -0.23508     -5.60748     -2.02991         0.000678     -0.000073     -0.000576
     -1.36411     -4.08898     -4.12652        -0.000472      0.000000      0.000406
     -3.51351     -2.53529     -4.17896         0.001114      0.000756      0.001603
     -6.26587     -1.51851     -4.23971        -0.000678     -0.000073      0.000576
      0.23917      0.00000     -2.03532        -0.000516      0.000000      0.000662
     -2.98743      1.55368     -2.09066        -0.001114      0.000756     -0.001603
     -5.63084      2.53861     -2.20897        -0.000106     -0.000752     -0.001811
     -6.74011     -4.08898     -4.23430         0.000516     -0.000000     -0.000662
     -0.87011     -6.62758     -4.06064         0.000106      0.000752      0.001811
     -3.51351     -5.64266     -4.17896         0.001114     -0.000756      0.001603
     -4.54503     -1.44375     -3.13874         0.000054     -0.002111      0.003300
     -4.54503      1.44375     -3.13874         0.000054      0.002111      0.003300
     -1.95592     -5.53273     -3.13087        -0.000054     -0.002111     -0.003300
     -1.95592     -2.64523     -3.13087        -0.000054      0.002111     -0.003300
      0.76062     -1.39600     -3.10652         0.000000     -0.000995     -0.000000
      0.76062     -6.78196     -3.10652         0.000000      0.000995      0.000000
     -5.43996      0.00000     -0.06920        -0.000271      0.000000      0.005141
     -1.06099     -4.08898     -6.20042         0.000271     -0.000000     -0.005141
      0.00000     -2.58673     -0.00000        -0.000000     -0.000725     -0.000000
      0.00000     -5.59122     -0.00000         0.000000      0.000725      0.000000
     -4.45164     -4.08898     -6.11897        -0.002722      0.000000      0.000675
     -2.04931      0.00000     -0.15065         0.002722     -0.000000     -0.000675
 -----------------------------------------------------------------------------------
    total drift:                                0.000000     -0.000000     -0.000000
```

The levels, in eV, are:

```
on the mesh  k = 0.3333 0.3333 0.3333  highest filled 3.1053  lowest empty 5.5660
on the mesh  k = 0.0000 0.0000 0.0000  highest filled 2.4491  lowest empty 4.5784
```

The gap is 4.5784 − 3.1053 = 1.4731 eV.

Step 4:

```
point 1
DAV:   9    -0.460823094800E+03   -0.47548E-06   -0.28069E-06  2864   0.157E-02
   1 F= -.46082309E+03 E0= -.46082309E+03  d E =-.121557E-52
  in kB    -163.64917    -1.70620    -0.75880    -0.00000     0.00000     1.34820
  largest force 97.0 meV/Å
point 2
DAV:  12    -0.460832692597E+03    0.85342E-06   -0.26807E-06  3104   0.132E-02
   1 F= -.46083269E+03 E0= -.46083269E+03  d E =-.677619E-30
  in kB    -159.67724    -2.90614    -2.73879    -0.00000     0.00000     0.33700
  largest force 34.3 meV/Å
point 3
DAV:  10    -0.460833980974E+03   -0.57781E-06   -0.68528E-06  4040   0.166E-02
   1 F= -.46083398E+03 E0= -.46083398E+03  d E =-.293551E-40
  in kB    -155.38285    -2.76217    -2.65640    -0.00000     0.00000     0.05940
  largest force 36.3 meV/Å
point 4
DAV:   9    -0.460834170464E+03    0.55492E-06   -0.10411E-05  3904   0.226E-02
   1 F= -.46083417E+03 E0= -.46083417E+03  d E =-.129358E-33
  in kB    -155.83192    -2.58848    -2.34707    -0.00000     0.00000    -0.05657
  largest force 9.6 meV/Å
```

The last point's cell, positions and forces are:

```
  volume of cell :      415.90
      direct lattice vectors                 reciprocal lattice vectors
     1.523212740 -0.000000000 -6.201141781     0.002230971 -0.000000000 -0.160712622
     0.000000024 -8.088852287  0.000000006    -0.060302608 -0.123626933 -0.014812385
    -8.263338775  4.044426118 -0.114709555    -0.120605216 -0.000000000 -0.029624770

 POSITION                                       TOTAL-FORCE (eV/Angst)
 -----------------------------------------------------------------------------------
     -5.26457     -0.00000     -2.12613         0.002025      0.000000      0.000848
     -0.20905     -2.55684     -2.02968        -0.000861     -0.001762     -0.000376
     -3.10611     -1.54193     -2.10842         0.001379     -0.000127      0.001075
     -4.21734     -0.00000     -4.18488         0.001905      0.000000     -0.000873
     -6.53108      1.48759     -4.28617         0.000861     -0.001762      0.000376
     -0.94599     -1.50992     -4.04097         0.002466      0.001195      0.000575
     -2.52279     -4.04443     -2.13097        -0.001905     -0.000000      0.000873
     -5.79413     -2.53451     -2.27488        -0.002466     -0.001195     -0.000575
     -0.20905     -5.53201     -2.02968        -0.000861      0.001762     -0.000376
     -1.47556     -4.04443     -4.18973        -0.002025     -0.000000     -0.000848
     -3.63402     -2.50250     -4.20743        -0.001379      0.000127     -0.001075
     -6.53108     -1.48759     -4.28617         0.000861      0.001762      0.000376
      0.28440     -0.00000     -2.01584        -0.001426     -0.000000      0.000113
     -3.10611      1.54193     -2.10842         0.001379      0.000127      0.001075
     -5.79413      2.53451     -2.27488        -0.002466      0.001195     -0.000575
     -7.02452     -4.04443     -4.30001         0.001426      0.000000     -0.000113
     -0.94599     -6.57894     -4.04097         0.002466     -0.001195      0.000575
     -3.63402     -5.58635     -4.20743        -0.001379     -0.000127     -0.001075
     -4.67485     -1.44317     -3.12034        -0.002988      0.002179     -0.001595
     -4.67485      1.44317     -3.12034        -0.002988     -0.002179     -0.001595
     -2.06528     -5.48759     -3.19551         0.002988      0.002179      0.001595
     -2.06528     -2.60126     -3.19551         0.002988     -0.002179      0.001595
      0.76161     -1.40745     -3.10057        -0.000000      0.003062     -0.000000
      0.76161     -6.68141     -3.10057         0.000000     -0.003062      0.000000
     -5.69018     -0.00000     -0.08306        -0.009611     -0.000000      0.000742
     -1.04995     -4.04443     -6.23279         0.009611      0.000000     -0.000742
      0.00000     -2.54651      0.00000         0.000000     -0.000502      0.000000
      0.00000     -5.54234      0.00000        -0.000000      0.000502     -0.000000
     -4.68863     -4.04443     -6.14968         0.001660      0.000000     -0.000313
     -2.05150     -0.00000     -0.16617        -0.001660     -0.000000      0.000313
 -----------------------------------------------------------------------------------
    total drift:                               -0.000000      0.000000     -0.000000
```

The levels, in eV, are:

```
on the mesh  k = 0.3333 0.3333 0.3333  highest filled 2.9305  lowest empty 5.2542
on the mesh  k = 0.0000 0.0000 0.0000  highest filled 2.2220  lowest empty 4.3005
```

The gap is 4.3005 − 2.9305 = 1.3700 eV.

Step 5:

```
point 1
DAV:   9    -0.459441917834E+03   -0.82091E-06   -0.40106E-06  3128   0.143E-02
   1 F= -.45944192E+03 E0= -.45944192E+03  d E =-.170662E-22
  in kB    -204.70909   -18.16070   -14.82840    -0.00000     0.00000     8.23319
  largest force 658.2 meV/Å
point 2
DAV:  13    -0.459785817758E+03    0.53395E-06   -0.33070E-06  3256   0.175E-02
   1 F= -.45978582E+03 E0= -.45978582E+03  d E =-.211020E-22
  in kB    -133.87593    -7.05929    -2.04603    -0.00000     0.00000     6.17966
  largest force 187.8 meV/Å
point 3
DAV:  13    -0.459910847051E+03    0.11914E-05   -0.55751E-06  3760   0.185E-02
   1 F= -.45991085E+03 E0= -.45991085E+03  d E =-.176640E-20
  in kB     -86.73538    -0.28035     5.00774    -0.00000     0.00000     2.81197
  largest force 326.3 meV/Å
point 4
DAV:  14    -0.459994211758E+03    0.60505E-06   -0.67771E-07  2616   0.705E-03
   1 F= -.45999421E+03 E0= -.45999421E+03  d E =-.427016E-23
  in kB     -62.91300     2.70110     0.25852    -0.00000    -0.00000    -4.15190
  largest force 222.9 meV/Å
point 5
DAV:  12    -0.460008991149E+03    0.17439E-06   -0.10689E-05  4104   0.236E-02
   1 F= -.46000899E+03 E0= -.46000899E+03  d E =-.166633E-71
  in kB     -58.81387    -3.01486    -1.22978    -0.00000     0.00000     1.59799
  largest force 252.1 meV/Å
point 6
DAV:  11    -0.460013050185E+03    0.11515E-05   -0.11474E-06  2408   0.869E-03
   1 F= -.46001305E+03 E0= -.46001305E+03  d E =-.646583E-69
  in kB     -65.98599    -2.96539    -4.05361    -0.00000     0.00000     0.59337
  largest force 172.1 meV/Å
point 7
DAV:   9    -0.460017698589E+03   -0.47777E-06   -0.28369E-06  2880   0.175E-02
   1 F= -.46001770E+03 E0= -.46001770E+03  d E =-.156204E-74
  in kB     -62.80003    -2.51354    -1.94989    -0.00000    -0.00000    -1.19202
  largest force 36.3 meV/Å
point 8
DAV:  10    -0.460018366080E+03    0.13995E-06   -0.44504E-06  3352   0.155E-02
   1 F= -.46001837E+03 E0= -.46001837E+03  d E =-.178541E-73
  in kB     -61.92860    -2.57081    -1.75678    -0.00000    -0.00000    -1.19514
  largest force 41.3 meV/Å
point 9
DAV:  10    -0.460018031115E+03    0.13733E-05   -0.12707E-05  3960   0.287E-02
   1 F= -.46001803E+03 E0= -.46001803E+03  d E =-.262791E-75
  in kB     -59.60532    -2.40015    -3.57436    -0.00000    -0.00000    -0.59214
  largest force 49.2 meV/Å
point 10
DAV:   8    -0.460018779933E+03   -0.10832E-06   -0.51695E-06  3536   0.143E-02
   1 F= -.46001878E+03 E0= -.46001878E+03  d E =-.313854E-75
  in kB     -60.18673    -2.48301    -2.62822    -0.00000    -0.00000    -1.11927
  largest force 24.6 meV/Å
point 11
DAV:  10    -0.460018511542E+03   -0.12426E-05   -0.12096E-05  4104   0.218E-02
   1 F= -.46001851E+03 E0= -.46001851E+03  d E =-.413866E-73
  in kB     -62.46490    -2.68525    -1.38022    -0.00000    -0.00000    -1.57066
  largest force 36.9 meV/Å
point 12
DAV:  10    -0.460019048143E+03    0.65978E-06   -0.94182E-06  4136   0.209E-02
   1 F= -.46001905E+03 E0= -.46001905E+03  d E =-.994872E-75
  in kB     -60.49740    -2.53407    -2.35266    -0.00000    -0.00000    -1.25272
  largest force 26.6 meV/Å
point 13
DAV:   9    -0.460019048302E+03   -0.36036E-06   -0.65967E-06  3320   0.119E-02
   1 F= -.46001905E+03 E0= -.46001905E+03  d E =-.123587E-73
  in kB     -61.01084    -2.68190    -2.07199    -0.00000    -0.00000    -1.42361
  largest force 14.7 meV/Å
```

The last point's cell, positions and forces are:

```
  volume of cell :      433.66
      direct lattice vectors                 reciprocal lattice vectors
     1.309479124 -0.000000001 -6.248893870     0.008784377 -0.000000000 -0.158187523
     0.000000024 -8.055268354  0.000000006    -0.058036510 -0.124142357 -0.012161768
    -8.516165426  4.027634152 -0.472914709    -0.116073020 -0.000000000 -0.024323536

 POSITION                                       TOTAL-FORCE (eV/Angst)
 -----------------------------------------------------------------------------------
     -5.35357     -0.00000     -2.10438        -0.000566     -0.000000     -0.006559
     -0.06840     -2.57325     -1.99721        -0.001448     -0.003734     -0.001706
     -3.30381     -1.62116     -2.26924        -0.004806      0.000839      0.000007
     -4.62592     -0.00000     -4.29150        -0.001404      0.000000      0.007987
     -7.13828      1.45438     -4.72460         0.001448     -0.003734      0.001706
     -1.18114     -1.50470     -4.01979         0.004227      0.002113     -0.002695
     -2.58077     -4.02764     -2.43031         0.001404     -0.000000     -0.007987
     -6.02555     -2.52294     -2.70201        -0.004227     -0.002113      0.002695
     -0.06840     -5.48202     -1.99721        -0.001448      0.003734     -0.001706
     -1.85311     -4.02764     -4.61743         0.000566      0.000000      0.006559
     -3.90288     -2.40648     -4.45257         0.004806     -0.000839     -0.000007
     -7.13828     -1.45439     -4.72460         0.001448      0.003734      0.001706
      0.28414     -0.00000     -2.01519         0.000695      0.000000     -0.002119
     -3.30381      1.62116     -2.26924        -0.004806     -0.000839      0.000007
     -6.02555      2.52293     -2.70201        -0.004227      0.002113      0.002695
     -7.49083     -4.02764     -4.70662        -0.000695     -0.000000      0.002119
     -1.18114     -6.55057     -4.01979         0.004227     -0.002113     -0.002695
     -3.90288     -5.64880     -4.45257         0.004806      0.000839     -0.000007
     -4.82548     -1.41087     -3.16298         0.004773      0.002735     -0.002560
     -4.82548      1.41087     -3.16298         0.004773     -0.002735     -0.002560
     -2.38121     -5.43851     -3.55883        -0.004773      0.002735      0.002560
     -2.38121     -2.61677     -3.55883        -0.004773     -0.002735      0.002560
      0.65474     -1.44003     -3.12445        -0.000000      0.002593     -0.000000
      0.65474     -6.61524     -3.12445         0.000000     -0.002593      0.000000
     -4.92654     -0.00000     -6.42592        -0.006411     -0.000000      0.005497
     -2.28015     -4.02764     -0.29589         0.006411      0.000000     -0.005497
      0.00000     -2.41662      0.00000         0.000000     -0.014734      0.000000
      0.00000     -5.63866      0.00000        -0.000000      0.014734     -0.000000
     -5.17948     -4.02764     -6.48638        -0.002366     -0.000000     -0.000441
     -2.02721     -0.00000     -0.23543         0.002366      0.000000      0.000441
 -----------------------------------------------------------------------------------
    total drift:                               -0.000263      0.163481      0.000039
```

The levels, in eV, are:

```
on the mesh  k = 0.3333 0.3333 0.3333  highest filled 2.4377  lowest empty 4.9741
on the mesh  k = 0.0000 0.0000 0.0000  highest filled 2.2433  lowest empty 4.1076
```

The gap is 4.1076 − 2.4377 = 1.6699 eV.

The table follows the longest of each kind of bond that the unstrained crystal has, which are the contacts within 1.2 times an atom's nearest distance and under 1 Å longer than the sum of the covalent radii, or else under 1.1 times that sum, counting only a cation's distances to anions. Together, the steps are:

| strain (%) | stress (GPa) | energy (meV/atom) | volume (Å³/atom) | space group | gap on the mesh (eV) | longest Ag–O (Å) | longest As–O (Å) | longest Au–O (Å) | longest Tl–O (Å) |
| --- | --- | --- | --- | --- | --- | --- | --- | --- | --- |
| 0.00 | -0.008 | 0.00 | 12.935 | C2/m | 1.709 | 2.130 | 1.901 | 2.041 | 2.844 |
| 3.00 | 5.148 | 6.27 | 13.151 | C2/m | 1.667 | 2.121 | 1.933 | 2.043 | 2.862 |
| 6.09 | 9.890 | 24.84 | 13.376 | C2/m | 1.587 | 2.112 | 1.977 | 2.044 | 2.919 |
| 9.27 | 13.737 | 54.48 | 13.610 | C2/m | 1.473 | 2.105 | 2.044 | 2.044 | 2.965 |
| 12.56 | 15.321 | 92.18 | 13.863 | C2/m | 1.370 | 2.100 | 2.192 | 2.040 | 2.980 |
| 16.00 | 5.850 | 119.35 | 14.455 | C2/m | 1.670 | 2.155 | 2.791 | 2.005 | 2.925 |

In the relaxed steps the other five stresses stay within 0.143 GPa of the unstrained cell's. The first step's rise in stress over its strain is 171.9 GPa, where the elastic tensor, calculated separately, gives 178.0 for a very small one. The work of a step is the mean of stress times volume at its two ends, times its logarithmic strain, summed over the components. Up to step 4 that comes to 91.0 meV per atom, against a rise in energy of 92.2.

The highest stress is 15.32 GPa, at step 4, so the peak lies at a strain between 9.3 and 16.0%. If the curve bends downwards, no step rises by more than the one before it, so the peak is at most 2 × 13.737 − 9.890 = 17.58 GPa. The strength is then 15.32 to 17.58 GPa. At step 5 the bond that has stretched most in proportion, which need not be the longest, is As–O, from 1.90 Å at rest to 2.79.

### The shear on (1 −1 0) along [0 0 −1]

In Cartesian axes the plane's normal is (0.50, -0.86, 0.11), and the side that it faces slides along (0.22, 0.00, -0.97). Each step adds a strain of 4% to the last cell. Step 9, where the stress falls, started without a guess.

Step 1:

```
point 1
DAV:  11    -0.463556055527E+03   -0.12706E-05   -0.78775E-06  4192   0.336E-02
   1 F= -.46355606E+03 E0= -.46355606E+03  d E =-.215095-112
  in kB      -4.15434    -2.45196    -0.75335     1.35142    -5.45073     3.49290
  largest force 38.9 meV/Å
point 2
DAV:  11    -0.463557872856E+03   -0.25558E-06   -0.57783E-06  3760   0.233E-02
   1 F= -.46355787E+03 E0= -.46355787E+03  d E =-.398799E-51
  in kB      -4.77699    -2.76151    -0.76773     1.38282    -7.12069     4.08704
  largest force 8.1 meV/Å
```

The last point's cell, positions and forces are:

```
  volume of cell :      388.22
      direct lattice vectors                 reciprocal lattice vectors
     1.453623296  0.005693694 -6.282257386    -0.003759154  0.005309446 -0.160043453
     0.048250631 -8.460620626 -0.281814664    -0.068207932 -0.118054369 -0.015889321
    -7.367769569  4.214743301  0.312880871    -0.136914633  0.000274403 -0.031679813

 POSITION                                       TOTAL-FORCE (eV/Angst)
 -----------------------------------------------------------------------------------
     -4.74182     -0.04045     -2.03726         0.005946      0.003455      0.003460
     -0.15305     -2.67573     -2.10755         0.002114     -0.004649     -0.002435
     -2.63739     -1.66455     -2.06374        -0.005538     -0.004413      0.002481
     -3.56180      0.02791     -4.06232        -0.005008     -0.005891     -0.001612
     -5.73318      1.60301     -4.01187         0.004502     -0.003176     -0.000688
     -0.78356     -1.61029     -4.12497         0.003225      0.004412      0.004520
     -2.30410     -4.26810     -2.18887         0.005008      0.005891      0.001612
     -5.08233     -2.62990     -2.12622        -0.003225     -0.004412     -0.004520
     -0.13271     -5.84319     -2.23932        -0.004502      0.003176      0.000688
     -1.12408     -4.19973     -4.21393        -0.005946     -0.003455     -0.003460
     -3.22851     -2.57563     -4.18745         0.005538      0.004413     -0.002481
     -5.71284     -1.56446     -4.14364        -0.002114      0.004649      0.002435
      0.15951     -0.02664     -2.08913         0.000287      0.001930      0.001266
     -2.65716      1.59158     -1.95877         0.004230     -0.004220     -0.005421
     -5.10377      2.55576     -1.93596        -0.005301      0.001423      0.001753
     -6.02541     -4.21354     -4.16206        -0.000287     -0.001930     -0.001266
     -0.76213     -6.79594     -4.31523         0.005301     -0.001423     -0.001753
     -3.20874     -5.83176     -4.29242        -0.004230      0.004220      0.005421
     -4.12995     -1.43563     -3.09229         0.002720      0.001970      0.001385
     -4.15487      1.42390     -2.99261        -0.004070      0.001982      0.004254
     -1.71103     -5.66408     -3.25858         0.004070     -0.001982     -0.004254
     -1.73594     -2.80455     -3.15890        -0.002720     -0.001970     -0.001385
     -6.63031      2.83321     -2.86107         0.004261      0.002221      0.005165
      0.76442     -7.07339     -3.39012        -0.004261     -0.002221     -0.005165
     -4.88209      0.00530      0.09017        -0.004196      0.003164     -0.004323
     -0.98381     -4.24548     -6.34136         0.004196     -0.003164      0.004323
      1.46055     -2.65692     -6.35480        -0.002021      0.004435      0.000829
     -7.32644     -1.58327      0.10361         0.002021     -0.004435     -0.000829
     -3.97699     -4.19198     -6.13584        -0.000136      0.000320     -0.000292
     -1.88890     -0.04820     -0.11535         0.000136     -0.000320      0.000292
 -----------------------------------------------------------------------------------
    total drift:                               -0.000000      0.000000     -0.000000
```

The levels, in eV, are:

```
on the mesh  k = -0.3333 0.3333 0.3333  highest filled 3.5822  lowest empty 6.3188
on the mesh  k = 0.0000 0.0000 0.0000  highest filled 2.9007  lowest empty 5.2583
```

The gap is 5.2583 − 3.5822 = 1.6761 eV.

Step 2:

```
point 1
DAV:  10    -0.463430870898E+03   -0.94611E-06   -0.63769E-06  4088   0.508E-02
   1 F= -.46343087E+03 E0= -.46343087E+03  d E =-.518973E-68
  in kB      -6.54786    -2.21615     1.32227     3.05867   -13.15069     7.21756
  largest force 37.8 meV/Å
point 2
DAV:   9    -0.463431965431E+03   -0.10907E-05   -0.13459E-05  5712   0.239E-02
   1 F= -.46343197E+03 E0= -.46343197E+03  d E =-.940027E-24
  in kB      -6.63490    -2.77429     1.25896     3.17415   -14.41534     7.85469
  largest force 6.6 meV/Å
```

The last point's cell, positions and forces are:

```
  volume of cell :      388.38
      direct lattice vectors                 reciprocal lattice vectors
     1.458238565  0.003483621 -6.319313373    -0.007176064  0.010815432 -0.159895020
     0.094416104 -8.455875543 -0.576199833    -0.068272493 -0.117945305 -0.015819513
    -7.390869363  4.195641391  0.615497748    -0.137590097  0.000627199 -0.031749810

 POSITION                                       TOTAL-FORCE (eV/Angst)
 -----------------------------------------------------------------------------------
     -4.71185     -0.08782     -1.93191         0.001446      0.004911      0.000077
     -0.11932     -2.71033     -2.18509         0.002470     -0.002475     -0.002579
     -2.60569     -1.71340     -2.06725        -0.004034      0.000495      0.002346
     -3.58144      0.05227     -3.98262        -0.001360     -0.005888     -0.000298
     -5.75927      1.61252     -3.81993         0.006443     -0.000187     -0.001440
     -0.78488     -1.58774     -4.15805        -0.001806      0.003346      0.003048
     -2.25678     -4.30902     -2.29740         0.001360      0.005888      0.000298
     -5.05333     -2.66901     -2.12197         0.001806     -0.003346     -0.003048
     -0.07895     -5.86927     -2.46008        -0.006443      0.000187      0.001440
     -1.12636     -4.16893     -4.34811        -0.001446     -0.004911     -0.000077
     -3.23252     -2.54335     -4.21276         0.004034     -0.000495     -0.002346
     -5.71890     -1.54642     -4.09493        -0.002470      0.002475      0.002579
      0.17569     -0.05689     -2.10239         0.002986     -0.000202      0.003040
     -2.64083      1.55364     -1.85384         0.001166     -0.003105     -0.004509
     -5.09282      2.50703     -1.72813        -0.004546      0.000231      0.000547
     -6.01390     -4.19986     -4.17762        -0.002986      0.000202     -0.003040
     -0.74539     -6.76378     -4.55188         0.004546     -0.000231     -0.000547
     -3.19739     -5.81039     -4.42617        -0.001166      0.003105      0.004509
     -4.11653     -1.44357     -3.05676         0.005062      0.001941     -0.000244
     -4.16586      1.40980     -2.85019        -0.004481     -0.002616     -0.001353
     -1.67235     -5.66655     -3.42983         0.004481      0.002616      0.001353
     -1.72168     -2.81318     -3.22325        -0.005062     -0.001941      0.000244
     -6.63934      2.81302     -2.60861         0.002892      0.001372      0.000407
      0.80113     -7.06977     -3.67140        -0.002892     -0.001372     -0.000407
     -4.87787      0.01776      0.20097        -0.002857      0.001199     -0.000556
     -0.96035     -4.27451     -6.48099         0.002857     -0.001199      0.000556
      1.46995     -2.66123     -6.46506         0.000311      0.002069      0.000136
     -7.30817     -1.59552      0.18504        -0.000311     -0.002069     -0.000136
     -3.96652     -4.14423     -6.18059         0.002295      0.000141      0.000886
     -1.87169     -0.11252     -0.09943        -0.002295     -0.000141     -0.000886
 -----------------------------------------------------------------------------------
    total drift:                                0.000000      0.000000      0.000000
```

The levels, in eV, are:

```
on the mesh  k = -0.3333 0.3333 0.3333  highest filled 3.5883  lowest empty 6.3132
on the mesh  k = 0.0000 0.0000 0.0000  highest filled 2.9739  lowest empty 5.2275
```

The gap is 5.2275 − 3.5883 = 1.6392 eV.

Step 3:

```
point 1
DAV:  12    -0.463222006703E+03   -0.72906E-06   -0.72458E-06  4272   0.178E-02
   1 F= -.46322201E+03 E0= -.46322201E+03  d E =-.208734E-62
  in kB      -7.87839    -2.88087     2.62105     4.65539   -20.12932    10.57438
  largest force 42.4 meV/Å
point 2
DAV:  10    -0.463223582094E+03   -0.72266E-06   -0.10356E-05  4360   0.173E-02
   1 F= -.46322358E+03 E0= -.46322358E+03  d E =-.897689E-28
  in kB      -8.52363    -2.70360     3.10791     4.73062   -21.39258    11.60581
  largest force 9.3 meV/Å
```

The last point's cell, positions and forces are:

```
  volume of cell :      388.51
      direct lattice vectors                 reciprocal lattice vectors
     1.458395720 -0.002006436 -6.361619020    -0.010511153  0.016422742 -0.159607542
     0.135210588 -8.445784667 -0.877929430    -0.068276447 -0.117872139 -0.015615141
    -7.408785922  4.169999250  0.916984893    -0.138290015  0.001081593 -0.031703209

 POSITION                                       TOTAL-FORCE (eV/Angst)
 -----------------------------------------------------------------------------------
     -4.68171     -0.14144     -1.83491         0.000202      0.004322     -0.001203
     -0.08895     -2.74536     -2.26941         0.003821     -0.001716     -0.002313
     -2.57715     -1.76525     -2.07974        -0.005035     -0.004242      0.003197
     -3.59853      0.07116     -3.90789        -0.004026     -0.005240     -0.001936
     -5.78183      1.61502     -3.63785         0.005229      0.001677     -0.004061
     -0.78955     -1.56563     -4.19443        -0.005125      0.006278      0.004565
     -2.21665     -4.34896     -2.41467         0.004026      0.005240      0.001936
     -5.02563     -2.71216     -2.12813         0.005125     -0.006278     -0.004565
     -0.03335     -5.89281     -2.68472        -0.005229     -0.001677      0.004061
     -1.13347     -4.13636     -4.48765        -0.000202     -0.004322      0.001203
     -3.23803     -2.51254     -4.24282         0.005035      0.004242     -0.003197
     -5.72623     -1.53243     -4.05315        -0.003821      0.001716      0.002313
      0.19288     -0.09062     -2.11841         0.006174      0.001050      0.002776
     -2.62747      1.51286     -1.75210         0.000414     -0.005139     -0.002533
     -5.07986      2.44913     -1.53141        -0.005363      0.000022      0.001661
     -6.00806     -4.18717     -4.20415        -0.006174     -0.001050     -0.002776
     -0.73532     -6.72692     -4.79116         0.005363     -0.000022     -0.001661
     -3.18771     -5.79065     -4.57046        -0.000414      0.005139      0.002533
     -4.10510     -1.45457     -3.02881         0.005352      0.003701     -0.000748
     -4.17570      1.38775     -2.71561        -0.002247     -0.001940     -0.003342
     -1.63948     -5.66554     -3.60695         0.002247      0.001940      0.003342
     -1.71008     -2.82322     -3.29375        -0.005352     -0.003701      0.000748
     -6.64571      2.78494     -2.36324         0.003406     -0.000482      0.003008
      0.83053     -7.06273     -3.95932        -0.003406      0.000482     -0.003008
     -4.86492      0.02727      0.30859        -0.000583      0.002105     -0.001115
     -0.95026     -4.30506     -6.63116         0.000583     -0.002105      0.001115
      1.47660     -2.67581     -6.58614        -0.002184      0.001450     -0.001905
     -7.29178     -1.60198      0.26358         0.002184     -0.001450      0.001905
     -3.97356     -4.08701     -6.21879         0.000475      0.000222      0.000918
     -1.84162     -0.19078     -0.10377        -0.000475     -0.000222     -0.000918
 -----------------------------------------------------------------------------------
    total drift:                               -0.000000      0.000000     -0.000000
```

The levels, in eV, are:

```
on the mesh  k = -0.3333 0.3333 0.3333  highest filled 3.5959  lowest empty 6.2956
on the mesh  k = 0.0000 0.0000 0.0000  highest filled 3.0785  lowest empty 5.1868
```

The gap is 5.1868 − 3.5959 = 1.5909 eV.

Step 4:

```
point 1
DAV:  12    -0.462934990187E+03   -0.39403E-06   -0.18969E-06  4000   0.134E-02
   1 F= -.46293499E+03 E0= -.46293499E+03  d E =-.191474E-23
  in kB      -9.42097    -2.92147     5.24760     6.44432   -26.61099    14.57596
  largest force 44.3 meV/Å
point 2
DAV:  10    -0.462937161353E+03    0.12925E-06   -0.43759E-06  4408   0.212E-02
   1 F= -.46293716E+03 E0= -.46293716E+03  d E =-.336602E-32
  in kB     -10.17428    -2.69911     4.80188     6.13000   -27.75183    15.17299
  largest force 16.2 meV/Å
point 3
DAV:   9    -0.462937332368E+03    0.62078E-07   -0.13347E-06  3392   0.145E-02
   1 F= -.46293733E+03 E0= -.46293733E+03  d E =-.101510E-25
  in kB     -10.15788    -2.84049     4.76659     6.37217   -27.85725    15.24391
  largest force 4.5 meV/Å
```

The last point's cell, positions and forces are:

```
  volume of cell :      388.64
      direct lattice vectors                 reciprocal lattice vectors
     1.454289472 -0.010608093 -6.408680541    -0.013762811  0.022116000 -0.159198093
     0.173126083 -8.430237875 -1.186106182    -0.068244496 -0.117870675 -0.015291271
    -7.424094512  4.140501957  1.217023065    -0.138983954  0.001583571 -0.031541547

 POSITION                                       TOTAL-FORCE (eV/Angst)
 -----------------------------------------------------------------------------------
     -4.65384     -0.19866     -1.74779         0.000955      0.000874      0.000817
     -0.06193     -2.78031     -2.36064        -0.000482      0.001383      0.000749
     -2.55236     -1.81967     -2.09973        -0.000315     -0.001218      0.001081
     -3.61478      0.08745     -3.83868         0.000040     -0.000711     -0.000891
     -5.80312      1.61390     -3.46560         0.000554     -0.001045      0.000068
     -0.79879     -1.54176     -4.23239         0.000271      0.000600      0.000382
     -2.18190     -4.38779     -2.53909        -0.000040      0.000711      0.000891
     -4.99789     -2.75859     -2.14537        -0.000271     -0.000600     -0.000382
      0.00644     -5.91424     -2.91217        -0.000554      0.001045     -0.000068
     -1.14283     -4.10168     -4.62998        -0.000955     -0.000874     -0.000817
     -3.24432     -2.48067     -4.27803         0.000315      0.001218     -0.001081
     -5.73475     -1.52003     -4.01712         0.000482     -0.001383     -0.000749
      0.21303     -0.12661     -2.13565         0.000341     -0.000436      0.000218
     -2.61866      1.46946     -1.65317         0.000304      0.000421      0.000190
     -5.06789      2.38521     -1.34518        -0.001303     -0.000312     -0.000108
     -6.00971     -4.17373     -4.24211        -0.000341      0.000436     -0.000218
     -0.72879     -6.68555     -5.03258         0.001303      0.000312      0.000108
     -3.17802     -5.76980     -4.72459        -0.000304     -0.000421     -0.000190
     -4.09456     -1.46638     -3.00794        -0.000119      0.000411      0.000904
     -4.18675      1.36104     -2.58954        -0.000159      0.000335      0.001897
     -1.60993     -5.66139     -3.78823         0.000159     -0.000335     -0.001897
     -1.70212     -2.83396     -3.36982         0.000119     -0.000411     -0.000904
     -6.65318      2.75233     -2.12371         0.000388      0.000609      0.001781
      0.85650     -7.05267     -4.25405        -0.000388     -0.000609     -0.001781
     -4.85159      0.04361      0.41074        -0.002493     -0.000717     -0.001642
     -0.94509     -4.34395     -6.78850         0.002493      0.000717      0.001642
      1.47935     -2.69908     -6.71717        -0.000116     -0.000749      0.000396
     -7.27603     -1.60126      0.33940         0.000116      0.000749     -0.000396
     -3.98878     -4.02350     -6.25927        -0.002696      0.002050      0.003020
     -1.80790     -0.27685     -0.11850         0.002696     -0.002050     -0.003020
 -----------------------------------------------------------------------------------
    total drift:                                0.000000     -0.000000      0.000000
```

The levels, in eV, are:

```
on the mesh  k = -0.3333 0.3333 0.3333  highest filled 3.6096  lowest empty 6.2625
on the mesh  k = 0.0000 0.0000 0.0000  highest filled 3.2055  lowest empty 5.1388
```

The gap is 5.1388 − 3.6096 = 1.5292 eV.

Step 5:

```
point 1
DAV:  11    -0.462573203077E+03   -0.13860E-05   -0.13542E-05  4568   0.190E-02
   1 F= -.46257320E+03 E0= -.46257320E+03  d E =-.352527E-40
  in kB     -11.22236    -2.92201     7.29667     7.54511   -32.58545    17.77521
  largest force 48.0 meV/Å
point 2
DAV:  11    -0.462575629372E+03    0.90908E-06   -0.10816E-06  3352   0.879E-03
   1 F= -.46257563E+03 E0= -.46257563E+03  d E =-.658935E-24
  in kB     -11.94955    -2.63173     6.56138     7.58121   -34.15868    18.66415
  largest force 16.7 meV/Å
point 3
DAV:   9    -0.462575784387E+03   -0.67581E-06   -0.59301E-06  4616   0.140E-02
   1 F= -.46257578E+03 E0= -.46257578E+03  d E =-.247015E-13
  in kB     -11.85856    -2.84984     6.36410     7.86670   -34.21795    18.68678
  largest force 5.5 meV/Å
```

The last point's cell, positions and forces are:

```
  volume of cell :      388.69
      direct lattice vectors                 reciprocal lattice vectors
     1.443190373 -0.023475414 -6.457349660    -0.016824733  0.027920479 -0.158724057
     0.209873511 -8.407154132 -1.501113567    -0.068167772 -0.118004356 -0.014806209
    -7.440955339  4.108778685  1.511498387    -0.139577226  0.002086906 -0.031202507

 POSITION                                       TOTAL-FORCE (eV/Angst)
 -----------------------------------------------------------------------------------
     -4.63070     -0.25885     -1.66976         0.001084      0.000983      0.000239
     -0.04163     -2.81276     -2.46019         0.000810      0.000124     -0.000597
     -2.53196     -1.87381     -2.12895        -0.000467     -0.002015      0.000573
     -3.63118      0.10120     -3.77309        -0.000392     -0.000845     -0.001228
     -5.82666      1.60751     -3.30472         0.000092      0.001019     -0.001301
     -0.81140     -1.51722     -4.27722        -0.001180      0.002262      0.001764
     -2.15671     -4.42305     -2.67387         0.000392      0.000845      0.001228
     -4.97649     -2.80463     -2.16974         0.001180     -0.002262     -0.001764
      0.03877     -5.92936     -3.14224        -0.000092     -0.001019      0.001301
     -1.15719     -4.06301     -4.77720        -0.001084     -0.000983     -0.000239
     -3.25593     -2.44804     -4.31801         0.000467      0.002015     -0.000573
     -5.74627     -1.50909     -3.98677        -0.000810     -0.000124      0.000597
      0.23132     -0.16668     -2.15477         0.001396     -0.000889     -0.000092
     -2.61911      1.42672     -1.55440         0.001275     -0.000021     -0.001010
     -5.06250      2.31767     -1.17203        -0.000958     -0.000726     -0.000341
     -6.01921     -4.15517     -4.29219        -0.001396      0.000889      0.000092
     -0.72540     -6.63952     -5.27494         0.000958      0.000726      0.000341
     -3.16878     -5.74857     -4.89257        -0.001275      0.000021      0.001010
     -4.08805     -1.47911     -2.99267        -0.000892      0.001465      0.000496
     -4.20216      1.32993     -2.47206         0.000348     -0.000826      0.002189
     -1.58573     -5.65179     -3.97490        -0.000348      0.000826     -0.002189
     -1.69984     -2.84274     -3.45429         0.000892     -0.001465     -0.000496
     -6.66667      2.71646     -1.89607         0.001338      0.000978      0.001316
      0.87878     -7.03831     -4.55089        -0.001338     -0.000978     -0.001316
     -4.84192      0.07393      0.50713        -0.001769      0.004611     -0.002488
     -0.94597     -4.39578     -6.95410         0.001769     -0.004611      0.002488
      1.47659     -2.73254     -6.85579         0.000727     -0.000976      0.002219
     -7.26448     -1.58931      0.40882        -0.000727      0.000976     -0.002219
     -4.01830     -3.95826     -6.30237        -0.000628     -0.000250      0.000427
     -1.76959     -0.36359     -0.14460         0.000628      0.000250     -0.000427
 -----------------------------------------------------------------------------------
    total drift:                               -0.000000      0.000000     -0.000000
```

The levels, in eV, are:

```
on the mesh  k = -0.3333 0.3333 0.3333  highest filled 3.6413  lowest empty 6.2147
on the mesh  k = 0.0000 0.0000 0.0000  highest filled 3.3462  lowest empty 5.0848
```

The gap is 5.0848 − 3.6413 = 1.4435 eV.

Step 6:

```
point 1
DAV:  12    -0.462135833287E+03    0.63788E-07   -0.15342E-06  3816   0.119E-02
   1 F= -.46213583E+03 E0= -.46213583E+03  d E =-.408914E-23
  in kB     -12.90590    -2.99457     9.09666     9.05255   -39.34101    21.67459
  largest force 47.6 meV/Å
point 2
DAV:   9    -0.462138480265E+03    0.36340E-06   -0.90426E-06  4616   0.211E-02
   1 F= -.46213848E+03 E0= -.46213848E+03  d E =-.731334-110
  in kB     -13.59832    -2.62233     8.54676     9.07297   -40.66518    22.30230
  largest force 19.1 meV/Å
point 3
DAV:   8    -0.462138657776E+03   -0.24735E-06   -0.12827E-05  6136   0.219E-02
   1 F= -.46213866E+03 E0= -.46213866E+03  d E =-.199908E-81
  in kB     -13.65194    -2.93008     8.03639     9.33898   -40.73893    22.28172
  largest force 4.3 meV/Å
```

The last point's cell, positions and forces are:

```
  volume of cell :      388.62
      direct lattice vectors                 reciprocal lattice vectors
     1.430300009 -0.037608608 -6.507603389    -0.019840451  0.033768314 -0.158222269
     0.245294378 -8.378302351 -1.818883636    -0.068058176 -0.118249447 -0.014275058
    -7.458340539  4.074743129  1.804891598    -0.140121261  0.002586754 -0.030812069

 POSITION                                       TOTAL-FORCE (eV/Angst)
 -----------------------------------------------------------------------------------
     -4.60904     -0.32149     -1.59525         0.001115      0.000839      0.000009
     -0.02359     -2.84167     -2.56688        -0.000216      0.001619     -0.000280
     -2.51272     -1.92886     -2.16239        -0.000789     -0.001094      0.000291
     -3.64583      0.11193     -3.70567         0.000198     -0.001589     -0.000965
     -5.84857      1.59617     -3.14943         0.001113     -0.000313     -0.001367
     -0.82577     -1.48965     -4.32544        -0.000801      0.000576      0.000826
     -2.13691     -4.45309     -2.81593        -0.000198      0.001589      0.000965
     -4.95698     -2.85151     -2.19615         0.000801     -0.000576     -0.000826
      0.06582     -5.93734     -3.37216        -0.001113      0.000313      0.001367
     -1.17370     -4.01967     -4.92635        -0.001115     -0.000839     -0.000009
     -3.27002     -2.41231     -4.35921         0.000789      0.001094     -0.000291
     -5.75916     -1.49949     -3.95471         0.000216     -0.001619      0.000280
      0.25027     -0.20822     -2.17529         0.000597     -0.000635     -0.000001
     -2.62406      1.38586     -1.45380         0.000330     -0.000290     -0.000627
     -5.05949      2.25033     -1.00595        -0.001575     -0.000410     -0.000868
     -6.03302     -4.13294     -4.34631        -0.000597      0.000635      0.000001
     -0.72325     -6.59150     -5.51564         0.001575      0.000410      0.000868
     -3.15868     -5.72703     -5.06779        -0.000330      0.000290      0.000627
     -4.08262     -1.49248     -2.97719        -0.000543      0.001363     -0.000566
     -4.21856      1.29616     -2.35767         0.000245     -0.000035      0.001931
     -1.56419     -5.63733     -4.16392        -0.000245      0.000035     -0.001931
     -1.70012     -2.84869     -3.54441         0.000543     -0.001363      0.000566
     -6.68228      2.67936     -1.67238         0.001189      0.001274      0.001758
      0.89954     -7.02053     -4.84922        -0.001189     -0.001274     -0.001758
     -4.83084      0.09559      0.60563         0.001171     -0.004100     -0.000820
     -0.95191     -4.43676     -7.12723        -0.001171      0.004100      0.000820
      1.47645     -2.77070     -7.00057         0.000808     -0.001984      0.001092
     -7.25919     -1.57047      0.47897        -0.000808      0.001984     -0.001092
     -4.04978     -3.89492     -6.34866        -0.000909      0.000776      0.000535
     -1.73296     -0.44625     -0.17293         0.000909     -0.000776     -0.000535
 -----------------------------------------------------------------------------------
    total drift:                                0.000000     -0.000000     -0.000000
```

The levels, in eV, are:

```
on the mesh  k = -0.3333 0.0000 0.3333  highest filled 3.7008  lowest empty 5.8412
on the mesh  k = 0.0000 0.0000 0.0000  highest filled 3.4873  lowest empty 5.0298
```

The gap is 5.0298 − 3.7008 = 1.3290 eV.

Step 7:

```
point 1
DAV:  12    -0.461620542891E+03   -0.73959E-06   -0.46530E-06  4368   0.114E-02
   1 F= -.46162054E+03 E0= -.46162054E+03  d E =-.152012E-12
  in kB     -14.66025    -2.78708    10.47611    10.71102   -45.95625    25.50814
  largest force 54.8 meV/Å
point 2
DAV:  10    -0.461624011017E+03    0.25822E-06   -0.35134E-06  3920   0.222E-02
   1 F= -.46162401E+03 E0= -.46162401E+03  d E =-.347043E-62
  in kB     -15.53605    -2.70349    10.41445    10.63902   -47.52051    26.07689
  largest force 19.4 meV/Å
point 3
DAV:   9    -0.461624238450E+03    0.15139E-06   -0.19592E-06  3688   0.156E-02
   1 F= -.46162424E+03 E0= -.46162424E+03  d E =-.170798E-52
  in kB     -15.35587    -2.86252     9.96629    10.88933   -47.56072    25.97150
  largest force 4.6 meV/Å
```

The last point's cell, positions and forces are:

```
  volume of cell :      388.58
      direct lattice vectors                 reciprocal lattice vectors
     1.413425957 -0.054262520 -6.559664667    -0.022734536  0.039658412 -0.157673540
     0.282608754 -8.346624746 -2.140110925    -0.067967728 -0.118606714 -0.013664030
    -7.477480712  4.043601640  2.095214434    -0.140601079  0.003013707 -0.030320566

 POSITION                                       TOTAL-FORCE (eV/Angst)
 -----------------------------------------------------------------------------------
     -4.59042     -0.38442     -1.52784         0.000510      0.000160     -0.000098
     -0.01012     -2.86630     -2.67885         0.000113      0.002004      0.001408
     -2.49507     -1.98341     -2.20168        -0.001329     -0.000371      0.000365
     -3.65755      0.12105     -3.63894         0.000701     -0.000641     -0.001440
     -5.86922      1.58145     -3.00306         0.000918     -0.000172     -0.000049
     -0.84104     -1.46141     -4.37841        -0.000817      0.000050      0.000864
     -2.12389     -4.47833     -2.96562        -0.000701      0.000641      0.001440
     -4.94041     -2.89587     -2.22615         0.000817     -0.000050     -0.000864
      0.08777     -5.93873     -3.60150        -0.000918      0.000172      0.000049
     -1.19102     -3.97287     -5.07672        -0.000510     -0.000160      0.000098
     -3.28638     -2.37388     -4.40288         0.001329      0.000371     -0.000365
     -5.77133     -1.49098     -3.92571        -0.000113     -0.002004     -0.001408
      0.26664     -0.25071     -2.19796         0.000501     -0.000857     -0.000605
     -2.63670      1.34876     -1.35089        -0.000115     -0.000757     -0.000671
     -5.06218      2.18708     -0.84908        -0.001158     -0.001128     -0.000647
     -6.04809     -4.10658     -4.40660        -0.000501      0.000857      0.000605
     -0.71926     -6.54437     -5.75548         0.001158      0.001128      0.000647
     -3.14474     -5.70604     -5.25367         0.000115      0.000757      0.000671
     -4.07742     -1.50498     -2.96402         0.000176      0.002583     -0.003818
     -4.23718      1.26167     -2.24912        -0.000990     -0.000685     -0.001114
     -1.54426     -5.61896     -4.35544         0.000990      0.000685      0.001114
     -1.70402     -2.85230     -3.64054        -0.000176     -0.002583      0.003818
     -6.70277      2.64590     -1.45267         0.000539      0.000086      0.003210
      0.92132     -7.00318     -5.15189        -0.000539     -0.000086     -0.003210
     -4.82336      0.12020      0.70409        -0.000354      0.001510     -0.000974
     -0.95808     -4.47748     -7.30866         0.000354     -0.001510      0.000974
      1.47614     -2.81147     -7.15092        -0.000188     -0.002175      0.001173
     -7.25759     -1.54582      0.54636         0.000188      0.002175     -0.001173
     -4.07905     -3.83284     -6.40151        -0.000288      0.000262      0.000270
     -1.70239     -0.52445     -0.20305         0.000288     -0.000262     -0.000270
 -----------------------------------------------------------------------------------
    total drift:                                0.000000     -0.000000     -0.000000
```

The levels, in eV, are:

```
on the mesh  k = -0.3333 0.0000 0.3333  highest filled 3.7749  lowest empty 5.7510
on the mesh  k = 0.0000 0.0000 0.0000  highest filled 3.6086  lowest empty 4.9726
```

The gap is 4.9726 − 3.7749 = 1.1977 eV.

Step 8:

```
point 1
DAV:  12    -0.461027050513E+03   -0.54239E-06   -0.56761E-06  4416   0.109E-02
   1 F= -.46102705E+03 E0= -.46102705E+03  d E =-.164311E-55
  in kB     -16.52459    -2.57550    12.35920    12.32959   -53.02191    29.36691
  largest force 66.8 meV/Å
point 2
DAV:  10    -0.461031717688E+03   -0.74295E-07   -0.54628E-06  4744   0.212E-02
   1 F= -.46103172E+03 E0= -.46103172E+03  d E =-.283308E-30
  in kB     -17.37680    -2.63640    12.34104    12.25910   -54.07091    29.56749
  largest force 25.0 meV/Å
point 3
DAV:   8    -0.461031947099E+03   -0.14979E-05   -0.14995E-05  5992   0.260E-02
   1 F= -.46103195E+03 E0= -.46103195E+03  d E =-.330815E-21
  in kB     -17.11011    -2.94667    11.52892    12.30550   -53.92717    29.36697
  largest force 13.1 meV/Å
point 4
DAV:   8    -0.461031983141E+03   -0.12531E-05   -0.11396E-05  4992   0.232E-02
   1 F= -.46103198E+03 E0= -.46103198E+03  d E =-.575975E-16
  in kB     -16.88698    -2.84688    11.60040    12.36589   -53.80836    29.34912
  largest force 4.8 meV/Å
```

The last point's cell, positions and forces are:

```
  volume of cell :      389.09
      direct lattice vectors                 reciprocal lattice vectors
     1.391495351 -0.074752881 -6.618653359    -0.025484760  0.045546935 -0.156960432
     0.324800487 -8.321711110 -2.467538446    -0.067982909 -0.118981442 -0.012948812
    -7.495916258  4.023454923  2.384598889    -0.141082527  0.003299546 -0.029698236

 POSITION                                       TOTAL-FORCE (eV/Angst)
 -----------------------------------------------------------------------------------
     -4.57395     -0.44587     -1.47542        -0.002299     -0.000853     -0.003467
     -0.00319     -2.88900     -2.79851        -0.000904     -0.000741      0.002381
     -2.47749     -2.03913     -2.24921        -0.000189      0.000713      0.000092
     -3.65742      0.12802     -3.57940         0.002156      0.002693      0.000094
     -5.88140      1.56358     -2.88204        -0.002937      0.001213     -0.001070
     -0.85634     -1.43477     -4.43960         0.000877     -0.001674     -0.002026
     -2.12220     -4.50103     -3.12220        -0.002156     -0.002693     -0.000094
     -4.92328     -2.93824     -2.26199        -0.000877      0.001674      0.002026
      0.10178     -5.93658     -3.81955         0.002937     -0.001213      0.001070
     -1.20567     -3.92714     -5.22617         0.002299      0.000853      0.003467
     -3.30213     -2.33388     -4.45239         0.000189     -0.000713     -0.000092
     -5.77643     -1.48401     -3.90308         0.000904      0.000741     -0.002381
      0.28013     -0.29500     -2.22496        -0.001572      0.000809      0.000048
     -2.66206      1.31783     -1.24440        -0.001490      0.000349      0.000827
     -5.07422      2.13255     -0.71113         0.002635     -0.001202     -0.003779
     -6.05975     -4.07801     -4.47663         0.001572     -0.000809     -0.000048
     -0.70540     -6.50556     -5.99046        -0.002635      0.001202      0.003779
     -3.11756     -5.69084     -5.45719         0.001490     -0.000349     -0.000827
     -4.06865     -1.51518     -2.95659        -0.000264     -0.000520     -0.000543
     -4.25637      1.22832     -2.15752         0.001899      0.000827     -0.000089
     -1.52325     -5.60133     -4.54407        -0.001899     -0.000827      0.000089
     -1.71097     -2.85783     -3.74500         0.000264      0.000520      0.000543
     -6.72963      2.62457     -1.23400        -0.000423     -0.001237      0.001719
      0.95001     -6.99758     -5.46760         0.000423      0.001237     -0.001719
     -4.81127      0.14879      0.80071         0.003297      0.001962      0.001855
     -0.96835     -4.52180     -7.50230        -0.003297     -0.001962     -0.001855
     -6.01934      1.16569     -4.93301         0.001197      0.002055      0.000723
      0.23972     -5.53870     -1.76858        -0.001197     -0.002055     -0.000723
     -4.09981     -3.77429     -6.46532         0.000883     -0.001124     -0.000334
     -1.67981     -0.59872     -0.23627        -0.000883      0.001124      0.000334
 -----------------------------------------------------------------------------------
    total drift:                                0.000000     -0.000000      0.000000
```

The levels, in eV, are:

```
on the mesh  k = -0.3333 0.0000 0.3333  highest filled 3.8148  lowest empty 5.6378
on the mesh  k = 0.0000 0.0000 0.0000  highest filled 3.6827  lowest empty 4.9043
```

The gap is 4.9043 − 3.8148 = 1.0895 eV.

Step 9:

```
point 1
DAV:  11    -0.460226321262E+03   -0.91907E-06   -0.18305E-06  3848   0.965E-03
   1 F= -.46022632E+03 E0= -.46022632E+03  d E =-.788118-113
  in kB     -19.81085     4.38593    32.48280    18.70382   -85.14679    44.47251
  largest force 606.0 meV/Å
point 2
DAV:  14    -0.460367715648E+03   -0.81127E-08   -0.13931E-06  3632   0.106E-02
   1 F= -.46036772E+03 E0= -.46036772E+03  d E =-.841395E-38
  in kB     -17.44024     2.65457    12.98939    13.72827   -54.71660    27.74619
  largest force 282.1 meV/Å
point 3
DAV:  13    -0.460386059174E+03    0.11759E-05   -0.31602E-06  4368   0.167E-02
   1 F= -.46038606E+03 E0= -.46038606E+03  d E =-.671370E-30
  in kB     -17.20480    -1.96013    14.03511    11.70832   -47.81545    25.92307
  largest force 215.1 meV/Å
point 4
DAV:  12    -0.460415924725E+03   -0.35777E-06   -0.83366E-06  4984   0.184E-02
   1 F= -.46041592E+03 E0= -.46041592E+03  d E =-.177388E-34
  in kB     -17.77971    -2.98764    14.13589    10.94059   -50.12695    26.70374
  largest force 84.0 meV/Å
point 5
DAV:  13    -0.460427172964E+03    0.99445E-06   -0.50827E-06  4896   0.180E-02
   1 F= -.46042717E+03 E0= -.46042717E+03  d E =-.327666E-19
  in kB     -15.70753    -2.18645    13.47178     9.25248   -45.59783    24.17063
  largest force 171.2 meV/Å
point 6
DAV:  12    -0.460432134495E+03    0.94224E-07   -0.10401E-06  3400   0.119E-02
   1 F= -.46043213E+03 E0= -.46043213E+03  d E =-.921355E-24
  in kB     -13.54385    -2.90868     7.97514     9.92424   -45.03783    23.90335
  largest force 79.7 meV/Å
point 7
DAV:  10    -0.460433261129E+03    0.14703E-05   -0.45192E-06  4744   0.191E-02
   1 F= -.46043326E+03 E0= -.46043326E+03  d E =-.143777E-24
  in kB     -14.33380    -3.46159     9.60843    10.01136   -43.59827    23.72123
  largest force 40.8 meV/Å
point 8
DAV:  10    -0.460433514448E+03   -0.28689E-06   -0.28497E-06  4032   0.180E-02
   1 F= -.46043351E+03 E0= -.46043351E+03  d E =-.627455E-23
  in kB     -13.99312    -3.16537     9.08836    10.03999   -44.27773    24.00546
  largest force 20.2 meV/Å
point 9
DAV:   9    -0.460433628371E+03    0.95613E-07   -0.20713E-06  3816   0.120E-02
   1 F= -.46043363E+03 E0= -.46043363E+03  d E =-.337423E-23
  in kB     -13.77888    -2.90316     8.95774     9.86810   -43.97672    23.82126
  largest force 9.2 meV/Å
```

The last point's cell, positions and forces are:

```
  volume of cell :      400.06
      direct lattice vectors                 reciprocal lattice vectors
     1.354957290 -0.123525790 -6.820176097    -0.028031927  0.051045756 -0.153117385
     0.407974951 -8.413402533 -2.879521614    -0.069148183 -0.118242262 -0.011596015
    -7.479923911  4.105736851  2.738141867    -0.142540593  0.002797480 -0.028369059

 POSITION                                       TOTAL-FORCE (eV/Angst)
 -----------------------------------------------------------------------------------
     -4.54147     -0.48841     -1.57374        -0.001035     -0.000678     -0.002985
     -0.03143     -2.94334     -2.96763         0.001477     -0.001069     -0.000204
     -2.43475     -2.10397     -2.37405        -0.000012     -0.001071      0.000950
     -3.52830      0.13309     -3.64199         0.002301      0.000183     -0.002962
     -5.77892      1.54081     -3.01332        -0.003852     -0.001010     -0.006963
     -0.83638     -1.47163     -4.60319         0.001386     -0.000106      0.003600
     -2.18869     -4.56428     -3.31956        -0.002301     -0.000183      0.002962
     -4.88061     -2.95957     -2.35837        -0.001386      0.000106     -0.003600
      0.06192     -5.97200     -3.94823         0.003852      0.001010      0.006963
     -1.17552     -3.94278     -5.38781         0.001035      0.000678      0.002985
     -3.28224     -2.32722     -4.58750         0.000012      0.001071     -0.000950
     -5.68556     -1.48785     -3.99393        -0.001477      0.001069      0.000204
      0.29179     -0.34084     -2.31164         0.000472      0.000495      0.003795
     -2.75377      1.31106     -1.15081        -0.000929      0.000366     -0.000376
     -5.14248      2.10659     -0.72950        -0.000083     -0.001593      0.001971
     -6.00878     -4.09035     -4.64991        -0.000472     -0.000495     -0.003795
     -0.57451     -6.53778     -6.23206         0.000083      0.001593     -0.001971
     -2.96322     -5.74225     -5.81074         0.000929     -0.000366      0.000376
     -3.99964     -1.50257     -3.04830        -0.000688      0.000917      0.000901
     -4.23448      1.20700     -2.24128         0.001268     -0.002405      0.000336
     -1.48251     -5.63819     -4.72027        -0.001268      0.002405     -0.000336
     -1.71735     -2.92862     -3.91326         0.000688     -0.000917     -0.000901
      0.69776     -1.40640     -3.69818         0.000209      0.000476     -0.004434
     -6.41475     -3.02479     -3.26338        -0.000209     -0.000476      0.004434
     -4.77373      0.21920      0.84557         0.005363     -0.006204     -0.001221
     -0.94326     -4.65039     -7.80712        -0.005363      0.006204      0.001221
     -5.96652      1.13391     -4.98294         0.003292      0.004788      0.007075
      0.24953     -5.56510     -1.97862        -0.003292     -0.004788     -0.007075
     -4.04931     -3.74528     -6.68370         0.000029     -0.000869     -0.000095
     -1.66768     -0.68591     -0.27786        -0.000029      0.000869      0.000095
 -----------------------------------------------------------------------------------
    total drift:                                0.000000      0.000000     -0.000000
```

The levels, in eV, are:

```
on the mesh  k = -0.3333 0.0000 0.3333  highest filled 3.4075  lowest empty 5.3776
on the mesh  k = 0.0000 0.0000 0.0000  highest filled 3.3118  lowest empty 4.7733
```

The gap is 4.7733 − 3.4075 = 1.3658 eV.

The table follows the longest of each kind of bond that the unstrained crystal has, which are the contacts within 1.2 times an atom's nearest distance and under 1 Å longer than the sum of the covalent radii, or else under 1.1 times that sum, counting only a cation's distances to anions. Together, the steps are:

| strain (%) | stress (GPa) | energy (meV/atom) | volume (Å³/atom) | space group | gap on the mesh (eV) | longest Ag–O (Å) | longest As–O (Å) | longest Au–O (Å) | longest Tl–O (Å) |
| --- | --- | --- | --- | --- | --- | --- | --- | --- | --- |
| 0.00 | 0.001 | 0.00 | 12.935 | C2/m | 1.709 | 2.130 | 1.901 | 2.041 | 2.844 |
| 4.02 | 0.856 | 1.39 | 12.941 | P-1 | 1.676 | 2.134 | 1.909 | 2.041 | 2.940 |
| 8.06 | 1.718 | 5.59 | 12.946 | P-1 | 1.639 | 2.142 | 1.919 | 2.044 | 3.065 |
| 12.11 | 2.547 | 12.53 | 12.950 | P-1 | 1.591 | 2.158 | 1.934 | 2.049 | 3.226 |
| 16.17 | 3.324 | 22.07 | 12.955 | P-1 | 1.529 | 2.181 | 1.954 | 2.056 | 3.408 |
| 20.25 | 4.080 | 34.13 | 12.956 | P-1 | 1.444 | 2.212 | 1.980 | 2.066 | 3.607 |
| 24.33 | 4.859 | 48.70 | 12.954 | P-1 | 1.329 | 2.251 | 2.012 | 2.078 | 3.808 |
| 28.41 | 5.670 | 65.84 | 12.953 | P-1 | 1.198 | 2.300 | 2.057 | 2.092 | 4.010 |
| 32.53 | 6.413 | 85.59 | 12.970 | P-1 | 1.089 | 2.364 | 2.136 | 2.104 | 4.225 |
| 37.39 | 5.223 | 105.53 | 13.335 | P-1 | 1.366 | 2.531 | 2.562 | 2.078 | 4.657 |

In the relaxed steps the other five stresses stay within 0.046 GPa of the unstrained cell's. The first step's rise in stress over its strain is 21.2 GPa, where the elastic tensor, calculated separately, gives 21.1 for a very small one. The work of a step is the mean of stress times volume at its two ends, times its logarithmic strain, summed over the components. Up to step 8 that comes to 85.4 meV per atom, against a rise in energy of 85.6.

The highest stress is 6.41 GPa, at step 8, so the peak lies at a strain between 28.4 and 37.4%. The curve doesn't bend steadily downwards before it, so the steps set no upper limit, and the strength is at least that. At step 9 the bond that has stretched most in proportion, which need not be the longest, is Tl–O, from 2.84 Å at rest to 4.66. By the last relaxed step a new bond has formed, Tl–O, from 4.01 Å at rest to 2.99, so the structure is rearranging and not only stretching. A contact that was no bond at rest counts as a new one once it comes from beyond 1.25 to within 1.15 times its atom's nearest distance at rest, or from beyond 1.5 to within 1.2, if it is then under 1 Å longer than the sum of the covalent radii.

### All the loads

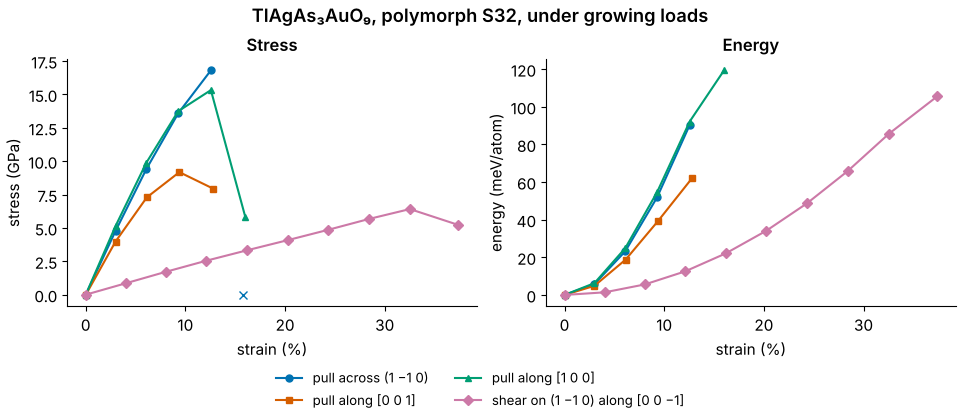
The stress (left) and the energy (right) of polymorph S32 along each load, with the other strains and the atoms relaxed at every step. A curve's peak, which lies near its highest point, is its ideal strength. A curve that ends without a peak gives only a lower bound on its strength. A cross at zero stress marks the strain of a further step, which isn't drawn since its atoms didn't settle.

In the pull across (1 −1 0), the atoms were still moving when the last step stopped, with a force of 79 meV/Å. By then the volume had changed by +5.8% in that step, so the structure may have been changing into another. These strengths are for a perfect crystal at 0 K, with its symmetry kept, and along these loads alone. The weakest direction may be another, and vibrations and flaws would lower them all. Their ranges come from the steps' size alone, and leave out the k-mesh and the functional's error.

## Vibrations at the zone centre, in DFT: polymorph S32 of TlAgAs3AuO9

### The relaxed cell

Frequencies are curvatures of the energy at its minimum, and a low one moves a lot with a small error in the structure. So the cell and the atoms were relaxed again with the settings that give the forces: r²SCAN+rVV10 in our DFT code, with projector-augmented waves up to 500 eV and a mesh of 5×4×4 k-points through Γ. All the runs here are without spin polarisation or spin–orbit coupling. Our DFT code's steps follow, between which the energy can also shift slightly as the basis follows the cell. The aim was forces under 0.004 eV/Å and stresses under 0.01 GPa.

| Step | Energy above the lowest (meV/atom) | Largest force component (eV/Å) | Pressure (GPa) |
| --- | --- | --- | --- |
| 1 | 0.138 | 0.0757 | -0.592 |
| 2 | 0.037 | 0.0475 | -0.224 |
| 3 | 0.001 | 0.0226 | 0.030 |
| 4 | 0.000 | 0.0038 | 0.008 |
| 5 | 0.000 | 0.0016 | -0.001 |
| 6 | 0.024 | 0.0016 | 0.000 |

The volume went from 12.941 to 12.899 Å³ per atom. The total energy at rest is -3461.0000 eV per atom, which compares only with runs of the same build and settings. The space group is C2/m and the point group 2/m. The gap on this mesh is 1.68 eV. The primitive cell that it returned, averaged over that symmetry, has these vectors, as rows in Å. They fix the Cartesian axes x, y and z of every tensor below:

```
 1.4364   0.0000  -6.2464
 0.0000  -8.4510   0.0000
-7.3316   4.2255   0.0042
```

The conventional cell, to whose axes a, b and c the modes' labels refer, is:

```
14.6633   0.0000  -0.0083
 0.0000   8.4510   0.0000
-1.4364   0.0000   6.2464
```

| Atom | Fractional coordinates in the primitive cell |
| --- | --- |
| O1 | 0.34614 0.35916 0.71832 |
| O2 | 0.32501 0.35740 0.09019 |
| O3 | 0.33210 0.40665 0.42997 |
| O4 | 0.66490 0.30650 0.61300 |
| O5 | 0.67499 0.26721 0.90981 |
| O6 | 0.65433 0.31100 0.23527 |
| O7 | 0.33510 0.69350 0.38700 |
| O8 | 0.34567 0.68900 0.76473 |
| O9 | 0.32501 0.73279 0.09019 |
| O10 | 0.65386 0.64084 0.28168 |
| O11 | 0.66790 0.59335 0.57003 |
| O12 | 0.67499 0.64260 0.90981 |
| O13 | 0.33293 0.02306 0.04613 |
| O14 | 0.33210 0.02332 0.42997 |
| O15 | 0.34567 0.07573 0.76473 |
| O16 | 0.66707 0.97694 0.95387 |
| O17 | 0.65433 0.92427 0.23527 |
| O18 | 0.66790 0.97668 0.57003 |
| As1 | 0.50374 0.50082 0.66360 |
| As2 | 0.50374 0.16278 0.66360 |
| As3 | 0.49626 0.83722 0.33640 |
| As4 | 0.49626 0.49918 0.33640 |
| As5 | 0.50000 0.16363 0.00000 |
| As6 | 0.50000 0.83637 0.00000 |
| Ag1 | 0.00572 0.33320 0.66640 |
| Ag2 | 0.99428 0.66680 0.33360 |
| Au1 | 0.00000 0.31480 0.00000 |
| Au2 | 0.00000 0.68520 0.00000 |
| Tl1 | 0.97609 0.86837 0.73674 |
| Tl2 | 0.02391 0.13163 0.26326 |

### Displaced cells and force constants

Each atom that symmetry doesn't relate to an earlier one was moved by 0.015 Å, in as many directions as its site's symmetry needs, and in both senses unless symmetry turns one into the other. That takes 50 cells, where there would be 180 without symmetry. Our DFT code returned these energies in eV (at zero smearing) and forces along x, y and z in eV/Å, with the shifts in Å:

```
at rest; energy -103830.000925
O1 0.00070 0.00000 -0.00059
O2 -0.00031 0.00005 0.00003
O3 -0.00029 0.00001 0.00008
O4 -0.00057 0.00000 0.00031
O5 0.00031 0.00005 -0.00003
O6 0.00071 0.00003 -0.00003
O7 0.00057 0.00000 -0.00031
O8 -0.00071 -0.00003 0.00003
O9 -0.00031 -0.00005 0.00003
O10 -0.00070 0.00000 0.00059
O11 0.00029 -0.00001 -0.00008
O12 0.00031 -0.00005 -0.00003
O13 0.00043 0.00000 -0.00033
O14 -0.00029 -0.00001 0.00008
O15 -0.00071 0.00003 0.00003
O16 -0.00043 0.00000 0.00033
O17 0.00071 -0.00003 -0.00003
O18 0.00029 0.00001 -0.00008
As1 0.00056 0.00160 -0.00035
As2 0.00056 -0.00160 -0.00035
As3 -0.00056 0.00160 0.00035
As4 -0.00056 -0.00160 0.00035
As5 0.00000 0.00106 0.00000
As6 0.00000 -0.00106 0.00000
Ag1 0.00045 0.00000 0.00014
Ag2 -0.00045 0.00000 -0.00014
Au1 0.00000 0.00040 0.00000
Au2 0.00000 -0.00040 0.00000
Tl1 0.00057 0.00000 0.00045
Tl2 -0.00057 0.00000 -0.00045

O1 moved by -0.01300 0.00749 0.00001; energy -103829.999496
O1 0.13421 -0.14584 -0.08782
O2 -0.01208 0.00214 -0.00142
O3 -0.02799 0.02905 0.01224
O4 -0.01041 -0.00967 0.04585
O5 -0.00283 0.00888 -0.01745
O6 -0.00401 0.00067 0.00069
O7 -0.00090 0.00317 0.00012
O8 0.00787 0.00979 0.00502
O9 -0.00191 -0.00158 -0.00033
O10 -0.00191 0.00006 0.00110
O11 -0.00147 0.00576 0.00700
O12 0.00117 -0.00308 -0.00252
O13 -0.00122 0.00372 0.00025
O14 -0.00301 -0.00840 0.00175
O15 -0.00941 0.03574 -0.00464
O16 -0.00188 0.00440 -0.00066
O17 0.00045 -0.00010 -0.00068
O18 0.00293 -0.00158 -0.00069
As1 -0.05504 0.06272 0.03209
As2 -0.03893 0.01757 0.01853
As3 0.00171 0.00190 -0.00254
As4 0.01367 -0.01255 -0.00963
As5 0.01801 -0.00741 0.00546
As6 -0.00624 -0.00216 -0.00371
Ag1 -0.00029 0.00657 -0.00294
Ag2 -0.00015 -0.00026 0.00065
Au1 -0.00050 0.00235 0.00303
Au2 -0.00027 -0.00068 -0.00015
Tl1 0.00014 -0.00241 -0.00128
Tl2 0.00030 0.00122 0.00265

O1 moved by 0.01300 -0.00749 -0.00001; energy -103829.999489
O1 -0.13471 0.15238 0.09206
O2 0.01146 -0.00197 0.00149
O3 0.02871 -0.03018 -0.01220
O4 0.00920 0.01009 -0.04571
O5 0.00340 -0.00869 0.01710
O6 0.00549 -0.00060 -0.00082
O7 0.00204 -0.00334 -0.00074
O8 -0.00951 -0.01021 -0.00497
O9 0.00125 0.00145 0.00041
O10 0.00051 -0.00007 0.00007
O11 0.00196 -0.00571 -0.00723
O12 -0.00059 0.00303 0.00242
O13 0.00206 -0.00371 -0.00090
O14 0.00225 0.00825 -0.00147
O15 0.00805 -0.03498 0.00478
O16 0.00102 -0.00441 0.00130
O17 0.00095 0.00005 0.00063
O18 -0.00237 0.00153 0.00059
As1 0.05754 -0.06548 -0.03697
As2 0.03989 -0.02108 -0.01913
As3 -0.00280 0.00149 0.00315
As4 -0.01483 0.00954 0.01060
As5 -0.01813 0.00950 -0.00543
As6 0.00633 -0.00001 0.00377
Ag1 0.00122 -0.00663 0.00246
Ag2 -0.00074 0.00028 -0.00095
Au1 0.00050 -0.00155 -0.00305
Au2 0.00028 -0.00009 0.00015
Tl1 0.00100 0.00241 0.00217
Tl2 -0.00144 -0.00128 -0.00358

O1 moved by 0.00336 0.00000 -0.01462; energy -103829.998111
O1 -0.13814 0.00000 0.35448
O2 0.00203 -0.00090 0.00189
O3 -0.00229 -0.00230 0.00354
O4 0.05574 0.00000 -0.09051
O5 -0.00459 0.01221 -0.00759
O6 0.00060 -0.00005 0.00138
O7 0.00140 0.00000 0.00077
O8 0.00368 0.01511 0.00528
O9 0.00203 0.00090 0.00189
O10 0.00019 0.00000 0.00056
O11 0.00381 -0.00731 -0.00089
O12 -0.00459 -0.01221 -0.00759
O13 0.00089 0.00000 0.00086
O14 -0.00229 0.00230 0.00354
O15 0.00368 -0.01511 0.00528
O16 -0.00086 0.00000 0.00153
O17 0.00060 0.00005 0.00138
O18 0.00381 0.00731 -0.00089
As1 0.04190 -0.02935 -0.08969
As2 0.04190 0.02935 -0.08969
As3 -0.00504 -0.00037 -0.00223
As4 -0.00504 0.00037 -0.00223
As5 -0.00116 -0.00308 -0.00894
As6 -0.00116 0.00308 -0.00894
Ag1 0.00266 0.00000 -0.08244
Ag2 -0.00069 0.00000 0.00010
Au1 0.00102 0.00101 0.00281
Au2 0.00102 -0.00101 0.00281
Tl1 0.00112 0.00000 0.00288
Tl2 -0.00223 0.00000 0.00065

O1 moved by -0.00336 0.00000 0.01462; energy -103829.998104
O1 0.13332 0.00000 -0.35402
O2 -0.00270 0.00102 -0.00188
O3 0.00148 0.00259 -0.00322
O4 -0.05412 0.00000 0.08701
O5 0.00507 -0.01187 0.00744
O6 0.00080 0.00011 -0.00143
O7 -0.00028 0.00000 -0.00137
O8 -0.00500 -0.01496 -0.00523
O9 -0.00270 -0.00102 -0.00188
O10 -0.00160 0.00000 0.00064
O11 -0.00326 0.00728 0.00083
O12 0.00507 0.01187 0.00744
O13 0.00004 0.00000 -0.00155
O14 0.00148 -0.00259 -0.00322
O15 -0.00500 0.01496 -0.00523
O16 0.00004 0.00000 -0.00081
O17 0.00080 -0.00011 -0.00143
O18 -0.00326 -0.00728 0.00083
As1 -0.03861 0.02729 0.08627
As2 -0.03861 -0.02729 0.08627
As3 0.00403 0.00363 0.00277
As4 0.00403 -0.00363 0.00277
As5 0.00100 0.00522 0.00880
As6 0.00100 -0.00522 0.00880
Ag1 -0.00189 0.00000 0.09078
Ag2 -0.00019 0.00000 -0.00038
Au1 -0.00101 -0.00023 -0.00280
Au2 -0.00101 0.00023 -0.00280
Tl1 0.00000 0.00000 -0.00194
Tl2 0.00108 0.00000 -0.00147

O2 moved by 0.00336 0.00000 -0.01462; energy -103829.998372
O1 0.00143 -0.00127 0.00094
O2 -0.00187 -0.07755 0.34780
O3 0.00936 -0.00537 0.00724
O4 -0.00080 -0.00029 0.00056
O5 0.00598 0.00334 -0.01033
O6 -0.02385 0.04293 -0.07895
O7 0.01068 0.01260 0.00803
O8 -0.00022 0.00111 0.00071
O9 -0.00054 0.00145 0.00245
O10 -0.01160 -0.01366 -0.00836
O11 -0.00758 -0.00002 0.00014
O12 0.00026 0.00100 -0.00084
O13 0.00303 -0.00027 0.00211
O14 0.00007 0.00095 0.00004
O15 0.00110 -0.00072 -0.00007
O16 0.00434 0.00725 -0.00292
O17 0.00180 -0.00061 0.00085
O18 -0.00010 -0.00024 0.00100
As1 0.00160 -0.00130 -0.00496
As2 0.00165 0.00158 -0.00180
As3 0.00365 0.00184 -0.00994
As4 0.00761 0.01661 -0.06493
As5 -0.00780 0.02311 -0.05866
As6 -0.00190 -0.00715 -0.00133
Ag1 0.00042 -0.00010 0.00063
Ag2 -0.00013 0.00059 0.00280
Au1 0.00330 -0.00436 -0.13874
Au2 0.00000 0.00150 -0.00016
Tl1 0.00005 -0.00028 0.00177
Tl2 0.00010 -0.00268 0.00490

O2 moved by -0.00336 0.00000 0.01462; energy -103829.998348
O1 0.00002 0.00118 -0.00207
O2 -0.00049 0.07275 -0.35376
O3 -0.00959 0.00534 -0.00692
O4 -0.00029 0.00022 0.00012
O5 -0.00457 -0.00315 0.01059
O6 0.02390 -0.04132 0.07658
O7 -0.00941 -0.01248 -0.00870
O8 -0.00116 -0.00117 -0.00061
O9 -0.00008 -0.00154 -0.00241
O10 0.01005 0.01344 0.00943
O11 0.00819 -0.00002 -0.00020
O12 0.00035 -0.00112 0.00081
O13 -0.00229 0.00013 -0.00262
O14 -0.00064 -0.00091 0.00015
O15 -0.00253 0.00080 0.00039
O16 -0.00522 -0.00720 0.00364
O17 -0.00039 0.00055 -0.00091
O18 0.00076 0.00031 -0.00113
As1 -0.00066 0.00461 0.00402
As2 -0.00086 -0.00481 0.00081
As3 -0.00475 0.00117 0.01049
As4 -0.01063 -0.01983 0.06434
As5 0.01074 -0.01708 0.05543
As6 0.00194 0.00507 0.00118
Ag1 0.00044 0.00013 -0.00033
Ag2 -0.00072 -0.00055 -0.00306
Au1 -0.00192 0.00486 0.15108
Au2 0.00000 -0.00230 0.00018
Tl1 0.00108 0.00027 -0.00085
Tl2 -0.00124 0.00265 -0.00567

O2 moved by 0.00000 -0.01500 0.00000; energy -103829.999723
O1 0.00278 -0.00056 -0.00109
O2 0.05054 0.15956 -0.06252
O3 0.00798 0.00148 0.00202
O4 -0.00035 -0.00042 0.00011
O5 0.00209 0.01023 -0.00282
O6 0.00912 -0.00249 0.03455
O7 -0.02080 -0.01900 -0.00403
O8 -0.00219 -0.00283 0.00121
O9 0.00312 -0.01075 -0.00070
O10 -0.00755 -0.00574 -0.01345
O11 0.00060 0.00241 -0.00051
O12 0.00058 -0.00133 0.00111
O13 -0.01105 -0.03553 0.01195
O14 -0.00245 -0.00297 0.00041
O15 -0.01337 0.00217 0.00686
O16 -0.00449 -0.00461 0.00745
O17 0.00238 -0.00397 0.00064
O18 -0.00226 -0.00228 -0.00014
As1 -0.00123 0.00386 -0.00327
As2 0.00413 -0.00588 -0.00452
As3 -0.00229 0.01890 0.00437
As4 0.00198 -0.04106 0.02083
As5 -0.00734 -0.05358 0.01444
As6 0.00263 0.01495 -0.00960
Ag1 0.00000 0.00005 -0.00020
Ag2 -0.00066 -0.00051 -0.00147
Au1 -0.01243 -0.01995 -0.00282
Au2 -0.00011 -0.00108 -0.00052
Tl1 0.00195 -0.00012 0.00216
Tl2 -0.00136 0.00105 -0.00045

O2 moved by 0.00000 0.01500 0.00000; energy -103829.999706
O1 -0.00134 0.00053 -0.00007
O2 -0.05453 -0.16319 0.06751
O3 -0.00841 -0.00153 -0.00174
O4 -0.00079 0.00040 0.00053
O5 -0.00149 -0.01017 0.00301
O6 -0.00795 0.00247 -0.03512
O7 0.02143 0.01877 0.00343
O8 0.00089 0.00285 -0.00116
O9 -0.00378 0.01058 0.00077
O10 0.00613 0.00574 0.01441
O11 0.00006 -0.00241 0.00041
O12 0.00005 0.00123 -0.00118
O13 0.01222 0.03705 -0.01286
O14 0.00187 0.00294 -0.00023
O15 0.01230 -0.00213 -0.00681
O16 0.00363 0.00454 -0.00685
O17 -0.00100 0.00396 -0.00078
O18 0.00286 0.00231 -0.00005
As1 0.00219 -0.00071 0.00248
As2 -0.00302 0.00277 0.00384
As3 0.00124 -0.01579 -0.00360
As4 -0.00289 0.03789 -0.02017
As5 0.01038 0.05847 -0.01760
As6 -0.00275 -0.01717 0.00984
Ag1 0.00087 -0.00005 0.00049
Ag2 -0.00022 0.00051 0.00117
Au1 0.01254 0.02076 0.00156
Au2 0.00011 0.00030 0.00049
Tl1 -0.00083 0.00011 -0.00129
Tl2 0.00025 -0.00103 -0.00047

O2 moved by -0.01300 0.00749 0.00001; energy -103829.999683
O1 -0.00697 0.00912 0.00023
O2 0.17234 -0.03452 0.07925
O3 -0.03563 0.00788 -0.01425
O4 -0.00246 0.00293 -0.00106
O5 0.00854 -0.00655 0.00830
O6 0.00344 0.01027 -0.03613
O7 -0.00399 -0.01083 -0.00420
O8 -0.00406 -0.00025 -0.00090
O9 0.00009 0.00225 0.00069
O10 0.00164 -0.00062 0.00296
O11 -0.00597 -0.00144 -0.00763
O12 -0.00034 0.00081 -0.00077
O13 0.00653 0.00725 -0.00285
O14 -0.00440 -0.00027 -0.00076
O15 -0.03397 -0.01045 0.00661
O16 0.00219 -0.00186 0.00071
O17 0.00052 0.00030 0.00066
O18 -0.00359 -0.00104 0.00041
As1 0.01558 -0.00458 0.01016
As2 0.01416 -0.01328 -0.00587
As3 -0.00210 0.00739 0.00340
As4 -0.05578 0.01681 -0.01753
As5 -0.03715 0.02506 -0.01924
As6 0.00084 -0.00356 0.00271
Ag1 0.00090 -0.00102 0.00085
Ag2 -0.00077 0.00069 -0.00127
Au1 -0.02901 -0.00044 -0.00546
Au2 0.00006 0.00006 0.00032
Tl1 0.00071 0.00209 0.00225
Tl2 -0.00133 -0.00221 -0.00157

O2 moved by 0.01300 -0.00749 -0.00001; energy -103829.999692
O1 0.00844 -0.00910 -0.00141
O2 -0.16823 0.03554 -0.07445
O3 0.03361 -0.00739 0.01414
O4 0.00131 -0.00289 0.00161
O5 -0.00794 0.00675 -0.00820
O6 -0.00177 -0.00999 0.03545
O7 0.00495 0.01051 0.00359
O8 0.00252 0.00013 0.00096
O9 -0.00070 -0.00241 -0.00061
O10 -0.00297 0.00056 -0.00186
O11 0.00660 0.00139 0.00739
O12 0.00095 -0.00092 0.00069
O13 -0.00569 -0.00743 0.00229
O14 0.00382 0.00024 0.00094
O15 0.03310 0.01090 -0.00650
O16 -0.00308 0.00180 0.00002
O17 0.00091 -0.00037 -0.00070
O18 0.00415 0.00105 -0.00060
As1 -0.01429 0.00783 -0.01060
As2 -0.01300 0.00998 0.00518
As3 0.00091 -0.00412 -0.00264
As4 0.05072 -0.02123 0.01517
As5 0.03708 -0.02301 0.01912
As6 -0.00072 0.00155 -0.00279
Ag1 -0.00002 0.00102 -0.00058
Ag2 -0.00012 -0.00069 0.00096
Au1 0.02892 0.00107 0.00444
Au2 -0.00006 -0.00083 -0.00031
Tl1 0.00044 -0.00209 -0.00132
Tl2 0.00017 0.00217 0.00062

O3 moved by 0.00336 0.00000 -0.01462; energy -103829.998897
O1 0.01251 -0.01614 0.00588
O2 -0.00732 0.00004 0.00332
O3 -0.00946 0.12166 0.27640
O4 -0.01029 0.01164 -0.00506
O5 0.00220 -0.00049 0.00157
O6 0.02487 -0.00245 -0.00868
O7 0.00107 0.00618 0.00550
O8 0.01358 0.00680 0.00864
O9 0.00027 -0.00085 0.00004
O10 0.00282 -0.00855 -0.00025
O11 -0.02753 -0.04098 -0.07111
O12 -0.00679 -0.00056 0.00036
O13 0.00148 0.00358 0.00001
O14 0.00048 -0.00046 0.00203
O15 -0.00008 -0.00218 -0.00054
O16 -0.00107 0.00343 -0.00127
O17 0.00140 -0.00241 -0.00246
O18 0.00185 0.00056 0.00178
As1 -0.02685 -0.01128 -0.09178
As2 0.00364 0.00016 -0.01233
As3 -0.00259 0.00555 -0.00364
As4 0.03812 -0.06251 -0.11014
As5 -0.01022 -0.00229 -0.00984
As6 -0.00069 -0.00136 -0.00397
Ag1 -0.00025 0.00031 0.00429
Ag2 -0.00039 -0.00182 0.00192
Au1 -0.00057 0.00025 0.00102
Au2 -0.00007 -0.00106 0.00133
Tl1 0.00276 0.00299 0.00804
Tl2 -0.00287 -0.00777 -0.00105

O3 moved by -0.00336 0.00000 0.01462; energy -103829.998939
O1 -0.01106 0.01611 -0.00717
O2 0.00671 0.00006 -0.00325
O3 0.00718 -0.11453 -0.26886
O4 0.00905 -0.01153 0.00566
O5 -0.00154 0.00057 -0.00162
O6 -0.02284 0.00249 0.00820
O7 -0.00005 -0.00598 -0.00604
O8 -0.01465 -0.00682 -0.00846
O9 -0.00086 0.00075 0.00004
O10 -0.00423 0.00855 0.00148
O11 0.02688 0.03937 0.06858
O12 0.00744 0.00047 -0.00034
O13 -0.00060 -0.00355 -0.00067
O14 -0.00107 0.00044 -0.00186
O15 -0.00133 0.00220 0.00062
O16 0.00024 -0.00342 0.00199
O17 -0.00001 0.00237 0.00243
O18 -0.00127 -0.00056 -0.00193
As1 0.02543 0.01465 0.09025
As2 -0.00256 -0.00321 0.01153
As3 0.00153 -0.00241 0.00422
As4 -0.03467 0.05293 0.10701
As5 0.01019 0.00444 0.00970
As6 0.00054 -0.00082 0.00378
Ag1 0.00115 -0.00035 -0.00399
Ag2 -0.00052 0.00189 -0.00220
Au1 0.00057 0.00054 -0.00102
Au2 0.00005 0.00026 -0.00132
Tl1 -0.00160 -0.00291 -0.00701
Tl2 0.00190 0.00800 0.00025

O3 moved by 0.00000 -0.01500 0.00000; energy -103829.999367
O1 0.02230 -0.02115 0.00196
O2 0.00957 0.00154 -0.00323
O3 -0.06114 0.20843 0.11025
O4 0.00809 -0.00960 0.01832
O5 0.00283 -0.00224 0.00083
O6 0.00043 0.00470 0.00266
O7 0.01482 -0.04485 -0.01282
O8 -0.01112 0.00175 -0.00227
O9 0.00176 -0.00305 -0.00046
O10 0.00349 -0.00411 -0.00595
O11 -0.01256 -0.00195 -0.04444
O12 0.00011 0.00235 -0.00004
O13 -0.00172 -0.00032 -0.00094
O14 -0.00439 -0.01190 -0.00039
O15 0.00149 -0.00312 -0.00073
O16 -0.00233 0.00025 -0.00222
O17 0.00139 -0.00306 -0.00238
O18 -0.00154 -0.00457 -0.00111
As1 0.00178 -0.04873 -0.01567
As2 0.00298 0.01865 -0.00319
As3 -0.00589 0.02137 0.01201
As4 0.03182 -0.09351 -0.05298
As5 -0.00390 -0.00436 0.00406
As6 0.00199 0.00240 0.00437
Ag1 0.00014 -0.00093 0.00119
Ag2 -0.00097 0.00128 -0.00328
Au1 -0.00005 0.00013 -0.00217
Au2 -0.00030 -0.00042 -0.00067
Tl1 0.00289 0.00217 0.00292
Tl2 -0.00196 -0.00717 -0.00364

O3 moved by 0.00000 0.01500 0.00000; energy -103829.999390
O1 -0.02149 0.02147 -0.00309
O2 -0.00978 -0.00147 0.00331
O3 0.05530 -0.20389 -0.10531
O4 -0.00932 0.00973 -0.01811
O5 -0.00223 0.00235 -0.00090
O6 0.00087 -0.00457 -0.00275
O7 -0.01335 0.04303 0.01206
O8 0.00997 -0.00173 0.00248
O9 -0.00224 0.00287 0.00053
O10 -0.00492 0.00426 0.00708
O11 0.01294 0.00236 0.04384
O12 0.00059 -0.00248 0.00007
O13 0.00264 0.00036 0.00028
O14 0.00376 0.01189 0.00055
O15 -0.00291 0.00320 0.00082
O16 0.00149 -0.00023 0.00293
O17 0.00004 0.00300 0.00230
O18 0.00208 0.00457 0.00087
As1 -0.00040 0.05207 0.01528
As2 -0.00178 -0.02180 0.00255
As3 0.00461 -0.01808 -0.01104
As4 -0.02797 0.08610 0.04889
As5 0.00394 0.00638 -0.00396
As6 -0.00219 -0.00447 -0.00447
Ag1 0.00072 0.00096 -0.00089
Ag2 0.00009 -0.00129 0.00294
Au1 0.00006 0.00067 0.00212
Au2 0.00029 -0.00038 0.00063
Tl1 -0.00176 -0.00221 -0.00203
Tl2 0.00095 0.00734 0.00303

O3 moved by -0.01300 0.00749 0.00001; energy -103829.998693
O1 -0.02635 0.03355 -0.00713
O2 -0.03489 0.00618 0.00311
O3 0.25723 -0.14994 -0.00212
O4 -0.00582 0.01096 -0.01555
O5 -0.00610 0.00342 -0.00205
O6 -0.01644 -0.00020 0.01320
O7 -0.00641 0.03387 0.00985
O8 -0.03445 -0.01158 -0.01289
O9 -0.00650 0.00329 -0.00060
O10 -0.00237 0.00593 0.00711
O11 0.01792 -0.00977 0.00075
O12 -0.00567 -0.00103 -0.00843
O13 -0.00530 -0.00895 -0.00090
O14 0.00445 0.00945 0.00163
O15 -0.00648 0.00338 -0.00015
O16 -0.00243 -0.00446 0.00033
O17 -0.00031 0.00029 -0.00043
O18 0.00213 0.00386 0.00199
As1 -0.08653 0.02993 -0.03233
As2 -0.00301 -0.02771 0.00646
As3 0.00535 -0.01379 -0.00717
As4 -0.07348 0.06182 0.03637
As5 0.02067 0.01753 -0.00345
As6 0.01557 0.00213 0.00747
Ag1 0.00082 -0.00084 -0.00241
Ag2 -0.00080 -0.00157 0.00233
Au1 -0.00025 0.00058 0.00618
Au2 0.00049 -0.00049 0.00147
Tl1 0.00017 0.00144 -0.00077
Tl2 -0.00120 0.00270 -0.00186

O3 moved by 0.01300 -0.00749 -0.00001; energy -103829.998681
O1 0.02651 -0.03238 0.00587
O2 0.03581 -0.00652 -0.00297
O3 -0.25481 0.15700 0.01617
O4 0.00471 -0.01083 0.01580
O5 0.00671 -0.00330 0.00195
O6 0.01807 0.00039 -0.01373
O7 0.00742 -0.03466 -0.01046
O8 0.03244 0.01107 0.01291
O9 0.00588 -0.00340 0.00066
O10 0.00089 -0.00582 -0.00591
O11 -0.01716 0.01012 -0.00019
O12 0.00639 0.00090 0.00837
O13 0.00615 0.00898 0.00024
O14 -0.00498 -0.00948 -0.00146
O15 0.00510 -0.00321 0.00024
O16 0.00155 0.00449 0.00025
O17 0.00175 -0.00038 0.00029
O18 -0.00154 -0.00384 -0.00219
As1 0.07922 -0.02589 0.02499
As2 0.00398 0.02435 -0.00702
As3 -0.00657 0.01701 0.00800
As4 0.07795 -0.07272 -0.04281
As5 -0.02075 -0.01563 0.00361
As6 -0.01553 -0.00430 -0.00735
Ag1 0.00005 0.00087 0.00266
Ag2 -0.00007 0.00155 -0.00266
Au1 0.00030 0.00020 -0.00630
Au2 -0.00049 -0.00029 -0.00150
Tl1 0.00094 -0.00150 0.00158
Tl2 0.00006 -0.00278 0.00097

O4 moved by -0.01300 0.00749 0.00001; energy -103829.999554
O1 -0.00908 -0.01009 0.04628
O2 -0.00365 0.00044 -0.00081
O3 -0.00471 0.01232 -0.01532
O4 0.12832 -0.14575 -0.08707
O5 -0.02691 0.02830 0.00922
O6 -0.01199 0.00219 0.00012
O7 -0.00051 0.00428 -0.00106
O8 0.00259 -0.00106 -0.00081
O9 -0.00052 -0.00004 -0.00038
O10 -0.00216 0.00325 0.00100
O11 -0.00674 0.03380 -0.00435
O12 -0.00304 -0.00886 0.00163
O13 -0.00075 0.00050 0.00066
O14 0.00232 -0.00275 -0.00196
O15 -0.00255 0.00426 0.00527
O16 -0.00193 0.00294 0.00093
O17 -0.00056 -0.00136 -0.00034
O18 0.00761 0.00993 0.00519
As1 -0.03960 0.02210 0.01707
As2 -0.05069 0.06113 0.03571
As3 -0.00706 0.00051 -0.00375
As4 0.01982 -0.01020 0.00451
As5 0.01105 -0.01053 -0.01020
As6 0.00197 -0.00059 -0.00292
Ag1 -0.00021 0.00655 -0.00373
Ag2 0.00004 -0.00039 0.00025
Au1 -0.00046 0.00152 0.00470
Au2 0.00000 -0.00060 0.00066
Tl1 -0.00027 -0.00306 -0.00117
Tl2 -0.00032 0.00125 0.00066

O4 moved by 0.01300 -0.00749 -0.00001; energy -103829.999562
O1 0.01053 0.00967 -0.04694
O2 0.00301 -0.00035 0.00091
O3 0.00414 -0.01240 0.01578
O4 -0.12775 0.13982 0.08245
O5 0.02629 -0.02716 -0.00926
O6 0.01339 -0.00219 -0.00016
O7 0.00165 -0.00426 0.00047
O8 -0.00399 0.00105 0.00082
O9 -0.00009 -0.00006 0.00044
O10 0.00078 -0.00326 0.00017
O11 0.00726 -0.03448 0.00411
O12 0.00382 0.00886 -0.00179
O13 0.00161 -0.00048 -0.00132
O14 -0.00284 0.00267 0.00217
O15 0.00123 -0.00430 -0.00518
O16 0.00106 -0.00281 -0.00026
O17 0.00204 0.00132 0.00026
O18 -0.00683 -0.00953 -0.00535
As1 0.04078 -0.01863 -0.01787
As2 0.05074 -0.05880 -0.03244
As3 0.00584 0.00274 0.00437
As4 -0.02079 0.00703 -0.00384
As5 -0.01102 0.01246 0.00994
As6 -0.00199 -0.00171 0.00301
Ag1 0.00103 -0.00649 0.00483
Ag2 -0.00093 0.00040 -0.00054
Au1 0.00043 -0.00069 -0.00462
Au2 0.00002 -0.00017 -0.00070
Tl1 0.00141 0.00304 0.00210
Tl2 -0.00083 -0.00128 -0.00155

O4 moved by 0.00336 0.00000 -0.01462; energy -103829.998112
O1 0.05333 0.00000 -0.08752
O2 -0.00149 -0.00020 0.00001
O3 -0.00739 0.01571 -0.00466
O4 -0.12576 0.00000 0.35496
O5 -0.00219 -0.00115 0.00540
O6 0.00139 -0.00023 0.00120
O7 -0.00002 0.00000 0.00151
O8 0.00413 0.00725 0.00008
O9 -0.00149 0.00020 0.00001
O10 0.00014 0.00000 0.00166
O11 0.00467 -0.01520 0.00658
O12 -0.00219 0.00115 0.00540
O13 0.00195 0.00000 -0.00130
O14 -0.00739 -0.01571 -0.00466
O15 0.00413 -0.00725 0.00008
O16 0.00068 0.00000 0.00135
O17 0.00139 0.00023 0.00120
O18 0.00467 0.01520 0.00658
As1 0.03452 0.02530 -0.08866
As2 0.03452 -0.02530 -0.08866
As3 0.00127 0.00651 -0.01102
As4 0.00127 -0.00651 -0.01102
As5 -0.00326 0.00305 -0.00249
As6 -0.00326 -0.00305 -0.00249
Ag1 0.00662 0.00000 -0.09023
Ag2 -0.00007 0.00000 0.00090
Au1 -0.00170 0.00116 -0.00060
Au2 -0.00170 -0.00116 -0.00060
Tl1 0.00061 0.00000 0.00227
Tl2 0.00263 0.00000 0.00469

O4 moved by -0.00336 0.00000 0.01462; energy -103829.998109
O1 -0.05467 0.00000 0.09043
O2 0.00083 0.00032 -0.00002
O3 0.00693 -0.01589 0.00490
O4 0.13074 0.00000 -0.35624
O5 0.00299 0.00104 -0.00552
O6 0.00004 0.00028 -0.00129
O7 0.00114 0.00000 -0.00217
O8 -0.00551 -0.00733 -0.00008
O9 0.00083 -0.00032 -0.00002
O10 -0.00159 0.00000 -0.00049
O11 -0.00416 0.01536 -0.00673
O12 0.00299 -0.00104 -0.00552
O13 -0.00106 0.00000 0.00060
O14 0.00693 0.01589 0.00490
O15 -0.00551 0.00733 -0.00008
O16 -0.00151 0.00000 -0.00069
O17 0.00004 -0.00028 -0.00129
O18 -0.00416 -0.01536 -0.00673
As1 -0.03557 -0.02740 0.09078
As2 -0.03557 0.02740 0.09078
As3 -0.00220 -0.00330 0.01188
As4 -0.00220 0.00330 0.01188
As5 0.00321 -0.00086 0.00264
As6 0.00321 0.00086 0.00264
Ag1 -0.00558 0.00000 0.08252
Ag2 -0.00080 0.00000 -0.00120
Au1 0.00174 -0.00040 0.00055
Au2 0.00174 0.00040 0.00055
Tl1 0.00049 0.00000 -0.00143
Tl2 -0.00377 0.00000 -0.00556

O6 moved by 0.00336 0.00000 -0.01462; energy -103829.998996
O1 0.00140 -0.00238 0.00099
O2 -0.02226 0.03145 -0.07631
O3 0.02055 0.00269 -0.00877
O4 0.00115 -0.00298 0.00179
O5 0.02176 -0.00948 0.00440
O6 -0.01881 -0.10199 0.25869
O7 0.00289 0.00707 -0.00084
O8 0.00127 0.00080 0.00270
O9 0.00069 -0.00038 0.00087
O10 -0.00047 -0.00548 0.00484
O11 -0.00556 0.00004 0.00387
O12 0.00098 0.00144 0.00067
O13 -0.00963 -0.01246 -0.00555
O14 -0.00184 0.00244 -0.00291
O15 -0.00615 0.00015 0.00163
O16 0.01287 0.01746 0.00519
O17 0.00080 0.00044 0.00125
O18 0.00085 0.00127 -0.00070
As1 -0.00919 0.00366 -0.01154
As2 -0.00071 -0.00076 -0.00639
As3 -0.00194 -0.00188 -0.00202
As4 0.04667 0.05688 -0.09914
As5 -0.04002 0.00497 -0.08378
As6 0.00377 -0.00260 -0.01282
Ag1 0.00080 0.00010 0.00111
Ag2 -0.00055 0.00096 0.00142
Au1 -0.00067 0.00360 0.01353
Au2 0.00010 -0.00024 0.00099
Tl1 0.00040 -0.00014 0.00282
Tl2 0.00086 0.00538 0.00398

O6 moved by -0.00336 0.00000 0.01462; energy -103829.998959
O1 -0.00001 0.00239 -0.00220
O2 0.02278 -0.03265 0.07859
O3 -0.02176 -0.00268 0.00936
O4 -0.00229 0.00300 -0.00118
O5 -0.02134 0.00960 -0.00423
O6 0.02249 0.10887 -0.26457
O7 -0.00172 -0.00704 0.00016
O8 -0.00272 -0.00089 -0.00264
O9 -0.00130 0.00025 -0.00084
O10 -0.00081 0.00565 -0.00375
O11 0.00610 -0.00006 -0.00405
O12 -0.00037 -0.00156 -0.00074
O13 0.01059 0.01252 0.00484
O14 0.00125 -0.00242 0.00302
O15 0.00472 -0.00002 -0.00157
O16 -0.01373 -0.01741 -0.00444
O17 0.00062 -0.00051 -0.00133
O18 -0.00027 -0.00123 0.00050
As1 0.01034 -0.00041 0.01097
As2 0.00188 -0.00248 0.00582
As3 0.00078 0.00501 0.00285
As4 -0.05272 -0.06631 0.10313
As5 0.04209 -0.00273 0.08369
As6 -0.00372 0.00068 0.01287
Ag1 0.00007 -0.00008 -0.00084
Ag2 -0.00033 -0.00092 -0.00172
Au1 0.00073 -0.00292 -0.01376
Au2 -0.00010 -0.00055 -0.00100
Tl1 0.00075 0.00013 -0.00194
Tl2 -0.00199 -0.00521 -0.00501

O6 moved by 0.00000 -0.01500 0.00000; energy -103829.999359
O1 0.00111 -0.00055 -0.00058
O2 0.01010 -0.00227 0.04579
O3 0.00209 0.00468 -0.00191
O4 0.00144 -0.00083 0.00051
O5 0.01126 0.00225 0.00326
O6 0.08391 0.20961 -0.09209
O7 -0.00248 -0.00316 0.00648
O8 -0.00426 -0.00370 0.00010
O9 0.00160 -0.00402 0.00109
O10 -0.01551 -0.04637 0.01269
O11 -0.01200 0.00172 0.00413
O12 -0.00154 -0.00288 0.00071
O13 -0.01273 -0.01455 -0.01855
O14 0.00106 -0.00303 0.00285
O15 -0.00170 0.00383 -0.00030
O16 -0.02274 -0.02094 0.00028
O17 0.00548 -0.01207 0.00058
O18 -0.00177 -0.00320 0.00171
As1 0.00483 -0.00237 -0.00487
As2 -0.00277 0.00074 -0.00561
As3 0.00358 0.02065 -0.01272
As4 -0.04483 -0.09626 0.05217
As5 -0.00321 -0.04768 0.00653
As6 -0.00144 0.02149 0.00039
Ag1 -0.00030 0.00020 -0.00007
Ag2 -0.00051 0.00101 0.00288
Au1 0.00138 0.00008 -0.00594
Au2 -0.00009 -0.00010 -0.00022
Tl1 0.00373 -0.00007 0.00221
Tl2 -0.00368 -0.00222 -0.00151

O6 moved by 0.00000 0.01500 0.00000; energy -103829.999383
O1 0.00029 0.00056 -0.00061
O2 -0.01048 0.00269 -0.04537
O3 -0.00257 -0.00459 0.00209
O4 -0.00263 0.00087 0.00010
O5 -0.01090 -0.00204 -0.00339
O6 -0.07699 -0.20482 0.08726
O7 0.00367 0.00331 -0.00706
O8 0.00285 0.00364 0.00000
O9 -0.00219 0.00390 -0.00097
O10 0.01375 0.04449 -0.01143
O11 0.01213 -0.00175 -0.00430
O12 0.00216 0.00280 -0.00078
O13 0.01375 0.01472 0.01835
O14 -0.00166 0.00302 -0.00269
O15 0.00023 -0.00379 0.00032
O16 0.02250 0.02130 0.00028
O17 -0.00400 0.01199 -0.00063
O18 0.00220 0.00312 -0.00188
As1 -0.00375 0.00544 0.00406
As2 0.00409 -0.00386 0.00502
As3 -0.00456 -0.01734 0.01318
As4 0.03837 0.08901 -0.04683
As5 0.00288 0.04972 -0.00687
As6 0.00135 -0.02356 -0.00044
Ag1 0.00119 -0.00020 0.00035
Ag2 -0.00040 -0.00104 -0.00313
Au1 -0.00136 0.00077 0.00591
Au2 0.00008 -0.00070 0.00022
Tl1 -0.00258 0.00009 -0.00128
Tl2 0.00258 0.00227 0.00054

O6 moved by -0.01300 0.00749 0.00001; energy -103829.999354
O1 -0.00200 0.00416 -0.00123
O2 0.00121 0.00864 -0.04215
O3 -0.01894 -0.00252 0.01852
O4 -0.00860 0.01029 -0.00080
O5 -0.04428 0.00977 -0.00931
O6 0.21998 -0.03491 0.08430
O7 0.00283 -0.00286 0.00072
O8 -0.00589 -0.00128 0.00020
O9 -0.00061 0.00046 0.00063
O10 0.00661 0.00771 -0.00164
O11 -0.03269 -0.01019 0.00140
O12 -0.00284 0.00004 -0.00093
O13 0.00547 0.00015 0.00196
O14 -0.00165 0.00092 -0.00082
O15 -0.00370 -0.00102 -0.00542
O16 -0.00306 -0.00954 -0.00333
O17 0.00073 0.00191 0.00029
O18 -0.00334 -0.00028 -0.00150
As1 0.01993 -0.01187 -0.00090
As2 0.01769 -0.00738 0.01287
As3 0.00108 -0.00066 0.00388
As4 -0.04206 0.02130 -0.01017
As5 -0.10517 0.01155 -0.05178
As6 -0.00129 0.00296 0.00405
Ag1 0.00176 -0.00181 0.00092
Ag2 -0.00128 0.00091 -0.00056
Au1 -0.00039 0.00230 0.00131
Au2 0.00019 -0.00045 0.00036
Tl1 0.00194 0.00310 0.00233
Tl2 -0.00164 -0.00141 -0.00319

O6 moved by 0.01300 -0.00749 -0.00001; energy -103829.999347
O1 0.00341 -0.00420 0.00011
O2 -0.00224 -0.00860 0.04257
O3 0.01811 0.00250 -0.01790
O4 0.00742 -0.01032 0.00143
O5 0.04671 -0.01033 0.00916
O6 -0.22581 0.03254 -0.08934
O7 -0.00164 0.00290 -0.00141
O8 0.00448 0.00122 -0.00010
O9 -0.00002 -0.00056 -0.00059
O10 -0.00796 -0.00744 0.00270
O11 0.03265 0.00981 -0.00168
O12 0.00344 -0.00013 0.00085
O13 -0.00473 -0.00018 -0.00260
O14 0.00109 -0.00093 0.00100
O15 0.00212 0.00111 0.00550
O16 0.00247 0.00994 0.00401
O17 0.00066 -0.00189 -0.00036
O18 0.00406 0.00038 0.00134
As1 -0.01883 0.01518 0.00016
As2 -0.01676 0.00412 -0.01384
As3 -0.00235 0.00371 -0.00307
As4 0.04120 -0.02425 0.01063
As5 0.11168 -0.00670 0.05659
As6 0.00140 -0.00514 -0.00416
Ag1 -0.00088 0.00181 -0.00061
Ag2 0.00039 -0.00092 0.00024
Au1 0.00040 -0.00152 -0.00122
Au2 -0.00019 -0.00034 -0.00034
Tl1 -0.00082 -0.00311 -0.00139
Tl2 0.00052 0.00135 0.00232

O13 moved by -0.01300 0.00749 0.00001; energy -103829.999427
O1 -0.00094 0.00363 -0.00059
O2 0.00612 0.00791 0.00401
O3 -0.00187 -0.00173 -0.00118
O4 -0.00176 0.00048 0.00138
O5 -0.00149 0.00589 0.00749
O6 0.00331 -0.00406 -0.00202
O7 -0.00093 0.00288 0.00032
O8 -0.00316 -0.00917 0.00245
O9 -0.00621 0.02847 0.00098
O10 -0.00214 0.00441 -0.00016
O11 -0.00015 -0.00177 -0.00251
O12 0.00327 -0.00133 0.00125
O13 0.14609 -0.14409 -0.08763
O14 -0.01237 0.00208 0.00005
O15 -0.02585 0.02963 0.01475
O16 -0.00759 -0.00964 0.04331
O17 -0.00495 0.01884 -0.01694
O18 -0.00514 0.00155 -0.00021
As1 0.00165 0.00298 -0.00318
As2 0.01436 -0.01424 -0.01017
As3 0.01893 -0.00967 0.00118
As4 -0.00448 -0.00190 -0.00252
As5 -0.06248 0.06410 0.04350
As6 -0.04459 0.02146 0.01527
Ag1 0.00107 -0.00072 0.00094
Ag2 0.00033 -0.00091 0.00040
Au1 0.00002 0.00088 -0.00052
Au2 -0.00061 0.00028 -0.00477
Tl1 -0.00317 0.00148 -0.00223
Tl2 -0.00530 0.00228 -0.00264

O13 moved by 0.01300 -0.00749 -0.00001; energy -103829.999417
O1 0.00234 -0.00380 -0.00059
O2 -0.00691 -0.00815 -0.00393
O3 0.00123 0.00171 0.00134
O4 0.00060 -0.00049 -0.00076
O5 0.00203 -0.00572 -0.00761
O6 -0.00191 0.00425 0.00195
O7 0.00206 -0.00287 -0.00094
O8 0.00159 0.00894 -0.00224
O9 0.00561 -0.02794 -0.00083
O10 0.00075 -0.00440 0.00131
O11 0.00071 0.00177 0.00236
O12 -0.00268 0.00114 -0.00122
O13 -0.14663 0.15044 0.09159
O14 0.01179 -0.00204 0.00010
O15 0.02565 -0.03068 -0.01493
O16 0.00645 0.01004 -0.04304
O17 0.00631 -0.01870 0.01642
O18 0.00576 -0.00151 -0.00005
As1 -0.00048 0.00042 0.00239
As2 -0.01327 0.01119 0.00973
As3 -0.02013 0.01282 -0.00040
As4 0.00343 -0.00136 0.00334
As5 0.06376 -0.06800 -0.04802
As6 0.04433 -0.02378 -0.01493
Ag1 -0.00017 0.00074 -0.00067
Ag2 -0.00122 0.00090 -0.00070
Au1 -0.00004 -0.00010 0.00048
Au2 0.00061 -0.00105 0.00474
Tl1 0.00438 -0.00150 0.00325
Tl2 0.00404 -0.00227 0.00183

O13 moved by 0.00336 0.00000 -0.01462; energy -103829.998488
O1 0.00175 0.00000 0.00076
O2 0.00372 0.01479 0.00267
O3 0.00048 -0.00010 0.00037
O4 0.00084 0.00000 -0.00063
O5 0.00455 -0.00783 -0.00340
O6 -0.00673 -0.01503 -0.00460
O7 0.00165 0.00000 0.00069
O8 -0.00131 0.00490 0.00177
O9 0.00372 -0.01479 0.00267
O10 -0.00141 0.00000 0.00172
O11 -0.00036 -0.00207 -0.00168
O12 0.00455 0.00783 -0.00340
O13 -0.14124 0.00000 0.30326
O14 0.00048 0.00010 0.00037
O15 -0.00131 -0.00490 0.00177
O16 0.05114 0.00000 -0.08904
O17 -0.00673 0.01503 -0.00460
O18 -0.00036 0.00207 -0.00168
As1 -0.00505 -0.00230 -0.00089
As2 -0.00505 0.00230 -0.00089
As3 0.00066 -0.00348 -0.01016
As4 0.00066 0.00348 -0.01016
As5 0.04762 -0.04104 -0.10488
As6 0.04762 0.04104 -0.10488
Ag1 -0.00006 0.00000 0.00016
Ag2 -0.00004 0.00000 0.00094
Au1 0.00053 0.00191 0.00330
Au2 0.00053 -0.00191 0.00330
Tl1 -0.00770 0.00000 0.00988
Tl2 0.00686 0.00000 0.00726

O13 moved by -0.00336 0.00000 0.01462; energy -103829.998532
O1 -0.00039 0.00000 -0.00195
O2 -0.00428 -0.01460 -0.00268
O3 -0.00108 0.00010 -0.00020
O4 -0.00200 0.00000 0.00131
O5 -0.00394 0.00793 0.00341
O6 0.00809 0.01499 0.00455
O7 -0.00047 0.00000 -0.00133
O8 -0.00034 -0.00523 -0.00151
O9 -0.00428 0.01460 -0.00268
O10 0.00004 0.00000 -0.00049
O11 0.00092 0.00210 0.00157
O12 -0.00394 -0.00793 0.00341
O13 0.13571 0.00000 -0.29371
O14 -0.00108 -0.00010 -0.00020
O15 -0.00034 0.00523 -0.00151
O16 -0.04958 0.00000 0.08600
O17 0.00809 -0.01499 0.00455
O18 0.00092 -0.00210 0.00157
As1 0.00626 0.00562 0.00000
As2 0.00626 -0.00562 0.00000
As3 -0.00190 0.00680 0.01080
As4 -0.00190 -0.00680 0.01080
As5 -0.04525 0.03696 0.10139
As6 -0.04525 -0.03696 0.10139
Ag1 0.00099 0.00000 0.00015
Ag2 -0.00089 0.00000 -0.00123
Au1 -0.00053 -0.00114 -0.00327
Au2 -0.00053 0.00114 -0.00327
Tl1 0.00892 0.00000 -0.00883
Tl2 -0.00826 0.00000 -0.00804

As1 moved by 0.00336 0.00000 -0.01462; energy -103829.997453
O1 0.04206 -0.01704 -0.08673
O2 0.00613 -0.00237 -0.00326
O3 -0.01907 -0.01535 -0.08902
O4 0.04104 0.02065 -0.08957
O5 0.00652 -0.00423 -0.00980
O6 -0.00799 -0.00526 -0.01108
O7 -0.00118 -0.00207 -0.01255
O8 0.02931 0.05475 -0.10320
O9 -0.01282 0.00485 -0.00444
O10 -0.01010 0.00977 -0.00303
O11 0.03393 -0.05926 -0.11197
O12 0.00648 0.01940 -0.06569
O13 -0.00869 -0.00989 -0.00157
O14 0.00629 0.00331 -0.01103
O15 -0.00505 0.01359 -0.00309
O16 -0.00364 -0.00167 -0.01119
O17 0.00870 0.00438 -0.00399
O18 -0.00263 -0.01237 -0.00420
As1 -0.15971 0.00492 0.43883
As2 -0.04547 -0.00266 0.08900
As3 0.00395 -0.00201 0.02364
As4 0.04336 0.01243 0.08562
As5 0.00623 0.00637 0.01999
As6 0.04624 -0.01516 0.07570
Ag1 0.00705 0.00013 -0.04212
Ag2 -0.00061 0.00152 -0.00491
Au1 -0.00020 0.00146 -0.00445
Au2 -0.00365 0.00082 -0.02079
Tl1 -0.00290 -0.00425 -0.02310
Tl2 -0.00359 -0.00474 -0.01201

As1 moved by -0.00336 0.00000 0.01462; energy -103829.997443
O1 -0.04258 0.02116 0.08830
O2 -0.00670 0.00247 0.00330
O3 0.02015 0.01531 0.09001
O4 -0.04032 -0.01647 0.08729
O5 -0.00597 0.00432 0.00969
O6 0.00937 0.00536 0.01093
O7 0.00229 0.00199 0.01195
O8 -0.03509 -0.06039 0.10713
O9 0.01226 -0.00490 0.00452
O10 0.00875 -0.00981 0.00421
O11 -0.02915 0.05342 0.10744
O12 -0.00666 -0.01947 0.06477
O13 0.00948 0.00982 0.00090
O14 -0.00683 -0.00335 0.01123
O15 0.00363 -0.01348 0.00316
O16 0.00282 0.00161 0.01185
O17 -0.00734 -0.00444 0.00394
O18 0.00322 0.01244 0.00405
As1 0.16055 0.00101 -0.43887
As2 0.04660 -0.00034 -0.08969
As3 -0.00508 0.00521 -0.02300
As4 -0.04451 -0.01559 -0.08456
As5 -0.00620 -0.00423 -0.01993
As6 -0.04636 0.01297 -0.07596
Ag1 -0.00618 0.00028 0.04241
Ag2 -0.00028 -0.00151 0.00463
Au1 0.00020 -0.00066 0.00444
Au2 0.00344 -0.00165 0.02080
Tl1 0.00404 0.00419 0.02398
Tl2 0.00250 0.00473 0.01108

As1 moved by 0.00000 -0.01500 0.00000; energy -103829.996661
O1 0.02482 -0.07989 -0.02108
O2 -0.00612 0.00232 -0.00436
O3 0.00241 -0.05031 -0.01279
O4 -0.02183 -0.07689 0.01950
O5 -0.01631 0.01733 -0.00419
O6 -0.01713 -0.00386 -0.00212
O7 -0.00384 0.00973 -0.00632
O8 -0.03012 -0.09493 0.05942
O9 0.01559 -0.00436 0.00040
O10 -0.00717 0.01081 0.00117
O11 0.02826 -0.09215 -0.05591
O12 -0.00010 -0.03951 0.01868
O13 0.00847 0.01140 -0.00255
O14 0.01805 0.02014 0.00260
O15 -0.00912 0.01911 0.00162
O16 0.00598 0.01153 0.00704
O17 0.00596 0.00224 0.00031
O18 0.00669 0.01981 -0.00266
As1 -0.01231 0.56550 -0.00120
As2 0.00085 -0.15937 0.00090
As3 -0.01949 -0.02732 -0.00041
As4 0.10150 -0.01414 0.03815
As5 0.01612 -0.02668 0.00117
As6 -0.08789 -0.01328 -0.03182
Ag1 0.00241 0.00828 0.00012
Ag2 0.00180 -0.00159 0.00040
Au1 0.00176 0.00050 0.00484
Au2 0.00085 -0.00190 -0.00418
Tl1 -0.00323 -0.01632 -0.00461
Tl2 -0.00685 0.00383 -0.00210

As1 moved by 0.00000 0.01500 0.00000; energy -103829.996664
O1 -0.02687 0.08723 0.02524
O2 0.00558 -0.00225 0.00440
O3 -0.00392 0.05049 0.01237
O4 0.02388 0.08403 -0.02415
O5 0.01697 -0.01736 0.00415
O6 0.01860 0.00395 0.00193
O7 0.00483 -0.00976 0.00573
O8 0.02409 0.09033 -0.05451
O9 -0.01623 0.00428 -0.00037
O10 0.00582 -0.01089 0.00005
O11 -0.02339 0.08745 0.05066
O12 0.00142 0.03943 -0.01837
O13 -0.00768 -0.01151 0.00186
O14 -0.01872 -0.02032 -0.00240
O15 0.00773 -0.01889 -0.00157
O16 -0.00670 -0.01154 -0.00642
O17 -0.00467 -0.00235 -0.00038
O18 -0.00611 -0.01965 0.00255
As1 0.01418 -0.57133 0.00087
As2 0.00023 0.15941 -0.00163
As3 0.01862 0.03054 0.00095
As4 -0.10171 0.01131 -0.03733
As5 -0.01629 0.02880 -0.00101
As6 0.08705 0.01144 0.03175
Ag1 -0.00155 -0.00825 0.00017
Ag2 -0.00268 0.00160 -0.00065
Au1 -0.00171 0.00025 -0.00491
Au2 -0.00080 0.00112 0.00438
Tl1 0.00438 0.01632 0.00544
Tl2 0.00566 -0.00388 0.00119

As1 moved by -0.01300 0.00749 0.00001; energy -103829.996716
O1 -0.06113 0.05923 0.03799
O2 0.01674 -0.00261 0.00643
O3 -0.08014 0.02570 -0.03262
O4 -0.03479 0.03051 0.01048
O5 0.00617 -0.00712 0.00524
O6 0.03103 0.00571 -0.00279
O7 0.00958 -0.02798 0.00585
O8 -0.04913 0.01055 0.00117
O9 0.00715 -0.00094 0.00443
O10 0.01085 -0.01584 -0.00180
O11 -0.07070 0.06707 0.04148
O12 -0.05344 0.02154 -0.01476
O13 0.00380 0.00530 -0.00256
O14 -0.01178 -0.01216 0.00110
O15 0.00723 -0.01294 -0.00112
O16 0.00419 0.01458 -0.00014
O17 0.01351 0.00178 0.00222
O18 0.00044 -0.00524 0.00017
As1 0.47806 -0.29106 -0.03311
As2 0.03197 0.07798 -0.03482
As3 -0.01768 0.03243 -0.00150
As4 -0.16170 0.09176 -0.00519
As5 -0.03106 -0.00074 -0.00209
As6 -0.04872 -0.07028 0.02977
Ag1 0.00064 -0.00354 0.01544
Ag2 -0.00377 0.00580 -0.00307
Au1 -0.00154 0.00116 -0.00616
Au2 0.00048 0.00525 -0.02434
Tl1 0.00799 0.00837 0.01821
Tl2 -0.00425 -0.01430 -0.01393

As1 moved by 0.01300 -0.00749 -0.00001; energy -103829.996644
O1 0.06034 -0.05356 -0.03480
O2 -0.01726 0.00264 -0.00644
O3 0.08769 -0.02653 0.03920
O4 0.03335 -0.03148 -0.00928
O5 -0.00566 0.00714 -0.00530
O6 -0.02986 -0.00563 0.00263
O7 -0.00860 0.02816 -0.00645
O8 0.04859 -0.00990 -0.00167
O9 -0.00771 0.00094 -0.00449
O10 -0.01215 0.01582 0.00303
O11 0.07667 -0.07452 -0.04867
O12 0.04986 -0.02204 0.01144
O13 -0.00302 -0.00538 0.00187
O14 0.01121 0.01217 -0.00086
O15 -0.00869 0.01310 0.00116
O16 -0.00507 -0.01464 0.00072
O17 -0.01220 -0.00186 -0.00227
O18 0.00016 0.00536 -0.00031
As1 -0.48822 0.29961 0.03179
As2 -0.03022 -0.08064 0.03402
As3 0.01656 -0.02947 0.00206
As4 0.16420 -0.09701 0.00607
As5 0.03124 0.00303 0.00228
As6 0.04853 0.06737 -0.02967
Ag1 0.00028 0.00358 -0.01503
Ag2 0.00289 -0.00581 0.00281
Au1 0.00156 -0.00039 0.00612
Au2 -0.00070 -0.00604 0.02437
Tl1 -0.00686 -0.00833 -0.01734
Tl2 0.00310 0.01431 0.01299

As5 moved by -0.01300 0.00749 0.00001; energy -103829.996700
O1 0.00866 -0.02581 0.00244
O2 -0.03942 0.02069 -0.02775
O3 0.01047 -0.00064 -0.00478
O4 0.00947 -0.01336 -0.00122
O5 -0.04188 0.03360 -0.00977
O6 -0.10378 0.02074 -0.06428
O7 0.00356 0.00236 -0.00151
O8 -0.01154 -0.01247 0.00177
O9 0.00494 -0.01036 -0.00362
O10 0.00307 0.01633 -0.00166
O11 0.01398 0.00008 0.00267
O12 -0.00072 -0.00569 0.00118
O13 -0.06688 0.06347 0.04818
O14 0.01919 -0.00356 0.00385
O15 -0.11410 0.02626 -0.05809
O16 -0.04190 0.02764 0.01250
O17 0.00744 -0.01013 0.00400
O18 0.02696 0.00610 -0.00473
As1 -0.01347 0.02940 -0.00086
As2 -0.13352 0.07948 0.00237
As3 -0.03262 0.00151 0.00129
As4 -0.04975 -0.07163 0.03746
As5 0.49764 -0.26275 0.06189
As6 0.03567 0.08981 -0.03229
Ag1 -0.00165 0.00510 -0.00273
Ag2 0.00054 -0.00178 -0.00227
Au1 0.01042 0.00021 0.03733
Au2 0.00025 0.00081 0.00285
Tl1 0.00625 -0.01173 0.00014
Tl2 -0.00730 0.00633 -0.00435

As5 moved by 0.01300 -0.00749 -0.00001; energy -103829.996638
O1 -0.00738 0.02597 -0.00359
O2 0.03910 -0.01994 0.02732
O3 -0.01101 0.00079 0.00497
O4 -0.01049 0.01330 0.00193
O5 0.04575 -0.03774 0.00618
O6 0.09867 -0.02252 0.05923
O7 -0.00251 -0.00243 0.00084
O8 0.01018 0.01245 -0.00159
O9 -0.00560 0.01035 0.00363
O10 -0.00446 -0.01638 0.00277
O11 -0.01352 -0.00010 -0.00283
O12 0.00133 0.00567 -0.00120
O13 0.06568 -0.05766 -0.04399
O14 -0.01967 0.00348 -0.00372
O15 0.12342 -0.02767 0.06567
O16 0.04071 -0.02857 -0.01125
O17 -0.00612 0.00995 -0.00412
O18 -0.02657 -0.00606 0.00455
As1 0.01451 -0.02637 -0.00003
As2 0.13758 -0.08442 -0.00312
As3 0.03164 0.00188 -0.00039
As4 0.04838 0.06756 -0.03662
As5 -0.50611 0.26880 -0.06556
As6 -0.03493 -0.09132 0.03223
Ag1 0.00253 -0.00509 0.00304
Ag2 -0.00141 0.00181 0.00198
Au1 -0.01046 0.00045 -0.03764
Au2 -0.00025 -0.00159 -0.00286
Tl1 -0.00519 0.01173 0.00070
Tl2 0.00619 -0.00631 0.00347

As5 moved by 0.00336 0.00000 -0.01462; energy -103829.997832
O1 0.00011 -0.00353 -0.00934
O2 -0.00336 0.01590 -0.05359
O3 -0.00686 0.00481 -0.00882
O4 -0.00957 0.00895 -0.00358
O5 -0.00037 -0.01929 -0.05711
O6 -0.02843 0.00720 -0.08084
O7 -0.00846 -0.00898 -0.00421
O8 0.00469 0.00068 -0.01242
O9 -0.00323 0.01005 -0.00146
O10 -0.00125 0.00347 -0.00817
O11 0.00679 0.00382 -0.00232
O12 -0.00261 -0.01010 -0.00151
O13 0.04739 -0.03142 -0.10129
O14 0.00626 -0.00386 -0.00214
O15 -0.02907 -0.00723 -0.08098
O16 0.04875 0.03680 -0.10424
O17 0.00605 -0.00076 -0.01253
O18 -0.00629 -0.00476 -0.00905
As1 0.00467 -0.00096 0.01910
As2 0.04008 0.00979 0.07410
As3 0.00359 0.00417 0.01986
As4 0.03889 -0.01297 0.07442
As5 -0.05800 -0.00050 0.40985
As6 -0.04537 -0.00110 0.09338
Ag1 0.00020 0.00091 -0.00416
Ag2 -0.00070 -0.00092 -0.00444
Au1 -0.00392 0.00012 -0.06678
Au2 -0.00088 -0.00040 -0.00791
Tl1 0.00105 -0.00308 -0.02640
Tl2 -0.00016 0.00319 -0.02741

Ag1 moved by -0.01300 0.00749 0.00001; energy -103830.000564
O1 -0.00007 0.00661 0.00136
O2 0.00052 -0.00035 0.00028
O3 0.00077 0.00017 -0.00046
O4 -0.00114 0.00648 0.00558
O5 0.00010 0.00051 0.00045
O6 0.00265 -0.00072 0.00070
O7 0.00106 -0.00038 0.00013
O8 -0.00241 -0.00062 -0.00093
O9 -0.00063 0.00030 -0.00010
O10 -0.00040 -0.00026 0.00043
O11 0.00021 -0.00113 0.00088
O12 -0.00040 -0.00002 -0.00026
O13 0.00103 -0.00074 -0.00065
O14 -0.00076 0.00077 -0.00048
O15 -0.00078 -0.00041 0.00041
O16 0.00033 -0.00091 0.00087
O17 0.00068 0.00051 0.00033
O18 -0.00087 -0.00015 -0.00124
As1 0.00136 -0.00047 0.00574
As2 0.00211 -0.00778 0.00590
As3 0.00008 0.00041 0.00115
As4 -0.00570 0.00113 -0.00174
As5 -0.00251 0.00538 -0.00127
As6 0.00145 -0.00203 0.00057
Ag1 0.04774 -0.01305 -0.01741
Ag2 -0.00102 -0.00018 -0.00027
Au1 -0.01966 0.01381 -0.00006
Au2 -0.00893 -0.00808 -0.00002
Tl1 0.00102 0.00211 0.00086
Tl2 -0.01583 -0.00091 -0.00078

Ag1 moved by 0.01300 -0.00749 -0.00001; energy -103830.000582
O1 0.00142 -0.00660 -0.00242
O2 -0.00111 0.00045 -0.00020
O3 -0.00125 -0.00027 0.00066
O4 0.00008 -0.00656 -0.00507
O5 0.00046 -0.00037 -0.00058
O6 -0.00122 0.00076 -0.00075
O7 0.00010 0.00040 -0.00074
O8 0.00097 0.00050 0.00100
O9 0.00003 -0.00040 0.00019
O10 -0.00098 0.00028 0.00074
O11 0.00041 0.00107 -0.00108
O12 0.00096 -0.00015 0.00012
O13 -0.00020 0.00072 0.00000
O14 0.00028 -0.00068 0.00068
O15 -0.00070 0.00051 -0.00034
O16 -0.00122 0.00089 -0.00023
O17 0.00075 -0.00057 -0.00040
O18 0.00145 0.00022 0.00107
As1 -0.00032 0.00436 -0.00653
As2 -0.00087 0.00390 -0.00651
As3 -0.00128 0.00270 -0.00043
As4 0.00450 -0.00435 0.00244
As5 0.00257 -0.00324 0.00127
As6 -0.00141 -0.00001 -0.00059
Ag1 -0.04599 0.01226 0.01772
Ag2 0.00012 0.00017 -0.00002
Au1 0.01804 -0.01195 0.00010
Au2 0.00872 0.00700 0.00004
Tl1 0.00013 -0.00210 0.00005
Tl2 0.01557 0.00102 -0.00020

Ag1 moved by 0.00336 0.00000 -0.01462; energy -103829.999146
O1 -0.00210 0.00000 -0.09258
O2 0.00023 -0.00019 0.00062
O3 -0.00263 0.00111 0.00385
O4 -0.00531 0.00000 -0.08442
O5 -0.00157 0.00127 0.00241
O6 0.00120 -0.00001 0.00097
O7 0.00089 0.00000 0.00072
O8 0.00077 0.00294 0.00196
O9 0.00023 0.00019 0.00062
O10 0.00012 0.00000 0.00108
O11 0.00151 -0.00289 0.00226
O12 -0.00157 -0.00127 0.00241
O13 0.00119 0.00000 -0.00005
O14 -0.00263 -0.00111 0.00385
O15 0.00077 -0.00294 0.00196
O16 0.00000 0.00000 0.00143
O17 0.00120 0.00001 0.00097
O18 0.00151 0.00289 0.00226
As1 0.01735 0.00080 -0.04028
As2 0.01735 -0.00080 -0.04028
As3 -0.00296 0.00161 -0.00494
As4 -0.00296 -0.00161 -0.00494
As5 -0.00270 0.00115 -0.00486
As6 -0.00270 -0.00115 -0.00486
Ag1 -0.03138 0.00000 0.23623
Ag2 -0.00043 0.00000 0.00025
Au1 0.00447 -0.00293 0.00394
Au2 0.00447 0.00293 0.00394
Tl1 0.00081 0.00000 0.00244
Tl2 0.00486 0.00000 0.00302

Ag1 moved by -0.00336 0.00000 0.01462; energy -103829.999149
O1 0.00368 0.00000 0.08304
O2 -0.00086 0.00029 -0.00060
O3 0.00202 -0.00106 -0.00369
O4 0.00411 0.00000 0.09332
O5 0.00221 -0.00121 -0.00244
O6 0.00020 0.00006 -0.00105
O7 0.00025 0.00000 -0.00136
O8 -0.00215 -0.00295 -0.00190
O9 -0.00086 -0.00029 -0.00060
O10 -0.00153 0.00000 0.00010
O11 -0.00095 0.00293 -0.00239
O12 0.00221 0.00121 -0.00244
O13 -0.00030 0.00000 -0.00064
O14 0.00202 0.00106 -0.00369
O15 -0.00215 0.00295 -0.00190
O16 -0.00084 0.00000 -0.00073
O17 0.00020 -0.00006 -0.00105
O18 -0.00095 -0.00293 -0.00239
As1 -0.01624 0.00174 0.03957
As2 -0.01624 -0.00174 0.03957
As3 0.00192 0.00163 0.00565
As4 0.00192 -0.00163 0.00565
As5 0.00265 0.00104 0.00486
As6 0.00265 -0.00104 0.00486
Ag1 0.03210 0.00000 -0.23576
Ag2 -0.00045 0.00000 -0.00054
Au1 -0.00450 0.00374 -0.00405
Au2 -0.00450 -0.00374 -0.00405
Tl1 0.00031 0.00000 -0.00155
Tl2 -0.00591 0.00000 -0.00385

Au1 moved by -0.01300 0.00749 0.00001; energy -103830.000199
O1 -0.00032 0.00099 -0.00021
O2 -0.02929 -0.00055 -0.00203
O3 -0.00066 0.00011 -0.00044
O4 -0.00117 0.00081 -0.00175
O5 -0.04115 0.02108 -0.00926
O6 -0.00009 0.00150 -0.00264
O7 0.00070 0.00005 -0.00138
O8 -0.00061 -0.00024 0.00007
O9 -0.00024 0.00039 0.00104
O10 -0.00046 0.00061 0.00181
O11 0.00069 -0.00024 0.00029
O12 0.00026 0.00020 -0.00103
O13 0.00020 0.00006 -0.00071
O14 -0.00001 0.00025 -0.00024
O15 0.00065 -0.00091 0.00154
O16 -0.00077 0.00118 0.00150
O17 0.00092 -0.00010 0.00018
O18 0.00006 0.00019 -0.00072
As1 -0.00061 0.00301 -0.00133
As2 0.00416 -0.00145 -0.00202
As3 -0.00077 0.00006 0.00066
As4 -0.00213 -0.00015 -0.00380
As5 0.01045 0.00066 -0.00098
As6 0.00024 0.00010 -0.00072
Ag1 -0.01846 0.01085 0.00128
Ag2 -0.00849 -0.00615 0.00031
Au1 0.08923 -0.03890 0.01975
Au2 0.00080 0.00337 0.00019
Tl1 0.00074 -0.00085 0.00047
Tl2 -0.00389 0.00408 0.00017

Au1 moved by 0.01300 -0.00749 -0.00001; energy -103830.000186
O1 0.00175 -0.00105 -0.00090
O2 0.02850 0.00077 0.00169
O3 0.00001 -0.00006 0.00057
O4 0.00006 -0.00084 0.00238
O5 0.04182 -0.02087 0.00970
O6 0.00133 -0.00123 0.00227
O7 0.00041 -0.00008 0.00081
O8 -0.00080 0.00020 0.00000
O9 -0.00037 -0.00049 -0.00094
O10 -0.00097 -0.00067 -0.00073
O11 -0.00012 0.00024 -0.00046
O12 0.00036 -0.00030 0.00094
O13 0.00067 0.00002 0.00003
O14 -0.00055 -0.00028 0.00042
O15 -0.00194 0.00113 -0.00114
O16 -0.00010 -0.00109 -0.00084
O17 0.00051 0.00005 -0.00025
O18 0.00060 -0.00017 0.00057
As1 0.00172 0.00014 0.00063
As2 -0.00352 -0.00152 0.00123
As3 -0.00037 0.00318 0.00001
As4 0.00148 -0.00309 0.00457
As5 -0.01040 0.00090 0.00112
As6 -0.00025 -0.00230 0.00073
Ag1 0.02099 -0.01187 -0.00104
Ag2 0.00741 0.00590 -0.00060
Au1 -0.09034 0.04073 -0.01993
Au2 -0.00086 -0.00429 -0.00020
Tl1 0.00036 0.00079 0.00043
Tl2 0.00261 -0.00384 -0.00110

Au1 moved by 0.00336 0.00000 -0.01462; energy -103829.998337
O1 0.00243 -0.00319 0.00239
O2 0.00102 0.00085 -0.15150
O3 0.00561 -0.00207 0.00261
O4 0.00248 -0.00399 0.00083
O5 0.00336 -0.00048 -0.13851
O6 -0.00132 -0.00601 0.01327
O7 0.00364 0.00398 0.00022
O8 -0.00048 -0.00023 0.00106
O9 -0.00024 0.00042 -0.00014
O10 0.00103 0.00314 0.00356
O11 0.00152 -0.00057 0.00155
O12 0.00038 -0.00052 -0.00018
O13 -0.00246 -0.00402 0.00217
O14 0.00092 0.00056 0.00168
O15 -0.00263 0.00616 0.01343
O16 -0.00330 0.00400 0.00284
O17 0.00093 0.00017 0.00099
O18 0.00618 0.00209 0.00240
As1 -0.00344 0.00595 -0.00567
As2 -0.02938 0.00275 -0.02706
As3 -0.00455 -0.00278 -0.00496
As4 -0.03078 -0.00597 -0.02674
As5 0.03943 0.00129 -0.05682
As6 0.00314 -0.00104 -0.00699
Ag1 0.00396 -0.00221 0.00394
Ag2 0.00307 0.00218 0.00360
Au1 -0.00064 -0.00015 0.35400
Au2 0.00001 -0.00043 0.00329
Tl1 0.00063 -0.00042 0.00282
Tl2 -0.00055 0.00050 0.00192

Tl1 moved by -0.01300 0.00749 0.00001; energy -103830.000600
O1 0.00027 -0.00240 -0.00018
O2 -0.00065 0.00132 -0.00036
O3 -0.00097 0.00094 0.00038
O4 -0.00142 -0.00302 0.00016
O5 -0.00181 0.00023 -0.00130
O6 0.00191 0.00280 0.00015
O7 0.00085 0.00125 0.00255
O8 -0.00192 -0.00161 -0.00171
O9 0.00167 -0.00119 -0.00013
O10 0.00019 0.00123 -0.00063
O11 -0.00056 0.00234 0.00163
O12 0.00010 -0.00125 0.00190
O13 -0.00341 0.00148 -0.00871
O14 0.00197 -0.00311 0.00405
O15 -0.00480 0.00384 0.00303
O16 -0.00521 0.00227 0.00611
O17 0.00542 -0.00272 0.00082
O18 -0.00157 0.00479 -0.00651
As1 0.00599 0.00638 -0.00001
As2 0.00615 0.00983 -0.00429
As3 -0.01445 0.00512 -0.00793
As4 -0.00027 -0.00892 0.00013
As5 0.00469 -0.01245 0.00312
As6 -0.00568 0.00704 -0.00248
Ag1 0.00089 0.00210 0.00047
Ag2 -0.01568 -0.00092 0.00100
Au1 -0.00014 -0.00101 0.00024
Au2 -0.00301 0.00432 -0.00088
Tl1 0.03863 -0.01858 0.01164
Tl2 -0.00719 -0.00009 -0.00223

Tl1 moved by 0.01300 -0.00749 -0.00001; energy -103830.000614
O1 0.00113 0.00242 -0.00098
O2 0.00004 -0.00121 0.00043
O3 0.00042 -0.00090 -0.00015
O4 0.00027 0.00307 0.00044
O5 0.00243 -0.00013 0.00122
O6 -0.00046 -0.00274 -0.00022
O7 0.00034 -0.00128 -0.00326
O8 0.00048 0.00157 0.00174
O9 -0.00232 0.00110 0.00015
O10 -0.00154 -0.00126 0.00191
O11 0.00114 -0.00239 -0.00183
O12 0.00047 0.00118 -0.00194
O13 0.00415 -0.00150 0.00780
O14 -0.00255 0.00311 -0.00388
O15 0.00336 -0.00382 -0.00305
O16 0.00412 -0.00228 -0.00517
O17 -0.00402 0.00267 -0.00090
O18 0.00217 -0.00497 0.00666
As1 -0.00481 -0.00334 -0.00068
As2 -0.00511 -0.01306 0.00359
As3 0.01340 -0.00187 0.00872
As4 -0.00097 0.00576 0.00052
As5 -0.00469 0.01457 -0.00307
As6 0.00576 -0.00917 0.00254
Ag1 0.00000 -0.00211 -0.00018
Ag2 0.01571 0.00102 -0.00135
Au1 0.00017 0.00182 -0.00024
Au2 0.00281 -0.00480 0.00085
Tl1 -0.03782 0.01850 -0.01099
Tl2 0.00592 0.00005 0.00129

Tl1 moved by 0.00336 0.00000 -0.01462; energy -103830.000616
O1 -0.00113 0.00000 0.00128
O2 0.00248 0.00146 0.00208
O3 -0.00044 0.00190 0.00707
O4 -0.00219 0.00000 0.00179
O5 -0.00060 -0.00009 0.00497
O6 0.00303 0.00106 0.00292
O7 0.00173 0.00000 0.00429
O8 -0.00370 -0.00030 0.00342
O9 0.00248 -0.00146 0.00208
O10 0.00256 0.00000 0.00284
O11 -0.00276 -0.00277 -0.00073
O12 -0.00060 0.00009 0.00497
O13 -0.00167 0.00000 0.01039
O14 -0.00044 -0.00190 0.00707
O15 -0.00370 0.00030 0.00342
O16 -0.00184 0.00000 0.00611
O17 0.00303 -0.00106 0.00292
O18 -0.00276 0.00277 -0.00073
As1 0.01635 -0.00230 -0.01952
As2 0.01635 0.00230 -0.01952
As3 -0.01477 0.00185 -0.01375
As4 -0.01477 -0.00185 -0.01375
As5 -0.00243 0.00009 -0.02759
As6 -0.00243 -0.00009 -0.02759
Ag1 0.00078 0.00000 0.00216
Ag2 0.00328 0.00000 0.00294
Au1 0.00075 0.00176 0.00251
Au2 0.00075 -0.00176 0.00251
Tl1 0.00350 0.00000 0.04272
Tl2 -0.00084 0.00000 0.00274

Tl1 moved by -0.00336 0.00000 0.01462; energy -103830.000623
O1 0.00252 0.00000 -0.00245
O2 -0.00305 -0.00129 -0.00206
O3 -0.00018 -0.00189 -0.00692
O4 0.00105 0.00000 -0.00115
O5 0.00125 0.00029 -0.00487
O6 -0.00159 -0.00093 -0.00299
O7 -0.00063 0.00000 -0.00502
O8 0.00229 0.00029 -0.00353
O9 -0.00305 0.00129 -0.00206
O10 -0.00400 0.00000 -0.00154
O11 0.00347 0.00308 0.00091
O12 0.00125 -0.00029 -0.00487
O13 0.00253 0.00000 -0.01117
O14 -0.00018 0.00189 -0.00692
O15 0.00229 -0.00029 -0.00353
O16 0.00076 0.00000 -0.00511
O17 -0.00159 0.00093 -0.00299
O18 0.00347 -0.00308 0.00091
As1 -0.01512 0.00579 0.01873
As2 -0.01512 -0.00579 0.01873
As3 0.01385 0.00145 0.01452
As4 0.01385 -0.00145 0.01452
As5 0.00205 0.00159 0.02746
As6 0.00205 -0.00159 0.02746
Ag1 0.00009 0.00000 -0.00187
Ag2 -0.00419 0.00000 -0.00317
Au1 -0.00077 -0.00098 -0.00256
Au2 -0.00077 0.00098 -0.00256
Tl1 -0.00223 0.00000 -0.04227
Tl2 -0.00027 0.00000 -0.00365
```

The force constants are Φ(iα, jβ) = −ΔF(jβ)/Δu(iα), with the forces at rest taken off. In the first cell the force on O1 changes by -0.18854 eV/Å along its shift, so its spring that way is 0.18854/0.015 = 12.569 eV/Å² from this one sense. The two senses are averaged, and symmetry supplies the other atoms.

An exact Φ is symmetric, and each row sums to zero over the atoms, since moving the whole crystal costs nothing. The raw one is asymmetric by 0.00059 eV/Å² in root mean square and 0.0066 at most, and its sums miss zero by up to 0.00054. Both faults were taken out. That repair, weighted by the masses and applied to a mode's eigenvector, measures the mode's noise, which is taken as no less than the root-mean-square asymmetry divided by the mode's mean mass, weighted by the squared displacements. For the lowest mode its size is 1.17e-05 eV/Å²/amu, which is worth 521.47 × √1.17e-05 = 1.8 cm⁻¹. A mode whose frequency is under its own noise can't be told from zero.

Each site's own block of Φ gives the springs that hold it when all other atoms stand still, and the frequencies at which it would rattle alone:

| Site | Atoms | Principal springs (eV/Å²) | Lone frequencies (cm⁻¹) |
| --- | --- | --- | --- |
| O1 | 2 | 7.24 19.91 25.74 | 351 582 661 |
| O2 | 4 | 7.12 17.00 26.55 | 348 537 672 |
| O3 | 4 | 6.45 19.79 24.41 | 331 580 644 |
| O4 | 2 | 7.15 19.06 25.53 | 349 569 659 |
| O6 | 4 | 6.85 22.55 23.30 | 341 619 629 |
| O13 | 2 | 7.19 19.66 22.90 | 350 578 624 |
| As1 | 4 | 28.64 36.83 38.53 | 322 366 374 |
| As5 | 2 | 27.07 35.48 40.71 | 313 359 384 |
| Ag1 | 2 | 1.69 3.46 15.98 | 65 93 201 |
| Au1 | 2 | 5.32 6.78 24.70 | 86 97 185 |
| Tl1 | 2 | 2.15 2.48 3.90 | 53 57 72 |

### The modes

Dividing Φ by the square roots of the two masses gives the dynamical matrix, whose eigenvalues are the squared frequencies. Three are the crystal's rigid translations, which leaves 87 optical modes. The matrix was first split by the point group's representations, so that each mode has a label however close two frequencies lie. By symmetry the optical modes are 24Ag + 21Bg, allowed in Raman spectra alone; 18Au + 24Bu, allowed in infrared spectra alone.

For the highest mode the eigenvalue is 2.0974 eV/Å²/amu, and 521.47 × √2.0974 = 755.2 cm⁻¹. These are transverse frequencies, without the field of a long polar wave. The number of atoms that take part is the inverse of the sum of the squares of their shares of the kinetic energy.

| Mode | cm⁻¹ | THz | Symmetry | Allowed in | Atoms taking part | Kinetic energy and motion |
| --- | --- | --- | --- | --- | --- | --- |
| 1 | 43.5 | 1.30 | Ag | Raman | 3.2 | Tl 78% |
| 2 | 47.7 | 1.43 | Bg | Raman | 4.8 | Tl 49%, Ag 41% |
| 3 | 50.6 | 1.52 | Bu | infrared | 4.4 | Tl 66%, As 15% |
| 4 | 54.7 | 1.64 | Bg | Raman | 5.2 | Tl 47%, Ag 37% |
| 5 | 57.5 | 1.72 | Au | infrared | 4.2 | Tl 64%, Ag 24% |
| 6 | 62.7 | 1.88 | Ag | Raman | 3.4 | Tl 75% |
| 7 | 71.9 | 2.15 | Au | infrared | 4.9 | Ag 62% |
| 8 | 73.0 | 2.19 | Bu | infrared | 3.7 | Tl 72% |
| 9 | 78.2 | 2.35 | Bu | infrared | 9.7 | Ag 33%, Au 27%, As 19% |
| 10 | 79.8 | 2.39 | Ag | Raman | 5.0 | Au 46%, Tl 42% |
| 11 | 82.3 | 2.47 | Bg | Raman | 4.1 | Au 68% |
| 12 | 92.9 | 2.78 | Au | infrared | 5.3 | Au 60%, As 24% |
| 13 | 97.8 | 2.93 | Bg | Raman | 3.3 | Au 76%, Ag 15% |
| 14 | 100.5 | 3.01 | Ag | Raman | 5.5 | Ag 57%, As 20% |
| 15 | 107.3 | 3.22 | Ag | Raman | 4.0 | Ag 67%, Au 24% |
| 16 | 109.5 | 3.28 | Bu | infrared | 5.5 | Ag 54%, Au 26% |
| 17 | 119.6 | 3.59 | Bu | infrared | 7.4 | Au 42%, Ag 27%, As 21% |
| 18 | 148.9 | 4.46 | Au | infrared | 8.2 | As 85% |
| 19 | 160.3 | 4.81 | Au | infrared | 8.7 | As 64%, O 35% |
| 20 | 161.7 | 4.85 | Bg | Raman | 7.7 | As 88% |
| 21 | 181.2 | 5.43 | Bu | infrared | 8.3 | As 34%, O 33%, Au 30% |
| 22 | 200.7 | 6.02 | Bg | Raman | 6.6 | As 95% |
| 23 | 215.7 | 6.47 | Bu | infrared | 9.8 | Ag 38%, As 33%, O 29% |
| 24 | 218.6 | 6.55 | Bg | Raman | 14.3 | O 42%, As 40%, Au 18% |
| 25 | 234.8 | 7.04 | Bu | infrared | 15.3 | As 52%, O 48% |
| 26 | 235.6 | 7.06 | Ag | Raman | 15.7 | O 47%, As 38%, Ag 16% |
| 27 | 237.8 | 7.13 | Au | infrared | 15.2 | As 51%, O 48% |
| 28 | 239.2 | 7.17 | Bg | Raman | 14.9 | O 55%, As 44% |
| 29 | 242.5 | 7.27 | Ag | Raman | 17.3 | O 62%, As 37% |
| 30 | 267.9 | 8.03 | Ag | Raman | 16.8 | O 52%, As 33%, Ag 16% |
| 31 | 272.7 | 8.18 | Bg | Raman | 8.5 | O 73%, As 24% |
| 32 | 279.7 | 8.38 | Ag | Raman | 14.7 | O 96% |
| 33 | 283.2 | 8.49 | Au | infrared | 11.6 | O 84%, As 16% |
| 34 | 285.1 | 8.55 | Bu | infrared | 5.7 | O 92% |
| 35 | 293.9 | 8.81 | Bu | infrared | 13.6 | O 96% |
| 36 | 303.4 | 9.09 | Ag | Raman | 10.4 | O 95% |
| 37 | 314.9 | 9.44 | Bg | Raman | 9.3 | O 85% |
| 38 | 330.4 | 9.91 | Bu | infrared | 15.3 | O 77% |
| 39 | 335.8 | 10.07 | Bu | infrared | 13.6 | As 57%, O 42% |
| 40 | 342.0 | 10.25 | Ag | Raman | 11.8 | O 81%, As 19% |
| 41 | 353.6 | 10.60 | Ag | Raman | 17.1 | O 71%, As 29% |
| 42 | 361.1 | 10.82 | Au | infrared | 11.4 | O 74%, As 26% |
| 43 | 367.9 | 11.03 | Bg | Raman | 11.6 | O 57%, As 43% |
| 44 | 389.4 | 11.67 | Au | infrared | 9.7 | O 68%, As 32% |
| 45 | 389.9 | 11.69 | Ag | Raman | 13.3 | O 62%, As 36% |
| 46 | 391.1 | 11.73 | Bu | infrared | 8.0 | O 73%, As 26% |
| 47 | 399.2 | 11.97 | Bu | infrared | 10.8 | O 68%, As 29% |
| 48 | 399.3 | 11.97 | Ag | Raman | 7.0 | As 90% |
| 49 | 400.5 | 12.01 | Bg | Raman | 6.9 | As 82%, O 17% |
| 50 | 452.5 | 13.56 | Bu | infrared | 16.1 | O 86% |
| 51 | 475.9 | 14.27 | Au | infrared | 10.9 | O 99%; stretches As–O |
| 52 | 488.8 | 14.66 | Bg | Raman | 11.8 | O 97%; stretches As–O |
| 53 | 494.1 | 14.81 | Ag | Raman | 18.6 | O 74%, As 24% |
| 54 | 511.1 | 15.32 | Ag | Raman | 12.5 | O 89%; stretches As–O |
| 55 | 511.8 | 15.34 | Bg | Raman | 12.1 | O 98%; stretches As–O |
| 56 | 518.4 | 15.54 | Au | infrared | 16.0 | O 89%; stretches As–O |
| 57 | 538.3 | 16.14 | Bu | infrared | 15.1 | O 89%; stretches As–O |
| 58 | 551.4 | 16.53 | Au | infrared | 18.0 | O 87%; stretches As–O |
| 59 | 558.4 | 16.74 | Bg | Raman | 7.5 | O 90%; stretches As–O |
| 60 | 570.4 | 17.10 | Ag | Raman | 16.5 | O 87%; stretches As–O |
| 61 | 572.0 | 17.15 | Bu | infrared | 12.1 | O 93%; stretches As–O |
| 62 | 576.7 | 17.29 | Au | infrared | 10.9 | O 95%; stretches As–O |
| 63 | 579.2 | 17.36 | Bg | Raman | 16.1 | O 83%, As 17%; stretches As–O |
| 64 | 593.1 | 17.78 | Ag | Raman | 17.1 | O 83%, As 17%; stretches As–O |
| 65 | 593.2 | 17.78 | Au | infrared | 13.6 | O 88%; stretches As–O |
| 66 | 597.9 | 17.92 | Bu | infrared | 6.1 | O 81%, As 19%; stretches As–O |
| 67 | 624.6 | 18.73 | Bg | Raman | 14.9 | O 97%; stretches As–O |
| 68 | 625.7 | 18.76 | Au | infrared | 15.2 | O 92%; stretches As–O |
| 69 | 626.1 | 18.77 | Bu | infrared | 15.9 | O 85%; stretches As–O |
| 70 | 630.7 | 18.91 | Ag | Raman | 13.3 | O 91%; stretches As–O |
| 71 | 640.8 | 19.21 | Bu | infrared | 17.4 | O 85%; stretches As–O |
| 72 | 647.2 | 19.40 | Bg | Raman | 14.7 | O 93%; stretches As–O |
| 73 | 657.1 | 19.70 | Bu | infrared | 21.4 | O 68%, As 32%; stretches As–O |
| 74 | 687.8 | 20.62 | Ag | Raman | 10.6 | O 90%; stretches As–O |
| 75 | 690.8 | 20.71 | Au | infrared | 11.5 | O 89%; stretches As–O |
| 76 | 705.9 | 21.16 | Bg | Raman | 10.7 | O 87%; stretches As–O |
| 77 | 707.0 | 21.20 | Au | infrared | 13.2 | O 100%; stretches As–O |
| 78 | 713.6 | 21.39 | Bu | infrared | 11.5 | O 85%; stretches As–O |
| 79 | 723.2 | 21.68 | Ag | Raman | 3.4 | O 99%; stretches As–O |
| 80 | 736.6 | 22.08 | Bg | Raman | 7.0 | O 99%; stretches As–O |
| 81 | 737.7 | 22.12 | Ag | Raman | 7.3 | O 99%; stretches As–O |
| 82 | 739.8 | 22.18 | Au | infrared | 8.2 | O 100%; stretches As–O |
| 83 | 744.2 | 22.31 | Ag | Raman | 11.9 | O 99%; stretches As–O |
| 84 | 746.5 | 22.38 | Bu | infrared | 8.6 | O 97%; stretches As–O |
| 85 | 747.4 | 22.41 | Bg | Raman | 11.6 | O 98%; stretches As–O |
| 86 | 750.1 | 22.49 | Bu | infrared | 4.3 | O 100%; stretches As–O |
| 87 | 755.2 | 22.64 | Ag | Raman | 5.4 | O 99%; stretches As–O |

The eigenvectors of the lowest and highest modes follow, weighted by mass and of unit length, with one partner of any degenerate set:

| Atom | 43 cm⁻¹ (Ag) | 48 cm⁻¹ (Bg) | 51 cm⁻¹ (Bu) | 750 cm⁻¹ (Bu) | 755 cm⁻¹ (Ag) |
| --- | --- | --- | --- | --- | --- |
| O1 | -0.010 0.000 -0.025 | 0.000 0.008 0.000 | 0.065 0.000 -0.040 | 0.211 0.000 -0.442 | 0.210 0.000 -0.417 |
| O2 | 0.002 0.011 0.006 | -0.014 0.000 0.021 | 0.062 -0.008 -0.023 | 0.028 0.010 0.063 | -0.033 0.008 -0.106 |
| O3 | -0.003 0.009 -0.002 | -0.008 -0.006 -0.002 | 0.071 0.004 -0.038 | -0.033 0.025 0.008 | -0.004 0.097 0.079 |
| O4 | -0.004 0.000 -0.020 | 0.000 0.014 0.000 | 0.061 0.000 -0.040 | -0.206 0.000 0.448 | -0.188 0.000 0.418 |
| O5 | -0.002 0.011 -0.006 | -0.014 0.000 0.021 | 0.062 0.008 -0.023 | 0.028 -0.010 0.063 | 0.033 0.008 0.106 |
| O6 | -0.003 -0.002 0.005 | 0.000 -0.002 0.019 | 0.074 -0.001 -0.021 | -0.008 -0.002 -0.029 | 0.026 -0.002 0.058 |
| O7 | 0.004 0.000 0.020 | 0.000 -0.014 0.000 | 0.061 0.000 -0.040 | -0.206 0.000 0.448 | 0.188 0.000 -0.418 |
| O8 | 0.003 0.002 -0.005 | 0.000 0.002 -0.019 | 0.074 -0.001 -0.021 | -0.008 -0.002 -0.029 | -0.026 0.002 -0.058 |
| O9 | 0.002 -0.011 0.006 | 0.014 0.000 -0.021 | 0.062 0.008 -0.023 | 0.028 -0.010 0.063 | -0.033 -0.008 -0.106 |
| O10 | 0.010 0.000 0.025 | 0.000 -0.008 0.000 | 0.065 0.000 -0.040 | 0.211 0.000 -0.442 | -0.210 0.000 0.417 |
| O11 | 0.003 -0.009 0.002 | 0.008 0.006 0.002 | 0.071 0.004 -0.038 | -0.033 0.025 0.008 | 0.004 -0.097 -0.079 |
| O12 | -0.002 -0.011 -0.006 | 0.014 0.000 -0.021 | 0.062 -0.008 -0.023 | 0.028 0.010 0.063 | 0.033 -0.008 0.106 |
| O13 | 0.009 0.000 0.011 | 0.000 0.008 0.000 | 0.054 0.000 -0.019 | 0.014 0.000 -0.005 | 0.008 0.000 -0.026 |
| O14 | -0.003 -0.009 -0.002 | 0.008 -0.006 0.002 | 0.071 -0.004 -0.038 | -0.033 -0.025 0.008 | -0.004 -0.097 0.079 |
| O15 | 0.003 -0.002 -0.005 | 0.000 0.002 0.019 | 0.074 0.001 -0.021 | -0.008 0.002 -0.029 | -0.026 -0.002 -0.058 |
| O16 | -0.009 0.000 -0.011 | 0.000 -0.008 0.000 | 0.054 0.000 -0.019 | 0.014 0.000 -0.005 | -0.008 0.000 0.026 |
| O17 | -0.003 0.002 0.005 | 0.000 -0.002 -0.019 | 0.074 0.001 -0.021 | -0.008 0.002 -0.029 | 0.026 0.002 0.058 |
| O18 | 0.003 0.009 0.002 | -0.008 0.006 -0.002 | 0.071 -0.004 -0.038 | -0.033 -0.025 0.008 | 0.004 0.097 -0.079 |
| As1 | 0.006 -0.003 -0.028 | 0.000 0.017 -0.014 | 0.150 -0.002 -0.070 | 0.009 0.027 -0.013 | -0.027 0.051 0.004 |
| As2 | 0.006 0.003 -0.028 | 0.000 0.017 0.014 | 0.150 0.002 -0.070 | 0.009 -0.027 -0.013 | -0.027 -0.051 0.004 |
| As3 | -0.006 -0.003 0.028 | 0.000 -0.017 -0.014 | 0.150 0.002 -0.070 | 0.009 -0.027 -0.013 | 0.027 0.051 -0.004 |
| As4 | -0.006 0.003 0.028 | 0.000 -0.017 0.014 | 0.150 -0.002 -0.070 | 0.009 0.027 -0.013 | 0.027 -0.051 -0.004 |
| As5 | 0.000 0.014 0.000 | -0.002 0.000 0.043 | 0.148 0.000 -0.009 | -0.012 0.000 0.007 | 0.000 -0.005 0.000 |
| As6 | 0.000 -0.014 0.000 | 0.002 0.000 -0.043 | 0.148 0.000 -0.009 | -0.012 0.000 0.007 | 0.000 0.005 0.000 |
| Ag1 | -0.245 0.000 -0.081 | 0.000 0.454 0.000 | -0.097 0.000 -0.134 | 0.002 0.000 0.001 | 0.001 0.000 0.000 |
| Ag2 | 0.245 0.000 0.081 | 0.000 -0.454 0.000 | -0.097 0.000 -0.134 | 0.002 0.000 0.001 | -0.001 0.000 0.000 |
| Au1 | 0.000 0.205 0.000 | -0.184 0.000 0.090 | 0.102 0.000 -0.076 | -0.004 0.000 -0.015 | 0.000 0.002 0.000 |
| Au2 | 0.000 -0.205 0.000 | 0.184 0.000 -0.090 | 0.102 0.000 -0.076 | -0.004 0.000 -0.015 | 0.000 -0.002 0.000 |
| Tl1 | 0.479 0.000 -0.397 | 0.000 0.497 0.000 | -0.468 0.000 0.335 | 0.001 0.000 0.002 | 0.000 0.000 0.000 |
| Tl2 | -0.479 0.000 0.397 | 0.000 -0.497 0.000 | -0.468 0.000 0.335 | 0.001 0.000 0.002 | 0.000 0.000 0.000 |

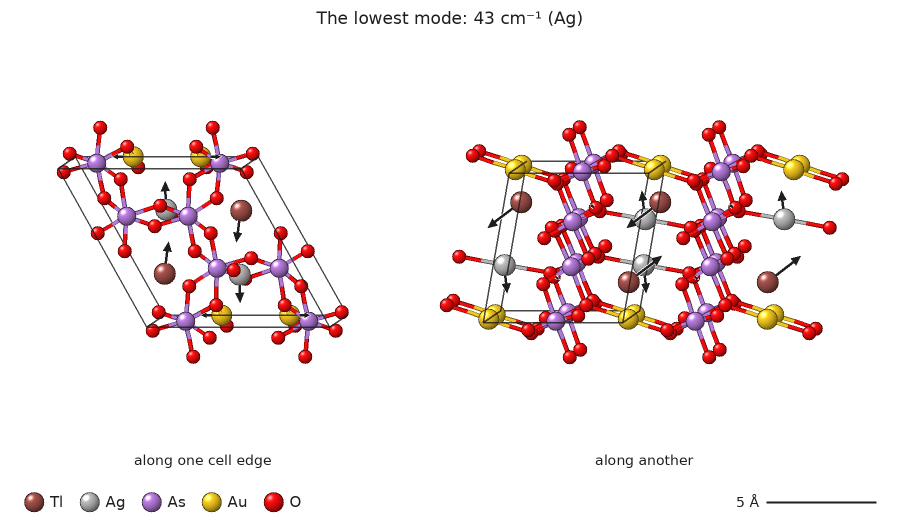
The lowest mode of polymorph S32 of TlAgAs3AuO9, at 43 cm⁻¹ (Ag). Its kinetic energy and motion: Tl 78%. The arrows give the atoms' displacements, much enlarged and seen along two edges of the cell. Those under 15% of the largest are left out.

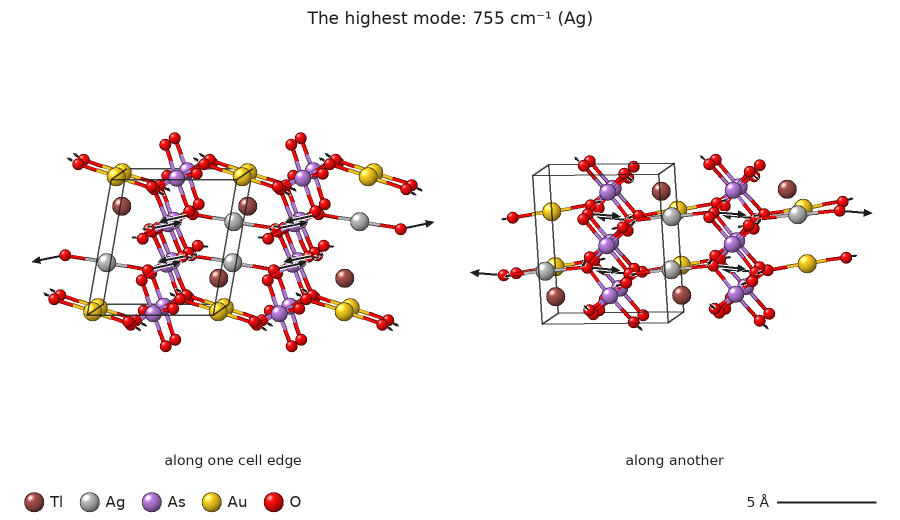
The highest mode of polymorph S32 of TlAgAs3AuO9, at 755 cm⁻¹ (Ag). Its kinetic energy and motion: O 99%; stretches As–O. The arrows give the atoms' displacements, much enlarged and seen along two edges of the cell. Those under 15% of the largest are left out.

### Convergence and error bars

To test the settings, a mode was frozen in, by 0.03 Å for the atom that moves most, in both senses. The table has its normal coordinate Q in Å √amu, and the returned forces projected on it, in eV/(Å √amu). The frequency is 521.47 times the root of (F₋ − F₊)/2Q.

| Mode | k-mesh | Cutoff (eV) | Q | F₊ | F₋ | cm⁻¹ |
| --- | --- | --- | --- | --- | --- | --- |
| 51 cm⁻¹ (Bu) | 5×4×4 | 500 | 0.74487 | -0.007016 | 0.007016 | 50.61 |
| 51 cm⁻¹ (Bu) | 7×6×6 | 500 | 0.74487 | -0.007016 | 0.007016 | 50.61 |
| 51 cm⁻¹ (Bu) | 5×4×4 | 650 | 0.74487 | -0.007014 | 0.007014 | 50.60 |
| 755 cm⁻¹ (Ag) | 5×4×4 | 500 | 0.25691 | -0.561030 | 0.518451 | 755.84 |
| 755 cm⁻¹ (Ag) | 7×6×6 | 500 | 0.25691 | -0.561031 | 0.518450 | 755.84 |
| 755 cm⁻¹ (Ag) | 5×4×4 | 650 | 0.25691 | -0.558086 | 0.520612 | 755.57 |

So the mode at 51 cm⁻¹ (Bu) moves by 0.00 for the finer mesh, 0.01 for the higher cutoff, 0.05 for freezing the mode in place of single atoms and 0.10 for the noise in the force constants, which add in quadrature to ±0.2 cm⁻¹.

So the mode at 755 cm⁻¹ (Ag) moves by 0.00 for the finer mesh, 0.27 for the higher cutoff, 0.62 for freezing the mode in place of single atoms and 0.02 for the noise in the force constants, which add in quadrature to ±0.7 cm⁻¹.

The error bars are numerical, and rounded up. They leave out the functional's own error, which is usually the larger, and all effects of temperature.

### Against the learned potential

The search for structures calculated the same modes in its learned interatomic potential, which is neither PET-MAD nor PET-OMat, and returned the frequencies in the last column.

| Place | DFT (cm⁻¹) | Potential (cm⁻¹) |
| --- | --- | --- |
| 1 | 43 | 43 |
| 2 | 48 | 48 |
| 3 | 51 | 50 |
| 4 | 55 | 56 |
| 5 | 57 | 59 |
| 6 | 63 | 63 |
| 7 | 72 | 71 |
| 8 | 73 | 73 |
| 9 | 78 | 78 |
| 10 | 80 | 80 |
| 11 | 82 | 84 |
| 12 | 93 | 95 |
| 13 | 98 | 100 |
| 14 | 100 | 102 |
| 15 | 107 | 107 |
| 16 | 109 | 109 |
| 17 | 120 | 124 |
| 18 | 149 | 155 |
| 19 | 160 | 166 |
| 20 | 162 | 169 |
| 21 | 181 | 188 |
| 22 | 201 | 211 |
| 23 | 216 | 222 |
| 24 | 219 | 227 |
| 25 | 235 | 242 |
| 26 | 236 | 243 |
| 27 | 238 | 246 |
| 28 | 239 | 246 |
| 29 | 243 | 249 |
| 30 | 268 | 275 |
| 31 | 273 | 282 |
| 32 | 280 | 286 |
| 33 | 283 | 292 |
| 34 | 285 | 293 |
| 35 | 294 | 303 |
| 36 | 303 | 312 |
| 37 | 315 | 326 |
| 38 | 330 | 341 |
| 39 | 336 | 345 |
| 40 | 342 | 350 |
| 41 | 354 | 363 |
| 42 | 361 | 377 |
| 43 | 368 | 381 |
| 44 | 389 | 403 |
| 45 | 390 | 403 |
| 46 | 391 | 405 |
| 47 | 399 | 412 |
| 48 | 399 | 412 |
| 49 | 400 | 413 |
| 50 | 452 | 467 |
| 51 | 476 | 498 |
| 52 | 489 | 511 |
| 53 | 494 | 512 |
| 54 | 511 | 531 |
| 55 | 512 | 537 |
| 56 | 518 | 548 |
| 57 | 538 | 561 |
| 58 | 551 | 575 |
| 59 | 558 | 588 |
| 60 | 570 | 590 |
| 61 | 572 | 597 |
| 62 | 577 | 603 |
| 63 | 579 | 608 |
| 64 | 593 | 614 |
| 65 | 593 | 616 |
| 66 | 598 | 617 |
| 67 | 625 | 650 |
| 68 | 626 | 651 |
| 69 | 626 | 651 |
| 70 | 631 | 656 |
| 71 | 641 | 665 |
| 72 | 647 | 682 |
| 73 | 657 | 682 |
| 74 | 688 | 718 |
| 75 | 691 | 725 |
| 76 | 706 | 739 |
| 77 | 707 | 740 |
| 78 | 714 | 746 |
| 79 | 723 | 750 |
| 80 | 737 | 763 |
| 81 | 738 | 763 |
| 82 | 740 | 773 |
| 83 | 744 | 777 |
| 84 | 747 | 777 |
| 85 | 747 | 778 |
| 86 | 750 | 787 |
| 87 | 755 | 793 |

Paired in order of frequency, the learned potential's 87 optical modes differ from DFT's by 19 cm⁻¹ in root mean square, and by 37 at most. Above 100 cm⁻¹ the potential is 3.6% higher at the median. Its lowest is 43 cm⁻¹ and its highest 793. Each method is on its own relaxed cell.

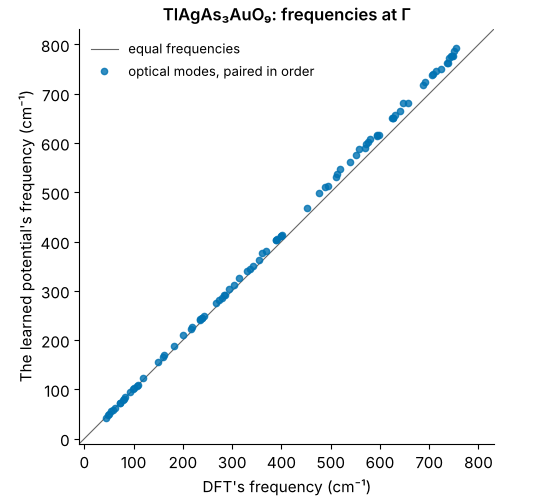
The optical frequencies at Γ of polymorph S32 of TlAgAs3AuO9, in the learned potential against DFT, paired in order of frequency and not by symmetry. An imaginary frequency is drawn as negative.


```
Our DFT code, r²SCAN+rVV10, a relaxation of the cell and the atoms: 30 atoms (C2/m at rest), 5×4×4 k-points, 500 eV, 12 s on one NVIDIA GB200 GPU
Our DFT code, r²SCAN+rVV10, the forces and stress at rest: 30 atoms (C2/m at rest), 5×4×4 k-points, 500 eV, 3 s on one NVIDIA GB200 GPU
Our DFT code, r²SCAN+rVV10, the forces of a displaced cell: 30 atoms (C2/m at rest), 5×4×4 k-points, 500 eV, 4 s (median of 50 runs) on one NVIDIA GB200 GPU
Our DFT code, r²SCAN+rVV10, the forces of a frozen mode: 30 atoms (C2/m at rest), 5×4×4 k-points, 500 eV, 3 s (median of 4 runs) on one NVIDIA GB200 GPU
Our DFT code, r²SCAN+rVV10, the forces of a frozen mode: 30 atoms (C2/m at rest), 7×6×6 k-points, 500 eV, 5 s (median of 4 runs) on one NVIDIA GB200 GPU
Our DFT code, r²SCAN+rVV10, the forces of a frozen mode: 30 atoms (C2/m at rest), 5×4×4 k-points, 650 eV, 4 s (median of 4 runs) on one NVIDIA GB200 GPU
```

### Limits

Only Γ was calculated, so these modes say nothing of distortions that enlarge the cell. They are harmonic, at 0 K.

## The vibrations under pressure: polymorph S32 of TlAgAs3AuO9

The modes are from r²SCAN+rVV10, in our DFT code.

Pressure shortens bonds and usually raises their frequencies, and a mode that falls instead may point to a coming distortion. The elastic constants and the atoms' shifts under strain, from strained cells, gave the cell and the atoms for a small pressure of each sign. Each of those cells then had its force constants calculated as the relaxed one had, by displacements of 0.015 Å in r²SCAN+rVV10, in our DFT code.

### The squeezed cell

Its vectors, as rows in Å, are:

```
 1.4260   0.0000  -6.2200
 0.0000  -8.4172   0.0000
-7.3027   4.2086  -0.0015
```

It returned this stress in GPa, positive in tension:

```
-1.3552   0.0000   0.0067
 0.0000  -1.3551   0.0000
 0.0067   0.0000  -1.3688
```

So its pressure is +1.3598 GPa from the relaxed cell's -0.0001, at a volume -1.20% from it. The largest force left on an atom is 2.7 meV/Å. Its displaced cells returned these forces in eV/Å, with the shifts in Å:

```
at rest
O1 0.00060 0.00000 -0.00035
O2 -0.00096 -0.00021 0.00153
O3 0.00030 -0.00012 0.00084
O4 -0.00048 0.00000 0.00156
O5 0.00096 -0.00021 -0.00153
O6 0.00130 -0.00042 0.00079
O7 0.00048 0.00000 -0.00156
O8 -0.00130 0.00042 -0.00079
O9 -0.00096 0.00021 0.00153
O10 -0.00060 0.00000 0.00035
O11 -0.00030 0.00012 -0.00084
O12 0.00096 0.00021 -0.00153
O13 0.00088 0.00000 -0.00138
O14 0.00030 0.00012 0.00084
O15 -0.00130 -0.00042 -0.00079
O16 -0.00088 0.00000 0.00138
O17 0.00130 0.00042 0.00079
O18 -0.00030 -0.00012 -0.00084
As1 0.00064 0.00168 -0.00049
As2 0.00064 -0.00168 -0.00049
As3 -0.00064 0.00168 0.00049
As4 -0.00064 -0.00168 0.00049
As5 0.00000 0.00275 0.00000
As6 0.00000 -0.00275 0.00000
Ag1 -0.00023 0.00000 -0.00108
Ag2 0.00023 0.00000 0.00108
Au1 0.00000 0.00077 0.00000
Au2 0.00000 -0.00077 0.00000
Tl1 0.00019 0.00000 0.00176
Tl2 -0.00019 0.00000 -0.00176

O1 moved by -0.01300 0.00749 0.00000
O1 0.13645 -0.14910 -0.08823
O2 -0.01305 0.00205 0.00005
O3 -0.02764 0.02901 0.01311
O4 -0.01065 -0.00971 0.04751
O5 -0.00238 0.00893 -0.01958
O6 -0.00345 0.00025 0.00153
O7 -0.00098 0.00317 -0.00114
O8 0.00739 0.01054 0.00421
O9 -0.00269 -0.00143 0.00115
O10 -0.00181 0.00005 0.00086
O11 -0.00210 0.00595 0.00627
O12 0.00180 -0.00286 -0.00411
O13 -0.00078 0.00371 -0.00076
O14 -0.00256 -0.00842 0.00257
O15 -0.00983 0.03576 -0.00541
O16 -0.00235 0.00442 0.00037
O17 0.00105 0.00032 0.00014
O18 0.00235 -0.00174 -0.00143
As1 -0.05650 0.06533 0.03368
As2 -0.03874 0.01740 0.01832
As3 0.00165 0.00208 -0.00242
As4 0.01367 -0.01266 -0.00949
As5 0.01800 -0.00591 0.00549
As6 -0.00625 -0.00377 -0.00374
Ag1 -0.00072 0.00647 -0.00505
Ag2 0.00051 -0.00028 0.00188
Au1 -0.00048 0.00275 0.00304
Au2 -0.00027 -0.00104 -0.00016
Tl1 -0.00022 -0.00246 0.00000
Tl2 0.00059 0.00120 0.00133

O1 moved by 0.01300 -0.00749 0.00000
O1 -0.13723 0.15584 0.09312
O2 0.01112 -0.00241 0.00301
O3 0.02956 -0.03040 -0.01156
O4 0.00964 0.01013 -0.04488
O5 0.00425 -0.00927 0.01623
O6 0.00611 -0.00105 -0.00001
O7 0.00193 -0.00333 -0.00199
O8 -0.01020 -0.01008 -0.00581
O9 0.00073 0.00183 0.00192
O10 0.00062 -0.00006 -0.00017
O11 0.00142 -0.00565 -0.00801
O12 0.00007 0.00335 0.00102
O13 0.00252 -0.00370 -0.00198
O14 0.00298 0.00853 -0.00077
O15 0.00729 -0.03589 0.00391
O16 0.00059 -0.00443 0.00236
O17 0.00154 0.00051 0.00147
O18 -0.00297 0.00144 -0.00018
As1 0.05924 -0.06808 -0.03896
As2 0.03985 -0.02112 -0.01916
As3 -0.00290 0.00147 0.00330
As4 -0.01499 0.00949 0.01074
As5 -0.01813 0.01136 -0.00546
As6 0.00633 -0.00178 0.00380
Ag1 0.00029 -0.00654 0.00206
Ag2 -0.00005 0.00030 0.00027
Au1 0.00049 -0.00121 -0.00306
Au2 0.00028 -0.00048 0.00016
Tl1 0.00061 0.00247 0.00351
Tl2 -0.00098 -0.00126 -0.00487

O1 moved by 0.00335 0.00000 -0.01462
O1 -0.13997 0.00000 0.36227
O2 0.00146 -0.00122 0.00348
O3 -0.00161 -0.00249 0.00436
O4 0.05614 0.00000 -0.08827
O5 -0.00423 0.01251 -0.00980
O6 0.00122 -0.00049 0.00221
O7 0.00131 0.00000 -0.00044
O8 0.00296 0.01560 0.00448
O9 0.00146 0.00122 0.00348
O10 0.00029 0.00000 0.00030
O11 0.00322 -0.00724 -0.00171
O12 -0.00423 -0.01251 -0.00980
O13 0.00129 0.00000 -0.00012
O14 -0.00161 0.00249 0.00436
O15 0.00296 -0.01560 0.00448
O16 -0.00135 0.00000 0.00254
O17 0.00122 0.00049 0.00221
O18 0.00322 0.00724 -0.00171
As1 0.04321 -0.03111 -0.09091
As2 0.04321 0.03111 -0.09091
As3 -0.00516 -0.00034 -0.00215
As4 -0.00516 0.00034 -0.00215
As5 -0.00110 -0.00150 -0.00906
As6 -0.00110 0.00150 -0.00906
Ag1 0.00153 0.00000 -0.08878
Ag2 -0.00002 0.00000 0.00134
Au1 0.00104 0.00139 0.00290
Au2 0.00104 -0.00139 0.00290
Tl1 0.00076 0.00000 0.00426
Tl2 -0.00201 0.00000 -0.00067

O1 moved by -0.00335 0.00000 0.01462
O1 0.13474 0.00000 -0.36161
O2 -0.00342 0.00081 -0.00048
O3 0.00198 0.00252 -0.00252
O4 -0.05429 0.00000 0.08731
O5 0.00598 -0.01269 0.00664
O6 0.00137 -0.00034 -0.00061
O7 -0.00038 0.00000 -0.00267
O8 -0.00547 -0.01456 -0.00608
O9 -0.00342 -0.00081 -0.00048
O10 -0.00150 0.00000 0.00041
O11 -0.00385 0.00745 0.00015
O12 0.00598 0.01269 0.00664
O13 0.00054 0.00000 -0.00266
O14 0.00198 -0.00252 -0.00252
O15 -0.00547 0.01456 -0.00608
O16 -0.00036 0.00000 0.00027
O17 0.00137 0.00034 -0.00061
O18 -0.00385 -0.00745 0.00015
As1 -0.03969 0.02914 0.08719
As2 -0.03969 -0.02914 0.08719
As3 0.00398 0.00376 0.00295
As4 0.00398 -0.00376 0.00295
As5 0.00093 0.00701 0.00892
As6 0.00093 -0.00701 0.00892
Ag1 -0.00204 0.00000 0.09498
Ag2 0.00049 0.00000 0.00084
Au1 -0.00103 0.00013 -0.00288
Au2 -0.00103 -0.00013 -0.00288
Tl1 -0.00039 0.00000 -0.00070
Tl2 0.00162 0.00000 -0.00276

O2 moved by 0.00335 0.00000 -0.01462
O1 0.00135 -0.00129 0.00126
O2 -0.00348 -0.07997 0.35661
O3 0.01008 -0.00558 0.00800
O4 -0.00066 -0.00036 0.00185
O5 0.00754 0.00310 -0.01248
O6 -0.02314 0.04253 -0.07732
O7 0.01071 0.01255 0.00686
O8 -0.00082 0.00154 -0.00008
O9 -0.00118 0.00175 0.00402
O10 -0.01188 -0.01416 -0.00933
O11 -0.00818 0.00005 -0.00065
O12 0.00090 0.00127 -0.00234
O13 0.00348 -0.00034 0.00111
O14 0.00063 0.00107 0.00080
O15 0.00031 -0.00113 -0.00056
O16 0.00390 0.00726 -0.00187
O17 0.00241 -0.00021 0.00166
O18 -0.00065 -0.00033 0.00029
As1 0.00173 -0.00114 -0.00516
As2 0.00153 0.00143 -0.00232
As3 0.00355 0.00199 -0.00995
As4 0.00622 0.01658 -0.06539
As5 -0.00574 0.02785 -0.06105
As6 -0.00191 -0.00886 -0.00141
Ag1 -0.00032 -0.00005 -0.00059
Ag2 0.00064 0.00060 0.00406
Au1 0.00287 -0.00418 -0.14271
Au2 -0.00002 0.00120 -0.00017
Tl1 -0.00037 -0.00034 0.00310
Tl2 0.00051 -0.00282 0.00373

O2 moved by -0.00335 0.00000 0.01462
O1 -0.00011 0.00121 -0.00191
O2 -0.00030 0.07446 -0.35983
O3 -0.00914 0.00531 -0.00618
O4 -0.00024 0.00029 0.00133
O5 -0.00479 -0.00345 0.00972
O6 0.02438 -0.04180 0.07663
O7 -0.00963 -0.01243 -0.01003
O8 -0.00175 -0.00072 -0.00147
O9 -0.00075 -0.00131 -0.00099
O10 0.01052 0.01392 0.00991
O11 0.00761 0.00015 -0.00092
O12 0.00101 -0.00086 -0.00068
O13 -0.00184 0.00020 -0.00371
O14 -0.00001 -0.00078 0.00090
O15 -0.00292 0.00033 -0.00078
O16 -0.00568 -0.00720 0.00467
O17 0.00019 0.00104 -0.00007
O18 0.00013 0.00014 -0.00193
As1 -0.00062 0.00461 0.00396
As2 -0.00058 -0.00482 0.00105
As3 -0.00482 0.00119 0.01077
As4 -0.00942 -0.01994 0.06509
As5 0.00874 -0.01830 0.05780
As6 0.00195 0.00340 0.00127
Ag1 -0.00017 0.00009 -0.00157
Ag2 -0.00014 -0.00056 -0.00187
Au1 -0.00146 0.00545 0.15532
Au2 0.00002 -0.00273 0.00019
Tl1 0.00075 0.00033 0.00044
Tl2 -0.00091 0.00278 -0.00711

O2 moved by 0.00000 -0.01500 0.00000
O1 0.00285 -0.00061 -0.00087
O2 0.05186 0.16352 -0.06260
O3 0.00888 0.00132 0.00284
O4 -0.00024 -0.00043 0.00136
O5 0.00281 0.01007 -0.00433
O6 0.00979 -0.00316 0.03548
O7 -0.02125 -0.01899 -0.00527
O8 -0.00276 -0.00237 0.00037
O9 0.00248 -0.01092 0.00075
O10 -0.00764 -0.00600 -0.01431
O11 0.00005 0.00256 -0.00126
O12 0.00124 -0.00108 -0.00037
O13 -0.01071 -0.03606 0.01086
O14 -0.00186 -0.00285 0.00121
O15 -0.01430 0.00162 0.00597
O16 -0.00502 -0.00468 0.00852
O17 0.00298 -0.00357 0.00149
O18 -0.00286 -0.00242 -0.00088
As1 -0.00125 0.00392 -0.00345
As2 0.00418 -0.00600 -0.00468
As3 -0.00226 0.01909 0.00446
As4 0.00190 -0.04116 0.02104
As5 -0.00914 -0.05493 0.01693
As6 0.00273 0.01341 -0.00963
Ag1 -0.00068 0.00006 -0.00143
Ag2 0.00007 -0.00053 -0.00022
Au1 -0.01235 -0.01926 -0.00316
Au2 -0.00012 -0.00146 -0.00052
Tl1 0.00158 -0.00013 0.00351
Tl2 -0.00096 0.00105 -0.00180

O2 moved by 0.00000 0.01500 0.00000
O1 -0.00160 0.00058 0.00019
O2 -0.05731 -0.16788 0.07079
O3 -0.00814 -0.00162 -0.00105
O4 -0.00071 0.00041 0.00178
O5 -0.00091 -0.01053 0.00153
O6 -0.00744 0.00226 -0.03441
O7 0.02169 0.01876 0.00217
O8 0.00028 0.00328 -0.00197
O9 -0.00444 0.01127 0.00231
O10 0.00644 0.00600 0.01478
O11 -0.00057 -0.00232 -0.00035
O12 0.00068 0.00151 -0.00269
O13 0.01278 0.03761 -0.01386
O14 0.00246 0.00307 0.00048
O15 0.01205 -0.00246 -0.00758
O16 0.00326 0.00461 -0.00584
O17 -0.00042 0.00445 0.00003
O18 0.00228 0.00220 -0.00081
As1 0.00237 -0.00062 0.00240
As2 -0.00291 0.00273 0.00373
As3 0.00105 -0.01583 -0.00342
As4 -0.00293 0.03784 -0.02008
As5 0.01231 0.06335 -0.02026
As6 -0.00285 -0.01900 0.00988
Ag1 0.00020 -0.00005 -0.00074
Ag2 0.00040 0.00052 0.00237
Au1 0.01247 0.02080 0.00186
Au2 0.00012 -0.00006 0.00048
Tl1 -0.00121 0.00012 -0.00002
Tl2 0.00061 -0.00102 -0.00174

O2 moved by -0.01300 0.00749 0.00000
O1 -0.00738 0.00930 0.00050
O2 0.17595 -0.03520 0.08216
O3 -0.03578 0.00809 -0.01351
O4 -0.00241 0.00299 0.00015
O5 0.00875 -0.00692 0.00750
O6 0.00390 0.01007 -0.03538
O7 -0.00428 -0.01098 -0.00542
O8 -0.00469 0.00018 -0.00172
O9 -0.00054 0.00273 0.00223
O10 0.00173 -0.00066 0.00275
O11 -0.00666 -0.00130 -0.00841
O12 0.00031 0.00110 -0.00228
O13 0.00713 0.00762 -0.00399
O14 -0.00383 -0.00014 -0.00002
O15 -0.03483 -0.01130 0.00558
O16 0.00179 -0.00187 0.00172
O17 0.00111 0.00077 0.00150
O18 -0.00420 -0.00118 -0.00037
As1 0.01583 -0.00458 0.01009
As2 0.01448 -0.01333 -0.00591
As3 -0.00220 0.00747 0.00349
As4 -0.05826 0.01687 -0.01936
As5 -0.03742 0.02647 -0.01905
As6 0.00073 -0.00537 0.00280
Ag1 0.00020 -0.00101 -0.00038
Ag2 -0.00007 0.00070 -0.00004
Au1 -0.02875 -0.00015 -0.00571
Au2 0.00006 -0.00030 0.00031
Tl1 0.00031 0.00213 0.00360
Tl2 -0.00099 -0.00220 -0.00283

O2 moved by 0.01300 -0.00749 0.00000
O1 0.00865 -0.00929 -0.00121
O2 -0.17293 0.03571 -0.07421
O3 0.03491 -0.00783 0.01492
O4 0.00145 -0.00295 0.00290
O5 -0.00686 0.00659 -0.01039
O6 -0.00105 -0.01065 0.03634
O7 0.00505 0.01066 0.00231
O8 0.00196 0.00059 0.00012
O9 -0.00137 -0.00236 0.00085
O10 -0.00285 0.00060 -0.00213
O11 0.00611 0.00150 0.00666
O12 0.00160 -0.00068 -0.00080
O13 -0.00539 -0.00780 0.00134
O14 0.00443 0.00036 0.00171
O15 0.03277 0.01087 -0.00712
O16 -0.00358 0.00181 0.00110
O17 0.00151 0.00005 0.00011
O18 0.00359 0.00094 -0.00133
As1 -0.01437 0.00798 -0.01080
As2 -0.01316 0.00986 0.00495
As3 0.00084 -0.00403 -0.00246
As4 0.05289 -0.02147 0.01714
As5 0.03730 -0.02109 0.01897
As6 -0.00061 -0.00001 -0.00288
Ag1 -0.00068 0.00102 -0.00179
Ag2 0.00053 -0.00071 0.00218
Au1 0.02866 0.00151 0.00464
Au2 -0.00005 -0.00120 -0.00031
Tl1 0.00008 -0.00213 -0.00006
Tl2 0.00058 0.00216 -0.00073

O3 moved by 0.00335 0.00000 -0.01462
O1 0.01254 -0.01620 0.00618
O2 -0.00784 -0.00022 0.00485
O3 -0.00850 0.12253 0.28031
O4 -0.01056 0.01212 -0.00426
O5 0.00283 -0.00076 0.00011
O6 0.02585 -0.00291 -0.00823
O7 0.00106 0.00597 0.00438
O8 0.01318 0.00737 0.00793
O9 -0.00037 -0.00062 0.00154
O10 0.00295 -0.00858 -0.00055
O11 -0.02781 -0.04015 -0.07096
O12 -0.00615 -0.00029 -0.00117
O13 0.00195 0.00366 -0.00102
O14 0.00110 -0.00035 0.00277
O15 -0.00065 -0.00262 -0.00143
O16 -0.00157 0.00350 -0.00033
O17 0.00208 -0.00207 -0.00181
O18 0.00130 0.00051 0.00101
As1 -0.02869 -0.01090 -0.09311
As2 0.00379 0.00003 -0.01258
As3 -0.00281 0.00572 -0.00340
As4 0.03912 -0.06422 -0.11179
As5 -0.01035 -0.00069 -0.00990
As6 -0.00067 -0.00306 -0.00392
Ag1 -0.00089 0.00029 0.00311
Ag2 0.00029 -0.00185 0.00310
Au1 -0.00060 0.00064 0.00100
Au2 -0.00005 -0.00142 0.00132
Tl1 0.00236 0.00292 0.00939
Tl2 -0.00289 -0.00835 -0.00253

O3 moved by -0.00335 0.00000 0.01462
O1 -0.01129 0.01617 -0.00699
O2 0.00593 -0.00020 -0.00178
O3 0.00732 -0.11555 -0.27108
O4 0.00950 -0.01199 0.00736
O5 -0.00088 0.00031 -0.00315
O6 -0.02263 0.00208 0.00938
O7 -0.00023 -0.00576 -0.00742
O8 -0.01543 -0.00651 -0.00940
O9 -0.00152 0.00106 0.00153
O10 -0.00415 0.00857 0.00130
O11 0.02599 0.03880 0.06692
O12 0.00810 0.00074 -0.00181
O13 -0.00018 -0.00363 -0.00173
O14 -0.00051 0.00058 -0.00109
O15 -0.00195 0.00176 -0.00014
O16 -0.00016 -0.00349 0.00314
O17 0.00050 0.00292 0.00343
O18 -0.00190 -0.00076 -0.00268
As1 0.02739 0.01442 0.09131
As2 -0.00253 -0.00324 0.01152
As3 0.00158 -0.00242 0.00424
As4 -0.03576 0.05434 0.10879
As5 0.01032 0.00621 0.00975
As6 0.00052 -0.00249 0.00372
Ag1 0.00043 -0.00033 -0.00526
Ag2 0.00015 0.00192 -0.00093
Au1 0.00060 0.00089 -0.00100
Au2 0.00003 -0.00013 -0.00130
Tl1 -0.00195 -0.00285 -0.00574
Tl2 0.00268 0.00858 -0.00089

O3 moved by 0.00000 -0.01500 0.00000
O1 0.02233 -0.02109 0.00215
O2 0.00928 0.00124 -0.00175
O3 -0.06215 0.21162 0.11167
O4 0.00840 -0.01001 0.02022
O5 0.00350 -0.00253 -0.00071
O6 0.00101 0.00431 0.00355
O7 0.01495 -0.04627 -0.01438
O8 -0.01218 0.00215 -0.00320
O9 0.00111 -0.00278 0.00104
O10 0.00365 -0.00414 -0.00623
O11 -0.01299 -0.00163 -0.04443
O12 0.00079 0.00264 -0.00158
O13 -0.00142 -0.00037 -0.00197
O14 -0.00381 -0.01202 0.00038
O15 0.00087 -0.00353 -0.00159
O16 -0.00285 0.00026 -0.00127
O17 0.00205 -0.00271 -0.00166
O18 -0.00219 -0.00480 -0.00195
As1 0.00240 -0.04844 -0.01530
As2 0.00298 0.01874 -0.00322
As3 -0.00618 0.02169 0.01221
As4 0.03265 -0.09494 -0.05451
As5 -0.00387 -0.00276 0.00412
As6 0.00209 0.00070 0.00451
Ag1 -0.00040 -0.00097 -0.00007
Ag2 -0.00024 0.00128 -0.00205
Au1 -0.00007 0.00050 -0.00217
Au2 -0.00032 -0.00078 -0.00068
Tl1 0.00254 0.00214 0.00422
Tl2 -0.00192 -0.00750 -0.00537

O3 moved by 0.00000 0.01500 0.00000
O1 -0.02173 0.02141 -0.00281
O2 -0.01079 -0.00170 0.00482
O3 0.05742 -0.20722 -0.10515
O4 -0.00945 0.01014 -0.01752
O5 -0.00161 0.00210 -0.00236
O6 0.00146 -0.00506 -0.00198
O7 -0.01367 0.04439 0.01111
O8 0.00984 -0.00124 0.00176
O9 -0.00288 0.00314 0.00202
O10 -0.00487 0.00429 0.00688
O11 0.01219 0.00228 0.04232
O12 0.00121 -0.00224 -0.00139
O13 0.00324 0.00041 -0.00078
O14 0.00436 0.01226 0.00129
O15 -0.00347 0.00273 0.00002
O16 0.00111 -0.00024 0.00406
O17 0.00056 0.00353 0.00323
O18 0.00155 0.00456 0.00020
As1 -0.00080 0.05192 0.01468
As2 -0.00160 -0.02205 0.00231
As3 0.00473 -0.01823 -0.01097
As4 -0.02894 0.08735 0.05059
As5 0.00392 0.00815 -0.00402
As6 -0.00229 -0.00614 -0.00460
Ag1 -0.00010 0.00099 -0.00208
Ag2 0.00072 -0.00130 0.00416
Au1 0.00008 0.00103 0.00212
Au2 0.00030 -0.00076 0.00065
Tl1 -0.00216 -0.00218 -0.00071
Tl2 0.00167 0.00767 0.00215

O3 moved by -0.01300 0.00749 0.00000
O1 -0.02672 0.03361 -0.00682
O2 -0.03628 0.00620 0.00462
O3 0.26396 -0.15293 0.00009
O4 -0.00586 0.01132 -0.01488
O5 -0.00550 0.00317 -0.00350
O6 -0.01598 -0.00070 0.01434
O7 -0.00648 0.03467 0.00874
O8 -0.03553 -0.01140 -0.01380
O9 -0.00716 0.00357 0.00086
O10 -0.00232 0.00599 0.00688
O11 0.01715 -0.00964 -0.00020
O12 -0.00512 -0.00075 -0.00993
O13 -0.00498 -0.00907 -0.00197
O14 0.00507 0.00971 0.00240
O15 -0.00700 0.00289 -0.00098
O16 -0.00288 -0.00449 0.00139
O17 0.00026 0.00072 0.00036
O18 0.00163 0.00385 0.00133
As1 -0.09013 0.03018 -0.03531
As2 -0.00288 -0.02790 0.00622
As3 0.00531 -0.01380 -0.00703
As4 -0.07436 0.06325 0.03824
As5 0.02081 0.01928 -0.00348
As6 0.01573 0.00044 0.00753
Ag1 -0.00004 -0.00080 -0.00363
Ag2 -0.00018 -0.00156 0.00354
Au1 -0.00021 0.00094 0.00616
Au2 0.00054 -0.00088 0.00147
Tl1 -0.00022 0.00148 0.00049
Tl2 -0.00062 0.00266 -0.00316

O3 moved by 0.01300 -0.00749 0.00000
O1 0.02666 -0.03243 0.00603
O2 0.03593 -0.00709 -0.00149
O3 -0.26014 0.15981 0.01581
O4 0.00494 -0.01119 0.01761
O5 0.00741 -0.00359 0.00040
O6 0.01879 0.00001 -0.01321
O7 0.00729 -0.03546 -0.01186
O8 0.03233 0.01176 0.01217
O9 0.00525 -0.00314 0.00219
O10 0.00104 -0.00588 -0.00616
O11 -0.01757 0.01022 -0.00076
O12 0.00713 0.00115 0.00687
O13 0.00672 0.00910 -0.00078
O14 -0.00442 -0.00949 -0.00072
O15 0.00445 -0.00360 -0.00059
O16 0.00110 0.00452 0.00128
O17 0.00237 0.00007 0.00116
O18 -0.00222 -0.00407 -0.00305
As1 0.08280 -0.02599 0.02752
As2 0.00402 0.02438 -0.00704
As3 -0.00669 0.01718 0.00812
As4 0.07863 -0.07433 -0.04454
As5 -0.02089 -0.01401 0.00365
As6 -0.01569 -0.00598 -0.00741
Ag1 -0.00044 0.00083 0.00142
Ag2 0.00067 0.00154 -0.00142
Au1 0.00026 0.00057 -0.00628
Au2 -0.00054 -0.00064 -0.00150
Tl1 0.00057 -0.00154 0.00293
Tl2 0.00023 -0.00274 -0.00036

O4 moved by -0.01300 0.00749 0.00000
O1 -0.00953 -0.01014 0.04665
O2 -0.00437 0.00019 0.00075
O3 -0.00423 0.01260 -0.01514
O4 0.13107 -0.15069 -0.08796
O5 -0.02674 0.02834 0.00772
O6 -0.01169 0.00192 0.00093
O7 -0.00060 0.00435 -0.00230
O8 0.00204 -0.00064 -0.00162
O9 -0.00117 0.00021 0.00112
O10 -0.00205 0.00325 0.00076
O11 -0.00724 0.03480 -0.00489
O12 -0.00268 -0.00891 0.00022
O13 -0.00033 0.00048 -0.00036
O14 0.00297 -0.00262 -0.00128
O15 -0.00323 0.00394 0.00448
O16 -0.00240 0.00290 0.00192
O17 -0.00010 -0.00103 0.00047
O18 0.00723 0.01032 0.00445
As1 -0.03931 0.02247 0.01666
As2 -0.05237 0.06413 0.03791
As3 -0.00720 0.00058 -0.00363
As4 0.01977 -0.01050 0.00462
As5 0.01118 -0.00896 -0.01010
As6 0.00199 -0.00207 -0.00299
Ag1 -0.00063 0.00644 -0.00473
Ag2 0.00070 -0.00043 0.00148
Au1 -0.00044 0.00187 0.00469
Au2 -0.00001 -0.00097 0.00068
Tl1 -0.00064 -0.00308 0.00012
Tl2 0.00000 0.00129 -0.00062

O4 moved by 0.01300 -0.00749 0.00000
O1 0.01076 0.00971 -0.04681
O2 0.00243 -0.00064 0.00235
O3 0.00484 -0.01293 0.01712
O4 -0.13020 0.14452 0.08563
O5 0.02738 -0.02773 -0.01076
O6 0.01428 -0.00281 0.00068
O7 0.00154 -0.00433 -0.00080
O8 -0.00462 0.00152 -0.00002
O9 -0.00073 0.00021 0.00193
O10 0.00087 -0.00325 -0.00007
O11 0.00657 -0.03524 0.00314
O12 0.00476 0.00945 -0.00337
O13 0.00209 -0.00046 -0.00239
O14 -0.00231 0.00279 0.00299
O15 0.00072 -0.00486 -0.00604
O16 0.00063 -0.00277 0.00084
O17 0.00276 0.00189 0.00111
O18 -0.00762 -0.01016 -0.00612
As1 0.04068 -0.01877 -0.01776
As2 0.05250 -0.06176 -0.03474
As3 0.00581 0.00283 0.00452
As4 -0.02091 0.00717 -0.00369
As5 -0.01115 0.01425 0.00984
As6 -0.00201 -0.00360 0.00308
Ag1 0.00009 -0.00637 0.00342
Ag2 -0.00024 0.00044 0.00069
Au1 0.00040 -0.00030 -0.00461
Au2 0.00004 -0.00055 -0.00072
Tl1 0.00102 0.00306 0.00342
Tl2 -0.00039 -0.00131 -0.00288

O4 moved by 0.00335 0.00000 -0.01462
O1 0.05383 0.00000 -0.08624
O2 -0.00217 -0.00047 0.00153
O3 -0.00706 0.01618 -0.00433
O4 -0.12874 0.00000 0.36534
O5 -0.00142 -0.00150 0.00399
O6 0.00205 -0.00072 0.00208
O7 -0.00010 0.00000 0.00033
O8 0.00354 0.00776 -0.00077
O9 -0.00217 0.00047 0.00153
O10 0.00023 0.00000 0.00146
O11 0.00403 -0.01541 0.00592
O12 -0.00142 0.00150 0.00399
O13 0.00245 0.00000 -0.00243
O14 -0.00706 -0.01618 -0.00433
O15 0.00354 -0.00776 -0.00077
O16 0.00027 0.00000 0.00245
O17 0.00205 0.00072 0.00208
O18 0.00403 0.01541 0.00592
As1 0.03597 0.02770 -0.09025
As2 0.03597 -0.02770 -0.09025
As3 0.00121 0.00664 -0.01115
As4 0.00121 -0.00664 -0.01115
As5 -0.00328 0.00486 -0.00254
As6 -0.00328 -0.00486 -0.00254
Ag1 0.00579 0.00000 -0.09785
Ag2 0.00059 0.00000 0.00215
Au1 -0.00173 0.00154 -0.00062
Au2 -0.00173 -0.00154 -0.00062
Tl1 0.00022 0.00000 0.00365
Tl2 0.00317 0.00000 0.00348

O4 moved by -0.00335 0.00000 0.01462
O1 -0.05541 0.00000 0.08961
O2 0.00022 0.00005 0.00146
O3 0.00779 -0.01662 0.00610
O4 0.13405 0.00000 -0.36375
O5 0.00352 0.00084 -0.00710
O6 0.00057 -0.00012 -0.00051
O7 0.00103 0.00000 -0.00349
O8 -0.00611 -0.00695 -0.00088
O9 0.00022 -0.00005 0.00146
O10 -0.00148 0.00000 -0.00077
O11 -0.00470 0.01582 -0.00757
O12 0.00352 -0.00084 -0.00710
O13 -0.00067 0.00000 -0.00036
O14 0.00779 0.01662 0.00610
O15 -0.00611 0.00695 -0.00088
O16 -0.00200 0.00000 0.00029
O17 0.00057 0.00012 -0.00051
O18 -0.00470 -0.01582 -0.00757
As1 -0.03693 -0.02974 0.09212
As2 -0.03693 0.02974 0.09212
As3 -0.00231 -0.00327 0.01228
As4 -0.00231 0.00327 0.01228
As5 0.00323 0.00070 0.00270
As6 0.00323 -0.00070 0.00270
Ag1 -0.00609 0.00000 0.08731
Ag2 -0.00012 0.00000 0.00000
Au1 0.00177 -0.00004 0.00057
Au2 0.00177 0.00004 0.00057
Tl1 0.00013 0.00000 -0.00019
Tl2 -0.00355 0.00000 -0.00697

O6 moved by 0.00335 0.00000 -0.01462
O1 0.00130 -0.00242 0.00123
O2 -0.02284 0.03127 -0.07404
O3 0.02154 0.00263 -0.00836
O4 0.00127 -0.00301 0.00308
O5 0.02222 -0.00975 0.00323
O6 -0.01908 -0.10517 0.26254
O7 0.00282 0.00711 -0.00211
O8 0.00070 0.00123 0.00190
O9 0.00006 -0.00012 0.00236
O10 -0.00037 -0.00547 0.00465
O11 -0.00614 0.00016 0.00321
O12 0.00163 0.00168 -0.00079
O13 -0.00941 -0.01300 -0.00721
O14 -0.00136 0.00268 -0.00237
O15 -0.00678 -0.00029 0.00078
O16 0.01256 0.01743 0.00621
O17 0.00140 0.00088 0.00211
O18 0.00022 0.00117 -0.00153
As1 -0.00929 0.00379 -0.01180
As2 -0.00052 -0.00083 -0.00638
As3 -0.00206 -0.00190 -0.00183
As4 0.04790 0.05893 -0.10056
As5 -0.04071 0.00683 -0.08455
As6 0.00379 -0.00410 -0.01293
Ag1 0.00009 0.00014 -0.00013
Ag2 0.00013 0.00089 0.00263
Au1 -0.00057 0.00390 0.01323
Au2 0.00009 -0.00062 0.00101
Tl1 0.00001 -0.00016 0.00419
Tl2 0.00138 0.00614 0.00223

O6 moved by -0.00335 0.00000 0.01462
O1 -0.00011 0.00242 -0.00195
O2 0.02206 -0.03301 0.07930
O3 -0.02160 -0.00287 0.01048
O4 -0.00223 0.00302 0.00004
O5 -0.02051 0.00934 -0.00606
O6 0.02395 0.11127 -0.26685
O7 -0.00184 -0.00708 -0.00108
O8 -0.00334 -0.00044 -0.00349
O9 -0.00197 0.00053 0.00067
O10 -0.00070 0.00564 -0.00405
O11 0.00551 0.00007 -0.00490
O12 0.00028 -0.00127 -0.00227
O13 0.01128 0.01308 0.00443
O14 0.00194 -0.00241 0.00398
O15 0.00417 -0.00047 -0.00239
O16 -0.01431 -0.01739 -0.00337
O17 0.00120 -0.00006 -0.00053
O18 -0.00082 -0.00138 -0.00018
As1 0.01060 -0.00038 0.01097
As2 0.00186 -0.00257 0.00555
As3 0.00073 0.00519 0.00294
As4 -0.05416 -0.06865 0.10487
As5 0.04283 -0.00123 0.08450
As6 -0.00374 -0.00119 0.01298
Ag1 -0.00057 -0.00013 -0.00205
Ag2 0.00034 -0.00084 -0.00048
Au1 0.00063 -0.00248 -0.01346
Au2 -0.00010 -0.00090 -0.00102
Tl1 0.00038 0.00015 -0.00069
Tl2 -0.00175 -0.00595 -0.00589

O6 moved by 0.00000 -0.01500 0.00000
O1 0.00102 -0.00055 -0.00033
O2 0.00955 -0.00277 0.04735
O3 0.00264 0.00461 -0.00119
O4 0.00170 -0.00088 0.00176
O5 0.01246 0.00187 0.00185
O6 0.08649 0.21409 -0.09380
O7 -0.00267 -0.00324 0.00528
O8 -0.00487 -0.00325 -0.00074
O9 0.00096 -0.00380 0.00263
O10 -0.01551 -0.04716 0.01249
O11 -0.01292 0.00180 0.00344
O12 -0.00091 -0.00260 -0.00080
O13 -0.01248 -0.01476 -0.02009
O14 0.00171 -0.00300 0.00372
O15 -0.00226 0.00341 -0.00113
O16 -0.02360 -0.02106 0.00145
O17 0.00606 -0.01191 0.00140
O18 -0.00231 -0.00329 0.00096
As1 0.00492 -0.00236 -0.00505
As2 -0.00286 0.00058 -0.00585
As3 0.00361 0.02091 -0.01262
As4 -0.04673 -0.09900 0.05451
As5 -0.00323 -0.04590 0.00651
As6 -0.00128 0.01985 0.00036
Ag1 -0.00097 0.00017 -0.00128
Ag2 0.00022 0.00098 0.00413
Au1 0.00142 0.00033 -0.00590
Au2 -0.00009 -0.00044 -0.00022
Tl1 0.00339 -0.00006 0.00353
Tl2 -0.00347 -0.00259 -0.00238

O6 moved by 0.00000 0.01500 0.00000
O1 0.00016 0.00056 -0.00038
O2 -0.01122 0.00265 -0.04391
O3 -0.00194 -0.00476 0.00288
O4 -0.00271 0.00092 0.00136
O5 -0.01079 -0.00220 -0.00498
O6 -0.07823 -0.21001 0.09049
O7 0.00366 0.00339 -0.00836
O8 0.00227 0.00408 -0.00081
O9 -0.00284 0.00422 0.00049
O10 0.01395 0.04525 -0.01171
O11 0.01186 -0.00159 -0.00512
O12 0.00282 0.00305 -0.00226
O13 0.01439 0.01492 0.01780
O14 -0.00113 0.00324 -0.00205
O15 -0.00039 -0.00426 -0.00051
O16 0.02247 0.02141 0.00120
O17 -0.00339 0.01272 0.00020
O18 0.00157 0.00297 -0.00264
As1 -0.00368 0.00559 0.00396
As2 0.00434 -0.00386 0.00499
As3 -0.00475 -0.01744 0.01335
As4 0.03998 0.09146 -0.04875
As5 0.00286 0.05129 -0.00688
As6 0.00120 -0.02529 -0.00042
Ag1 0.00051 -0.00017 -0.00089
Ag2 0.00022 -0.00101 -0.00192
Au1 -0.00140 0.00126 0.00586
Au2 0.00008 -0.00110 0.00021
Tl1 -0.00300 0.00007 0.00001
Tl2 0.00312 0.00264 -0.00122

O6 moved by -0.01300 0.00749 0.00000
O1 -0.00213 0.00419 -0.00098
O2 0.00043 0.00857 -0.04064
O3 -0.01846 -0.00267 0.01961
O4 -0.00881 0.01046 0.00047
O5 -0.04430 0.00985 -0.01109
O6 0.22399 -0.03616 0.08655
O7 0.00275 -0.00292 -0.00056
O8 -0.00651 -0.00085 -0.00060
O9 -0.00126 0.00075 0.00212
O10 0.00689 0.00814 -0.00198
O11 -0.03386 -0.01046 0.00064
O12 -0.00220 0.00031 -0.00242
O13 0.00600 0.00011 0.00095
O14 -0.00109 0.00103 -0.00006
O15 -0.00447 -0.00151 -0.00631
O16 -0.00365 -0.00979 -0.00226
O17 0.00132 0.00251 0.00113
O18 -0.00390 -0.00039 -0.00222
As1 0.02017 -0.01178 -0.00118
As2 0.01792 -0.00745 0.01268
As3 0.00089 -0.00064 0.00408
As4 -0.04226 0.02089 -0.00976
As5 -0.10676 0.01371 -0.05332
As6 -0.00132 0.00127 0.00406
Ag1 0.00107 -0.00182 -0.00029
Ag2 -0.00058 0.00097 0.00065
Au1 -0.00052 0.00276 0.00135
Au2 0.00020 -0.00084 0.00036
Tl1 0.00157 0.00312 0.00366
Tl2 -0.00113 -0.00137 -0.00465

O6 moved by 0.01300 -0.00749 0.00000
O1 0.00333 -0.00423 0.00034
O2 -0.00274 -0.00907 0.04408
O3 0.01882 0.00240 -0.01748
O4 0.00781 -0.01049 0.00266
O5 0.04807 -0.01095 0.00796
O6 -0.22880 0.03292 -0.09006
O7 -0.00176 0.00296 -0.00263
O8 0.00391 0.00168 -0.00095
O9 -0.00067 -0.00031 0.00092
O10 -0.00804 -0.00788 0.00255
O11 0.03264 0.01031 -0.00244
O12 0.00410 0.00013 -0.00065
O13 -0.00436 -0.00015 -0.00368
O14 0.00171 -0.00079 0.00175
O15 0.00171 0.00071 0.00474
O16 0.00216 0.01019 0.00503
O17 0.00126 -0.00161 0.00045
O18 0.00344 0.00024 0.00056
As1 -0.01890 0.01525 0.00017
As2 -0.01683 0.00402 -0.01392
As3 -0.00232 0.00385 -0.00301
As4 0.04128 -0.02396 0.01045
As5 0.11337 -0.00550 0.05826
As6 0.00143 -0.00682 -0.00417
Ag1 -0.00153 0.00182 -0.00185
Ag2 0.00105 -0.00098 0.00148
Au1 0.00053 -0.00124 -0.00127
Au2 -0.00020 -0.00069 -0.00035
Tl1 -0.00120 -0.00313 -0.00010
Tl2 0.00076 0.00131 0.00117

O13 moved by -0.01300 0.00749 0.00000
O1 -0.00105 0.00362 -0.00040
O2 0.00552 0.00783 0.00554
O3 -0.00140 -0.00195 -0.00047
O4 -0.00169 0.00046 0.00267
O5 -0.00086 0.00572 0.00599
O6 0.00396 -0.00458 -0.00111
O7 -0.00104 0.00284 -0.00089
O8 -0.00392 -0.00902 0.00172
O9 -0.00670 0.02909 0.00248
O10 -0.00206 0.00442 -0.00044
O11 -0.00076 -0.00173 -0.00335
O12 0.00396 -0.00109 -0.00024
O13 0.14975 -0.14680 -0.08978
O14 -0.01207 0.00236 0.00080
O15 -0.02697 0.02960 0.01393
O16 -0.00838 -0.00961 0.04417
O17 -0.00445 0.01957 -0.01663
O18 -0.00579 0.00149 -0.00098
As1 0.00178 0.00328 -0.00334
As2 0.01452 -0.01455 -0.01034
As3 0.01894 -0.00981 0.00131
As4 -0.00450 -0.00188 -0.00236
As5 -0.06371 0.06774 0.04510
As6 -0.04465 0.01966 0.01531
Ag1 0.00047 -0.00070 -0.00028
Ag2 0.00106 -0.00090 0.00164
Au1 0.00002 0.00126 -0.00053
Au2 -0.00061 -0.00007 -0.00474
Tl1 -0.00388 0.00147 -0.00123
Tl2 -0.00549 0.00227 -0.00356

O13 moved by 0.01300 -0.00749 0.00000
O1 0.00225 -0.00379 -0.00030
O2 -0.00760 -0.00861 -0.00247
O3 0.00193 0.00169 0.00214
O4 0.00073 -0.00047 0.00045
O5 0.00270 -0.00609 -0.00911
O6 -0.00137 0.00389 0.00270
O7 0.00198 -0.00282 -0.00223
O8 0.00116 0.00969 -0.00316
O9 0.00481 -0.02803 0.00066
O10 0.00088 -0.00442 0.00111
O11 0.00015 0.00197 0.00169
O12 -0.00207 0.00143 -0.00273
O13 -0.14947 0.15333 0.09177
O14 0.01266 -0.00206 0.00086
O15 0.02561 -0.03154 -0.01576
O16 0.00636 0.01001 -0.04183
O17 0.00699 -0.01855 0.01776
O18 0.00522 -0.00169 -0.00079
As1 -0.00044 0.00029 0.00228
As2 -0.01326 0.01134 0.00963
As3 -0.02032 0.01312 -0.00026
As4 0.00328 -0.00154 0.00345
As5 0.06506 -0.06840 -0.04975
As6 0.04438 -0.02539 -0.01494
Ag1 -0.00092 0.00072 -0.00190
Ag2 -0.00060 0.00089 0.00052
Au1 -0.00004 0.00025 0.00050
Au2 0.00061 -0.00143 0.00470
Tl1 0.00434 -0.00149 0.00487
Tl2 0.00498 -0.00227 0.00014

O13 moved by 0.00335 0.00000 -0.01462
O1 0.00169 0.00000 0.00109
O2 0.00291 0.01450 0.00418
O3 0.00109 -0.00018 0.00113
O4 0.00097 0.00000 0.00053
O5 0.00517 -0.00814 -0.00489
O6 -0.00637 -0.01594 -0.00440
O7 0.00150 0.00000 -0.00052
O8 -0.00174 0.00555 0.00093
O9 0.00291 -0.01450 0.00418
O10 -0.00132 0.00000 0.00145
O11 -0.00097 -0.00202 -0.00253
O12 0.00517 0.00814 -0.00489
O13 -0.14313 0.00000 0.30460
O14 0.00109 0.00018 0.00113
O15 -0.00174 -0.00555 0.00093
O16 0.05065 0.00000 -0.08674
O17 -0.00637 0.01594 -0.00440
O18 -0.00097 0.00202 -0.00253
As1 -0.00503 -0.00238 -0.00098
As2 -0.00503 0.00238 -0.00098
As3 0.00070 -0.00351 -0.01014
As4 0.00070 0.00351 -0.01014
As5 0.04879 -0.04090 -0.10569
As6 0.04879 0.04090 -0.10569
Ag1 -0.00081 0.00000 -0.00106
Ag2 0.00065 0.00000 0.00219
Au1 0.00051 0.00238 0.00323
Au2 0.00051 -0.00238 0.00323
Tl1 -0.00854 0.00000 0.01110
Tl2 0.00822 0.00000 0.00566

O13 moved by -0.00335 0.00000 0.01462
O1 -0.00053 0.00000 -0.00180
O2 -0.00477 -0.01484 -0.00119
O3 -0.00052 -0.00006 0.00054
O4 -0.00194 0.00000 0.00265
O5 -0.00327 0.00771 0.00190
O6 0.00891 0.01500 0.00600
O7 -0.00051 0.00000 -0.00262
O8 -0.00110 -0.00500 -0.00233
O9 -0.00477 0.01484 -0.00119
O10 0.00015 0.00000 -0.00070
O11 0.00036 0.00229 0.00091
O12 -0.00327 -0.00771 0.00190
O13 0.13839 0.00000 -0.29710
O14 -0.00052 0.00006 0.00054
O15 -0.00110 0.00500 -0.00233
O16 -0.04998 0.00000 0.08583
O17 0.00891 -0.01500 0.00600
O18 0.00036 -0.00229 0.00091
As1 0.00641 0.00587 -0.00018
As2 0.00641 -0.00587 -0.00018
As3 -0.00211 0.00699 0.01104
As4 -0.00211 -0.00699 0.01104
As5 -0.04634 0.04011 0.10216
As6 -0.04634 -0.04011 0.10216
Ag1 0.00040 0.00000 -0.00108
Ag2 -0.00023 0.00000 -0.00003
Au1 -0.00051 -0.00088 -0.00320
Au2 -0.00051 0.00088 -0.00320
Tl1 0.00902 0.00000 -0.00744
Tl2 -0.00890 0.00000 -0.00904

As1 moved by 0.00335 0.00000 -0.01462
O1 0.04311 -0.01919 -0.08755
O2 0.00551 -0.00267 -0.00183
O3 -0.02042 -0.01511 -0.08949
O4 0.04253 0.02360 -0.08982
O5 0.00709 -0.00443 -0.01146
O6 -0.00760 -0.00575 -0.01039
O7 -0.00128 -0.00207 -0.01407
O8 0.03051 0.05756 -0.10547
O9 -0.01342 0.00513 -0.00325
O10 -0.01001 0.00976 -0.00332
O11 0.03463 -0.06099 -0.11445
O12 0.00562 0.01974 -0.06783
O13 -0.00829 -0.00990 -0.00256
O14 0.00682 0.00331 -0.01043
O15 -0.00556 0.01321 -0.00383
O16 -0.00408 -0.00169 -0.01027
O17 0.00917 0.00489 -0.00308
O18 -0.00315 -0.01261 -0.00480
As1 -0.16224 0.00376 0.44717
As2 -0.04574 -0.00273 0.08922
As3 0.00387 -0.00184 0.02379
As4 0.04411 0.01187 0.08680
As5 0.00628 0.00797 0.02012
As6 0.04636 -0.01689 0.07643
Ag1 0.00651 0.00019 -0.04425
Ag2 0.00005 0.00155 -0.00380
Au1 -0.00020 0.00185 -0.00451
Au2 -0.00372 0.00047 -0.02110
Tl1 -0.00326 -0.00419 -0.02243
Tl2 -0.00319 -0.00479 -0.01354

As1 moved by -0.00335 0.00000 0.01462
O1 -0.04390 0.02343 0.08963
O2 -0.00738 0.00223 0.00487
O3 0.02273 0.01482 0.09198
O4 -0.04155 -0.01928 0.09002
O5 -0.00524 0.00399 0.00836
O6 0.01016 0.00496 0.01189
O7 0.00220 0.00199 0.01097
O8 -0.03753 -0.06246 0.10777
O9 0.01156 -0.00465 0.00633
O10 0.00887 -0.00979 0.00402
O11 -0.03094 0.05523 0.10828
O12 -0.00455 -0.01926 0.06392
O13 0.00997 0.00983 -0.00020
O14 -0.00618 -0.00310 0.01214
O15 0.00295 -0.01398 0.00224
O16 0.00236 0.00163 0.01302
O17 -0.00663 -0.00407 0.00469
O18 0.00256 0.01242 0.00314
As1 0.16319 0.00238 -0.44738
As2 0.04705 -0.00046 -0.09019
As3 -0.00516 0.00520 -0.02288
As4 -0.04546 -0.01518 -0.08546
As5 -0.00625 -0.00246 -0.02005
As6 -0.04646 0.01134 -0.07670
Ag1 -0.00698 0.00024 0.04209
Ag2 0.00041 -0.00155 0.00597
Au1 0.00020 -0.00031 0.00450
Au2 0.00351 -0.00205 0.02111
Tl1 0.00364 0.00413 0.02592
Tl2 0.00285 0.00479 0.00999

As1 moved by 0.00000 -0.01500 0.00000
O1 0.02621 -0.08238 -0.02229
O2 -0.00686 0.00203 -0.00279
O3 0.00332 -0.05020 -0.01165
O4 -0.02325 -0.08005 0.02275
O5 -0.01572 0.01718 -0.00575
O6 -0.01656 -0.00437 -0.00123
O7 -0.00405 0.00996 -0.00766
O8 -0.03273 -0.09715 0.06049
O9 0.01493 -0.00414 0.00195
O10 -0.00714 0.01075 0.00097
O11 0.02871 -0.09338 -0.05809
O12 0.00071 -0.03926 0.01727
O13 0.00917 0.01141 -0.00370
O14 0.01867 0.02043 0.00340
O15 -0.00975 0.01884 0.00089
O16 0.00571 0.01164 0.00824
O17 0.00658 0.00261 0.00113
O18 0.00608 0.01992 -0.00352
As1 -0.01128 0.57759 -0.00242
As2 0.00111 -0.16190 0.00078
As3 -0.01937 -0.02769 -0.00030
As4 0.10300 -0.01430 0.03808
As5 0.01595 -0.02522 0.00118
As6 -0.08956 -0.01481 -0.03237
Ag1 0.00114 0.00830 -0.00118
Ag2 0.00252 -0.00172 0.00168
Au1 0.00187 0.00082 0.00481
Au2 0.00080 -0.00217 -0.00407
Tl1 -0.00369 -0.01658 -0.00316
Tl2 -0.00653 0.00386 -0.00340

As1 moved by 0.00000 0.01500 0.00000
O1 -0.02859 0.08982 0.02706
O2 0.00502 -0.00250 0.00583
O3 -0.00370 0.05015 0.01271
O4 0.02564 0.08734 -0.02506
O5 0.01768 -0.01775 0.00272
O6 0.01922 0.00358 0.00270
O7 0.00485 -0.00999 0.00456
O8 0.02538 0.09331 -0.05708
O9 -0.01687 0.00460 0.00107
O10 0.00600 -0.01083 -0.00023
O11 -0.02498 0.08891 0.05123
O12 0.00194 0.03973 -0.01993
O13 -0.00749 -0.01151 0.00093
O14 -0.01816 -0.02037 -0.00169
O15 0.00717 -0.01951 -0.00250
O16 -0.00732 -0.01166 -0.00553
O17 -0.00410 -0.00184 0.00046
O18 -0.00668 -0.02000 0.00190
As1 0.01339 -0.58349 0.00181
As2 0.00014 0.16184 -0.00177
As3 0.01833 0.03107 0.00111
As4 -0.10337 0.01133 -0.03699
As5 -0.01613 0.03071 -0.00102
As6 0.08872 0.00962 0.03230
Ag1 -0.00163 -0.00827 -0.00098
Ag2 -0.00205 0.00173 0.00052
Au1 -0.00182 0.00066 -0.00487
Au2 -0.00076 0.00065 0.00428
Tl1 0.00408 0.01658 0.00660
Tl2 0.00609 -0.00391 -0.00013

As1 moved by -0.01300 0.00749 0.00000
O1 -0.06277 0.06204 0.03992
O2 0.01625 -0.00296 0.00794
O3 -0.08296 0.02590 -0.03442
O4 -0.03467 0.03045 0.01176
O5 0.00689 -0.00754 0.00377
O6 0.03179 0.00531 -0.00214
O7 0.00953 -0.02818 0.00464
O8 -0.04975 0.01082 0.00034
O9 0.00672 -0.00063 0.00575
O10 0.01104 -0.01585 -0.00208
O11 -0.07214 0.06860 0.04217
O12 -0.05527 0.02181 -0.01806
O13 0.00418 0.00532 -0.00360
O14 -0.01119 -0.01204 0.00189
O15 0.00660 -0.01356 -0.00205
O16 0.00373 0.01456 0.00095
O17 0.01416 0.00242 0.00315
O18 -0.00020 -0.00531 -0.00068
As1 0.48884 -0.29628 -0.03248
As2 0.03279 0.07898 -0.03504
As3 -0.01807 0.03256 -0.00137
As4 -0.16431 0.09310 -0.00448
As5 -0.03131 0.00123 -0.00211
As6 -0.04963 -0.07341 0.02991
Ag1 0.00037 -0.00370 0.01447
Ag2 -0.00303 0.00593 -0.00187
Au1 -0.00164 0.00161 -0.00616
Au2 0.00038 0.00481 -0.02442
Tl1 0.00761 0.00838 0.01975
Tl2 -0.00394 -0.01440 -0.01546

As1 moved by 0.01300 -0.00749 0.00000
O1 0.06171 -0.05621 -0.03611
O2 -0.01807 0.00245 -0.00496
O3 0.09188 -0.02696 0.04271
O4 0.03340 -0.03147 -0.00802
O5 -0.00508 0.00703 -0.00683
O6 -0.02944 -0.00611 0.00364
O7 -0.00874 0.02837 -0.00775
O8 0.04807 -0.00925 -0.00252
O9 -0.00858 0.00116 -0.00282
O10 -0.01213 0.01583 0.00284
O11 0.07692 -0.07583 -0.05098
O12 0.05285 -0.02179 0.01162
O13 -0.00250 -0.00540 0.00082
O14 0.01180 0.01230 -0.00013
O15 -0.00924 0.01284 0.00043
O16 -0.00550 -0.01462 0.00172
O17 -0.01167 -0.00161 -0.00154
O18 -0.00038 0.00518 -0.00098
As1 -0.49890 0.30491 0.03082
As2 -0.03087 -0.08180 0.03398
As3 0.01679 -0.02944 0.00220
As4 0.16672 -0.09855 0.00560
As5 0.03148 0.00442 0.00230
As6 0.04944 0.06712 -0.02981
Ag1 -0.00081 0.00373 -0.01652
Ag2 0.00350 -0.00594 0.00407
Au1 0.00166 -0.00010 0.00612
Au2 -0.00060 -0.00634 0.02445
Tl1 -0.00724 -0.00835 -0.01626
Tl2 0.00354 0.01442 0.01189

As5 moved by -0.01300 0.00749 0.00000
O1 0.00862 -0.02587 0.00279
O2 -0.04017 0.02039 -0.02603
O3 0.01120 -0.00070 -0.00408
O4 0.00973 -0.01339 -0.00003
O5 -0.04340 0.03638 -0.00855
O6 -0.10517 0.02026 -0.06466
O7 0.00345 0.00249 -0.00272
O8 -0.01209 -0.01191 0.00087
O9 0.00420 -0.01025 -0.00217
O10 0.00310 0.01629 -0.00193
O11 0.01362 0.00030 0.00198
O12 -0.00010 -0.00543 -0.00032
O13 -0.06774 0.06554 0.04865
O14 0.01999 -0.00353 0.00464
O15 -0.11601 0.02579 -0.05968
O16 -0.04240 0.02754 0.01373
O17 0.00809 -0.00984 0.00494
O18 0.02653 0.00600 -0.00564
As1 -0.01381 0.02946 -0.00098
As2 -0.13593 0.08078 0.00188
As3 -0.03292 0.00184 0.00141
As4 -0.05080 -0.07326 0.03758
As5 0.50681 -0.26705 0.06030
As6 0.03671 0.08921 -0.03256
Ag1 -0.00248 0.00512 -0.00402
Ag2 0.00114 -0.00187 -0.00108
Au1 0.01056 0.00062 0.03734
Au2 0.00027 0.00052 0.00287
Tl1 0.00600 -0.01199 0.00124
Tl2 -0.00697 0.00655 -0.00579

As5 moved by 0.01300 -0.00749 0.00000
O1 -0.00755 0.02603 -0.00346
O2 0.03860 -0.02013 0.02856
O3 -0.01056 0.00060 0.00578
O4 -0.01056 0.01334 0.00324
O5 0.04866 -0.04128 0.00178
O6 0.10115 -0.02292 0.06114
O7 -0.00259 -0.00256 -0.00045
O8 0.00955 0.01277 -0.00235
O9 -0.00616 0.01077 0.00517
O10 -0.00428 -0.01634 0.00255
O11 -0.01433 -0.00008 -0.00365
O12 0.00202 0.00593 -0.00269
O13 0.06738 -0.05959 -0.04642
O14 -0.01929 0.00368 -0.00301
O15 0.12415 -0.02801 0.06570
O16 0.04029 -0.02852 -0.01037
O17 -0.00559 0.01055 -0.00340
O18 -0.02732 -0.00620 0.00394
As1 0.01502 -0.02627 -0.00017
As2 0.14021 -0.08591 -0.00290
As3 0.03178 0.00171 -0.00024
As4 0.04928 0.06902 -0.03647
As5 -0.51530 0.27651 -0.06386
As6 -0.03595 -0.09409 0.03250
Ag1 0.00201 -0.00512 0.00188
Ag2 -0.00066 0.00190 0.00324
Au1 -0.01060 0.00078 -0.03765
Au2 -0.00027 -0.00203 -0.00288
Tl1 -0.00569 0.01198 0.00222
Tl2 0.00662 -0.00653 0.00229

As5 moved by 0.00335 0.00000 -0.01462
O1 0.00002 -0.00361 -0.00923
O2 -0.00210 0.01847 -0.05448
O3 -0.00629 0.00474 -0.00809
O4 -0.00947 0.00880 -0.00237
O5 0.00227 -0.02257 -0.06102
O6 -0.02929 0.00675 -0.08098
O7 -0.00855 -0.00884 -0.00551
O8 0.00409 0.00106 -0.01336
O9 -0.00378 0.01037 -0.00002
O10 -0.00113 0.00354 -0.00854
O11 0.00630 0.00405 -0.00300
O12 -0.00186 -0.00988 -0.00307
O13 0.04896 -0.03323 -0.10310
O14 0.00696 -0.00385 -0.00132
O15 -0.03103 -0.00766 -0.08275
O16 0.04950 0.03872 -0.10401
O17 0.00663 -0.00026 -0.01182
O18 -0.00690 -0.00494 -0.00984
As1 0.00479 -0.00082 0.01909
As2 0.04033 0.00993 0.07472
As3 0.00354 0.00420 0.02011
As4 0.03901 -0.01326 0.07532
As5 -0.06215 0.00124 0.41928
As6 -0.04599 -0.00280 0.09391
Ag1 -0.00044 0.00093 -0.00544
Ag2 0.00000 -0.00094 -0.00327
Au1 -0.00347 0.00049 -0.06756
Au2 -0.00088 -0.00076 -0.00798
Tl1 0.00068 -0.00328 -0.02601
Tl2 0.00021 0.00340 -0.02964

Ag1 moved by -0.01300 0.00749 0.00000
O1 0.00007 0.00651 0.00117
O2 -0.00016 -0.00063 0.00169
O3 0.00123 0.00019 0.00031
O4 -0.00079 0.00636 0.00667
O5 0.00080 0.00021 -0.00095
O6 0.00324 -0.00114 0.00147
O7 0.00095 -0.00042 -0.00113
O8 -0.00298 -0.00012 -0.00171
O9 -0.00130 0.00057 0.00136
O10 -0.00031 -0.00028 0.00019
O11 -0.00042 -0.00096 0.00014
O12 0.00029 0.00030 -0.00166
O13 0.00156 -0.00072 -0.00174
O14 -0.00028 0.00079 0.00029
O15 -0.00130 -0.00089 -0.00043
O16 -0.00006 -0.00090 0.00195
O17 0.00124 0.00096 0.00114
O18 -0.00148 -0.00031 -0.00201
As1 0.00164 -0.00090 0.00571
As2 0.00223 -0.00736 0.00588
As3 0.00012 0.00052 0.00131
As4 -0.00573 0.00115 -0.00163
As5 -0.00266 0.00711 -0.00129
As6 0.00137 -0.00382 0.00059
Ag1 0.04899 -0.01297 -0.01822
Ag2 -0.00033 -0.00015 0.00096
Au1 -0.02031 0.01450 -0.00016
Au2 -0.00927 -0.00874 -0.00008
Tl1 0.00063 0.00218 0.00217
Tl2 -0.01696 -0.00103 -0.00198

Ag1 moved by 0.01300 -0.00749 0.00000
O1 0.00108 -0.00650 -0.00173
O2 -0.00173 0.00020 0.00139
O3 -0.00053 -0.00053 0.00139
O4 -0.00008 -0.00644 -0.00368
O5 0.00106 -0.00059 -0.00218
O6 -0.00062 0.00030 0.00013
O7 0.00002 0.00045 -0.00198
O8 0.00035 0.00088 0.00012
O9 -0.00060 -0.00014 0.00173
O10 -0.00087 0.00030 0.00050
O11 -0.00013 0.00115 -0.00185
O12 0.00156 0.00006 -0.00148
O13 0.00017 0.00070 -0.00099
O14 0.00097 -0.00045 0.00142
O15 -0.00137 0.00011 -0.00115
O16 -0.00172 0.00088 0.00078
O17 0.00138 -0.00014 0.00044
O18 0.00089 0.00014 0.00033
As1 -0.00044 0.00497 -0.00676
As2 -0.00082 0.00330 -0.00676
As3 -0.00148 0.00275 -0.00032
As4 0.00436 -0.00453 0.00260
As5 0.00272 -0.00159 0.00130
As6 -0.00132 -0.00159 -0.00060
Ag1 -0.04862 0.01216 0.01609
Ag2 0.00078 0.00014 0.00120
Au1 0.01866 -0.01189 0.00020
Au2 0.00905 0.00691 0.00010
Tl1 -0.00023 -0.00217 0.00137
Tl2 0.01752 0.00115 -0.00162

Ag1 moved by 0.00335 0.00000 -0.01462
O1 -0.00321 0.00000 -0.09788
O2 -0.00042 -0.00045 0.00214
O3 -0.00202 0.00092 0.00465
O4 -0.00498 0.00000 -0.08906
O5 -0.00091 0.00099 0.00093
O6 0.00182 -0.00044 0.00180
O7 0.00080 0.00000 -0.00050
O8 0.00016 0.00339 0.00112
O9 -0.00042 0.00045 0.00214
O10 0.00022 0.00000 0.00085
O11 0.00091 -0.00278 0.00146
O12 -0.00091 -0.00099 0.00093
O13 0.00162 0.00000 -0.00107
O14 -0.00202 -0.00092 0.00465
O15 0.00016 -0.00339 0.00112
O16 -0.00045 0.00000 0.00250
O17 0.00182 0.00044 0.00180
O18 0.00091 0.00278 0.00146
As1 0.01769 0.00094 -0.04130
As2 0.01769 -0.00094 -0.04130
As3 -0.00308 0.00165 -0.00492
As4 -0.00308 -0.00165 -0.00492
As5 -0.00272 0.00284 -0.00493
As6 -0.00272 -0.00284 -0.00493
Ag1 -0.03220 0.00000 0.24800
Ag2 0.00024 0.00000 0.00149
Au1 0.00449 -0.00256 0.00407
Au2 0.00449 0.00256 0.00407
Tl1 0.00043 0.00000 0.00382
Tl2 0.00567 0.00000 0.00188

Ag1 moved by -0.00335 0.00000 0.01462
O1 0.00448 0.00000 0.08849
O2 -0.00151 0.00002 0.00088
O3 0.00259 -0.00112 -0.00297
O4 0.00396 0.00000 0.10090
O5 0.00284 -0.00146 -0.00396
O6 0.00076 -0.00039 -0.00022
O7 0.00015 0.00000 -0.00264
O8 -0.00273 -0.00251 -0.00271
O9 -0.00151 -0.00002 0.00088
O10 -0.00143 0.00000 -0.00014
O11 -0.00152 0.00306 -0.00310
O12 0.00284 0.00146 -0.00396
O13 0.00016 0.00000 -0.00171
O14 0.00259 0.00112 -0.00297
O15 -0.00273 0.00251 -0.00271
O16 -0.00129 0.00000 0.00029
O17 0.00076 0.00039 -0.00022
O18 -0.00152 -0.00306 -0.00310
As1 -0.01642 0.00176 0.04031
As2 -0.01642 -0.00176 0.04031
As3 0.00187 0.00176 0.00590
As4 0.00187 -0.00176 0.00590
As5 0.00268 0.00272 0.00493
As6 0.00268 -0.00272 0.00493
Ag1 0.03167 0.00000 -0.25004
Ag2 0.00023 0.00000 0.00068
Au1 -0.00452 0.00410 -0.00418
Au2 -0.00452 -0.00410 -0.00418
Tl1 -0.00007 0.00000 -0.00031
Tl2 -0.00596 0.00000 -0.00532

Au1 moved by -0.01300 0.00749 0.00000
O1 -0.00041 0.00100 0.00005
O2 -0.02969 -0.00091 -0.00085
O3 -0.00005 -0.00003 0.00028
O4 -0.00106 0.00076 -0.00053
O5 -0.04014 0.02059 -0.01125
O6 0.00037 0.00114 -0.00171
O7 0.00061 0.00008 -0.00265
O8 -0.00119 0.00018 -0.00076
O9 -0.00090 0.00067 0.00255
O10 -0.00034 0.00064 0.00161
O11 0.00015 -0.00015 -0.00044
O12 0.00090 0.00046 -0.00258
O13 0.00064 0.00008 -0.00182
O14 0.00062 0.00038 0.00055
O15 -0.00004 -0.00132 0.00075
O16 -0.00122 0.00120 0.00259
O17 0.00152 0.00032 0.00099
O18 -0.00051 0.00009 -0.00149
As1 -0.00061 0.00321 -0.00150
As2 0.00408 -0.00153 -0.00226
As3 -0.00087 0.00006 0.00080
As4 -0.00233 -0.00033 -0.00378
As5 0.01062 0.00238 -0.00059
As6 0.00027 -0.00151 -0.00072
Ag1 -0.01978 0.01112 -0.00006
Ag2 -0.00812 -0.00640 0.00149
Au1 0.08996 -0.03943 0.02057
Au2 0.00089 0.00368 0.00021
Tl1 0.00040 -0.00092 0.00176
Tl2 -0.00374 0.00448 -0.00119

Au1 moved by 0.01300 -0.00749 0.00000
O1 0.00165 -0.00107 -0.00068
O2 0.02761 0.00060 0.00351
O3 0.00056 -0.00017 0.00136
O4 0.00014 -0.00079 0.00366
O5 0.04212 -0.02091 0.00870
O6 0.00205 -0.00176 0.00300
O7 0.00031 -0.00011 -0.00042
O8 -0.00140 0.00066 -0.00082
O9 -0.00101 -0.00024 0.00055
O10 -0.00089 -0.00070 -0.00101
O11 -0.00076 0.00039 -0.00124
O12 0.00102 -0.00003 -0.00051
O13 0.00112 0.00001 -0.00094
O14 0.00000 -0.00017 0.00114
O15 -0.00244 0.00066 -0.00200
O16 -0.00054 -0.00110 0.00017
O17 0.00110 0.00051 0.00059
O18 -0.00001 -0.00031 -0.00017
As1 0.00188 0.00009 0.00054
As2 -0.00328 -0.00159 0.00120
As3 -0.00044 0.00334 0.00014
As4 0.00153 -0.00308 0.00483
As5 -0.01056 0.00254 0.00074
As6 -0.00028 -0.00406 0.00072
Ag1 0.02099 -0.01215 -0.00214
Ag2 0.00839 0.00614 0.00068
Au1 -0.09107 0.04201 -0.02075
Au2 -0.00096 -0.00536 -0.00021
Tl1 -0.00006 0.00086 0.00177
Tl2 0.00321 -0.00422 -0.00236

Au1 moved by 0.00335 0.00000 -0.01462
O1 0.00232 -0.00320 0.00270
O2 -0.00007 0.00024 -0.15424
O3 0.00617 -0.00218 0.00334
O4 0.00258 -0.00395 0.00207
O5 0.00361 -0.00042 -0.14397
O6 -0.00063 -0.00641 0.01380
O7 0.00355 0.00394 -0.00105
O8 -0.00106 0.00022 0.00025
O9 -0.00089 0.00068 0.00135
O10 0.00113 0.00316 0.00339
O11 0.00091 -0.00046 0.00077
O12 0.00102 -0.00025 -0.00168
O13 -0.00200 -0.00397 0.00106
O14 0.00149 0.00070 0.00242
O15 -0.00312 0.00568 0.01231
O16 -0.00374 0.00395 0.00382
O17 0.00154 0.00060 0.00184
O18 0.00556 0.00196 0.00162
As1 -0.00336 0.00597 -0.00587
As2 -0.02927 0.00256 -0.02746
As3 -0.00464 -0.00264 -0.00489
As4 -0.03084 -0.00593 -0.02687
As5 0.03946 0.00298 -0.05773
As6 0.00317 -0.00272 -0.00705
Ag1 0.00331 -0.00223 0.00285
Ag2 0.00377 0.00220 0.00496
Au1 -0.00010 0.00023 0.36390
Au2 0.00000 -0.00079 0.00346
Tl1 0.00028 -0.00034 0.00421
Tl2 -0.00014 0.00043 0.00069

Tl1 moved by -0.01300 0.00749 0.00000
O1 0.00018 -0.00245 0.00008
O2 -0.00134 0.00106 0.00112
O3 -0.00040 0.00086 0.00114
O4 -0.00131 -0.00305 0.00140
O5 -0.00118 -0.00006 -0.00283
O6 0.00252 0.00239 0.00098
O7 0.00070 0.00128 0.00143
O8 -0.00238 -0.00113 -0.00276
O9 0.00103 -0.00093 0.00129
O10 0.00022 0.00121 -0.00103
O11 -0.00099 0.00233 0.00084
O12 0.00072 -0.00096 0.00050
O13 -0.00329 0.00147 -0.01025
O14 0.00257 -0.00300 0.00476
O15 -0.00543 0.00372 0.00271
O16 -0.00623 0.00226 0.00794
O17 0.00606 -0.00232 0.00164
O18 -0.00224 0.00512 -0.00793
As1 0.00611 0.00651 -0.00017
As2 0.00614 0.00995 -0.00441
As3 -0.01469 0.00523 -0.00784
As4 -0.00041 -0.00907 0.00030
As5 0.00486 -0.01094 0.00324
As6 -0.00577 0.00550 -0.00263
Ag1 0.00020 0.00216 -0.00076
Ag2 -0.01651 -0.00104 0.00226
Au1 -0.00009 -0.00071 0.00023
Au2 -0.00324 0.00435 -0.00087
Tl1 0.04137 -0.01965 0.01316
Tl2 -0.00717 -0.00012 -0.00355

Tl1 moved by 0.01300 -0.00749 0.00000
O1 0.00102 0.00248 -0.00076
O2 -0.00057 -0.00148 0.00195
O3 0.00103 -0.00106 0.00060
O4 0.00035 0.00309 0.00171
O5 0.00309 -0.00038 -0.00025
O6 0.00011 -0.00321 0.00059
O7 0.00031 -0.00132 -0.00464
O8 -0.00025 0.00198 0.00114
O9 -0.00298 0.00137 0.00172
O10 -0.00136 -0.00124 0.00183
O11 0.00040 -0.00214 -0.00256
O12 0.00115 0.00143 -0.00353
O13 0.00493 -0.00150 0.00724
O14 -0.00197 0.00324 -0.00308
O15 0.00280 -0.00459 -0.00438
O16 0.00424 -0.00228 -0.00489
O17 -0.00348 0.00315 -0.00006
O18 0.00166 -0.00556 0.00659
As1 -0.00476 -0.00331 -0.00079
As2 -0.00494 -0.01335 0.00345
As3 0.01347 -0.00183 0.00890
As4 -0.00100 0.00575 0.00063
As5 -0.00486 0.01644 -0.00319
As6 0.00585 -0.01100 0.00269
Ag1 -0.00066 -0.00218 -0.00140
Ag2 0.01797 0.00114 -0.00017
Au1 0.00014 0.00227 -0.00023
Au2 0.00303 -0.00554 0.00084
Tl1 -0.04136 0.01956 -0.00991
Tl2 0.00664 0.00008 -0.00001

Tl1 moved by 0.00335 0.00000 -0.01462
O1 -0.00128 0.00000 0.00157
O2 0.00191 0.00123 0.00361
O3 0.00009 0.00176 0.00786
O4 -0.00212 0.00000 0.00310
O5 0.00008 -0.00031 0.00361
O6 0.00364 0.00062 0.00380
O7 0.00167 0.00000 0.00312
O8 -0.00422 0.00063 0.00213
O9 0.00191 -0.00123 0.00361
O10 0.00267 0.00000 0.00262
O11 -0.00358 -0.00298 -0.00161
O12 0.00008 0.00031 0.00361
O13 -0.00149 0.00000 0.00930
O14 0.00009 -0.00176 0.00786
O15 -0.00422 -0.00063 0.00213
O16 -0.00173 0.00000 0.00678
O17 0.00364 -0.00062 0.00380
O18 -0.00358 0.00298 -0.00161
As1 0.01680 -0.00206 -0.02022
As2 0.01680 0.00206 -0.02022
As3 -0.01507 0.00192 -0.01388
As4 -0.01507 -0.00192 -0.01388
As5 -0.00262 0.00188 -0.02855
As6 -0.00262 -0.00188 -0.02855
Ag1 0.00010 0.00000 0.00100
Ag2 0.00445 0.00000 0.00435
Au1 0.00073 0.00216 0.00258
Au2 0.00073 -0.00216 0.00258
Tl1 0.00258 0.00000 0.04782
Tl2 -0.00039 0.00000 0.00167

Tl1 moved by -0.00335 0.00000 0.01462
O1 0.00246 0.00000 -0.00226
O2 -0.00377 -0.00159 -0.00060
O3 0.00047 -0.00199 -0.00619
O4 0.00117 0.00000 0.00004
O5 0.00187 -0.00002 -0.00650
O6 -0.00102 -0.00138 -0.00222
O7 -0.00077 0.00000 -0.00636
O8 0.00164 0.00027 -0.00392
O9 -0.00377 0.00159 -0.00060
O10 -0.00390 0.00000 -0.00180
O11 0.00312 0.00355 0.00029
O12 0.00187 0.00002 -0.00650
O13 0.00325 0.00000 -0.01218
O14 0.00047 0.00199 -0.00619
O15 0.00164 -0.00027 -0.00392
O16 -0.00028 0.00000 -0.00366
O17 -0.00102 0.00138 -0.00222
O18 0.00312 -0.00355 0.00029
As1 -0.01540 0.00572 0.01917
As2 -0.01540 -0.00572 0.01917
As3 0.01398 0.00155 0.01492
As4 0.01398 -0.00155 0.01492
As5 0.00222 0.00315 0.02841
As6 0.00222 -0.00315 0.02841
Ag1 -0.00058 0.00000 -0.00316
Ag2 -0.00402 0.00000 -0.00212
Au1 -0.00075 -0.00064 -0.00264
Au2 -0.00075 0.00064 -0.00264
Tl1 -0.00203 0.00000 -0.04471
Tl2 0.00003 0.00000 -0.00519
```

### The stretched cell

Its vectors, as rows in Å, are:

```
 1.4469   0.0000  -6.2729
 0.0000  -8.4847   0.0000
-7.3605   4.2424   0.0098
```

It returned this stress in GPa, positive in tension:

```
1.2908  0.0000  0.0063
0.0000  1.2905  0.0000
0.0063  0.0000  1.2769
```

So its pressure is -1.2860 GPa from the relaxed cell's -0.0001, at a volume +1.20% from it. The largest force left on an atom is 2.5 meV/Å. Its displaced cells returned these forces in eV/Å, with the shifts in Å:

```
at rest
O1 0.00054 0.00000 -0.00054
O2 -0.00095 -0.00032 0.00118
O3 0.00033 -0.00001 0.00095
O4 -0.00041 0.00000 0.00169
O5 0.00095 -0.00032 -0.00118
O6 0.00123 -0.00025 0.00061
O7 0.00041 0.00000 -0.00169
O8 -0.00123 0.00025 -0.00061
O9 -0.00095 0.00032 0.00118
O10 -0.00054 0.00000 0.00054
O11 -0.00033 0.00001 -0.00095
O12 0.00095 0.00032 -0.00118
O13 0.00079 0.00000 -0.00126
O14 0.00033 0.00001 0.00095
O15 -0.00123 -0.00025 -0.00061
O16 -0.00079 0.00000 0.00126
O17 0.00123 0.00025 0.00061
O18 -0.00033 -0.00001 -0.00095
As1 0.00074 0.00163 -0.00044
As2 0.00074 -0.00163 -0.00044
As3 -0.00074 0.00163 0.00044
As4 -0.00074 -0.00163 0.00044
As5 0.00000 0.00253 0.00000
As6 0.00000 -0.00253 0.00000
Ag1 -0.00022 0.00000 -0.00101
Ag2 0.00022 0.00000 0.00101
Au1 0.00000 0.00075 0.00000
Au2 0.00000 -0.00075 0.00000
Tl1 0.00017 0.00000 0.00171
Tl2 -0.00017 0.00000 -0.00171

O1 moved by -0.01300 0.00749 0.00002
O1 0.13178 -0.14259 -0.08705
O2 -0.01242 0.00160 -0.00023
O3 -0.02713 0.02894 0.01300
O4 -0.00991 -0.00963 0.04683
O5 -0.00199 0.00820 -0.01800
O6 -0.00346 0.00038 0.00132
O7 -0.00107 0.00317 -0.00126
O8 0.00724 0.00977 0.00436
O9 -0.00243 -0.00109 0.00084
O10 -0.00174 0.00006 0.00105
O11 -0.00204 0.00571 0.00611
O12 0.00183 -0.00265 -0.00359
O13 -0.00086 0.00373 -0.00072
O14 -0.00224 -0.00823 0.00256
O15 -0.01011 0.03499 -0.00533
O16 -0.00222 0.00438 0.00029
O17 0.00097 0.00019 -0.00002
O18 0.00229 -0.00156 -0.00157
As1 -0.05335 0.06027 0.03031
As2 -0.03885 0.01759 0.01854
As3 0.00151 0.00183 -0.00243
As4 0.01340 -0.01255 -0.00954
As5 0.01800 -0.00576 0.00543
As6 -0.00623 -0.00371 -0.00368
Ag1 -0.00118 0.00666 -0.00333
Ag2 0.00052 -0.00024 0.00180
Au1 -0.00051 0.00267 0.00302
Au2 -0.00028 -0.00104 -0.00014
Tl1 -0.00027 -0.00235 0.00002
Tl2 0.00078 0.00123 0.00141

O1 moved by 0.01300 -0.00749 -0.00002
O1 -0.13252 0.14892 0.09120
O2 0.01053 -0.00219 0.00261
O3 0.02908 -0.03009 -0.01121
O4 0.00902 0.01004 -0.04391
O5 0.00385 -0.00875 0.01536
O6 0.00599 -0.00086 -0.00015
O7 0.00189 -0.00334 -0.00213
O8 -0.00992 -0.00963 -0.00560
O9 0.00048 0.00172 0.00154
O10 0.00066 -0.00007 0.00002
O11 0.00129 -0.00562 -0.00808
O12 0.00003 0.00335 0.00118
O13 0.00241 -0.00372 -0.00179
O14 0.00272 0.00811 -0.00053
O15 0.00769 -0.03480 0.00419
O16 0.00064 -0.00439 0.00221
O17 0.00148 0.00032 0.00127
O18 -0.00298 0.00147 -0.00026
As1 0.05615 -0.06282 -0.03524
As2 0.04019 -0.02111 -0.01934
As3 -0.00295 0.00161 0.00321
As4 -0.01493 0.00947 0.01069
As5 -0.01812 0.01078 -0.00540
As6 0.00632 -0.00140 0.00374
Ag1 0.00080 -0.00672 0.00059
Ag2 -0.00009 0.00026 0.00020
Au1 0.00052 -0.00117 -0.00305
Au2 0.00029 -0.00043 0.00014
Tl1 0.00061 0.00236 0.00339
Tl2 -0.00112 -0.00130 -0.00485

O1 moved by 0.00337 0.00000 -0.01462
O1 -0.13650 0.00000 0.34708
O2 0.00131 -0.00123 0.00295
O3 -0.00175 -0.00226 0.00435
O4 0.05556 0.00000 -0.09006
O5 -0.00368 0.01129 -0.00807
O6 0.00110 -0.00034 0.00203
O7 0.00124 0.00000 -0.00066
O8 0.00328 0.01533 0.00461
O9 0.00131 0.00123 0.00295
O10 0.00035 0.00000 0.00051
O11 0.00320 -0.00724 -0.00170
O12 -0.00368 -0.01129 -0.00807
O13 0.00130 0.00000 -0.00013
O14 -0.00175 0.00226 0.00435
O15 0.00328 -0.01533 0.00461
O16 -0.00118 0.00000 0.00249
O17 0.00110 0.00034 0.00203
O18 0.00320 0.00724 -0.00170
As1 0.04088 -0.02751 -0.08870
As2 0.04088 0.02751 -0.08870
As3 -0.00519 -0.00029 -0.00209
As4 -0.00519 0.00029 -0.00209
As5 -0.00123 -0.00151 -0.00882
As6 -0.00123 0.00151 -0.00882
Ag1 0.00238 0.00000 -0.07853
Ag2 -0.00002 0.00000 0.00125
Au1 0.00099 0.00134 0.00273
Au2 0.00099 -0.00134 0.00273
Tl1 0.00071 0.00000 0.00407
Tl2 -0.00166 0.00000 -0.00060

O1 moved by -0.00337 0.00000 0.01462
O1 0.13158 0.00000 -0.34624
O2 -0.00326 0.00060 -0.00064
O3 0.00218 0.00251 -0.00229
O4 -0.05365 0.00000 0.08931
O5 0.00546 -0.01172 0.00563
O6 0.00135 -0.00016 -0.00078
O7 -0.00044 0.00000 -0.00272
O8 -0.00565 -0.01463 -0.00585
O9 -0.00326 -0.00060 -0.00064
O10 -0.00144 0.00000 0.00058
O11 -0.00389 0.00724 -0.00010
O12 0.00546 0.01172 0.00563
O13 0.00035 0.00000 -0.00242
O14 0.00218 -0.00251 -0.00229
O15 -0.00565 0.01463 -0.00585
O16 -0.00035 0.00000 0.00009
O17 0.00135 0.00016 -0.00078
O18 -0.00389 -0.00724 -0.00010
As1 -0.03729 0.02559 0.08513
As2 -0.03729 -0.02559 0.08513
As3 0.00382 0.00361 0.00280
As4 0.00382 -0.00361 0.00280
As5 0.00106 0.00659 0.00868
As6 0.00106 -0.00659 0.00868
Ag1 -0.00301 0.00000 0.08425
Ag2 0.00046 0.00000 0.00078
Au1 -0.00098 0.00014 -0.00272
Au2 -0.00098 -0.00014 -0.00272
Tl1 -0.00039 0.00000 -0.00062
Tl2 0.00132 0.00000 -0.00274

O2 moved by 0.00337 0.00000 -0.01462
O1 0.00125 -0.00125 0.00091
O2 -0.00163 -0.07583 0.34179
O3 0.00986 -0.00530 0.00809
O4 -0.00068 -0.00022 0.00191
O5 0.00577 0.00293 -0.01088
O6 -0.02343 0.04259 -0.07907
O7 0.01038 0.01266 0.00657
O8 -0.00075 0.00140 0.00003
O9 -0.00120 0.00179 0.00353
O10 -0.01108 -0.01318 -0.00772
O11 -0.00819 0.00004 -0.00070
O12 0.00091 0.00137 -0.00198
O13 0.00340 -0.00021 0.00112
O14 0.00072 0.00098 0.00091
O15 0.00077 -0.00102 -0.00106
O16 0.00397 0.00725 -0.00200
O17 0.00231 -0.00029 0.00150
O18 -0.00076 -0.00030 0.00008
As1 0.00174 -0.00135 -0.00498
As2 0.00203 0.00161 -0.00152
As3 0.00347 0.00181 -0.00971
As4 0.00869 0.01653 -0.06424
As5 -0.00979 0.02164 -0.05628
As6 -0.00189 -0.00860 -0.00124
Ag1 -0.00017 -0.00014 -0.00052
Ag2 0.00044 0.00058 0.00391
Au1 0.00372 -0.00383 -0.13484
Au2 0.00001 0.00110 -0.00015
Tl1 -0.00031 -0.00022 0.00302
Tl2 0.00046 -0.00255 0.00351

O2 moved by -0.00337 0.00000 0.01462
O1 -0.00012 0.00116 -0.00194
O2 -0.00190 0.07045 -0.34520
O3 -0.00884 0.00524 -0.00603
O4 -0.00009 0.00015 0.00154
O5 -0.00312 -0.00349 0.00886
O6 0.02452 -0.04155 0.07799
O7 -0.00944 -0.01254 -0.01001
O8 -0.00169 -0.00091 -0.00122
O9 -0.00071 -0.00113 -0.00119
O10 0.00986 0.01299 0.00870
O11 0.00756 -0.00005 -0.00110
O12 0.00099 -0.00074 -0.00034
O13 -0.00194 0.00007 -0.00350
O14 -0.00005 -0.00090 0.00102
O15 -0.00324 0.00055 0.00008
O16 -0.00556 -0.00719 0.00458
O17 0.00015 0.00079 -0.00027
O18 0.00017 0.00033 -0.00196
As1 -0.00044 0.00472 0.00387
As2 -0.00088 -0.00490 0.00036
As3 -0.00494 0.00125 0.01044
As4 -0.01208 -0.01982 0.06379
As5 0.01268 -0.01282 0.05307
As6 0.00194 0.00358 0.00110
Ag1 -0.00029 0.00017 -0.00148
Ag2 0.00004 -0.00054 -0.00187
Au1 -0.00238 0.00500 0.14692
Au2 -0.00001 -0.00260 0.00018
Tl1 0.00063 0.00021 0.00042
Tl2 -0.00081 0.00252 -0.00679

O2 moved by 0.00000 -0.01500 0.00000
O1 0.00247 -0.00051 -0.00103
O2 0.04798 0.15509 -0.05984
O3 0.00829 0.00150 0.00282
O4 -0.00020 -0.00041 0.00149
O5 0.00266 0.00976 -0.00396
O6 0.00957 -0.00254 0.03508
O7 -0.02060 -0.01901 -0.00542
O8 -0.00273 -0.00256 0.00058
O9 0.00248 -0.00997 0.00049
O10 -0.00719 -0.00549 -0.01291
O11 -0.00005 0.00240 -0.00139
O12 0.00121 -0.00093 -0.00005
O13 -0.01058 -0.03500 0.01106
O14 -0.00182 -0.00295 0.00124
O15 -0.01355 0.00199 0.00627
O16 -0.00477 -0.00454 0.00834
O17 0.00290 -0.00364 0.00127
O18 -0.00286 -0.00228 -0.00102
As1 -0.00095 0.00390 -0.00330
As2 0.00434 -0.00586 -0.00458
As3 -0.00257 0.01880 0.00450
As4 0.00183 -0.04105 0.02087
As5 -0.00564 -0.04921 0.01204
As6 0.00254 0.01333 -0.00956
Ag1 -0.00065 0.00005 -0.00135
Ag2 -0.00005 -0.00049 -0.00035
Au1 -0.01250 -0.01991 -0.00250
Au2 -0.00010 -0.00142 -0.00053
Tl1 0.00154 -0.00011 0.00338
Tl2 -0.00098 0.00105 -0.00167

O2 moved by 0.00000 0.01500 0.00000
O1 -0.00134 0.00048 -0.00003
O2 -0.05308 -0.15929 0.06694
O3 -0.00747 -0.00157 -0.00079
O4 -0.00061 0.00039 0.00192
O5 -0.00077 -0.01045 0.00184
O6 -0.00735 0.00196 -0.03435
O7 0.02091 0.01878 0.00206
O8 0.00039 0.00314 -0.00183
O9 -0.00443 0.01056 0.00189
O10 0.00609 0.00548 0.01377
O11 -0.00053 -0.00237 -0.00045
O12 0.00070 0.00158 -0.00232
O13 0.01247 0.03649 -0.01383
O14 0.00248 0.00295 0.00068
O15 0.01143 -0.00252 -0.00752
O16 0.00319 0.00446 -0.00589
O17 -0.00047 0.00419 -0.00011
O18 0.00222 0.00227 -0.00091
As1 0.00227 -0.00070 0.00234
As2 -0.00287 0.00269 0.00373
As3 0.00116 -0.01564 -0.00356
As4 -0.00314 0.03780 -0.02005
As5 0.00854 0.05688 -0.01504
As6 -0.00266 -0.01848 0.00980
Ag1 0.00021 -0.00004 -0.00066
Ag2 0.00049 0.00049 0.00235
Au1 0.01262 0.02143 0.00128
Au2 0.00010 -0.00006 0.00049
Tl1 -0.00123 0.00011 0.00000
Tl2 0.00068 -0.00103 -0.00176

O2 moved by -0.01300 0.00749 0.00002
O1 -0.00685 0.00895 0.00025
O2 0.16748 -0.03452 0.07899
O3 -0.03428 0.00754 -0.01335
O4 -0.00226 0.00287 0.00036
O5 0.00958 -0.00682 0.00650
O6 0.00410 0.00976 -0.03538
O7 -0.00397 -0.01068 -0.00562
O8 -0.00456 0.00004 -0.00156
O9 -0.00057 0.00243 0.00180
O10 0.00181 -0.00058 0.00287
O11 -0.00649 -0.00144 -0.00848
O12 0.00030 0.00117 -0.00191
O13 0.00674 0.00688 -0.00368
O14 -0.00376 -0.00026 0.00013
O15 -0.03422 -0.01032 0.00616
O16 0.00178 -0.00185 0.00168
O17 0.00104 0.00056 0.00129
O18 -0.00417 -0.00104 -0.00045
As1 0.01560 -0.00448 0.01000
As2 0.01411 -0.01333 -0.00605
As3 -0.00227 0.00742 0.00353
As4 -0.05363 0.01665 -0.01553
As5 -0.03684 0.02678 -0.01944
As6 0.00094 -0.00491 0.00261
Ag1 0.00026 -0.00102 -0.00029
Ag2 -0.00012 0.00068 -0.00013
Au1 -0.02926 -0.00001 -0.00522
Au2 0.00007 -0.00030 0.00032
Tl1 0.00033 0.00205 0.00346
Tl2 -0.00090 -0.00222 -0.00288

O2 moved by 0.01300 -0.00749 -0.00002
O1 0.00799 -0.00892 -0.00133
O2 -0.16487 0.03476 -0.07203
O3 0.03354 -0.00710 0.01498
O4 0.00143 -0.00283 0.00296
O5 -0.00771 0.00626 -0.00871
O6 -0.00138 -0.01004 0.03602
O7 0.00461 0.01036 0.00224
O8 0.00197 0.00040 0.00032
O9 -0.00133 -0.00184 0.00058
O10 -0.00282 0.00053 -0.00188
O11 0.00588 0.00142 0.00649
O12 0.00160 -0.00052 -0.00047
O13 -0.00519 -0.00707 0.00126
O14 0.00442 0.00027 0.00179
O15 0.03229 0.01020 -0.00735
O16 -0.00339 0.00179 0.00092
O17 0.00144 -0.00007 -0.00004
O18 0.00350 0.00101 -0.00149
As1 -0.01394 0.00778 -0.01062
As2 -0.01258 0.00997 0.00518
As3 0.00072 -0.00409 -0.00260
As4 0.04834 -0.02112 0.01348
As5 0.03681 -0.02175 0.01929
As6 -0.00083 -0.00004 -0.00269
Ag1 -0.00070 0.00102 -0.00174
Ag2 0.00056 -0.00068 0.00212
Au1 0.02916 0.00135 0.00424
Au2 -0.00007 -0.00117 -0.00032
Tl1 0.00002 -0.00205 -0.00002
Tl2 0.00054 0.00218 -0.00059

O3 moved by 0.00337 0.00000 -0.01462
O1 0.01222 -0.01608 0.00587
O2 -0.00808 -0.00034 0.00445
O3 -0.00911 0.12065 0.27418
O4 -0.00978 0.01119 -0.00324
O5 0.00285 -0.00086 0.00039
O6 0.02499 -0.00271 -0.00767
O7 0.00082 0.00638 0.00399
O8 0.01286 0.00695 0.00788
O9 -0.00038 -0.00043 0.00118
O10 0.00295 -0.00853 -0.00025
O11 -0.02846 -0.04166 -0.07287
O12 -0.00614 -0.00018 -0.00077
O13 0.00181 0.00350 -0.00092
O14 0.00108 -0.00043 0.00291
O15 -0.00063 -0.00246 -0.00113
O16 -0.00139 0.00336 -0.00025
O17 0.00185 -0.00204 -0.00165
O18 0.00118 0.00047 0.00092
As1 -0.02481 -0.01154 -0.09068
As2 0.00377 0.00018 -0.01229
As3 -0.00264 0.00548 -0.00366
As4 0.03685 -0.06089 -0.10828
As5 -0.01009 -0.00074 -0.00978
As6 -0.00071 -0.00281 -0.00402
Ag1 -0.00096 0.00032 0.00309
Ag2 0.00027 -0.00178 0.00311
Au1 -0.00054 0.00058 0.00104
Au2 -0.00009 -0.00142 0.00134
Tl1 0.00238 0.00305 0.00925
Tl2 -0.00209 -0.00722 -0.00216

O3 moved by -0.00337 0.00000 0.01462
O1 -0.01108 0.01605 -0.00705
O2 0.00619 -0.00031 -0.00207
O3 0.00815 -0.11365 -0.26507
O4 0.00887 -0.01109 0.00661
O5 -0.00091 0.00018 -0.00274
O6 -0.02193 0.00219 0.00850
O7 -0.00013 -0.00619 -0.00730
O8 -0.01499 -0.00642 -0.00899
O9 -0.00150 0.00109 0.00120
O10 -0.00404 0.00852 0.00137
O11 0.02655 0.04007 0.06860
O12 0.00808 0.00085 -0.00152
O13 -0.00023 -0.00347 -0.00159
O14 -0.00043 0.00044 -0.00100
O15 -0.00183 0.00192 -0.00008
O16 -0.00016 -0.00335 0.00282
O17 0.00059 0.00256 0.00291
O18 -0.00185 -0.00051 -0.00281
As1 0.02379 0.01497 0.08897
As2 -0.00231 -0.00329 0.01132
As3 0.00121 -0.00229 0.00441
As4 -0.03384 0.05140 0.10547
As5 0.01006 0.00583 0.00964
As6 0.00056 -0.00231 0.00383
Ag1 0.00053 -0.00036 -0.00510
Ag2 0.00014 0.00185 -0.00108
Au1 0.00053 0.00091 -0.00104
Au2 0.00007 -0.00008 -0.00133
Tl1 -0.00202 -0.00298 -0.00572
Tl2 0.00192 0.00744 -0.00117

O3 moved by 0.00000 -0.01500 0.00000
O1 0.02200 -0.02120 0.00205
O2 0.00858 0.00120 -0.00206
O3 -0.05887 0.20512 0.11046
O4 0.00803 -0.00920 0.01908
O5 0.00344 -0.00260 -0.00029
O6 0.00096 0.00437 0.00325
O7 0.01442 -0.04346 -0.01390
O8 -0.01118 0.00207 -0.00281
O9 0.00113 -0.00267 0.00068
O10 0.00358 -0.00408 -0.00596
O11 -0.01335 -0.00212 -0.04608
O12 0.00072 0.00270 -0.00115
O13 -0.00123 -0.00027 -0.00188
O14 -0.00376 -0.01164 0.00046
O15 0.00100 -0.00342 -0.00135
O16 -0.00261 0.00024 -0.00120
O17 0.00185 -0.00269 -0.00164
O18 -0.00210 -0.00448 -0.00189
As1 0.00144 -0.04888 -0.01626
As2 0.00325 0.01846 -0.00339
As3 -0.00586 0.02117 0.01202
As4 0.03071 -0.09215 -0.05122
As5 -0.00392 -0.00281 0.00400
As6 0.00188 0.00094 0.00424
Ag1 -0.00066 -0.00090 0.00007
Ag2 -0.00036 0.00127 -0.00213
Au1 -0.00003 0.00047 -0.00217
Au2 -0.00028 -0.00079 -0.00065
Tl1 0.00247 0.00220 0.00419
Tl2 -0.00124 -0.00685 -0.00449

O3 moved by 0.00000 0.01500 0.00000
O1 -0.02150 0.02152 -0.00308
O2 -0.01008 -0.00187 0.00444
O3 0.05435 -0.20072 -0.10386
O4 -0.00894 0.00933 -0.01608
O5 -0.00155 0.00196 -0.00209
O6 0.00139 -0.00480 -0.00204
O7 -0.01328 0.04169 0.01039
O8 0.00899 -0.00149 0.00173
O9 -0.00289 0.00324 0.00168
O10 -0.00469 0.00423 0.00699
O11 0.01247 0.00258 0.04373
O12 0.00127 -0.00207 -0.00112
O13 0.00286 0.00031 -0.00064
O14 0.00437 0.01166 0.00144
O15 -0.00347 0.00295 0.00014
O16 0.00105 -0.00022 0.00377
O17 0.00063 0.00319 0.00285
O18 0.00140 0.00445 -0.00009
As1 0.00026 0.05230 0.01566
As2 -0.00168 -0.02166 0.00256
As3 0.00422 -0.01781 -0.01088
As4 -0.02724 0.08470 0.04742
As5 0.00397 0.00776 -0.00390
As6 -0.00208 -0.00595 -0.00434
Ag1 0.00019 0.00093 -0.00207
Ag2 0.00080 -0.00129 0.00409
Au1 0.00004 0.00102 0.00212
Au2 0.00027 -0.00071 0.00062
Tl1 -0.00214 -0.00224 -0.00079
Tl2 0.00103 0.00701 0.00135

O3 moved by -0.01300 0.00749 0.00002
O1 -0.02624 0.03349 -0.00714
O2 -0.03481 0.00553 0.00425
O3 0.25173 -0.14705 -0.00261
O4 -0.00552 0.01060 -0.01361
O5 -0.00541 0.00302 -0.00325
O6 -0.01578 -0.00042 0.01354
O7 -0.00659 0.03309 0.00833
O8 -0.03448 -0.01104 -0.01346
O9 -0.00712 0.00366 0.00058
O10 -0.00216 0.00587 0.00705
O11 0.01748 -0.00976 0.00007
O12 -0.00493 -0.00067 -0.00957
O13 -0.00482 -0.00884 -0.00180
O14 0.00503 0.00934 0.00248
O15 -0.00706 0.00315 -0.00080
O16 -0.00278 -0.00442 0.00125
O17 0.00024 0.00058 0.00025
O18 0.00141 0.00374 0.00102
As1 -0.08274 0.02978 -0.02964
As2 -0.00287 -0.02762 0.00648
As3 0.00513 -0.01366 -0.00709
As4 -0.07283 0.06024 0.03470
As5 0.02053 0.01894 -0.00342
As6 0.01541 0.00067 0.00740
Ag1 0.00034 -0.00087 -0.00358
Ag2 -0.00008 -0.00158 0.00350
Au1 -0.00028 0.00094 0.00620
Au2 0.00044 -0.00083 0.00147
Tl1 -0.00022 0.00139 0.00053
Tl2 -0.00100 0.00273 -0.00313

O3 moved by 0.01300 -0.00749 -0.00002
O1 0.02611 -0.03233 0.00599
O2 0.03442 -0.00660 -0.00180
O3 -0.24829 0.15400 0.01807
O4 0.00473 -0.01048 0.01664
O5 0.00730 -0.00366 0.00084
O6 0.01847 0.00005 -0.01277
O7 0.00729 -0.03387 -0.01171
O8 0.03143 0.01111 0.01218
O9 0.00521 -0.00302 0.00178
O10 0.00100 -0.00576 -0.00595
O11 -0.01796 0.01015 -0.00125
O12 0.00693 0.00130 0.00722
O13 0.00638 0.00886 -0.00072
O14 -0.00432 -0.00934 -0.00057
O15 0.00464 -0.00354 -0.00041
O16 0.00119 0.00446 0.00119
O17 0.00225 -0.00011 0.00091
O18 -0.00207 -0.00375 -0.00297
As1 0.07598 -0.02567 0.02230
As2 0.00421 0.02422 -0.00722
As3 -0.00671 0.01694 0.00810
As4 0.07696 -0.07118 -0.04085
As5 -0.02062 -0.01410 0.00358
As6 -0.01537 -0.00577 -0.00728
Ag1 -0.00079 0.00090 0.00152
Ag2 0.00054 0.00156 -0.00153
Au1 0.00033 0.00054 -0.00632
Au2 -0.00044 -0.00066 -0.00151
Tl1 0.00053 -0.00145 0.00280
Tl2 0.00067 -0.00281 -0.00027

O4 moved by -0.01300 0.00749 0.00002
O1 -0.00888 -0.01005 0.04617
O2 -0.00423 0.00005 0.00028
O3 -0.00397 0.01190 -0.01389
O4 0.12589 -0.14087 -0.08359
O5 -0.02580 0.02760 0.00806
O6 -0.01119 0.00175 0.00079
O7 -0.00068 0.00421 -0.00245
O8 0.00202 -0.00075 -0.00147
O9 -0.00116 0.00034 0.00078
O10 -0.00201 0.00325 0.00094
O11 -0.00744 0.03295 -0.00543
O12 -0.00211 -0.00816 0.00039
O13 -0.00036 0.00051 -0.00029
O14 0.00289 -0.00273 -0.00102
O15 -0.00299 0.00387 0.00460
O16 -0.00226 0.00299 0.00191
O17 0.00008 -0.00097 0.00032
O18 0.00679 0.00943 0.00431
As1 -0.03961 0.02181 0.01728
As2 -0.04882 0.05810 0.03334
As3 -0.00719 0.00055 -0.00364
As4 0.01959 -0.01000 0.00461
As5 0.01092 -0.00895 -0.01029
As6 0.00194 -0.00226 -0.00284
Ag1 -0.00110 0.00665 -0.00510
Ag2 0.00071 -0.00034 0.00141
Au1 -0.00049 0.00189 0.00471
Au2 0.00001 -0.00096 0.00064
Tl1 -0.00068 -0.00303 0.00011
Tl2 0.00014 0.00122 -0.00063

O4 moved by 0.01300 -0.00749 -0.00002
O1 0.01004 0.00962 -0.04675
O2 0.00230 -0.00071 0.00212
O3 0.00465 -0.01202 0.01608
O4 -0.12509 0.13518 0.08193
O5 0.02649 -0.02724 -0.01040
O6 0.01363 -0.00230 0.00047
O7 0.00149 -0.00420 -0.00091
O8 -0.00447 0.00130 0.00019
O9 -0.00073 0.00030 0.00159
O10 0.00095 -0.00326 0.00013
O11 0.00673 -0.03358 0.00345
O12 0.00418 0.00892 -0.00285
O13 0.00193 -0.00049 -0.00223
O14 -0.00217 0.00269 0.00296
O15 0.00062 -0.00447 -0.00580
O16 0.00068 -0.00286 0.00062
O17 0.00244 0.00149 0.00090
O18 -0.00725 -0.00907 -0.00620
As1 0.04115 -0.01834 -0.01823
As2 0.04930 -0.05601 -0.03040
As3 0.00560 0.00276 0.00444
As4 -0.02093 0.00678 -0.00377
As5 -0.01089 0.01382 0.01004
As6 -0.00196 -0.00298 0.00293
Ag1 0.00059 -0.00659 0.00384
Ag2 -0.00028 0.00036 0.00061
Au1 0.00045 -0.00036 -0.00463
Au2 0.00001 -0.00052 -0.00068
Tl1 0.00102 0.00301 0.00334
Tl2 -0.00048 -0.00124 -0.00278

O4 moved by 0.00337 0.00000 -0.01462
O1 0.05257 0.00000 -0.08845
O2 -0.00210 -0.00057 0.00115
O3 -0.00652 0.01512 -0.00338
O4 -0.12258 0.00000 0.34751
O5 -0.00167 -0.00145 0.00417
O6 0.00185 -0.00047 0.00181
O7 -0.00019 0.00000 0.00006
O8 0.00360 0.00746 -0.00054
O9 -0.00210 0.00057 0.00115
O10 0.00031 0.00000 0.00157
O11 0.00410 -0.01485 0.00562
O12 -0.00167 0.00145 0.00417
O13 0.00225 0.00000 -0.00215
O14 -0.00652 -0.01512 -0.00338
O15 0.00360 -0.00746 -0.00054
O16 0.00028 0.00000 0.00223
O17 0.00185 0.00047 0.00181
O18 0.00410 0.01485 0.00562
As1 0.03337 0.02305 -0.08730
As2 0.03337 -0.02305 -0.08730
As3 0.00107 0.00648 -0.01067
As4 0.00107 -0.00648 -0.01067
As5 -0.00324 0.00439 -0.00244
As6 -0.00324 -0.00439 -0.00244
Ag1 0.00609 0.00000 -0.08528
Ag2 0.00059 0.00000 0.00202
Au1 -0.00168 0.00150 -0.00057
Au2 -0.00168 -0.00150 -0.00057
Tl1 0.00023 0.00000 0.00347
Tl2 0.00288 0.00000 0.00333

O4 moved by -0.00337 0.00000 0.01462
O1 -0.05419 0.00000 0.09149
O2 0.00015 -0.00006 0.00115
O3 0.00730 -0.01532 0.00536
O4 0.12774 0.00000 -0.34638
O5 0.00375 0.00058 -0.00659
O6 0.00063 -0.00004 -0.00060
O7 0.00098 0.00000 -0.00349
O8 -0.00604 -0.00699 -0.00075
O9 0.00015 0.00006 0.00115
O10 -0.00144 0.00000 -0.00051
O11 -0.00482 0.01504 -0.00751
O12 0.00375 -0.00058 -0.00659
O13 -0.00065 0.00000 -0.00041
O14 0.00730 0.01532 0.00536
O15 -0.00604 0.00699 -0.00075
O16 -0.00183 0.00000 0.00030
O17 0.00063 0.00004 -0.00060
O18 -0.00482 -0.01504 -0.00751
As1 -0.03399 -0.02499 0.08923
As2 -0.03399 0.02499 0.08923
As3 -0.00236 -0.00321 0.01170
As4 -0.00236 0.00321 0.01170
As5 0.00318 0.00074 0.00260
As6 0.00318 -0.00074 0.00260
Ag1 -0.00637 0.00000 0.07565
Ag2 -0.00015 0.00000 -0.00002
Au1 0.00172 -0.00003 0.00052
Au2 0.00172 0.00003 0.00052
Tl1 0.00008 0.00000 -0.00011
Tl2 -0.00322 0.00000 -0.00672

O6 moved by 0.00337 0.00000 -0.01462
O1 0.00124 -0.00235 0.00105
O2 -0.02295 0.03096 -0.07591
O3 0.02076 0.00261 -0.00755
O4 0.00128 -0.00296 0.00315
O5 0.02258 -0.00984 0.00292
O6 -0.01745 -0.09962 0.25640
O7 0.00269 0.00703 -0.00221
O8 0.00072 0.00110 0.00203
O9 0.00003 0.00002 0.00203
O10 -0.00031 -0.00549 0.00473
O11 -0.00618 0.00006 0.00292
O12 0.00161 0.00184 -0.00051
O13 -0.00903 -0.01194 -0.00589
O14 -0.00113 0.00235 -0.00184
O15 -0.00664 -0.00014 0.00099
O16 0.01238 0.01748 0.00614
O17 0.00130 0.00072 0.00187
O18 0.00027 0.00123 -0.00150
As1 -0.00883 0.00363 -0.01150
As2 -0.00063 -0.00080 -0.00661
As3 -0.00208 -0.00175 -0.00198
As4 0.04519 0.05476 -0.09750
As5 -0.03933 0.00627 -0.08299
As6 0.00375 -0.00425 -0.01271
Ag1 0.00017 0.00005 -0.00003
Ag2 0.00010 0.00103 0.00258
Au1 -0.00076 0.00401 0.01381
Au2 0.00010 -0.00058 0.00098
Tl1 0.00000 -0.00012 0.00402
Tl2 0.00114 0.00469 0.00311

O6 moved by -0.00337 0.00000 0.01462
O1 -0.00016 0.00235 -0.00215
O2 0.02219 -0.03291 0.08051
O3 -0.02072 -0.00264 0.00987
O4 -0.00210 0.00297 0.00024
O5 -0.02086 0.00920 -0.00505
O6 0.02217 0.10584 -0.26088
O7 -0.00185 -0.00700 -0.00124
O8 -0.00322 -0.00063 -0.00326
O9 -0.00192 0.00061 0.00031
O10 -0.00065 0.00565 -0.00374
O11 0.00547 -0.00005 -0.00484
O12 0.00028 -0.00121 -0.00185
O13 0.01070 0.01199 0.00332
O14 0.00177 -0.00230 0.00369
O15 0.00416 -0.00029 -0.00223
O16 -0.01395 -0.01743 -0.00353
O17 0.00116 -0.00023 -0.00066
O18 -0.00093 -0.00122 -0.00045
As1 0.01034 -0.00032 0.01075
As2 0.00216 -0.00250 0.00587
As3 0.00056 0.00494 0.00299
As4 -0.05154 -0.06411 0.10160
As5 0.04134 -0.00110 0.08287
As6 -0.00370 -0.00061 0.01275
Ag1 -0.00062 -0.00004 -0.00201
Ag2 0.00034 -0.00099 -0.00058
Au1 0.00081 -0.00262 -0.01404
Au2 -0.00011 -0.00091 -0.00099
Tl1 0.00034 0.00011 -0.00062
Tl2 -0.00147 -0.00454 -0.00663

O6 moved by 0.00000 -0.01500 0.00000
O1 0.00093 -0.00055 -0.00054
O2 0.00935 -0.00241 0.04686
O3 0.00275 0.00462 -0.00100
O4 0.00145 -0.00078 0.00190
O5 0.01137 0.00198 0.00202
O6 0.08245 0.20452 -0.08900
O7 -0.00256 -0.00307 0.00506
O8 -0.00477 -0.00343 -0.00053
O9 0.00096 -0.00360 0.00220
O10 -0.01524 -0.04559 0.01260
O11 -0.01231 0.00178 0.00319
O12 -0.00089 -0.00252 -0.00043
O13 -0.01218 -0.01433 -0.01899
O14 0.00162 -0.00292 0.00360
O15 -0.00226 0.00352 -0.00094
O16 -0.02269 -0.02082 0.00108
O17 0.00602 -0.01152 0.00123
O18 -0.00243 -0.00324 0.00082
As1 0.00500 -0.00227 -0.00492
As2 -0.00242 0.00078 -0.00559
As3 0.00329 0.02050 -0.01259
As4 -0.04323 -0.09368 0.05010
As5 -0.00317 -0.04630 0.00656
As6 -0.00159 0.01998 0.00041
Ag1 -0.00096 0.00022 -0.00122
Ag2 0.00010 0.00103 0.00401
Au1 0.00135 0.00056 -0.00598
Au2 -0.00009 -0.00049 -0.00023
Tl1 0.00329 -0.00008 0.00346
Tl2 -0.00312 -0.00190 -0.00315

O6 moved by 0.00000 0.01500 0.00000
O1 0.00015 0.00057 -0.00054
O2 -0.01102 0.00209 -0.04416
O3 -0.00199 -0.00455 0.00293
O4 -0.00231 0.00082 0.00148
O5 -0.00973 -0.00253 -0.00446
O6 -0.07463 -0.20048 0.08561
O7 0.00341 0.00322 -0.00840
O8 0.00230 0.00393 -0.00067
O9 -0.00283 0.00423 0.00022
O10 0.01380 0.04374 -0.01144
O11 0.01120 -0.00178 -0.00511
O12 0.00280 0.00319 -0.00194
O13 0.01391 0.01450 0.01692
O14 -0.00098 0.00295 -0.00171
O15 -0.00026 -0.00404 -0.00033
O16 0.02173 0.02118 0.00134
O17 -0.00349 0.01199 0.00001
O18 0.00162 0.00313 -0.00274
As1 -0.00355 0.00540 0.00393
As2 0.00410 -0.00396 0.00482
As3 -0.00464 -0.01713 0.01323
As4 0.03653 0.08649 -0.04474
As5 0.00288 0.05128 -0.00688
As6 0.00150 -0.02499 -0.00046
Ag1 0.00053 -0.00023 -0.00080
Ag2 0.00031 -0.00106 -0.00195
Au1 -0.00133 0.00100 0.00595
Au2 0.00008 -0.00102 0.00023
Tl1 -0.00294 0.00010 -0.00002
Tl2 0.00282 0.00194 -0.00032

O6 moved by -0.01300 0.00749 0.00002
O1 -0.00214 0.00414 -0.00120
O2 0.00072 0.00806 -0.04098
O3 -0.01820 -0.00250 0.01905
O4 -0.00815 0.01012 0.00057
O5 -0.04295 0.00906 -0.01018
O6 0.21702 -0.03445 0.08354
O7 0.00264 -0.00280 -0.00064
O8 -0.00639 -0.00098 -0.00048
O9 -0.00126 0.00083 0.00178
O10 0.00658 0.00728 -0.00160
O11 -0.03273 -0.00979 0.00053
O12 -0.00218 0.00040 -0.00208
O13 0.00576 0.00018 0.00098
O14 -0.00101 0.00095 0.00004
O15 -0.00404 -0.00126 -0.00600
O16 -0.00329 -0.00928 -0.00241
O17 0.00126 0.00204 0.00093
O18 -0.00399 -0.00031 -0.00240
As1 0.01996 -0.01185 -0.00084
As2 0.01771 -0.00742 0.01283
As3 0.00101 -0.00057 0.00389
As4 -0.04209 0.02161 -0.01036
As5 -0.10354 0.01256 -0.05024
As6 -0.00126 0.00150 0.00404
Ag1 0.00112 -0.00179 -0.00025
Ag2 -0.00064 0.00085 0.00060
Au1 -0.00026 0.00257 0.00127
Au2 0.00019 -0.00078 0.00035
Tl1 0.00153 0.00308 0.00357
Tl2 -0.00136 -0.00143 -0.00431

O6 moved by 0.01300 -0.00749 -0.00002
O1 0.00323 -0.00418 0.00018
O2 -0.00304 -0.00877 0.04369
O3 0.01861 0.00245 -0.01670
O4 0.00731 -0.01016 0.00283
O5 0.04664 -0.01035 0.00771
O6 -0.22161 0.03150 -0.08716
O7 -0.00179 0.00283 -0.00282
O8 0.00392 0.00148 -0.00072
O9 -0.00065 -0.00017 0.00056
O10 -0.00761 -0.00701 0.00255
O11 0.03146 0.00946 -0.00255
O12 0.00406 0.00026 -0.00030
O13 -0.00430 -0.00021 -0.00348
O14 0.00168 -0.00092 0.00188
O15 0.00141 0.00078 0.00478
O16 0.00198 0.00969 0.00495
O17 0.00118 -0.00146 0.00030
O18 0.00346 0.00037 0.00050
As1 -0.01849 0.01522 -0.00007
As2 -0.01641 0.00411 -0.01398
As3 -0.00264 0.00368 -0.00291
As4 0.04082 -0.02466 0.01104
As5 0.10995 -0.00477 0.05492
As6 0.00137 -0.00661 -0.00415
Ag1 -0.00156 0.00179 -0.00175
Ag2 0.00108 -0.00086 0.00137
Au1 0.00027 -0.00109 -0.00118
Au2 -0.00019 -0.00071 -0.00033
Tl1 -0.00121 -0.00309 -0.00012
Tl2 0.00104 0.00138 0.00092

O13 moved by -0.01300 0.00749 0.00002
O1 -0.00109 0.00364 -0.00049
O2 0.00544 0.00735 0.00512
O3 -0.00114 -0.00165 -0.00026
O4 -0.00156 0.00050 0.00272
O5 -0.00083 0.00541 0.00632
O6 0.00378 -0.00427 -0.00144
O7 -0.00107 0.00293 -0.00109
O8 -0.00352 -0.00859 0.00171
O9 -0.00700 0.02848 0.00213
O10 -0.00197 0.00439 -0.00018
O11 -0.00075 -0.00168 -0.00330
O12 0.00387 -0.00093 0.00008
O13 0.14333 -0.14135 -0.08747
O14 -0.01147 0.00195 0.00091
O15 -0.02585 0.02894 0.01409
O16 -0.00759 -0.00968 0.04440
O17 -0.00433 0.01883 -0.01578
O18 -0.00571 0.00147 -0.00106
As1 0.00179 0.00279 -0.00324
As2 0.01446 -0.01404 -0.01022
As3 0.01864 -0.00942 0.00127
As4 -0.00472 -0.00203 -0.00247
As5 -0.06127 0.06364 0.04192
As6 -0.04453 0.02007 0.01524
Ag1 0.00034 -0.00074 -0.00021
Ag2 0.00094 -0.00092 0.00154
Au1 0.00003 0.00121 -0.00051
Au2 -0.00060 -0.00008 -0.00480
Tl1 -0.00326 0.00149 -0.00069
Tl2 -0.00437 0.00228 -0.00425

O13 moved by 0.01300 -0.00749 -0.00002
O1 0.00218 -0.00381 -0.00058
O2 -0.00751 -0.00834 -0.00274
O3 0.00174 0.00160 0.00216
O4 0.00073 -0.00051 0.00067
O5 0.00266 -0.00600 -0.00875
O6 -0.00133 0.00389 0.00266
O7 0.00187 -0.00292 -0.00229
O8 0.00090 0.00892 -0.00278
O9 0.00511 -0.02721 0.00032
O10 0.00089 -0.00438 0.00122
O11 0.00007 0.00171 0.00141
O12 -0.00200 0.00149 -0.00235
O13 -0.14306 0.14751 0.08946
O14 0.01214 -0.00188 0.00098
O15 0.02458 -0.03053 -0.01557
O16 0.00572 0.01008 -0.04225
O17 0.00673 -0.01812 0.01657
O18 0.00508 -0.00146 -0.00093
As1 -0.00025 0.00067 0.00227
As2 -0.01301 0.01094 0.00960
As3 -0.02020 0.01263 -0.00032
As4 0.00331 -0.00129 0.00346
As5 0.06249 -0.06446 -0.04630
As6 0.04429 -0.02528 -0.01494
Ag1 -0.00076 0.00075 -0.00181
Ag2 -0.00051 0.00091 0.00047
Au1 -0.00005 0.00026 0.00047
Au2 0.00061 -0.00139 0.00477
Tl1 0.00367 -0.00151 0.00421
Tl2 0.00392 -0.00227 0.00091

O13 moved by 0.00337 0.00000 -0.01462
O1 0.00156 0.00000 0.00072
O2 0.00323 0.01443 0.00380
O3 0.00108 -0.00016 0.00123
O4 0.00097 0.00000 0.00084
O5 0.00521 -0.00816 -0.00455
O6 -0.00599 -0.01486 -0.00336
O7 0.00154 0.00000 -0.00072
O8 -0.00200 0.00498 0.00113
O9 0.00323 -0.01443 0.00380
O10 -0.00124 0.00000 0.00169
O11 -0.00095 -0.00198 -0.00246
O12 0.00521 0.00816 -0.00455
O13 -0.13859 0.00000 0.30002
O14 0.00108 0.00016 0.00123
O15 -0.00200 -0.00498 0.00113
O16 0.05078 0.00000 -0.08932
O17 -0.00599 0.01486 -0.00336
O18 -0.00095 0.00198 -0.00246
As1 -0.00480 -0.00211 -0.00103
As2 -0.00480 0.00211 -0.00103
As3 0.00035 -0.00334 -0.00996
As4 0.00035 0.00334 -0.00996
As5 0.04647 -0.03802 -0.10404
As6 0.04647 0.03802 -0.10404
Ag1 -0.00065 0.00000 -0.00100
Ag2 0.00060 0.00000 0.00207
Au1 0.00055 0.00216 0.00337
Au2 0.00055 -0.00216 0.00337
Tl1 -0.00765 0.00000 0.01120
Tl2 0.00636 0.00000 0.00625

O13 moved by -0.00337 0.00000 0.01462
O1 -0.00050 0.00000 -0.00182
O2 -0.00508 -0.01500 -0.00150
O3 -0.00044 0.00013 0.00068
O4 -0.00180 0.00000 0.00261
O5 -0.00332 0.00750 0.00226
O6 0.00840 0.01427 0.00461
O7 -0.00068 0.00000 -0.00268
O8 -0.00070 -0.00475 -0.00217
O9 -0.00508 0.01500 -0.00150
O10 0.00018 0.00000 -0.00057
O11 0.00027 0.00204 0.00060
O12 -0.00332 -0.00750 0.00226
O13 0.13388 0.00000 -0.29237
O14 -0.00044 -0.00013 0.00068
O15 -0.00070 0.00475 -0.00217
O16 -0.04994 0.00000 0.08811
O17 0.00840 -0.01427 0.00461
O18 0.00027 -0.00204 0.00060
As1 0.00638 0.00549 -0.00004
As2 0.00638 -0.00549 -0.00004
As3 -0.00196 0.00672 0.01078
As4 -0.00196 -0.00672 0.01078
As5 -0.04418 0.03697 0.10060
As6 -0.04418 -0.03697 0.10060
Ag1 0.00026 0.00000 -0.00099
Ag2 -0.00021 0.00000 -0.00005
Au1 -0.00054 -0.00069 -0.00334
Au2 -0.00054 0.00069 -0.00334
Tl1 0.00806 0.00000 -0.00765
Tl2 -0.00692 0.00000 -0.00956

As1 moved by 0.00337 0.00000 -0.01462
O1 0.04079 -0.01491 -0.08562
O2 0.00545 -0.00272 -0.00203
O3 -0.01657 -0.01572 -0.08694
O4 0.03987 0.01775 -0.08670
O5 0.00725 -0.00468 -0.01079
O6 -0.00726 -0.00550 -0.01030
O7 -0.00134 -0.00207 -0.01366
O8 0.02701 0.05270 -0.10241
O9 -0.01351 0.00521 -0.00298
O10 -0.00992 0.00978 -0.00304
O11 0.03199 -0.05740 -0.11112
O12 0.00860 0.01972 -0.06618
O13 -0.00829 -0.00988 -0.00255
O14 0.00697 0.00345 -0.01001
O15 -0.00566 0.01325 -0.00381
O16 -0.00400 -0.00164 -0.01012
O17 0.00935 0.00459 -0.00342
O18 -0.00333 -0.01228 -0.00523
As1 -0.15693 0.00612 0.43032
As2 -0.04492 -0.00270 0.08854
As3 0.00378 -0.00207 0.02372
As4 0.04237 0.01286 0.08468
As5 0.00618 0.00792 0.01988
As6 0.04609 -0.01658 0.07497
Ag1 0.00626 0.00008 -0.04238
Ag2 0.00008 0.00148 -0.00365
Au1 -0.00019 0.00178 -0.00439
Au2 -0.00358 0.00044 -0.02049
Tl1 -0.00332 -0.00431 -0.02122
Tl2 -0.00322 -0.00467 -0.01306

As1 moved by -0.00337 0.00000 0.01462
O1 -0.04157 0.01892 0.08726
O2 -0.00731 0.00206 0.00438
O3 0.01884 0.01565 0.08967
O4 -0.03889 -0.01370 0.08721
O5 -0.00541 0.00402 0.00838
O6 0.00969 0.00504 0.01144
O7 0.00212 0.00200 0.01029
O8 -0.03377 -0.05764 0.10500
O9 0.01166 -0.00451 0.00537
O10 0.00889 -0.00982 0.00412
O11 -0.02856 0.05175 0.10498
O12 -0.00746 -0.01904 0.06295
O13 0.00979 0.00981 0.00002
O14 -0.00627 -0.00346 0.01195
O15 0.00318 -0.01370 0.00259
O16 0.00247 0.00158 0.01264
O17 -0.00694 -0.00409 0.00466
O18 0.00267 0.01230 0.00334
As1 0.15820 -0.00017 -0.43061
As2 0.04642 -0.00033 -0.08941
As3 -0.00526 0.00532 -0.02290
As4 -0.04386 -0.01609 -0.08344
As5 -0.00615 -0.00285 -0.01982
As6 -0.04623 0.01144 -0.07522
Ag1 -0.00671 0.00032 0.04037
Ag2 0.00036 -0.00148 0.00567
Au1 0.00019 -0.00028 0.00438
Au2 0.00336 -0.00198 0.02050
Tl1 0.00365 0.00425 0.02462
Tl2 0.00292 0.00467 0.00961

As1 moved by 0.00000 -0.01500 0.00000
O1 0.02322 -0.07741 -0.01961
O2 -0.00666 0.00196 -0.00327
O3 0.00271 -0.05053 -0.01229
O4 -0.02021 -0.07376 0.01891
O5 -0.01560 0.01683 -0.00528
O6 -0.01658 -0.00407 -0.00153
O7 -0.00388 0.00949 -0.00762
O8 -0.02867 -0.09204 0.05692
O9 0.01495 -0.00394 0.00149
O10 -0.00693 0.01087 0.00108
O11 0.02657 -0.09075 -0.05535
O12 0.00040 -0.03909 0.01745
O13 0.00857 0.01139 -0.00336
O14 0.01864 0.01999 0.00343
O15 -0.00962 0.01865 0.00088
O16 0.00544 0.01140 0.00782
O17 0.00646 0.00259 0.00096
O18 0.00609 0.01955 -0.00343
As1 -0.01302 0.55360 -0.00027
As2 0.00086 -0.15699 0.00080
As3 -0.01987 -0.02683 -0.00029
As4 0.09976 -0.01410 0.03843
As5 0.01627 -0.02498 0.00115
As6 -0.08622 -0.01490 -0.03129
Ag1 0.00231 0.00826 -0.00095
Ag2 0.00242 -0.00146 0.00150
Au1 0.00164 0.00090 0.00488
Au2 0.00089 -0.00235 -0.00430
Tl1 -0.00355 -0.01607 -0.00349
Tl2 -0.00639 0.00380 -0.00336

As1 moved by 0.00000 0.01500 0.00000
O1 -0.02546 0.08463 0.02375
O2 0.00484 -0.00264 0.00561
O3 -0.00295 0.05065 0.01363
O4 0.02244 0.08075 -0.02064
O5 0.01755 -0.01762 0.00294
O6 0.01910 0.00360 0.00264
O7 0.00455 -0.00952 0.00426
O8 0.02171 0.08813 -0.05346
O9 -0.01688 0.00461 0.00083
O10 0.00590 -0.01095 0.00003
O11 -0.02297 0.08610 0.04846
O12 0.00216 0.03976 -0.01946
O13 -0.00707 -0.01150 0.00082
O14 -0.01807 -0.02014 -0.00149
O15 0.00717 -0.01899 -0.00212
O16 -0.00687 -0.01142 -0.00534
O17 -0.00412 -0.00215 0.00027
O18 -0.00675 -0.01943 0.00158
As1 0.01518 -0.55915 -0.00023
As2 0.00059 0.15692 -0.00170
As3 0.01864 0.03011 0.00101
As4 -0.10033 0.01119 -0.03742
As5 -0.01644 0.03004 -0.00099
As6 0.08539 0.01011 0.03122
Ag1 -0.00278 -0.00823 -0.00106
Ag2 -0.00198 0.00147 0.00056
Au1 -0.00160 0.00055 -0.00494
Au2 -0.00085 0.00087 0.00449
Tl1 0.00389 0.01607 0.00683
Tl2 0.00600 -0.00385 -0.00007

As1 moved by -0.01300 0.00749 0.00002
O1 -0.05979 0.05646 0.03639
O2 0.01593 -0.00290 0.00756
O3 -0.07619 0.02534 -0.02926
O4 -0.03466 0.03053 0.01187
O5 0.00675 -0.00734 0.00406
O6 0.03137 0.00539 -0.00197
O7 0.00937 -0.02777 0.00442
O8 -0.04958 0.01100 0.00052
O9 0.00629 -0.00062 0.00575
O10 0.01092 -0.01582 -0.00180
O11 -0.07041 0.06566 0.03917
O12 -0.05038 0.02193 -0.01415
O13 0.00423 0.00529 -0.00350
O14 -0.01115 -0.01213 0.00195
O15 0.00674 -0.01304 -0.00167
O16 0.00384 0.01459 0.00075
O17 0.01396 0.00188 0.00277
O18 -0.00013 -0.00531 -0.00062
As1 0.46770 -0.28574 -0.03391
As2 0.03142 0.07690 -0.03480
As3 -0.01756 0.03241 -0.00141
As4 -0.15939 0.09033 -0.00564
As5 -0.03081 0.00044 -0.00207
As6 -0.04784 -0.07032 0.02961
Ag1 -0.00040 -0.00339 0.01401
Ag2 -0.00317 0.00568 -0.00188
Au1 -0.00144 0.00143 -0.00616
Au2 0.00058 0.00497 -0.02426
Tl1 0.00758 0.00835 0.01924
Tl2 -0.00378 -0.01419 -0.01497

As1 moved by 0.01300 -0.00749 -0.00002
O1 0.05875 -0.05095 -0.03323
O2 -0.01774 0.00218 -0.00527
O3 0.08479 -0.02623 0.03740
O4 0.03355 -0.03144 -0.00793
O5 -0.00495 0.00661 -0.00642
O6 -0.02916 -0.00586 0.00311
O7 -0.00871 0.02795 -0.00779
O8 0.04795 -0.00983 -0.00228
O9 -0.00814 0.00137 -0.00350
O10 -0.01190 0.01580 0.00293
O11 0.07517 -0.07304 -0.04799
O12 0.04822 -0.02166 0.00866
O13 -0.00273 -0.00536 0.00095
O14 0.01182 0.01218 0.00004
O15 -0.00925 0.01265 0.00042
O16 -0.00543 -0.01466 0.00169
O17 -0.01160 -0.00139 -0.00152
O18 -0.00052 0.00539 -0.00127
As1 -0.47743 0.29441 0.03247
As2 -0.02932 -0.07961 0.03383
As3 0.01607 -0.02939 0.00215
As4 0.16146 -0.09559 0.00671
As5 0.03099 0.00478 0.00226
As6 0.04764 0.06450 -0.02950
Ag1 0.00000 0.00343 -0.01591
Ag2 0.00362 -0.00569 0.00393
Au1 0.00145 0.00004 0.00613
Au2 -0.00080 -0.00646 0.02428
Tl1 -0.00725 -0.00832 -0.01585
Tl2 0.00343 0.01420 0.01151

As5 moved by -0.01300 0.00749 0.00002
O1 0.00843 -0.02574 0.00238
O2 -0.03991 0.02033 -0.02683
O3 0.01095 -0.00073 -0.00386
O4 0.00947 -0.01332 0.00021
O5 -0.03911 0.03031 -0.01354
O6 -0.10123 0.02053 -0.06241
O7 0.00341 0.00222 -0.00293
O8 -0.01210 -0.01230 0.00119
O9 0.00438 -0.00983 -0.00243
O10 0.00330 0.01637 -0.00169
O11 0.01313 0.00000 0.00174
O12 -0.00004 -0.00532 0.00003
O13 -0.06524 0.06142 0.04575
O14 0.01960 -0.00346 0.00468
O15 -0.11325 0.02598 -0.05794
O16 -0.04221 0.02769 0.01325
O17 0.00791 -0.00970 0.00453
O18 0.02618 0.00607 -0.00546
As1 -0.01286 0.02945 -0.00095
As2 -0.13089 0.07808 0.00261
As3 -0.03257 0.00129 0.00140
As4 -0.04898 -0.07012 0.03755
As5 0.48846 -0.25545 0.06339
As6 0.03465 0.08728 -0.03201
Ag1 -0.00216 0.00507 -0.00382
Ag2 0.00127 -0.00168 -0.00108
Au1 0.01029 0.00052 0.03732
Au2 0.00023 0.00039 0.00282
Tl1 0.00572 -0.01148 0.00160
Tl2 -0.00684 0.00612 -0.00549

As5 moved by 0.01300 -0.00749 -0.00002
O1 -0.00747 0.02590 -0.00342
O2 0.03827 -0.02037 0.02872
O3 -0.01025 0.00084 0.00579
O4 -0.01017 0.01326 0.00326
O5 0.04419 -0.03500 0.00783
O6 0.09727 -0.02287 0.05878
O7 -0.00269 -0.00230 -0.00051
O8 0.00969 0.01283 -0.00231
O9 -0.00633 0.01057 0.00474
O10 -0.00437 -0.01642 0.00270
O11 -0.01391 0.00001 -0.00363
O12 0.00194 0.00604 -0.00235
O13 0.06482 -0.05574 -0.04354
O14 -0.01884 0.00341 -0.00281
O15 0.12150 -0.02803 0.06414
O16 0.04032 -0.02858 -0.01017
O17 -0.00554 0.01008 -0.00336
O18 -0.02703 -0.00605 0.00353
As1 0.01427 -0.02636 -0.00010
As2 0.13526 -0.08305 -0.00355
As3 0.03124 0.00215 -0.00032
As4 0.04724 0.06600 -0.03653
As5 -0.49690 0.26438 -0.06714
As6 -0.03393 -0.09173 0.03195
Ag1 0.00171 -0.00506 0.00183
Ag2 -0.00082 0.00172 0.00309
Au1 -0.01033 0.00083 -0.03763
Au2 -0.00023 -0.00187 -0.00283
Tl1 -0.00546 0.01148 0.00175
Tl2 0.00653 -0.00610 0.00209

As5 moved by 0.00337 0.00000 -0.01462
O1 -0.00006 -0.00346 -0.00916
O2 -0.00587 0.01280 -0.05006
O3 -0.00622 0.00474 -0.00791
O4 -0.00940 0.00909 -0.00216
O5 -0.00168 -0.01679 -0.05586
O6 -0.02645 0.00694 -0.07920
O7 -0.00862 -0.00913 -0.00556
O8 0.00417 0.00102 -0.01295
O9 -0.00398 0.01037 -0.00025
O10 -0.00111 0.00339 -0.00809
O11 0.00606 0.00373 -0.00326
O12 -0.00207 -0.00967 -0.00260
O13 0.04664 -0.02961 -0.10143
O14 0.00677 -0.00374 -0.00134
O15 -0.02823 -0.00752 -0.08067
O16 0.04722 0.03489 -0.10249
O17 0.00658 -0.00053 -0.01176
O18 -0.00689 -0.00473 -0.00989
As1 0.00482 -0.00099 0.01891
As2 0.04008 0.00954 0.07326
As3 0.00337 0.00426 0.01984
As4 0.03850 -0.01280 0.07376
As5 -0.05397 0.00091 0.40043
As6 -0.04473 -0.00255 0.09284
Ag1 -0.00049 0.00088 -0.00525
Ag2 -0.00007 -0.00089 -0.00324
Au1 -0.00437 0.00047 -0.06601
Au2 -0.00088 -0.00075 -0.00784
Tl1 0.00065 -0.00288 -0.02427
Tl2 0.00024 0.00299 -0.02779

Ag1 moved by -0.01300 0.00749 0.00002
O1 -0.00047 0.00669 0.00177
O2 -0.00010 -0.00072 0.00152
O3 0.00151 0.00003 0.00039
O4 -0.00119 0.00657 0.00709
O5 0.00070 0.00017 -0.00080
O6 0.00317 -0.00102 0.00140
O7 0.00091 -0.00034 -0.00125
O8 -0.00295 -0.00040 -0.00163
O9 -0.00125 0.00068 0.00110
O10 -0.00023 -0.00024 0.00039
O11 -0.00037 -0.00115 0.00000
O12 0.00020 0.00030 -0.00150
O13 0.00132 -0.00076 -0.00153
O14 -0.00005 0.00089 0.00038
O15 -0.00139 -0.00066 -0.00023
O16 -0.00007 -0.00092 0.00178
O17 0.00124 0.00078 0.00099
O18 -0.00146 -0.00012 -0.00209
As1 0.00135 0.00006 0.00554
As2 0.00227 -0.00828 0.00570
As3 -0.00021 0.00041 0.00122
As4 -0.00594 0.00100 -0.00163
As5 -0.00236 0.00681 -0.00125
As6 0.00153 -0.00339 0.00055
Ag1 0.04524 -0.01311 -0.01887
Ag2 -0.00038 -0.00021 0.00088
Au1 -0.01901 0.01383 0.00004
Au2 -0.00860 -0.00815 0.00004
Tl1 0.00063 0.00205 0.00213
Tl2 -0.01405 -0.00081 -0.00213

Ag1 moved by 0.01300 -0.00749 -0.00002
O1 0.00150 -0.00669 -0.00275
O2 -0.00178 0.00007 0.00087
O3 -0.00075 -0.00015 0.00155
O4 0.00047 -0.00666 -0.00380
O5 0.00114 -0.00078 -0.00163
O6 -0.00070 0.00050 -0.00015
O7 -0.00008 0.00036 -0.00213
O8 0.00047 0.00084 0.00041
O9 -0.00063 -0.00002 0.00130
O10 -0.00084 0.00026 0.00068
O11 -0.00025 0.00113 -0.00194
O12 0.00164 0.00028 -0.00094
O13 0.00022 0.00074 -0.00097
O14 0.00080 -0.00076 0.00156
O15 -0.00114 0.00020 -0.00100
O16 -0.00153 0.00090 0.00072
O17 0.00125 -0.00029 0.00024
O18 0.00081 0.00016 0.00018
As1 0.00005 0.00388 -0.00651
As2 -0.00067 0.00436 -0.00649
As3 -0.00134 0.00277 -0.00032
As4 0.00437 -0.00428 0.00251
As5 0.00242 -0.00173 0.00125
As6 -0.00149 -0.00158 -0.00057
Ag1 -0.04480 0.01233 0.01687
Ag2 0.00080 0.00020 0.00113
Au1 0.01743 -0.01128 0.00001
Au2 0.00839 0.00637 -0.00002
Tl1 -0.00029 -0.00204 0.00131
Tl2 0.01451 0.00091 -0.00136

Ag1 moved by 0.00337 0.00000 -0.01462
O1 -0.00137 0.00000 -0.08705
O2 -0.00041 -0.00056 0.00175
O3 -0.00203 0.00115 0.00468
O4 -0.00535 0.00000 -0.07741
O5 -0.00093 0.00091 0.00124
O6 0.00170 -0.00029 0.00162
O7 0.00072 0.00000 -0.00069
O8 0.00027 0.00321 0.00134
O9 -0.00041 0.00056 0.00175
O10 0.00028 0.00000 0.00102
O11 0.00090 -0.00286 0.00143
O12 -0.00093 -0.00091 0.00124
O13 0.00155 0.00000 -0.00100
O14 -0.00203 -0.00115 0.00468
O15 0.00027 -0.00321 0.00134
O16 -0.00036 0.00000 0.00234
O17 0.00170 0.00029 0.00162
O18 0.00090 0.00286 0.00143
As1 0.01727 0.00079 -0.03950
As2 0.01727 -0.00079 -0.03950
As3 -0.00311 0.00168 -0.00474
As4 -0.00311 -0.00168 -0.00474
As5 -0.00267 0.00261 -0.00479
As6 -0.00267 -0.00261 -0.00479
Ag1 -0.03183 0.00000 0.22247
Ag2 0.00024 0.00000 0.00139
Au1 0.00445 -0.00258 0.00381
Au2 0.00445 0.00258 0.00381
Tl1 0.00041 0.00000 0.00363
Tl2 0.00486 0.00000 0.00161

Ag1 moved by -0.00337 0.00000 0.01462
O1 0.00273 0.00000 0.07795
O2 -0.00151 -0.00009 0.00057
O3 0.00266 -0.00113 -0.00277
O4 0.00448 0.00000 0.08868
O5 0.00286 -0.00160 -0.00358
O6 0.00075 -0.00021 -0.00040
O7 0.00009 0.00000 -0.00271
O8 -0.00270 -0.00266 -0.00256
O9 -0.00151 0.00009 0.00057
O10 -0.00137 0.00000 0.00006
O11 -0.00158 0.00293 -0.00331
O12 0.00286 0.00160 -0.00358
O13 0.00005 0.00000 -0.00155
O14 0.00266 0.00113 -0.00277
O15 -0.00270 0.00266 -0.00256
O16 -0.00119 0.00000 0.00022
O17 0.00075 0.00021 -0.00040
O18 -0.00158 -0.00293 -0.00331
As1 -0.01579 0.00183 0.03862
As2 -0.01579 -0.00183 0.03862
As3 0.00171 0.00161 0.00563
As4 0.00171 -0.00161 0.00563
As5 0.00263 0.00251 0.00479
As6 0.00263 -0.00251 0.00479
Ag1 0.03112 0.00000 -0.22423
Ag2 0.00020 0.00000 0.00063
Au1 -0.00448 0.00409 -0.00392
Au2 -0.00448 -0.00409 -0.00392
Tl1 -0.00009 0.00000 -0.00023
Tl2 -0.00511 0.00000 -0.00496

Au1 moved by -0.01300 0.00749 0.00002
O1 -0.00048 0.00098 -0.00018
O2 -0.03016 -0.00083 -0.00057
O3 -0.00007 0.00011 0.00046
O4 -0.00102 0.00085 -0.00035
O5 -0.04084 0.02093 -0.00993
O6 0.00056 0.00113 -0.00209
O7 0.00054 0.00002 -0.00275
O8 -0.00114 0.00005 -0.00058
O9 -0.00087 0.00075 0.00217
O10 -0.00032 0.00057 0.00173
O11 0.00002 -0.00020 -0.00060
O12 0.00092 0.00058 -0.00214
O13 0.00056 0.00005 -0.00157
O14 0.00058 0.00025 0.00060
O15 0.00023 -0.00122 0.00086
O16 -0.00112 0.00116 0.00240
O17 0.00144 0.00019 0.00084
O18 -0.00059 0.00016 -0.00158
As1 -0.00035 0.00292 -0.00138
As2 0.00450 -0.00147 -0.00200
As3 -0.00094 0.00017 0.00074
As4 -0.00219 -0.00009 -0.00360
As5 0.01029 0.00210 -0.00137
As6 0.00022 -0.00144 -0.00072
Ag1 -0.01848 0.01057 0.00025
Ag2 -0.00752 -0.00590 0.00151
Au1 0.08850 -0.03774 0.01895
Au2 0.00071 0.00241 0.00018
Tl1 0.00030 -0.00077 0.00176
Tl2 -0.00327 0.00371 -0.00104

Au1 moved by 0.01300 -0.00749 -0.00002
O1 0.00160 -0.00104 -0.00084
O2 0.02810 0.00030 0.00254
O3 0.00066 -0.00010 0.00142
O4 0.00023 -0.00088 0.00375
O5 0.04279 -0.02147 0.00807
O6 0.00174 -0.00143 0.00301
O7 0.00024 -0.00005 -0.00059
O8 -0.00132 0.00047 -0.00064
O9 -0.00103 -0.00010 0.00023
O10 -0.00080 -0.00064 -0.00075
O11 -0.00070 0.00023 -0.00131
O12 0.00099 0.00007 -0.00025
O13 0.00102 0.00003 -0.00096
O14 0.00011 -0.00026 0.00132
O15 -0.00257 0.00089 -0.00176
O16 -0.00046 -0.00108 0.00013
O17 0.00104 0.00031 0.00039
O18 0.00000 -0.00017 -0.00032
As1 0.00182 0.00029 0.00051
As2 -0.00348 -0.00156 0.00105
As3 -0.00057 0.00313 0.00010
As4 0.00117 -0.00321 0.00454
As5 -0.01024 0.00241 0.00150
As6 -0.00023 -0.00370 0.00073
Ag1 0.01966 -0.01158 -0.00231
Ag2 0.00776 0.00566 0.00051
Au1 -0.08960 0.04024 -0.01912
Au2 -0.00076 -0.00402 -0.00019
Tl1 0.00000 0.00072 0.00167
Tl2 0.00280 -0.00348 -0.00240

Au1 moved by 0.00337 0.00000 -0.01462
O1 0.00228 -0.00317 0.00236
O2 0.00082 0.00081 -0.14619
O3 0.00626 -0.00209 0.00351
O4 0.00264 -0.00403 0.00224
O5 0.00439 -0.00117 -0.13577
O6 -0.00088 -0.00632 0.01419
O7 0.00348 0.00402 -0.00114
O8 -0.00101 0.00005 0.00040
O9 -0.00088 0.00080 0.00102
O10 0.00120 0.00312 0.00343
O11 0.00092 -0.00054 0.00070
O12 0.00102 -0.00015 -0.00132
O13 -0.00211 -0.00406 0.00130
O14 0.00156 0.00057 0.00258
O15 -0.00324 0.00591 0.01307
O16 -0.00367 0.00404 0.00383
O17 0.00145 0.00046 0.00162
O18 0.00558 0.00208 0.00155
As1 -0.00326 0.00603 -0.00571
As2 -0.02921 0.00284 -0.02688
As3 -0.00473 -0.00281 -0.00482
As4 -0.03097 -0.00611 -0.02639
As5 0.03940 0.00275 -0.05593
As6 0.00311 -0.00250 -0.00692
Ag1 0.00328 -0.00218 0.00266
Ag2 0.00370 0.00216 0.00461
Au1 -0.00116 0.00020 0.34431
Au2 0.00002 -0.00078 0.00313
Tl1 0.00021 -0.00049 0.00399
Tl2 -0.00017 0.00057 0.00058

Tl1 moved by -0.01300 0.00749 0.00002
O1 0.00011 -0.00234 -0.00015
O2 -0.00126 0.00093 0.00081
O3 -0.00034 0.00089 0.00123
O4 -0.00126 -0.00300 0.00156
O5 -0.00115 -0.00013 -0.00242
O6 0.00242 0.00249 0.00079
O7 0.00074 0.00122 0.00104
O8 -0.00257 -0.00135 -0.00215
O9 0.00102 -0.00081 0.00109
O10 0.00043 0.00125 -0.00052
O11 -0.00133 0.00247 0.00077
O12 0.00077 -0.00090 0.00065
O13 -0.00274 0.00149 -0.00917
O14 0.00258 -0.00309 0.00496
O15 -0.00528 0.00326 0.00194
O16 -0.00503 0.00228 0.00633
O17 0.00590 -0.00240 0.00148
O18 -0.00212 0.00434 -0.00676
As1 0.00613 0.00636 -0.00008
As2 0.00641 0.00960 -0.00438
As3 -0.01448 0.00511 -0.00780
As4 -0.00040 -0.00888 0.00019
As5 0.00453 -0.01080 0.00300
As6 -0.00558 0.00543 -0.00235
Ag1 0.00025 0.00204 -0.00068
Ag2 -0.01365 -0.00082 0.00212
Au1 -0.00017 -0.00059 0.00024
Au2 -0.00279 0.00360 -0.00090
Tl1 0.03531 -0.01756 0.01264
Tl2 -0.00645 -0.00007 -0.00347

Tl1 moved by 0.01300 -0.00749 -0.00002
O1 0.00098 0.00236 -0.00091
O2 -0.00064 -0.00158 0.00157
O3 0.00102 -0.00088 0.00074
O4 0.00044 0.00304 0.00182
O5 0.00305 -0.00053 0.00004
O6 0.00008 -0.00299 0.00043
O7 0.00012 -0.00125 -0.00451
O8 0.00007 0.00188 0.00088
O9 -0.00296 0.00147 0.00124
O10 -0.00146 -0.00128 0.00170
O11 0.00067 -0.00249 -0.00272
O12 0.00109 0.00158 -0.00299
O13 0.00420 -0.00151 0.00642
O14 -0.00191 0.00312 -0.00305
O15 0.00280 -0.00381 -0.00324
O16 0.00324 -0.00228 -0.00355
O17 -0.00345 0.00291 -0.00026
O18 0.00148 -0.00454 0.00515
As1 -0.00459 -0.00325 -0.00080
As2 -0.00501 -0.01289 0.00351
As3 0.01306 -0.00181 0.00877
As4 -0.00120 0.00566 0.00064
As5 -0.00452 0.01586 -0.00295
As6 0.00566 -0.01049 0.00240
Ag1 -0.00067 -0.00205 -0.00134
Ag2 0.01492 0.00090 -0.00016
Au1 0.00021 0.00210 -0.00024
Au2 0.00260 -0.00479 0.00087
Tl1 -0.03527 0.01749 -0.00946
Tl2 0.00599 0.00003 0.00002

Tl1 moved by 0.00337 0.00000 -0.01462
O1 -0.00125 0.00000 0.00127
O2 0.00176 0.00104 0.00319
O3 0.00024 0.00190 0.00791
O4 -0.00200 0.00000 0.00311
O5 0.00001 -0.00052 0.00368
O6 0.00354 0.00078 0.00350
O7 0.00152 0.00000 0.00284
O8 -0.00427 -0.00044 0.00317
O9 0.00176 -0.00104 0.00319
O10 0.00271 0.00000 0.00276
O11 -0.00316 -0.00242 -0.00148
O12 0.00001 0.00052 0.00368
O13 -0.00105 0.00000 0.00949
O14 0.00024 -0.00190 0.00791
O15 -0.00427 0.00044 0.00317
O16 -0.00270 0.00000 0.00737
O17 0.00354 -0.00078 0.00350
O18 -0.00316 0.00242 -0.00148
As1 0.01616 -0.00242 -0.01905
As2 0.01616 0.00242 -0.01905
As3 -0.01475 0.00189 -0.01341
As4 -0.01475 -0.00189 -0.01341
As5 -0.00225 0.00146 -0.02667
As6 -0.00225 -0.00146 -0.02667
Ag1 0.00012 0.00000 0.00095
Ag2 0.00348 0.00000 0.00392
Au1 0.00077 0.00208 0.00243
Au2 0.00077 -0.00208 0.00243
Tl1 0.00355 0.00000 0.04045
Tl2 -0.00050 0.00000 0.00127

Tl1 moved by -0.00337 0.00000 0.01462
O1 0.00231 0.00000 -0.00234
O2 -0.00362 -0.00163 -0.00087
O3 0.00038 -0.00192 -0.00601
O4 0.00119 0.00000 0.00030
O5 0.00193 -0.00005 -0.00589
O6 -0.00105 -0.00121 -0.00228
O7 -0.00075 0.00000 -0.00633
O8 0.00181 0.00098 -0.00456
O9 -0.00362 0.00163 -0.00087
O10 -0.00383 0.00000 -0.00158
O11 0.00262 0.00276 -0.00009
O12 0.00193 0.00005 -0.00589
O13 0.00263 0.00000 -0.01213
O14 0.00038 0.00192 -0.00601
O15 0.00181 -0.00098 -0.00456
O16 0.00094 0.00000 -0.00453
O17 -0.00105 0.00121 -0.00228
O18 0.00262 -0.00276 -0.00009
As1 -0.01458 0.00596 0.01809
As2 -0.01458 -0.00596 0.01809
As3 0.01345 0.00147 0.01436
As4 0.01345 -0.00147 0.01436
As5 0.00189 0.00318 0.02654
As6 0.00189 -0.00318 0.02654
Ag1 -0.00057 0.00000 -0.00295
Ag2 -0.00307 0.00000 -0.00186
Au1 -0.00079 -0.00060 -0.00248
Au2 -0.00079 0.00060 -0.00248
Tl1 -0.00311 0.00000 -0.03750
Tl2 0.00019 0.00000 -0.00469
```

### The modes' shifts

Each relaxed mode's eigenvector was applied to the two cells' dynamical matrices, which gives its frequency in each to first order and keeps the modes paired. The bulk modulus from the two cells is 2.6457/0.02400 = 110.2 GPa. For the highest mode the slope is (761.64 − 748.84)/2.6457 = 4.84 cm⁻¹ per GPa, and its Grüneisen parameter, the modulus times the slope over the frequency, is 110.2 × 4.84/755.2 = 0.71. An error bar is half the difference between the slopes from squeezing and from stretching, so it holds both the noise and the curvature.

| cm⁻¹ | Symmetry | Squeezed | Stretched | Slope (cm⁻¹ per GPa) | Grüneisen parameter | Kinetic energy and motion |
| --- | --- | --- | --- | --- | --- | --- |
| 43.49 | Ag | 45.36 | 41.72 | 1.37 ± 0.01 | 3.48 | Tl 78% |
| 47.71 | Bg | 47.98 | 47.43 | 0.21 ± 0.01 | 0.48 | Tl 49%, Ag 41% |
| 50.56 | Bu | 52.64 | 48.59 | 1.53 ± 0.01 | 3.34 | Tl 66%, As 15% |
| 54.73 | Bg | 55.22 | 54.26 | 0.36 ± 0.01 | 0.72 | Tl 47%, Ag 37% |
| 57.45 | Au | 58.70 | 56.24 | 0.93 ± 0.02 | 1.78 | Tl 64%, Ag 24% |
| 62.65 | Ag | 64.64 | 60.72 | 1.48 ± 0.03 | 2.61 | Tl 75% |
| 71.87 | Au | 72.25 | 71.48 | 0.29 ± 0.02 | 0.44 | Ag 62% |
| 73.00 | Bu | 75.46 | 70.59 | 1.84 ± 0.04 | 2.78 | Tl 72% |
| 78.25 | Bu | 79.39 | 77.18 | 0.84 ± 0.01 | 1.18 | Ag 33%, Au 27%, As 19% |
| 79.78 | Ag | 82.34 | 77.35 | 1.89 ± 0.01 | 2.61 | Au 46%, Tl 42% |
| 82.25 | Bg | 82.89 | 81.64 | 0.47 ± 0.01 | 0.63 | Au 68% |
| 92.86 | Au | 93.30 | 92.42 | 0.33 ± 0.01 | 0.39 | Au 60%, As 24% |
| 97.76 | Bg | 98.95 | 96.57 | 0.90 ± 0.03 | 1.02 | Au 76%, Ag 15% |
| 100.46 | Ag | 102.06 | 98.90 | 1.19 ± 0.02 | 1.31 | Ag 57%, As 20% |
| 107.30 | Ag | 109.39 | 105.27 | 1.56 ± 0.02 | 1.60 | Ag 67%, Au 24% |
| 109.47 | Bu | 111.07 | 107.90 | 1.20 ± 0.03 | 1.21 | Ag 54%, Au 26% |
| 119.62 | Bu | 121.78 | 117.48 | 1.62 ± 0.04 | 1.50 | Au 42%, Ag 27%, As 21% |
| 148.93 | Au | 149.80 | 148.09 | 0.65 ± 0.01 | 0.48 | As 85% |
| 160.31 | Au | 161.55 | 159.10 | 0.92 ± 0.02 | 0.64 | As 64%, O 35% |
| 161.69 | Bg | 161.97 | 161.40 | 0.22 ± 0.02 | 0.15 | As 88% |
| 181.17 | Bu | 183.31 | 179.09 | 1.59 ± 0.03 | 0.97 | As 34%, O 33%, Au 30% |
| 200.73 | Bg | 202.41 | 199.04 | 1.28 ± 0.05 | 0.70 | As 95% |
| 215.68 | Bu | 219.20 | 212.21 | 2.64 ± 0.06 | 1.35 | Ag 38%, As 33%, O 29% |
| 218.64 | Bg | 220.16 | 217.13 | 1.14 ± 0.03 | 0.58 | O 42%, As 40%, Au 18% |
| 234.76 | Bu | 237.51 | 232.03 | 2.07 ± 0.05 | 0.97 | As 52%, O 48% |
| 235.56 | Ag | 238.03 | 233.12 | 1.85 ± 0.05 | 0.87 | O 47%, As 38%, Ag 16% |
| 237.85 | Au | 240.01 | 235.70 | 1.63 ± 0.05 | 0.75 | As 51%, O 48% |
| 239.24 | Bg | 241.54 | 236.98 | 1.73 ± 0.04 | 0.80 | O 55%, As 44% |
| 242.53 | Ag | 244.45 | 240.64 | 1.44 ± 0.03 | 0.65 | O 62%, As 37% |
| 267.89 | Ag | 271.61 | 264.22 | 2.79 ± 0.07 | 1.15 | O 52%, As 33%, Ag 16% |
| 272.75 | Bg | 276.60 | 268.91 | 2.91 ± 0.08 | 1.17 | O 73%, As 24% |
| 279.65 | Ag | 282.91 | 276.46 | 2.44 ± 0.05 | 0.96 | O 96% |
| 283.16 | Au | 286.97 | 279.39 | 2.86 ± 0.07 | 1.12 | O 84%, As 16% |
| 285.11 | Bu | 288.20 | 282.12 | 2.30 ± 0.03 | 0.89 | O 92% |
| 293.91 | Bu | 296.93 | 291.02 | 2.23 ± 0.02 | 0.84 | O 96% |
| 303.37 | Ag | 307.42 | 299.38 | 3.04 ± 0.06 | 1.10 | O 95% |
| 314.86 | Bg | 318.64 | 311.09 | 2.85 ± 0.08 | 1.00 | O 85% |
| 330.44 | Bu | 335.00 | 325.97 | 3.41 ± 0.07 | 1.14 | O 77% |
| 335.78 | Bu | 340.61 | 331.01 | 3.63 ± 0.08 | 1.19 | As 57%, O 42% |
| 342.05 | Ag | 346.68 | 337.53 | 3.46 ± 0.06 | 1.11 | O 81%, As 19% |
| 353.65 | Ag | 357.91 | 349.44 | 3.20 ± 0.08 | 1.00 | O 71%, As 29% |
| 361.07 | Au | 363.59 | 358.54 | 1.91 ± 0.06 | 0.58 | O 74%, As 26% |
| 367.92 | Bg | 371.13 | 364.71 | 2.43 ± 0.08 | 0.73 | O 57%, As 43% |
| 389.37 | Au | 393.39 | 385.43 | 3.01 ± 0.06 | 0.85 | O 68%, As 32% |
| 389.92 | Ag | 393.59 | 386.30 | 2.76 ± 0.06 | 0.78 | O 62%, As 36% |
| 391.12 | Bu | 394.07 | 388.22 | 2.21 ± 0.05 | 0.62 | O 73%, As 26% |
| 399.17 | Bu | 403.68 | 394.73 | 3.38 ± 0.07 | 0.93 | O 68%, As 29% |
| 399.34 | Ag | 402.90 | 395.83 | 2.67 ± 0.06 | 0.74 | As 90% |
| 400.47 | Bg | 403.92 | 397.07 | 2.59 ± 0.06 | 0.71 | As 82%, O 17% |
| 452.46 | Bu | 456.95 | 448.04 | 3.37 ± 0.07 | 0.82 | O 86% |
| 475.88 | Au | 484.67 | 467.08 | 6.65 ± 0.20 | 1.54 | O 99%; stretches As–O |
| 488.85 | Bg | 495.66 | 481.98 | 5.17 ± 0.18 | 1.17 | O 97%; stretches As–O |
| 494.08 | Ag | 499.52 | 488.70 | 4.09 ± 0.10 | 0.91 | O 74%, As 24% |
| 511.06 | Ag | 517.84 | 504.32 | 5.11 ± 0.13 | 1.10 | O 89%; stretches As–O |
| 511.80 | Bg | 519.41 | 504.13 | 5.77 ± 0.19 | 1.24 | O 98%; stretches As–O |
| 518.38 | Au | 525.76 | 510.98 | 5.59 ± 0.17 | 1.19 | O 89%; stretches As–O |
| 538.32 | Bu | 546.73 | 529.96 | 6.34 ± 0.16 | 1.30 | O 89%; stretches As–O |
| 551.39 | Au | 558.99 | 543.80 | 5.74 ± 0.16 | 1.15 | O 87%; stretches As–O |
| 558.38 | Bg | 565.86 | 550.82 | 5.68 ± 0.19 | 1.12 | O 90%; stretches As–O |
| 570.42 | Ag | 578.34 | 562.49 | 5.99 ± 0.18 | 1.16 | O 87%; stretches As–O |
| 572.01 | Bu | 580.85 | 563.23 | 6.66 ± 0.16 | 1.28 | O 93%; stretches As–O |
| 576.69 | Au | 583.69 | 569.64 | 5.31 ± 0.17 | 1.02 | O 95%; stretches As–O |
| 579.23 | Bg | 585.69 | 572.70 | 4.91 ± 0.17 | 0.93 | O 83%, As 17%; stretches As–O |
| 593.09 | Ag | 600.75 | 585.50 | 5.76 ± 0.14 | 1.07 | O 83%, As 17%; stretches As–O |
| 593.19 | Au | 600.75 | 585.64 | 5.71 ± 0.17 | 1.06 | O 88%; stretches As–O |
| 597.86 | Bu | 603.52 | 592.24 | 4.26 ± 0.11 | 0.79 | O 81%, As 19%; stretches As–O |
| 624.63 | Bg | 631.94 | 617.31 | 5.53 ± 0.16 | 0.98 | O 97%; stretches As–O |
| 625.70 | Au | 631.81 | 619.62 | 4.61 ± 0.12 | 0.81 | O 92%; stretches As–O |
| 626.10 | Bu | 631.56 | 620.56 | 4.16 ± 0.15 | 0.73 | O 85%; stretches As–O |
| 630.73 | Ag | 638.55 | 622.97 | 5.89 ± 0.15 | 1.03 | O 91%; stretches As–O |
| 640.76 | Bu | 647.33 | 634.25 | 4.94 ± 0.12 | 0.85 | O 85%; stretches As–O |
| 647.22 | Bg | 655.30 | 639.10 | 6.12 ± 0.19 | 1.04 | O 93%; stretches As–O |
| 657.08 | Bu | 664.24 | 649.95 | 5.40 ± 0.14 | 0.91 | O 68%, As 32%; stretches As–O |
| 687.84 | Ag | 693.00 | 682.64 | 3.92 ± 0.13 | 0.63 | O 90%; stretches As–O |
| 690.78 | Au | 697.50 | 683.99 | 5.11 ± 0.17 | 0.82 | O 89%; stretches As–O |
| 705.88 | Bg | 711.65 | 700.02 | 4.40 ± 0.17 | 0.69 | O 87%; stretches As–O |
| 707.03 | Au | 713.39 | 700.60 | 4.84 ± 0.17 | 0.75 | O 100%; stretches As–O |
| 713.60 | Bu | 719.38 | 707.71 | 4.41 ± 0.17 | 0.68 | O 85%; stretches As–O |
| 723.17 | Ag | 726.82 | 719.54 | 2.75 ± 0.07 | 0.42 | O 99%; stretches As–O |
| 736.57 | Bg | 740.16 | 733.05 | 2.69 ± 0.05 | 0.40 | O 99%; stretches As–O |
| 737.71 | Ag | 741.16 | 734.33 | 2.58 ± 0.05 | 0.39 | O 99%; stretches As–O |
| 739.77 | Au | 745.15 | 734.44 | 4.05 ± 0.10 | 0.60 | O 100%; stretches As–O |
| 744.24 | Ag | 749.57 | 738.96 | 4.01 ± 0.10 | 0.59 | O 99%; stretches As–O |
| 746.54 | Bu | 751.74 | 741.38 | 3.91 ± 0.10 | 0.58 | O 97%; stretches As–O |
| 747.36 | Bg | 752.38 | 742.39 | 3.78 ± 0.09 | 0.56 | O 98%; stretches As–O |
| 750.10 | Bu | 756.50 | 743.75 | 4.82 ± 0.12 | 0.71 | O 100%; stretches As–O |
| 755.22 | Ag | 761.64 | 748.84 | 4.84 ± 0.12 | 0.71 | O 99%; stretches As–O |

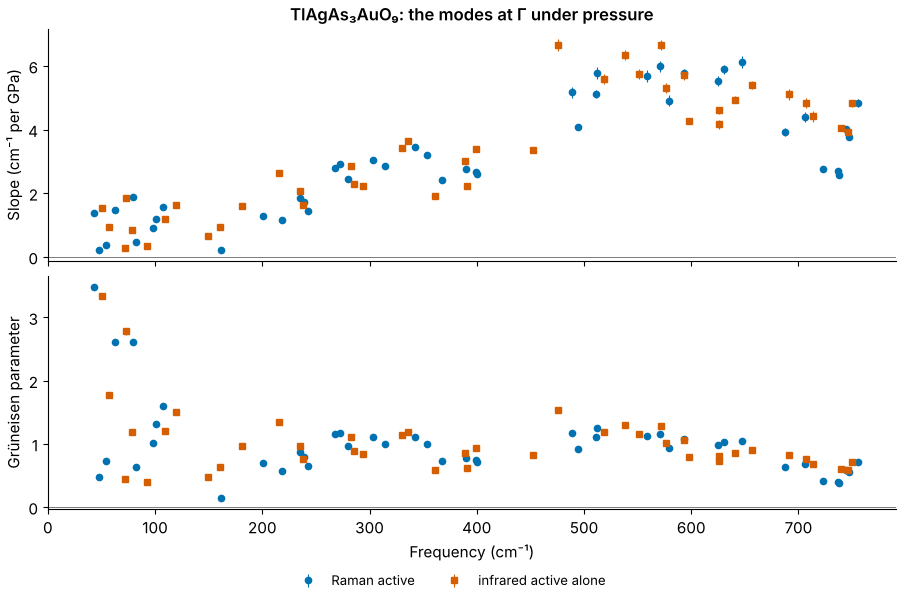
The slope with pressure (top) and the Grüneisen parameter (bottom) of each mode at Γ of polymorph S32 of TlAgAs3AuO9. An error bar is half the difference between the slopes from squeezing and from stretching.

The error bars are numerical, and rounded up. They leave out the functional's own error, which is usually the larger, and all effects of temperature.


```
Our DFT code, r²SCAN+rVV10, the forces in the squeezed cell: 30 atoms (C2/m at rest), 5×4×4 k-points, 500 eV, 4 s (median of 51 runs) on one NVIDIA GB200 GPU
Our DFT code, r²SCAN+rVV10, the forces in the stretched cell: 30 atoms (C2/m at rest), 5×4×4 k-points, 500 eV, 4 s (median of 51 runs) on one NVIDIA GB200 GPU
```

## Thermal expansion and heat capacity of polymorph S32

The phonons here are calculated in the learned interatomic potential that was used for the structure search.

A harmonic crystal doesn't expand. A real one does because its frequencies change with strain, so that straining it can lower the phonons' free energy at the cost of some elastic energy. Two routes are taken. The first expands to first order about the static structure, which gives every direction. The second finds the least of the free energy over several volumes, which also gives the bulk modulus against temperature, but it keeps the static shape of the cell at each volume. Neither includes the change of frequency that the phonons' own amplitudes bring.

Polymorph S32's values are those of ordering S32 (C2/m, 30 atoms) alone. It stands for 100% of the weight at 300 K, which is its own and that of any other orderings that weren't calculated and are assigned to it. It is periodic, so disorder among the sites isn't included.

### Polymorph S32

The ordering (C2/m, 30 atoms) was taken from DFT and relaxed again in the learned potential, since phonons need a structure at rest in the forces that are used. Its volume went from 12.941 to 12.727 Å³ per atom, a change of −1.7%, and the furthest that an atom moved within the cell was 0.038 Å. The conventional cell is then a = 14.610, b = 8.411 and c = 6.384 Å, with α = 90.0°, β = 103.3° and γ = 90.0°.

The force constants come from moving each of the 30 atoms of the primitive cell by ±0.02 Å along three axes, in a supercell of 3510 atoms whose shortest repeat is 38.6 Å. On a mesh of 10×8×8 wave vectors, which avoids Γ, the frequencies reach 24.64 THz and average 11.99 THz. As interpolated, the lowest is imaginary, at 0.24i THz, and the 0.00% of the modes that are imaginary or under 0.1 THz are left out of every sum.

The softest interpolated modes were calculated again in supercells that hold their wave vectors, which are given in the conventional cell's reciprocal axes.

| q | Atoms in the supercell | Lowest mode as interpolated (THz) | Calculated directly (THz) |
| --- | --- | --- | --- |
| (3/23, 1/23, 3/23) | 690 | 0.42i | 0.49 |
| (0, 0, −1/6) | 180 | 0.40i | 0.40 |

The mesh's modes are spread as follows, per atom of the crystal. Each mode is divided among the elements by their shares of its kinetic energy.

| Frequency (THz) | All | O | As | Ag | Au | Tl |
| --- | --- | --- | --- | --- | --- | --- |
| 0.00 to 0.82 | 0.0055 | 0.0008 | 0.0013 | 0.0007 | 0.0012 | 0.0016 |
| 0.82 to 1.64 | 0.1780 | 0.0043 | 0.0066 | 0.0470 | 0.0184 | 0.1016 |
| 1.64 to 2.46 | 0.2132 | 0.0093 | 0.0140 | 0.0443 | 0.0590 | 0.0866 |
| 2.46 to 3.29 | 0.1589 | 0.0184 | 0.0301 | 0.0414 | 0.0621 | 0.0068 |
| 3.29 to 4.11 | 0.1131 | 0.0197 | 0.0396 | 0.0213 | 0.0311 | 0.0013 |
| 4.11 to 4.93 | 0.0616 | 0.0137 | 0.0263 | 0.0167 | 0.0046 | 0.0003 |
| 4.93 to 5.75 | 0.0910 | 0.0274 | 0.0463 | 0.0076 | 0.0088 | 0.0009 |
| 5.75 to 6.57 | 0.0709 | 0.0178 | 0.0463 | 0.0043 | 0.0024 | 0.0002 |
| 6.57 to 7.39 | 0.0968 | 0.0291 | 0.0553 | 0.0076 | 0.0047 | 0.0001 |
| 7.39 to 8.21 | 0.0831 | 0.0578 | 0.0230 | 0.0016 | 0.0006 | 0.0001 |
| 8.21 to 9.04 | 0.1311 | 0.1032 | 0.0255 | 0.0016 | 0.0007 | 0.0001 |
| 9.04 to 9.86 | 0.1129 | 0.0892 | 0.0210 | 0.0017 | 0.0011 | 0.0000 |
| 9.86 to 10.68 | 0.1732 | 0.1341 | 0.0355 | 0.0013 | 0.0022 | 0.0001 |
| 10.68 to 11.50 | 0.0717 | 0.0382 | 0.0329 | 0.0003 | 0.0002 | 0.0000 |
| 11.50 to 12.32 | 0.0496 | 0.0211 | 0.0281 | 0.0003 | 0.0001 | 0.0000 |
| 12.32 to 13.14 | 0.0734 | 0.0391 | 0.0337 | 0.0004 | 0.0002 | 0.0000 |
| 13.14 to 13.96 | 0.0449 | 0.0290 | 0.0156 | 0.0002 | 0.0002 | 0.0000 |
| 13.96 to 14.79 | 0.0441 | 0.0317 | 0.0118 | 0.0003 | 0.0002 | 0.0000 |
| 14.79 to 15.61 | 0.0782 | 0.0679 | 0.0098 | 0.0003 | 0.0003 | 0.0000 |
| 15.61 to 16.43 | 0.0795 | 0.0761 | 0.0032 | 0.0000 | 0.0002 | 0.0000 |
| 16.43 to 17.25 | 0.0810 | 0.0740 | 0.0068 | 0.0000 | 0.0001 | 0.0000 |
| 17.25 to 18.07 | 0.1730 | 0.1537 | 0.0187 | 0.0003 | 0.0004 | 0.0000 |
| 18.07 to 18.89 | 0.1097 | 0.0914 | 0.0181 | 0.0001 | 0.0001 | 0.0000 |
| 18.89 to 19.71 | 0.0820 | 0.0730 | 0.0088 | 0.0001 | 0.0001 | 0.0000 |
| 19.71 to 20.53 | 0.1072 | 0.0953 | 0.0117 | 0.0001 | 0.0001 | 0.0000 |
| 20.53 to 21.36 | 0.0579 | 0.0497 | 0.0082 | 0.0000 | 0.0000 | 0.0000 |
| 21.36 to 22.18 | 0.0864 | 0.0771 | 0.0092 | 0.0000 | 0.0000 | 0.0000 |
| 22.18 to 23.00 | 0.1716 | 0.1620 | 0.0095 | 0.0000 | 0.0000 | 0.0000 |
| 23.00 to 23.82 | 0.1549 | 0.1520 | 0.0021 | 0.0000 | 0.0008 | 0.0000 |
| 23.82 to 24.64 | 0.0454 | 0.0442 | 0.0008 | 0.0004 | 0.0000 | 0.0000 |

#### Heat capacity and entropy

With x = hν/kT, a mode adds k·x²eˣ/(eˣ − 1)² to the heat capacity, k[x/(eˣ − 1) − ln(1 − e⁻ˣ)] to the entropy, and hν/2 + kT ln(1 − e⁻ˣ) to the free energy. These are averaged over the mesh, and given per atom. The mean square frequency is 198.64 THz², which corresponds to a Debye temperature of (h/k)·√(5⟨ν²⟩/3) = 873 K.

| T (K) | Free energy (meV) | Energy (meV) | Entropy (k) | Cv (k) | Cv (J/(g K)) |
| --- | --- | --- | --- | --- | --- |
| 0 | 74.39 | 74.39 | 0.0000 | 0.0000 | 0.0000 |
| 30 | 74.30 | 74.62 | 0.1252 | 0.2682 | 0.0381 |
| 40 | 74.15 | 74.91 | 0.2194 | 0.3895 | 0.0553 |
| 50 | 73.92 | 75.29 | 0.3179 | 0.4947 | 0.0703 |
| 75 | 72.97 | 76.61 | 0.5627 | 0.7228 | 0.1027 |
| 100 | 71.50 | 78.39 | 0.7995 | 0.9313 | 0.1323 |
| 125 | 69.53 | 80.61 | 1.0287 | 1.1290 | 0.1604 |
| 150 | 67.07 | 83.25 | 1.2513 | 1.3168 | 0.1871 |
| 200 | 60.76 | 89.67 | 1.6778 | 1.6553 | 0.2351 |
| 250 | 52.65 | 97.42 | 2.0781 | 1.9324 | 0.2745 |
| 300 | 42.89 | 106.24 | 2.4504 | 2.1484 | 0.3052 |
| 350 | 31.58 | 115.86 | 2.7945 | 2.3133 | 0.3286 |
| 400 | 18.84 | 126.11 | 3.1120 | 2.4390 | 0.3465 |
| 450 | 4.80 | 136.84 | 3.4051 | 2.5355 | 0.3602 |
| 500 | −10.47 | 147.93 | 3.6763 | 2.6104 | 0.3708 |
| 600 | −44.29 | 170.92 | 4.1623 | 2.7165 | 0.3859 |
| 700 | −82.03 | 194.64 | 4.5866 | 2.7855 | 0.3957 |
| 800 | −123.20 | 218.86 | 4.9618 | 2.8325 | 0.4024 |
| 900 | −167.43 | 243.42 | 5.2975 | 2.8659 | 0.4071 |
| 1000 | −214.41 | 268.23 | 5.6007 | 2.8903 | 0.4106 |

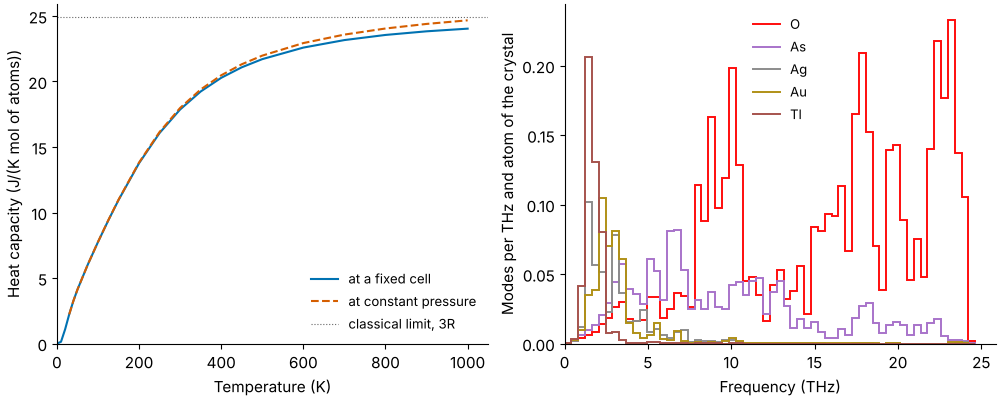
The lattice's heat capacity in S32 (left), and the density of the phonons from which it comes, divided among the elements by their shares of each mode's kinetic energy (right).

#### Stiffness

The cell was strained by ±0.6% in each of the six Voigt directions, with shears as engineering strains, and its atoms were relaxed each time. x, y and z are the Cartesian axes in which the conventional cell's unit vectors are a = (1.000, 0.000, 0.000), b = (0.000, 1.000, 0.000), c = (−0.230, 0.000, 0.973). Stresses are in GPa, and positive in tension.

| Strain | xx | yy | zz | yz | xz | xy | Energy (meV/atom) | Largest shift (Å) |
| --- | --- | --- | --- | --- | --- | --- | --- | --- |
| +xx | 1.365 | 0.530 | 0.140 | 0.000 | −0.009 | 0.000 | 0.326 | 0.008 |
| −xx | −1.399 | −0.548 | −0.148 | 0.000 | 0.010 | 0.000 | 0.332 | 0.008 |
| +yy | 0.531 | 1.337 | 0.167 | 0.000 | 0.023 | 0.000 | 0.319 | 0.007 |
| −yy | −0.547 | −1.367 | −0.180 | 0.000 | −0.023 | 0.000 | 0.324 | 0.007 |
| +zz | 0.138 | 0.159 | 1.630 | 0.000 | 0.026 | 0.000 | 0.392 | 0.012 |
| −zz | −0.150 | −0.188 | −1.713 | 0.000 | −0.022 | 0.000 | 0.405 | 0.013 |
| +yz | 0.000 | −0.001 | −0.004 | 0.137 | 0.000 | 0.023 | 0.032 | 0.007 |
| −yz | 0.000 | −0.001 | −0.004 | −0.137 | 0.000 | −0.023 | 0.032 | 0.007 |
| +xz | −0.009 | 0.023 | 0.024 | 0.000 | 0.098 | 0.000 | 0.023 | 0.007 |
| −xz | 0.011 | −0.023 | −0.025 | 0.000 | −0.099 | 0.000 | 0.023 | 0.007 |
| +xy | −0.001 | −0.001 | 0.001 | 0.023 | 0.000 | 0.395 | 0.094 | 0.009 |
| −xy | −0.001 | −0.001 | 0.001 | −0.023 | 0.000 | −0.396 | 0.094 | 0.009 |

Each column of the stiffness is the difference between two such stresses over 0.012. So C₁₁ = (1.365 − (−1.399))/0.012 = 230.3 GPa. Making the matrix symmetric and giving it the relaxed structure's symmetry changes no entry by more than 0.1 GPa.

| C (GPa) | xx | yy | zz | yz | xz | xy |
| --- | --- | --- | --- | --- | --- | --- |
| xx | 230.3 | 89.8 | 24.0 | 0.0 | −1.6 | 0.0 |
| yy | 89.8 | 225.3 | 28.9 | 0.0 | 3.8 | 0.0 |
| zz | 24.0 | 28.9 | 278.5 | 0.0 | 4.0 | 0.0 |
| yz | 0.0 | 0.0 | 0.0 | 22.8 | 0.0 | 3.9 |
| xz | −1.6 | 3.8 | 4.0 | 0.0 | 16.4 | 0.0 |
| xy | 0.0 | 0.0 | 0.0 | 3.9 | 0.0 | 65.9 |

Its least eigenvalue is 16.2 GPa, so it resists every strain. Its inverse is the compliance S, and one over the sum of S's upper left nine entries is the static bulk modulus under even pressure, 113.0 GPa.

#### Grüneisen parameters

The force constants were calculated again in each of the twelve strained cells. A mode with eigenvector e and angular frequency ω then has γᵢ = −⟨e|∂D/∂εᵢ|e⟩/(2ω²) = −∂ln ω/∂εᵢ, where D is the dynamical matrix, and its volume parameter is the mean of γ along x, y and z. The optical modes at Γ are these. Each tensor is given the relaxed structure's symmetry, since a supercell can have less. Modes within 0.005 THz share their mean. No separate long-range electric term is added to the phonons, so the splitting of longitudinal from transverse optical modes is missing at Γ and rough near it.

| Mode | THz | Mostly | γ xx | γ yy | γ zz | γ volume |
| --- | --- | --- | --- | --- | --- | --- |
| 4 | 1.28 | Tl 78% | 2.20 | 1.82 | 5.21 | 3.08 |
| 5 | 1.44 | Ag 49% | −0.42 | 0.49 | 0.67 | 0.25 |
| 6 | 1.50 | Tl 65% | 3.35 | 1.73 | 3.60 | 2.90 |
| 7 | 1.67 | Tl 55% | −0.05 | 1.08 | 1.53 | 0.85 |
| 8 | 1.76 | Tl 61% | 0.74 | 1.94 | 1.80 | 1.49 |
| 9 | 1.88 | Tl 72% | 0.95 | 2.09 | 5.09 | 2.71 |
| 10 | 2.14 | Ag 56% | 1.42 | −0.24 | 0.51 | 0.56 |
| 11 | 2.18 | Tl 72% | 1.41 | 2.01 | 4.92 | 2.78 |
| 12 | 2.34 | Ag 39% | 2.10 | 0.66 | 1.00 | 1.25 |
| 13 | 2.41 | Tl 44% | 3.12 | 2.85 | 2.13 | 2.70 |
| 14 | 2.52 | Au 69% | 0.85 | 0.01 | 0.96 | 0.61 |
| 15 | 2.86 | Au 61% | 0.70 | 0.12 | 0.36 | 0.39 |
| 16 | 3.00 | Au 77% | 1.85 | 0.41 | 0.77 | 1.01 |
| 17 | 3.06 | Ag 55% | 1.63 | 1.19 | 2.10 | 1.64 |
| 18 | 3.20 | Ag 65% | 1.98 | 0.50 | 1.23 | 1.24 |
| 19 | 3.27 | Ag 49% | 2.65 | 0.53 | 0.53 | 1.24 |
| 20 | 3.71 | Au 39% | 1.27 | 0.48 | 2.32 | 1.36 |
| 21 | 4.65 | As 84% | 0.16 | 0.39 | 0.79 | 0.45 |
| 22 | 4.97 | As 64% | 0.57 | 0.27 | 0.95 | 0.60 |
| 23 | 5.06 | As 87% | −0.11 | −0.02 | 0.30 | 0.06 |
| 24 | 5.63 | As 34% | 0.42 | 0.55 | 1.70 | 0.89 |
| 25 | 6.32 | As 95% | 0.46 | 0.52 | 1.01 | 0.67 |
| 26 | 6.65 | Ag 38% | 0.30 | 0.78 | 2.95 | 1.34 |
| 27 | 6.80 | O 43% | 0.49 | 0.30 | 0.74 | 0.51 |
| 28 | 7.25 | As 52% | 0.29 | 1.71 | 0.72 | 0.91 |
| 29 | 7.30 | O 48% | 0.23 | 0.92 | 1.47 | 0.87 |
| 30 | 7.36 | O 52% | 1.69 | 0.18 | 0.42 | 0.76 |
| 31 | 7.36 | As 50% | 1.69 | 0.18 | 0.42 | 0.76 |
| 32 | 7.47 | O 61% | 0.43 | 1.34 | 0.11 | 0.63 |
| 33 | 8.25 | O 53% | 1.05 | 0.63 | 1.71 | 1.13 |
| 34 | 8.45 | O 73% | 1.48 | 0.94 | 0.96 | 1.13 |
| 35 | 8.58 | O 95% | 1.20 | 1.35 | 0.17 | 0.91 |
| 36 | 8.75 | O 84% | 1.55 | 0.92 | 1.01 | 1.16 |
| 37 | 8.77 | O 92% | 1.00 | 1.32 | 0.18 | 0.83 |
| 38 | 9.09 | O 97% | 1.10 | 1.08 | 0.18 | 0.79 |
| 39 | 9.35 | O 94% | 0.89 | 1.54 | 0.78 | 1.07 |
| 40 | 9.78 | O 87% | 1.33 | 1.01 | 0.63 | 0.99 |
| 41 | 10.22 | O 77% | 0.79 | 1.24 | 1.28 | 1.10 |
| 42 | 10.34 | As 58% | 1.42 | 1.34 | 0.65 | 1.14 |
| 43 | 10.50 | O 84% | 1.44 | 1.41 | 0.53 | 1.12 |
| 44 | 10.88 | O 68% | 1.34 | 1.34 | 0.17 | 0.95 |
| 45 | 11.29 | O 74% | 0.91 | 0.48 | 0.22 | 0.54 |
| 46 | 11.43 | O 55% | 0.85 | 0.91 | 0.38 | 0.71 |
| 47 | 12.07 | O 64% | 0.71 | 0.81 | 0.66 | 0.73 |
| 48 | 12.08 | O 69% | 0.79 | 0.98 | 0.78 | 0.85 |
| 49 | 12.13 | O 73% | 0.58 | 0.90 | 0.33 | 0.60 |
| 50 | 12.34 | As 93% | 0.72 | 0.95 | 0.46 | 0.71 |
| 51 | 12.36 | O 68% | 1.11 | 0.68 | 0.66 | 0.82 |
| 52 | 12.37 | As 80% | 1.11 | 0.68 | 0.66 | 0.82 |
| 53 | 14.02 | O 86% | 0.87 | 0.87 | 0.67 | 0.80 |
| 54 | 14.93 | O 99% | 1.83 | 1.83 | 1.02 | 1.56 |
| 55 | 15.34 | O 72% | 1.08 | 0.67 | 0.89 | 0.88 |
| 56 | 15.35 | O 97% | 1.51 | 1.42 | 0.57 | 1.17 |
| 57 | 15.93 | O 92% | 1.30 | 1.36 | 0.66 | 1.11 |
| 58 | 16.10 | O 98% | 1.50 | 1.61 | 0.54 | 1.22 |
| 59 | 16.42 | O 88% | 1.63 | 1.28 | 0.60 | 1.17 |
| 60 | 16.82 | O 87% | 1.54 | 1.38 | 1.06 | 1.33 |
| 61 | 17.23 | O 88% | 1.15 | 1.19 | 0.73 | 1.03 |
| 62 | 17.64 | O 87% | 0.73 | 2.26 | 0.28 | 1.09 |
| 63 | 17.70 | O 95% | 0.72 | 1.20 | 1.76 | 1.23 |
| 64 | 17.91 | O 86% | 1.68 | 0.94 | 0.68 | 1.10 |
| 65 | 18.08 | O 94% | 1.47 | 1.33 | 0.12 | 0.97 |
| 66 | 18.23 | O 83% | 1.77 | 0.84 | −0.01 | 0.87 |
| 67 | 18.41 | O 84% | 0.89 | 1.16 | 1.16 | 1.07 |
| 68 | 18.48 | O 82% | 1.12 | 1.38 | 0.60 | 1.03 |
| 69 | 18.50 | O 79% | 0.82 | 1.21 | 0.33 | 0.79 |
| 70 | 19.50 | O 96% | 0.90 | 1.28 | 0.34 | 0.84 |
| 71 | 19.52 | O 76% | 1.25 | 1.05 | −0.19 | 0.70 |
| 72 | 19.52 | O 98% | 0.97 | 1.34 | 0.46 | 0.92 |
| 73 | 19.67 | O 92% | 0.86 | 0.90 | 1.20 | 0.99 |
| 74 | 19.92 | O 93% | 1.10 | 0.86 | 0.57 | 0.85 |
| 75 | 20.43 | O 68% | 0.72 | 1.01 | 0.91 | 0.88 |
| 76 | 20.45 | O 93% | 1.16 | 1.43 | 0.44 | 1.01 |
| 77 | 21.52 | O 91% | 0.80 | 0.67 | 0.05 | 0.51 |
| 78 | 21.73 | O 89% | 0.80 | 1.27 | 0.27 | 0.78 |
| 79 | 22.14 | O 99% | 1.11 | 1.08 | −0.13 | 0.69 |
| 80 | 22.18 | O 88% | 0.94 | 0.94 | −0.20 | 0.56 |
| 81 | 22.37 | O 86% | 1.40 | 0.78 | −0.28 | 0.63 |
| 82 | 22.48 | O 98% | 0.53 | 0.61 | 0.19 | 0.44 |
| 83 | 22.86 | O 97% | 0.52 | 0.43 | 0.30 | 0.42 |
| 84 | 22.86 | O 98% | 0.52 | 0.43 | 0.30 | 0.42 |
| 85 | 23.18 | O 100% | 0.28 | 0.09 | 1.35 | 0.57 |
| 86 | 23.29 | O 98% | 0.25 | 0.22 | 1.30 | 0.59 |
| 87 | 23.30 | O 98% | 0.22 | 0.07 | 1.41 | 0.57 |
| 88 | 23.31 | O 98% | 0.28 | 0.10 | 1.36 | 0.58 |
| 89 | 23.60 | O 100% | −0.04 | 0.28 | 1.72 | 0.65 |
| 90 | 23.75 | O 99% | 0.04 | 0.31 | 1.65 | 0.67 |

Over the whole mesh, with the branches numbered by frequency at each wave vector:

| Branch | Range (THz) | Mean γ | Its standard deviation | Heat capacity at 300 K (k) | Mostly |
| --- | --- | --- | --- | --- | --- |
| 1 | 0.24i to 1.29 | 1.63 | 0.76 | 0.994 | Tl 60% |
| 2 | 0.44 to 1.37 | 2.13 | 0.97 | 0.997 | Tl 65% |
| 3 | 0.54 to 1.47 | 1.58 | 1.16 | 0.996 | Tl 56% |
| 4 | 1.27 to 1.55 | 0.94 | 0.93 | 0.995 | Tl 48% |
| 5 | 1.44 to 1.64 | 1.04 | 0.69 | 0.995 | Tl 50% |
| 6 | 1.48 to 1.76 | 1.35 | 0.65 | 0.994 | Tl 56% |
| 7 | 1.60 to 1.90 | 1.74 | 0.61 | 0.993 | Tl 56% |
| 8 | 1.69 to 2.06 | 2.02 | 0.68 | 0.992 | Tl 53% |
| 9 | 1.79 to 2.19 | 2.01 | 0.40 | 0.991 | Tl 46% |
| 10 | 1.98 to 2.30 | 2.12 | 0.46 | 0.990 | Tl 36% |
| 11 | 2.18 to 2.38 | 1.47 | 0.84 | 0.989 | Au 41% |
| 12 | 2.25 to 2.83 | 1.06 | 0.73 | 0.987 | Au 38% |
| 13 | 2.31 to 3.02 | 0.81 | 0.39 | 0.985 | Au 53% |
| 14 | 2.52 to 3.11 | 1.02 | 0.41 | 0.983 | Au 40% |
| 15 | 2.75 to 3.26 | 1.22 | 0.44 | 0.981 | Au 40% |
| 16 | 2.92 to 3.43 | 1.25 | 0.42 | 0.979 | Au 36% |
| 17 | 2.99 to 3.56 | 1.28 | 0.37 | 0.978 | Au 37% |
| 18 | 3.16 to 3.68 | 0.97 | 0.35 | 0.975 | Au 34% |
| 19 | 3.29 to 4.64 | 0.70 | 0.35 | 0.972 | As 40% |
| 20 | 3.44 to 4.71 | 0.74 | 0.37 | 0.967 | As 43% |
| 21 | 3.57 to 4.85 | 0.78 | 0.34 | 0.963 | As 39% |
| 22 | 3.98 to 5.37 | 0.81 | 0.38 | 0.955 | As 48% |
| 23 | 4.85 to 5.57 | 1.01 | 0.22 | 0.946 | As 54% |
| 24 | 5.07 to 5.69 | 0.98 | 0.15 | 0.940 | As 47% |
| 25 | 5.31 to 6.31 | 0.98 | 0.21 | 0.932 | As 50% |
| 26 | 5.50 to 6.68 | 0.82 | 0.11 | 0.923 | As 62% |
| 27 | 6.10 to 6.92 | 0.79 | 0.10 | 0.914 | As 67% |
| 28 | 6.32 to 7.24 | 0.83 | 0.14 | 0.908 | As 61% |
| 29 | 6.48 to 7.48 | 0.87 | 0.14 | 0.902 | As 58% |
| 30 | 6.66 to 7.69 | 0.81 | 0.14 | 0.894 | As 58% |
| 31 | 7.46 to 8.08 | 0.92 | 0.08 | 0.878 | O 74% |
| 32 | 7.55 to 8.26 | 0.92 | 0.08 | 0.873 | O 76% |
| 33 | 7.89 to 8.62 | 0.94 | 0.11 | 0.864 | O 77% |
| 34 | 8.34 to 8.85 | 0.92 | 0.08 | 0.856 | O 76% |
| 35 | 8.51 to 9.00 | 0.91 | 0.06 | 0.850 | O 79% |
| 36 | 8.71 to 9.13 | 0.87 | 0.09 | 0.845 | O 79% |
| 37 | 8.79 to 9.55 | 0.85 | 0.06 | 0.840 | O 77% |
| 38 | 9.00 to 9.77 | 0.90 | 0.08 | 0.832 | O 77% |
| 39 | 9.33 to 9.92 | 1.01 | 0.09 | 0.824 | O 83% |
| 40 | 9.65 to 10.03 | 0.94 | 0.07 | 0.816 | O 82% |
| 41 | 9.86 to 10.23 | 0.99 | 0.08 | 0.811 | O 82% |
| 42 | 9.94 to 10.45 | 0.96 | 0.05 | 0.806 | O 75% |
| 43 | 10.06 to 10.48 | 0.95 | 0.09 | 0.802 | O 79% |
| 44 | 10.19 to 10.86 | 0.96 | 0.08 | 0.797 | O 80% |
| 45 | 10.29 to 11.40 | 0.83 | 0.09 | 0.787 | O 67% |
| 46 | 10.42 to 11.57 | 0.80 | 0.08 | 0.778 | O 53% |
| 47 | 10.71 to 11.98 | 0.80 | 0.05 | 0.764 | O 51% |
| 48 | 10.74 to 12.12 | 0.80 | 0.03 | 0.755 | As 63% |
| 49 | 11.99 to 12.96 | 0.68 | 0.03 | 0.725 | O 50% |
| 50 | 12.20 to 13.26 | 0.72 | 0.06 | 0.711 | O 59% |
| 51 | 12.37 to 13.42 | 0.73 | 0.04 | 0.703 | As 50% |
| 52 | 12.46 to 14.21 | 0.77 | 0.03 | 0.683 | O 70% |
| 53 | 13.90 to 14.75 | 0.78 | 0.03 | 0.662 | O 72% |
| 54 | 14.48 to 15.17 | 1.05 | 0.27 | 0.635 | O 78% |
| 55 | 15.09 to 15.48 | 1.23 | 0.25 | 0.623 | O 87% |
| 56 | 15.36 to 15.88 | 1.27 | 0.10 | 0.610 | O 95% |
| 57 | 15.85 to 16.11 | 1.20 | 0.06 | 0.596 | O 96% |
| 58 | 16.05 to 16.58 | 1.20 | 0.05 | 0.586 | O 96% |
| 59 | 16.35 to 16.76 | 1.19 | 0.04 | 0.573 | O 92% |
| 60 | 16.60 to 17.25 | 1.17 | 0.05 | 0.563 | O 91% |
| 61 | 17.12 to 17.66 | 1.16 | 0.06 | 0.546 | O 90% |
| 62 | 17.18 to 17.77 | 1.15 | 0.06 | 0.541 | O 90% |
| 63 | 17.34 to 17.87 | 1.06 | 0.07 | 0.536 | O 90% |
| 64 | 17.50 to 18.00 | 1.02 | 0.06 | 0.532 | O 90% |
| 65 | 17.70 to 18.24 | 1.02 | 0.05 | 0.526 | O 88% |
| 66 | 17.90 to 18.30 | 0.95 | 0.09 | 0.520 | O 86% |
| 67 | 18.01 to 18.43 | 0.86 | 0.08 | 0.516 | O 83% |
| 68 | 18.18 to 18.73 | 0.83 | 0.04 | 0.507 | O 83% |
| 69 | 18.44 to 19.23 | 0.82 | 0.06 | 0.498 | O 82% |
| 70 | 18.94 to 19.61 | 0.90 | 0.08 | 0.477 | O 87% |
| 71 | 19.46 to 19.76 | 0.89 | 0.06 | 0.467 | O 91% |
| 72 | 19.54 to 20.15 | 0.92 | 0.09 | 0.461 | O 93% |
| 73 | 19.63 to 20.35 | 0.88 | 0.07 | 0.456 | O 88% |
| 74 | 19.75 to 20.57 | 0.82 | 0.06 | 0.448 | O 86% |
| 75 | 20.33 to 20.89 | 0.95 | 0.08 | 0.437 | O 90% |
| 76 | 20.67 to 21.56 | 0.71 | 0.06 | 0.417 | O 86% |
| 77 | 20.97 to 21.87 | 0.67 | 0.08 | 0.406 | O 84% |
| 78 | 21.65 to 22.16 | 0.62 | 0.06 | 0.393 | O 88% |
| 79 | 22.05 to 22.25 | 0.64 | 0.04 | 0.385 | O 94% |
| 80 | 22.16 to 22.33 | 0.62 | 0.05 | 0.382 | O 91% |
| 81 | 22.29 to 22.60 | 0.59 | 0.07 | 0.377 | O 90% |
| 82 | 22.48 to 22.84 | 0.51 | 0.03 | 0.372 | O 96% |
| 83 | 22.77 to 22.88 | 0.40 | 0.02 | 0.365 | O 98% |
| 84 | 22.86 to 23.02 | 0.42 | 0.03 | 0.362 | O 96% |
| 85 | 23.14 to 23.25 | 0.56 | 0.01 | 0.354 | O 99% |
| 86 | 23.23 to 23.43 | 0.58 | 0.01 | 0.350 | O 98% |
| 87 | 23.27 to 23.51 | 0.59 | 0.01 | 0.349 | O 98% |
| 88 | 23.32 to 23.97 | 0.60 | 0.03 | 0.346 | O 96% |
| 89 | 23.62 to 24.15 | 0.70 | 0.02 | 0.334 | O 98% |
| 90 | 23.70 to 24.64 | 0.70 | 0.02 | 0.332 | O 98% |

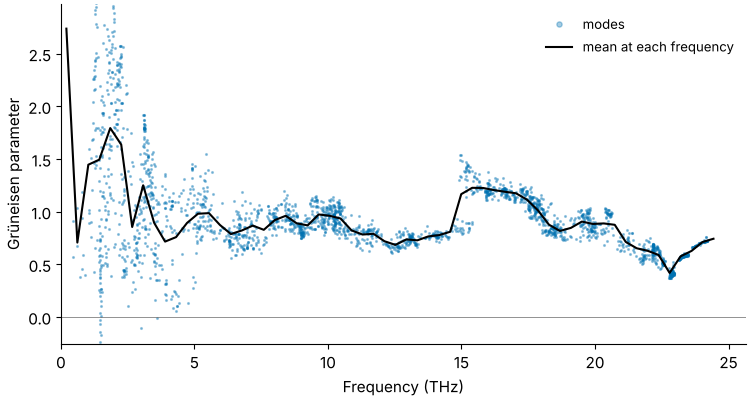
The volume Grüneisen parameters of 2,500 modes of S32 picked at random from the mesh, of which 16 lie outside the plot. A positive one softens as the crystal swells. Modes with a negative one hold 0.6% of the heat capacity at 300 K.

#### Expansion to first order

Warming at a fixed cell builds up a thermal pressure, positive in compression, whose slope with temperature is Σ c·γᵢ/V over the modes, where c is a mode's heat capacity. Letting the cell yield turns that into α = S·Σ c·γ/V. At 300 K, Cv = 2.1484 k per atom and V = 12.727 Å³ per atom, so Cv/V = 2.3306 MPa/K.

| Direction | γ, weighted by heat capacity | Thermal pressure's slope (MPa/K) | α (10⁻⁶/K) |
| --- | --- | --- | --- |
| xx | 1.048 | 2.441 | 7.55 |
| yy | 0.936 | 2.182 | 5.67 |
| zz | 1.097 | 2.556 | 7.96 |
| yz | 0.000 | 0.000 | 0.00 |
| xz | 0.010 | 0.023 | −1.11 |
| xy | 0.000 | 0.000 | 0.00 |

The first three add up to a volume coefficient of 21.2×10⁻⁶/K, and the shears are engineering strains. The tensor's principal values are 5.7, 7.2, 8.3×10⁻⁶/K. Zero-point motion alone swells the static cell by 0.70% in volume. The heat capacity at constant pressure adds T·V·α·C·α, which is 0.0141 k per atom at 300 K.

| T (K) | γ = αBV/Cv | α along a (10⁻⁶/K) | along b | along c | α volume | Volume over the static one (%) | Cp (J/(K mol of atoms)) |
| --- | --- | --- | --- | --- | --- | --- | --- |
| 30 | 1.496 | 1.02 | 0.78 | 2.29 | 3.85 | 0.704 | 2.230 |
| 40 | 1.433 | 1.58 | 0.99 | 3.05 | 5.36 | 0.708 | 3.240 |
| 50 | 1.379 | 2.02 | 1.14 | 3.65 | 6.55 | 0.714 | 4.115 |
| 75 | 1.276 | 2.87 | 1.53 | 4.73 | 8.86 | 0.734 | 6.015 |
| 100 | 1.206 | 3.58 | 2.00 | 5.48 | 10.79 | 0.758 | 7.754 |
| 125 | 1.158 | 4.25 | 2.54 | 6.05 | 12.55 | 0.788 | 9.405 |
| 150 | 1.123 | 4.88 | 3.09 | 6.50 | 14.20 | 0.821 | 10.976 |
| 200 | 1.076 | 6.00 | 4.14 | 7.22 | 17.10 | 0.900 | 13.814 |
| 250 | 1.046 | 6.88 | 5.00 | 7.77 | 19.41 | 0.991 | 16.150 |
| 300 | 1.027 | 7.55 | 5.67 | 8.18 | 21.18 | 1.093 | 17.980 |
| 350 | 1.013 | 8.05 | 6.17 | 8.50 | 22.50 | 1.202 | 19.388 |
| 400 | 1.004 | 8.42 | 6.55 | 8.74 | 23.50 | 1.317 | 20.471 |
| 450 | 0.997 | 8.70 | 6.84 | 8.92 | 24.27 | 1.437 | 21.312 |
| 500 | 0.991 | 8.92 | 7.06 | 9.07 | 24.85 | 1.560 | 21.973 |
| 600 | 0.984 | 9.23 | 7.37 | 9.27 | 25.68 | 1.813 | 22.930 |
| 700 | 0.980 | 9.42 | 7.57 | 9.41 | 26.22 | 2.072 | 23.578 |
| 800 | 0.977 | 9.55 | 7.71 | 9.50 | 26.58 | 2.336 | 24.043 |
| 900 | 0.975 | 9.65 | 7.81 | 9.56 | 26.84 | 2.604 | 24.392 |
| 1000 | 0.974 | 9.72 | 7.88 | 9.61 | 27.02 | 2.873 | 24.666 |

Under 30 K the mesh is too coarse for the few modes that count.

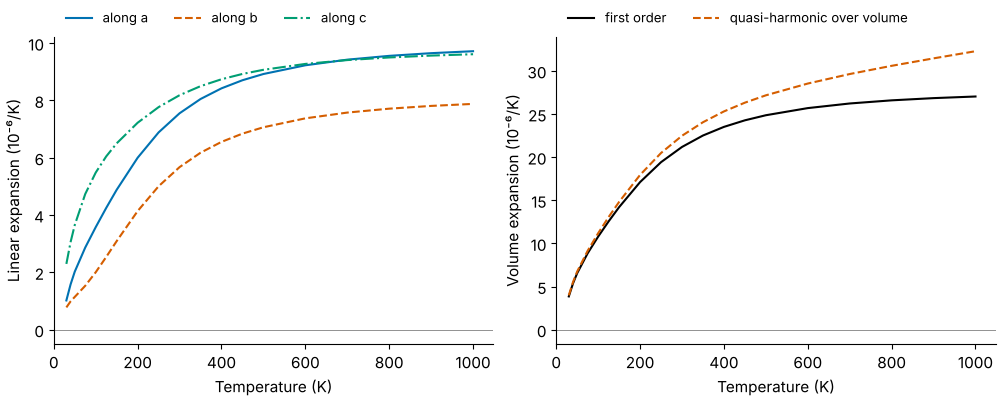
The coefficients of thermal expansion of S32, along the conventional cell's axes to first order (left) and of its volume (right). The quasi-harmonic curve ends where its least free energy leaves the volumes in the fit, or at 1,000 K.

#### The quasi-harmonic approximation over volume

At each of these volumes the cell's shape and the atoms were relaxed in the static potential, and the phonons were calculated again. Energies are in meV per atom, the static one being measured from the static minimum.

| Change (%) | Volume (Å³/atom) | Static energy | Static pressure (GPa) | Lowest mode (THz) | Mean (THz) | Phonons' free energy at 0 K | 300 K | 600 K | 900 K | In the fit |
| --- | --- | --- | --- | --- | --- | --- | --- | --- | --- | --- |
| −3.5 | 12.282 | 5.87 | 4.366 | 0.23i | 12.354 | 76.64 | 46.31 | −38.66 | −159.37 | yes |
| −2.0 | 12.473 | 1.86 | 2.391 | 0.23i | 12.197 | 75.66 | 44.84 | −41.06 | −162.79 | yes |
| −1.0 | 12.600 | 0.46 | 1.162 | 0.25i | 12.093 | 75.02 | 43.86 | −42.68 | −165.11 | yes |
| 0.0 | 12.727 | 0.00 | 0.000 | 0.25i | 11.992 | 74.39 | 42.89 | −44.29 | −167.43 | yes |
| 1.0 | 12.854 | 0.44 | −1.098 | 0.25i | 11.891 | 73.77 | 41.91 | −45.92 | −169.77 | yes |
| 2.0 | 12.982 | 1.73 | −2.135 | 0.23i | 11.792 | 73.15 | 40.92 | −47.56 | −172.13 | yes |
| 3.5 | 13.173 | 5.14 | −3.576 | 0.26i | 11.645 | 72.24 | 39.46 | −50.01 | −175.66 | yes |
| 5.0 | 13.363 | 10.20 | −4.887 | 0.25i | 11.502 | 71.35 | 38.01 | −52.46 | −179.20 | yes |
| 7.0 | 13.618 | 19.22 | −6.430 | 0.28i | 11.317 | 70.20 | 36.09 | −55.72 | −183.91 | yes |
| 9.5 | 13.936 | 33.62 | −7.997 | 0.29i | 11.101 | 68.86 | 33.78 | −59.70 | −189.68 | yes |

Modes that are imaginary or under 0.1 THz are left out of the sums, and take their entropy with them. So the fit uses the longest run of volumes round the static one in which a real lowest mode keeps a third of its frequency, the share that is left out changes by under 0.05%, the cell relaxed, and the results lie on smooth curves.

The static energy is fitted by a third-order Birch–Murnaghan curve, which gives the calculated pressures within 0.10 GPa, and the phonons' free energy by a parabola, which misses it at 300 K by at most 0.025 meV per atom. Their sum F is least at the equilibrium volume. There B = V·∂²F/∂V², α = (∂s/∂V)/B with s the entropy, and Cp = Cv + T·V·B·α².

| T (K) | Volume (Å³/atom) | B (GPa) | α volume (10⁻⁶/K) | The same to first order | Cp (J/(K mol of atoms)) |
| --- | --- | --- | --- | --- | --- |
| 0 | 12.8153 | 110.3 | 0.0 | 0.0 | 0.000 |
| 50 | 12.8173 | 110.2 | 6.7 | 6.6 | 4.148 |
| 75 | 12.8198 | 110.0 | 9.1 | 8.9 | 6.054 |
| 100 | 12.8231 | 109.8 | 11.2 | 10.8 | 7.802 |
| 125 | 12.8273 | 109.6 | 13.1 | 12.6 | 9.464 |
| 150 | 12.8314 | 109.3 | 14.8 | 14.2 | 11.045 |
| 200 | 12.8422 | 108.7 | 17.9 | 17.1 | 13.899 |
| 250 | 12.8546 | 108.0 | 20.5 | 19.4 | 16.243 |
| 300 | 12.8682 | 107.3 | 22.5 | 21.2 | 18.077 |
| 350 | 12.8831 | 106.5 | 24.0 | 22.5 | 19.486 |
| 400 | 12.8992 | 105.7 | 25.3 | 23.5 | 20.570 |
| 450 | 12.9158 | 104.9 | 26.3 | 24.3 | 21.412 |
| 500 | 12.9332 | 104.0 | 27.2 | 24.9 | 22.075 |
| 600 | 12.9691 | 102.3 | 28.5 | 25.7 | 23.040 |
| 700 | 13.0072 | 100.6 | 29.6 | 26.2 | 23.701 |
| 800 | 13.0465 | 98.8 | 30.6 | 26.6 | 24.183 |
| 900 | 13.0866 | 97.1 | 31.4 | 26.8 | 24.556 |
| 1000 | 13.1284 | 95.3 | 32.3 | 27.0 | 24.858 |

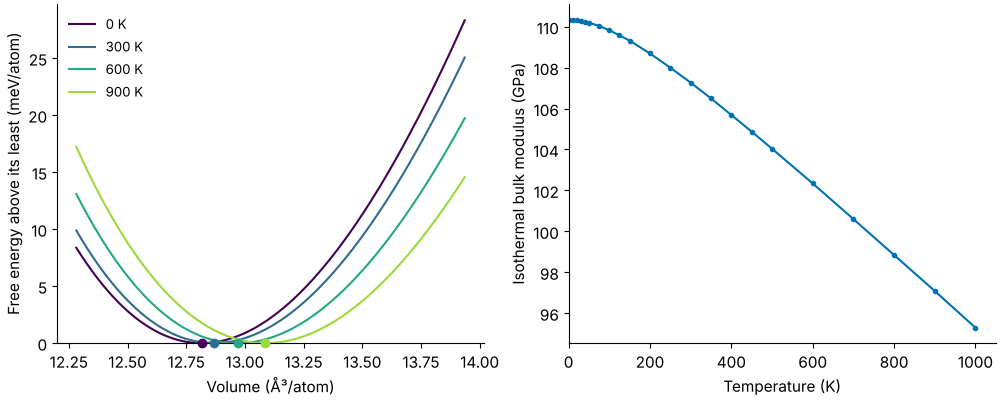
The fitted quasi-harmonic free energy of S32 against volume, each curve measured from its own lowest value, with a dot on each minimum that lies inside the range (left). The bulk modulus is the curvature at the minimum (right).

#### Error bars

The first-order calculation was repeated with a supercell of 1350 atoms, a mesh of 6×6×6 and strains of ±1.0%. Its lowest mode is 0.33 THz. At 300 K the two runs give the following.

| Run | α along a (10⁻⁶/K) | along b | along c | α volume | γ = αBV/Cv | Static B (GPa) | Cp (J/(K mol of atoms)) | Entropy (J/(K mol of atoms)) |
| --- | --- | --- | --- | --- | --- | --- | --- | --- |
| Main | 7.55 | 5.67 | 8.18 | 21.18 | 1.03 | 112.97 | 17.98 | 20.37 |
| Repeated | 7.54 | 5.68 | 8.06 | 21.14 | 1.02 | 112.96 | 17.98 | 20.38 |

The fit over volume was repeated without an outer volume.

| Fit | B (GPa) | α volume (10⁻⁶/K) |
| --- | --- | --- |
| All volumes | 107.27 | 22.48 |
| Without the smallest | 108.02 | 22.43 |
| Without the largest | 106.98 | 22.55 |

The potential was tested against r²SCAN+rVV10 in a cell of 30 atoms of S32, at rest and with every atom moved at random by about 0.06 Å along each axis, one way and then the opposite way. The part of the forces that changes sign is harmonic, and the part that keeps its sign is anharmonic.

| Part | DFT's rms force (eV/Å) | The potential's over DFT's, by least squares | Rms miss |
| --- | --- | --- | --- |
| Harmonic | 1.4549 | 1.03 | 4% |
| Anharmonic | 0.3487 | 1.06 | 7% |

Scaling each set of constants to match DFT gives a further row. The expansion goes as the cubic constants over the square of the harmonic ones, γ as their plain ratio, B as the harmonic ones, and the entropy as −1.5R times their logarithm.

| Value | Source | Arithmetic | Change |
| --- | --- | --- | --- |
| Volume expansion, first order (10⁻⁶/K) | supercell, mesh and strain | 21.14 − 21.18 | −0.04 |
| Volume expansion, first order (10⁻⁶/K) | the two theories | 22.48 − 21.18 | 1.30 |
| Volume expansion, first order (10⁻⁶/K) | the potential against DFT | 21.18 × (1.03²/1.06 − 1) | 0.02 |
| Volume expansion, quasi-harmonic over volume (10⁻⁶/K) | the two theories | 21.18 − 22.48 | −1.30 |
| Volume expansion, quasi-harmonic over volume (10⁻⁶/K) | the fit's range | 22.55 − 22.48 | 0.07 |
| Volume expansion, quasi-harmonic over volume (10⁻⁶/K) | the potential against DFT | 22.48 × (1.03²/1.06 − 1) | 0.02 |
| Grüneisen parameter, αBV/Cv | supercell, mesh and strain | 1.02 − 1.03 | −0.01 |
| Grüneisen parameter, αBV/Cv | the two theories | 1.30 × 0.0485, which is BV/Cv in 10⁶ K | 0.06 |
| Grüneisen parameter, αBV/Cv | the potential against DFT | 1.03 × (1.03/1.06 − 1) | −0.03 |
| Cp (J/(K mol of atoms)) | supercell, mesh and strain | 17.98 − 17.98 | 0.00 |
| Cp (J/(K mol of atoms)) | the expansion's bar | 2 × 1.30/21.18 × 0.12, which is Cp − Cv | 0.01 |
| Vibrational entropy (J/(K mol of atoms)) | supercell, mesh and strain | 20.38 − 20.37 | 0.01 |
| Vibrational entropy (J/(K mol of atoms)) | the potential against DFT | 1.5R × ln 1.03 | 0.37 |
| Static bulk modulus (GPa) | supercell, mesh and strain | 112.96 − 112.97 | −0.01 |
| Static bulk modulus (GPa) | the potential against DFT | 112.97 × (1/1.03 − 1) | −3.29 |
| Bulk modulus, quasi-harmonic over volume (GPa) | the fit's range | 108.02 − 107.27 | 0.75 |
| Bulk modulus, quasi-harmonic over volume (GPa) | the potential against DFT | 107.27 × (1/1.03 − 1) | −3.12 |

A value's bar is the root of the sum of the squares of its changes, and at least one in the last place that is printed.

### The polymorph's values

| At 300 K | Value | Error bar | The bar covers |
| --- | --- | --- | --- |
| Volume expansion, first order (10⁻⁶/K) | 21.2 | ±1.3 | supercell, mesh and strain; the two theories; the potential against DFT |
| Volume expansion, quasi-harmonic over volume (10⁻⁶/K) | 22.5 | ±1.3 | the two theories; the fit's range; the potential against DFT |
| Grüneisen parameter, αBV/Cv | 1.03 | ±0.07 | supercell, mesh and strain; the two theories; the potential against DFT |
| Cp (J/(K mol of atoms)) | 17.98 | ±0.01 | supercell, mesh and strain; the expansion's bar |
| Vibrational entropy (J/(K mol of atoms)) | 20.37 | ±0.37 | supercell, mesh and strain; the potential against DFT |
| Static bulk modulus (GPa) | 113.0 | ±3.3 | supercell, mesh and strain; the potential against DFT |
| Bulk modulus, quasi-harmonic over volume (GPa) | 107.3 | ±3.2 | the fit's range; the potential against DFT |
| Cp (J/(g K)) | 0.307 | ±0.001 | supercell, mesh and strain; the expansion's bar |
| Debye temperature of the hot limit, from the mean square frequency (K) | 873 | not calculated | nothing |

The linear expansion of S32 at 300 K, to first order and in 10⁻⁶/K, is:

| Run | Along a | Along b | Along c | Least principal value | Middle | Greatest |
| --- | --- | --- | --- | --- | --- | --- |
| Main | 7.6 | 5.7 | 8.2 | 5.7 | 7.2 | 8.3 |
| Repeated with other settings | 7.5 | 5.7 | 8.1 | 5.7 | 7.3 | 8.2 |

No bar covers anharmonicity beyond the quasi-harmonic level or the functional's error. The test against DFT enters only as overall ratios of the forces in a fixed cell, and strains nothing, so the potential's error can be far over these bars, most of all in the bulk modulus. With the force constants interpolated between the supercell's own wave vectors, S32 has imaginary modes down to 0.42i THz, which are left out of any sum that meets them. At q = (3/23, 1/23, 3/23) in the conventional cell's reciprocal axes, interpolation gives 0.42i THz, and a supercell that holds that wave vector gives 0.49 THz. So that mode is an artefact of the interpolation. False softness tends to overstate the atoms' thermal motion, and makes other values that hang on the lowest modes less sure. No separate long-range electric term is added to the phonons, so the splitting of longitudinal from transverse optical modes is missing at Γ and rough near it. Values above room temperature assume that the phase survives.

## Optical properties of TlAgAs3AuO9 in polymorph S32

Values are for ordering S32 (C2/m) alone. It stands for 100% of this polymorph's weight at 300 K, which includes any orderings that have no DFT of their own.

#### Set-up

The cell has 30 atoms, and these vectors in Å, which fix the axes x, y and z and all fractional coordinates: a₁ = (1.4555, 0.0000, -6.2448); a₂ = (0.0000, -8.4615, 0.0000); a₃ = (-7.3418, 4.2308, -0.0242). The ground state is that of r²SCAN+rVV10 in VASP, at 600 eV on a 3×3×3 mesh, with 304 valence electrons.

```
       N       E                     dE             d eps       ncg     rms          rms(c)
DAV:   1    -0.463555065708E+03   -0.46356E+03   -0.67605E+00  5152   0.207E+01    0.608E+00
DAV:   2    -0.463595712348E+03   -0.40647E-01   -0.84613E-01  5632   0.827E+00    0.390E+00
DAV:   3    -0.463597635249E+03   -0.19229E-02   -0.12968E-01  5952   0.323E+00    0.937E-01
DAV:   4    -0.463598020177E+03   -0.38493E-03   -0.23284E-02  5208   0.213E+00    0.263E-01
DAV:   5    -0.463598801312E+03   -0.78114E-03   -0.11097E-02  6360   0.869E-01    0.958E-02
DAV:   6    -0.463599104119E+03   -0.30281E-03   -0.34732E-03  4432   0.833E-01    0.518E-02
DAV:   7    -0.463599407324E+03   -0.30321E-03   -0.28191E-03  5984   0.280E-01    0.258E-02
DAV:   8    -0.463599456637E+03   -0.49313E-04   -0.50343E-04  3976   0.130E-01    0.104E-02
DAV:   9    -0.463599459762E+03   -0.31247E-05   -0.29373E-05  2960   0.911E-02
   1 F= -.46359946E+03 E0= -.46359946E+03  d E =-.651686E-23
```

Its density was then held while many empty bands were found on other meshes. ε₂ is the sum of the squared dipoles of all the vertical transitions at each energy, integrated by tetrahedra, and ε₁ follows from it by the Kramers–Kronig relation. This treats electrons and holes as independent, so it has no excitons, no local fields and no transitions that need a phonon. These are the optical run's main settings.

```
ENCUT = 600
NBANDS = 273
ISMEAR = -5
SIGMA = 0.03
METAGGA = R2SCAN
LUSE_VDW = True
BPARAM = 11.95
CPARAM = 0.0093
ICHARG = 11
LOPTICS = True
OMEGAMAX = 120
NEDOS = 12001
CSHIFT = 1e-06
```

#### Convergence

On the 4×3×3 mesh VASP's real part begins with the static tensor:

```
  frequency dependent      REAL DIELECTRIC FUNCTION (independent particle, no local field effects) density-density
     E(ev)        X           Y           Z          XY          YZ          ZX
    0.000000    5.342269    5.081820    4.950948   -0.000000   -0.000000    0.046231
```

On the 5×4×4 mesh VASP's real part begins with the static tensor:

```
  frequency dependent      REAL DIELECTRIC FUNCTION (independent particle, no local field effects) density-density
     E(ev)        X           Y           Z          XY          YZ          ZX
    0.000000    5.360028    5.109959    4.967543   -0.000000   -0.000000    0.044667
```

| Mesh | Distinct points | Bands | Complete to (eV) | Least direct gap (eV) | ε₁(0) along x | Along y | Along z | Mean |
| --- | --- | --- | --- | --- | --- | --- | --- | --- |
| 4×3×3 | 14 | 280 | 26.26 | 2.440 | 5.342 | 5.082 | 4.951 | 5.125 |
| 5×4×4 | 27 | 288 | 27.05 | 2.427 | 5.360 | 5.110 | 4.968 | 5.146 |

A run is complete up to its top band's lowest level, measured from the valence top. VASP rounds the number of bands up to suit its processors, so two meshes can have unlike numbers. The finer mesh is the one used from here on. As a check, the static limit was also summed directly from the dipoles at the mesh's points, as ε = 1 + (8π e²/V) Σ w r²/ΔE, where r² is the squared dipole as a mean over x, y and z, with e² = 14.400 eV Å, V = 388.24 Å³ and w each point's weight with its spins. That gives 5.154, against 5.146 from VASP. Up to 24 eV, where both runs are complete, this sum is 5.033 on the coarser mesh and 5.032 on the finer. The table shows how this sum and the oscillator strengths build up with the transitions' energy.

| Up to (eV) | ε₁(0) so far | Electrons' worth of strength |
| --- | --- | --- |
| 3 | 1.078 | 0.17 |
| 4 | 1.716 | 2.47 |
| 5 | 2.299 | 5.74 |
| 6 | 2.822 | 10.16 |
| 7 | 3.184 | 14.42 |
| 8 | 3.414 | 18.05 |
| 9 | 3.612 | 22.07 |
| 10 | 3.819 | 27.33 |
| 12 | 4.241 | 41.72 |
| 14 | 4.513 | 54.46 |
| 16 | 4.673 | 64.52 |
| 18 | 4.806 | 75.35 |
| 20 | 4.902 | 85.08 |
| 22 | 4.979 | 94.54 |
| 24 | 5.032 | 102.39 |
| 26 | 5.066 | 108.35 |
| 28 | 5.096 | 114.49 |
| 30 | 5.118 | 119.75 |
| all | 5.154 | 135.66 |

A complete set of bands would give about the cell's 304 electrons, so 168 are missing, all in transitions above 27.05 eV. One electron's strength at the energy ΔE adds (4π e² ħ²/mV)/ΔE² = 3.55 eV²/ΔE² to the static permittivity. So the permittivity here is too low, by at most 168 × 3.55/27.05² = 0.82, and by less as far as those transitions lie higher.

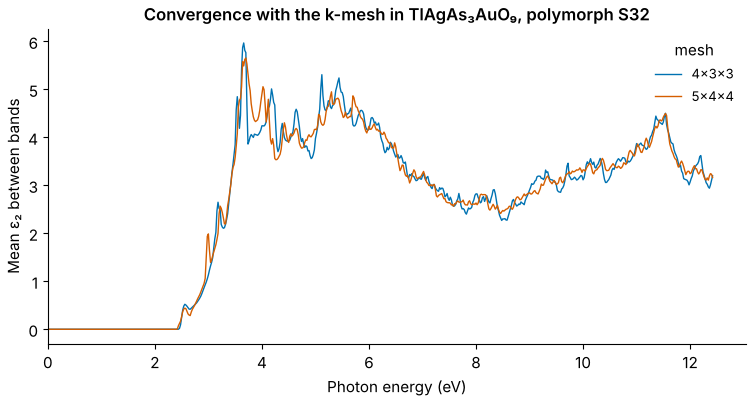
The mean ε₂ of transitions between bands on each k-mesh, as calculated, with no shift and no further smoothing.

#### The gap

The band edges were sought on the finer mesh and in a further run at the held density, at Γ and at the band edges' own points. These are VASP's levels in eV round the gap, where the edges and the least direct gap lie.

```
 k-point     2 :       0.5000    0.3333    0.3333
  band No.  band energies     occupation
    151       3.2077      2.00000
    152       3.6553      2.00000
    153       6.6672      0.00000
    154       6.8018      0.00000
 k-point     3 :       0.0000    0.0000    0.0000
  band No.  band energies     occupation
    151       2.6205      2.00000
    152       2.8403      2.00000
    153       5.2800      0.00000
    154       6.5506      0.00000
 k-point     1 :       0.0000    0.0000    0.2500
  band No.  band energies     occupation
    151       2.5165      2.00000
    152       3.1004      2.00000
    153       5.5274      0.00000
    154       6.2552      0.00000
```

So r²SCAN+rVV10 has the valence top at (0.5, 0.333, 0.333) and the conduction bottom at Γ, and its gap is 5.2800 − 3.6553 = 1.625 eV. The least direct gap is 2.427 eV, at (0, 0, 0.25).

A semilocal functional tends to make gaps too narrow, so the levels were calculated again in the hybrid HSE06. A gap needs fewer k-points than a spectrum does. It was run at 500 eV on a 3×3×3 mesh, with the band edges' own points added at no weight where the mesh lacks them. r²SCAN was run first with the same settings and no rVV10, to give the starting orbitals and a gap to compare with.

```
 k-point    11 :       0.5000    0.3333    0.3333
  band No.  band energies     occupation
    151       3.2202      2.00000
    152       3.6688      2.00000
    153       6.6965      0.00000
    154       6.8525      0.00000
 k-point     1 :       0.0000    0.0000    0.0000
  band No.  band energies     occupation
    151       2.6390      2.00000
    152       2.8541      2.00000
    153       5.3209      0.00000
    154       6.5891      0.00000
```

Its gap is 5.3209 − 3.6688 = 1.652 eV, and its least direct gap among these few points 2.467 eV. The hybrid then took these settings and cycles.

```
ENCUT = 500
NBANDS = 164
GGA = PE
LHFCALC = True
HFSCREEN = 0.20787
PRECFOCK = Fast
```

```
       N       E                     dE             d eps       ncg     rms          rms(c)
DAV:   1    -0.194422347408E+03   -0.19442E+03   -0.89350E+00  5476   0.210E+01    0.865E+00
DAV:   2    -0.194526009205E+03   -0.10366E+00   -0.78473E-01  5288   0.663E+00    0.640E+00
DAV:   3    -0.194521391299E+03    0.46179E-02   -0.95616E-02  6284   0.197E+00    0.478E+00
DAV:   4    -0.194515272640E+03    0.61187E-02   -0.13209E-02  4852   0.740E-01    0.355E+00
DAV:   5    -0.194511332036E+03    0.39406E-02   -0.15954E-03  2448   0.374E-01    0.265E+00
DAV:   6    -0.194509125240E+03    0.22068E-02   -0.15055E-03  2496   0.275E-01    0.200E+00
DAV:   7    -0.194507934335E+03    0.11909E-02   -0.89485E-04  2288   0.284E-01    0.147E+00
DAV:   8    -0.194507297819E+03    0.63652E-03   -0.81614E-04  2272   0.239E-01    0.112E+00
DAV:   9    -0.194506967967E+03    0.32985E-03   -0.61513E-04  2172   0.242E-01    0.832E-01
DAV:  10    -0.194506805538E+03    0.16243E-03   -0.53297E-04  2116   0.203E-01
   1 F= -.19450681E+03 E0= -.19450681E+03  d E =-.413586E-30
```

These are its levels at every point that was run.

```
 k-point     1 :       0.0000    0.0000    0.0000
  band No.  band energies     occupation
    151       2.0330      2.00000
    152       2.4194      2.00000
    153       5.6488      0.00000
    154       6.9817      0.00000
 k-point     2 :       0.3333    0.0000    0.0000
  band No.  band energies     occupation
    151       2.1919      2.00000
    152       2.3955      2.00000
    153       6.1779      0.00000
    154       6.8676      0.00000
 k-point     3 :       0.0000    0.3333    0.0000
  band No.  band energies     occupation
    151       2.3633      2.00000
    152       2.5242      2.00000
    153       5.9381      0.00000
    154       6.5309      0.00000
 k-point     4 :       0.3333    0.3333    0.0000
  band No.  band energies     occupation
    151       2.5148      2.00000
    152       2.9174      2.00000
    153       6.7026      0.00000
    154       6.8162      0.00000
 k-point     5 :      -0.3333    0.3333    0.0000
  band No.  band energies     occupation
    151       2.6990      2.00000
    152       2.7444      2.00000
    153       6.5146      0.00000
    154       6.9910      0.00000
 k-point     6 :       0.0000    0.0000    0.3333
  band No.  band energies     occupation
    151       2.0916      2.00000
    152       2.6765      2.00000
    153       6.0828      0.00000
    154       6.6101      0.00000
 k-point     7 :       0.3333    0.0000    0.3333
  band No.  band energies     occupation
    151       2.5155      2.00000
    152       2.9941      2.00000
    153       6.7317      0.00000
    154       6.8322      0.00000
 k-point     8 :      -0.3333    0.0000    0.3333
  band No.  band energies     occupation
    151       2.5380      2.00000
    152       3.0155      2.00000
    153       6.4867      0.00000
    154       7.0744      0.00000
 k-point     9 :       0.0000    0.3333    0.3333
  band No.  band energies     occupation
    151       2.3608      2.00000
    152       2.7458      2.00000
    153       6.0932      0.00000
    154       6.7768      0.00000
 k-point    10 :       0.3333    0.3333    0.3333
  band No.  band energies     occupation
    151       2.6252      2.00000
    152       3.1599      2.00000
    153       6.7640      0.00000
    154       6.9707      0.00000
 k-point    11 :       0.5000    0.3333    0.3333
  band No.  band energies     occupation
    151       2.7536      2.00000
    152       3.2485      2.00000
    153       7.0334      0.00000
    154       7.1898      0.00000
```

The valence top lies at (0.5, 0.333, 0.333) and the conduction bottom at Γ, so the gap is 5.6488 − 3.2485 = 2.400 eV. Among these points the least direct gap is 3.229 eV, at Γ. At the same settings the hybrid thus changes the gap by +0.748 eV. Those settings, with no rVV10, a lower cutoff and fewer points, take the gap from r²SCAN+rVV10's 1.625 to 1.652 eV, which no error bar here covers. Against the gap of the spectrum's own bands, HSE06's lies 2.4003 − 1.6247 = 0.7756 eV higher. Moving all their empty levels up by that puts their least direct gap at 2.427 + 0.776 = 3.20 eV.

For an error bar both were run again on a 2×2×2 mesh. First r²SCAN, then HSE06:

```
 k-point     7 :       0.5000    0.3333    0.3333
  band No.  band energies     occupation
    151       3.2206      2.00000
    152       3.6691      2.00000
    153       6.6970      0.00000
    154       6.8517      0.00000
 k-point     1 :       0.0000    0.0000    0.0000
  band No.  band energies     occupation
    151       2.6405      2.00000
    152       2.8544      2.00000
    153       5.3213      0.00000
    154       6.5883      0.00000
```

```
 k-point     7 :       0.5000    0.3333    0.3333
  band No.  band energies     occupation
    151       2.7518      2.00000
    152       3.2473      2.00000
    153       7.0327      0.00000
    154       7.1902      0.00000
 k-point     1 :       0.0000    0.0000    0.0000
  band No.  band energies     occupation
    151       2.0321      2.00000
    152       2.4203      2.00000
    153       5.6504      0.00000
    154       6.9808      0.00000
```

Here the gaps are 5.3213 − 3.6691 = 1.652 eV and 5.6504 − 3.2473 = 2.403 eV, so the hybrid's change is +0.751 eV. HSE06's gaps on the two meshes differ by |2.4003 − 2.4031| = 0.0028 eV.

Heavy atoms' orbitals make up part of the band edges, so r²SCAN was also run with spinors and spin–orbit coupling, self-consistently on a 2×2×2 mesh with the band edges' own points added. Without the coupling it gave edges that are already printed above. These are the edges with it, where each level holds one electron.

```
 k-point     7 :       0.5000    0.3333    0.3333
  band No.  band energies     occupation
    301       3.2440      1.00000
    302       3.2440      1.00000
    303       3.7036      1.00000
    304       3.7036      1.00000
    305       6.6417      0.00000
    306       6.6417      0.00000
    307       6.7393      0.00000
    308       6.7393      0.00000
 k-point     1 :       0.0000    0.0000    0.0000
  band No.  band energies     occupation
    301       2.6769      1.00000
    302       2.6769      1.00000
    303       2.8731      1.00000
    304       2.8731      1.00000
    305       5.3098      0.00000
    306       5.3098      0.00000
    307       6.5103      0.00000
    308       6.5103      0.00000
```

The gap goes from 5.3213 − 3.6691 = 1.652 eV to 5.3098 − 3.7036 = 1.606 eV, a change of -0.046 eV. Added to HSE06's gap, that gives 2.35 eV. The spectrum below leaves the coupling out.

#### Which transitions are allowed

A transition's oscillator strength along an axis is f = ΔE |r|² / (ħ²/2m), with r the dipole between its two states, read from VASP's file WAVEDER. It is added up over degenerate levels, for one spin. ħ²/2m is 3.810 eV Å². Here and below, physical constants are CODATA's. V1 is the highest filled band and C1 the lowest empty one. Here a transition counts as allowed if f reaches 0.05 along some axis, as forbidden if it stays under 0.001, and as weak in between. These are the lowest at the points of the further run, among those from at most the 11 highest filled bands to at most the 7 lowest empty ones, with r²SCAN+rVV10's own energies.

At (0, 0, 0.25):

| ΔE (eV) | From | To | r² along x, y, z (Å²) | f along x | f along y | f along z | Kind |
| --- | --- | --- | --- | --- | --- | --- | --- |
| 2.427 | V1 (O p 29%, Ag d 29%, Tl s 23% and Au d 11%) | C1 (O p 28%, O s 14%, Au d 14% and As s 13%) | 0.2257, 0.0000, 0.0897 | 0.1438 | 0.0000 | 0.0571 | allowed |
| 3.011 | V2 (Au d 42%, O p 28%, Ag d 13% and Au s 11%) | C1 (O p 28%, O s 14%, Au d 14% and As s 13%) | 0.0000, 0.7900, 0.0000 | 0.0000 | 0.6243 | 0.0000 | allowed |
| 3.033 | V3 (Ag d 37%, O p 28%, Au d 15% and Tl s 13%) | C1 (O p 28%, O s 14%, Au d 14% and As s 13%) | 0.0881, 0.0000, 0.1279 | 0.0701 | 0.0000 | 0.1018 | allowed |
| 3.131 | V4 (O p 46%, Ag d 23% and Tl s 15%) | C1 (O p 28%, O s 14%, Au d 14% and As s 13%) | 0.0113, 0.0000, 0.0772 | 0.0093 | 0.0000 | 0.0635 | allowed |
| 3.155 | V1 (O p 29%, Ag d 29%, Tl s 23% and Au d 11%) | C2 (O p 26%, Au d 21%, O s 12% and Tl p 11%) | 0.0000, 0.5216, 0.0000 | 0.0000 | 0.4319 | 0.0000 | allowed |
| 3.193 | V1 (O p 29%, Ag d 29%, Tl s 23% and Au d 11%) | C3 (O p 27%, Tl p 16% and O s 10%) | 0.4642, 0.0000, 0.0872 | 0.3890 | 0.0000 | 0.0731 | allowed |
| 3.305 | V5 (O p 55% and Au d 41%) | C1 (O p 28%, O s 14%, Au d 14% and As s 13%) | 0.0000, 0.0432, 0.0000 | 0.0000 | 0.0375 | 0.0000 | weak |
| 3.580 | V6 (O p 53% and Au d 29%) | C1 (O p 28%, O s 14%, Au d 14% and As s 13%) | 0.0106, 0.0000, 0.0413 | 0.0100 | 0.0000 | 0.0389 | weak |
| 3.690 | V7 (O p 61%, Ag d 18% and Au d 14%) | C1 (O p 28%, O s 14%, Au d 14% and As s 13%) | 0.0141, 0.0000, 0.0535 | 0.0136 | 0.0000 | 0.0518 | allowed |
| 3.732 | V8 (O p 86%) | C1 (O p 28%, O s 14%, Au d 14% and As s 13%) | 0.0000, 0.0009, 0.0000 | 0.0000 | 0.0009 | 0.0000 | forbidden |
| 3.739 | V2 (Au d 42%, O p 28%, Ag d 13% and Au s 11%) | C2 (O p 26%, Au d 21%, O s 12% and Tl p 11%) | 0.1392, 0.0000, 0.0003 | 0.1366 | 0.0000 | 0.0003 | allowed |
| 3.761 | V3 (Ag d 37%, O p 28%, Au d 15% and Tl s 13%) | C2 (O p 26%, Au d 21%, O s 12% and Tl p 11%) | 0.0000, 0.0001, 0.0000 | 0.0000 | 0.0001 | 0.0000 | forbidden |

At (0.5, 0.333, 0.333):

| ΔE (eV) | From | To | r² along x, y, z (Å²) | f along x | f along y | f along z | Kind |
| --- | --- | --- | --- | --- | --- | --- | --- |
| 3.012 | V1 (O p 27%, Ag d 25%, Tl s 21% and Au d 20%) | C1 (O p 40%, Au d 18% and As s 14%) | 0.0000, 0.0572, 0.0000 | 0.0000 | 0.0452 | 0.0000 | weak |
| 3.147 | V1 (O p 27%, Ag d 25%, Tl s 21% and Au d 20%) | C2 (Tl p 31% and O p 26%) | 0.0000, 0.2731, 0.0000 | 0.0000 | 0.2255 | 0.0000 | allowed |
| 3.218 | V1 (O p 27%, Ag d 25%, Tl s 21% and Au d 20%) | C3 (O p 33%, Au p 15%, As s 13% and Ag d 11%) | 0.4900, 0.0000, 0.0078 | 0.4138 | 0.0000 | 0.0066 | allowed |
| 3.428 | V1 (O p 27%, Ag d 25%, Tl s 21% and Au d 20%) | C4 (O p 45% and As s 30%) | 0.4443, 0.0000, 0.4145 | 0.3998 | 0.0000 | 0.3729 | allowed |
| 3.460 | V2 (Tl s 32%, O p 29%, Ag d 23% and Au d 12%) | C1 (O p 40%, Au d 18% and As s 14%) | 0.1106, 0.0000, 0.3732 | 0.1004 | 0.0000 | 0.3389 | allowed |
| 3.535 | V1 (O p 27%, Ag d 25%, Tl s 21% and Au d 20%) | C5 (O p 29%, Au d 19% and Tl p 15%) | 0.0000, 0.7080, 0.0000 | 0.0000 | 0.6569 | 0.0000 | allowed |
| 3.594 | V2 (Tl s 32%, O p 29%, Ag d 23% and Au d 12%) | C2 (Tl p 31% and O p 26%) | 1.8749, 0.0000, 0.0287 | 1.7687 | 0.0000 | 0.0271 | allowed |
| 3.665 | V2 (Tl s 32%, O p 29%, Ag d 23% and Au d 12%) | C3 (O p 33%, Au p 15%, As s 13% and Ag d 11%) | 0.0000, 0.5965, 0.0000 | 0.0000 | 0.5739 | 0.0000 | allowed |
| 3.732 | V1 (O p 27%, Ag d 25%, Tl s 21% and Au d 20%) | C6 (O p 49% and As s 31%) | 0.0218, 0.0000, 0.0004 | 0.0214 | 0.0000 | 0.0004 | weak |
| 3.830 | V1 (O p 27%, Ag d 25%, Tl s 21% and Au d 20%) | C7 (O p 44% and As s 27%) | 0.4192, 0.0000, 0.0461 | 0.4214 | 0.0000 | 0.0464 | allowed |
| 3.876 | V2 (Tl s 32%, O p 29%, Ag d 23% and Au d 12%) | C4 (O p 45% and As s 30%) | 0.0000, 0.0331, 0.0000 | 0.0000 | 0.0337 | 0.0000 | weak |
| 3.983 | V2 (Tl s 32%, O p 29%, Ag d 23% and Au d 12%) | C5 (O p 29%, Au d 19% and Tl p 15%) | 0.0690, 0.0000, 0.0008 | 0.0721 | 0.0000 | 0.0008 | allowed |

At Γ:

| ΔE (eV) | From | To | r² along x, y, z (Å²) | f along x | f along y | f along z | Kind |
| --- | --- | --- | --- | --- | --- | --- | --- |
| 2.440 | V1 (O p 46% and Tl s 40%) | C1 (O p 25%, O s 15%, As s 14% and Au d 11%) | 0.2034, 0.0000, 0.2776 | 0.1302 | 0.0000 | 0.1777 | allowed |
| 2.660 | V2 (Ag d 47%, O p 29% and Au d 14%) | C1 (O p 25%, O s 15%, As s 14% and Au d 11%) | 0.0000, 0.0000, 0.0000 | 0.0000 | 0.0000 | 0.0000 | forbidden |
| 2.724 | V3 (Au d 43%, O p 27%, Ag d 13% and Au s 11%) | C1 (O p 25%, O s 15%, As s 14% and Au d 11%) | 0.0000, 0.8730, 0.0000 | 0.0000 | 0.6242 | 0.0000 | allowed |
| 3.083 | V4 (O p 54% and Au d 43%) | C1 (O p 25%, O s 15%, As s 14% and Au d 11%) | 0.0000, 0.0000, 0.0000 | 0.0000 | 0.0000 | 0.0000 | forbidden |
| 3.103 | V5 (O p 40%, Ag d 37% and Au d 15%) | C1 (O p 25%, O s 15%, As s 14% and Au d 11%) | 0.0707, 0.0000, 0.0562 | 0.0576 | 0.0000 | 0.0458 | allowed |
| 3.373 | V6 (O p 54%, Ag d 23% and Au d 17%) | C1 (O p 25%, O s 15%, As s 14% and Au d 11%) | 0.0000, 0.0000, 0.0000 | 0.0000 | 0.0000 | 0.0000 | forbidden |
| 3.396 | V7 (O p 47%, Au d 30% and Ag d 19%) | C1 (O p 25%, O s 15%, As s 14% and Au d 11%) | 0.0116, 0.0000, 0.0064 | 0.0104 | 0.0000 | 0.0057 | weak |
| 3.554 | V8 (O p 55%, Tl s 18% and Au d 11%) | C1 (O p 25%, O s 15%, As s 14% and Au d 11%) | 0.0000, 0.0000, 0.0000 | 0.0000 | 0.0000 | 0.0000 | forbidden |
| 3.602 | V9 (O p 89%) | C1 (O p 25%, O s 15%, As s 14% and Au d 11%) | 0.0000, 0.0000, 0.0000 | 0.0000 | 0.0000 | 0.0000 | forbidden |
| 3.614 | V10 (O p 85%) | C1 (O p 25%, O s 15%, As s 14% and Au d 11%) | 0.0000, 0.0750, 0.0000 | 0.0000 | 0.0712 | 0.0000 | allowed |
| 3.710 | V1 (O p 46% and Tl s 40%) | C2 (O p 23%, Au d 22%, Au s 14% and O s 11%) | 0.0000, 0.0000, 0.0000 | 0.0000 | 0.0000 | 0.0000 | forbidden |
| 3.773 | V1 (O p 46% and Tl s 40%) | C3 (O p 33%, Tl p 19% and Au d 14%) | 0.9150, 0.0000, 0.1319 | 0.9061 | 0.0000 | 0.1306 | allowed |

The lowest transition, at (0, 0, 0.25), goes from O p 29%, Ag d 29%, Tl s 23% and Au d 11% to O p 28%, O s 14%, Au d 14% and As s 13%. It is allowed, with f = 0.144 along x.

#### The spectrum

These are rows of VASP's imaginary part, every 0.1 eV and then every 0.5, on the 5×4×4 mesh, from just under the gap, before any shift.

```
  frequency dependent IMAGINARY DIELECTRIC FUNCTION (independent particle, no local field effects) density-density
     E(ev)      X         Y         Z        XY        YZ        ZX
    2.200000    0.000000    0.000000    0.000000    0.000000    0.000000    0.000000
    2.300000    0.000000    0.000000    0.000000    0.000000    0.000000    0.000000
    2.400000    0.000000    0.000000    0.000000    0.000000    0.000000    0.000000
    2.500000    0.384323    0.091463    0.303113    0.000000   -0.000000   -0.132337
    2.600000    0.389248    0.224370    0.509967    0.000000   -0.000000    0.012338
    2.700000    0.255110    0.276770    0.709142   -0.000000   -0.000000    0.055841
    2.800000    0.314353    0.488511    1.108271   -0.000000   -0.000000    0.016147
    2.900000    0.317891    0.647156    1.722136    0.000000   -0.000000   -0.004666
    3.000000    0.607017    2.225795    3.312084    0.000000   -0.000000   -0.002610
    3.100000    0.795024    1.852676    2.177659    0.000000   -0.000000    0.053033
    3.200000    2.220285    2.741180    2.376706    0.000000   -0.000000   -0.248958
    3.300000    2.205765    2.716099    1.646783    0.000000   -0.000000   -0.169805
    3.400000    4.122296    2.761376    1.695938    0.000000   -0.000000   -0.074795
    3.500000    6.372819    2.706172    1.652357    0.000000   -0.000000   -0.164248
    3.600000    9.757873    2.991204    1.652982    0.000000   -0.000000   -0.228870
    3.700000   10.455018    5.100893    1.427236   -0.000000   -0.000000    0.505644
    3.800000    6.316258    6.307029    1.369399   -0.000000   -0.000000    0.291578
    3.900000    5.526169    6.245268    1.279667   -0.000000   -0.000000    0.179983
    4.000000    6.601000    6.769522    1.321335    0.000000   -0.000000    0.126168
    4.100000    6.811735    5.457343    1.282051    0.000000   -0.000000    0.294674
    4.200000    5.334733    5.325036    1.407556    0.000000   -0.000000    0.170377
    4.300000    4.793794    4.353331    1.543346   -0.000000   -0.000000    0.536712
    4.400000    5.423282    5.088475    1.961903   -0.000000   -0.000000    0.452081
    4.500000    4.760678    4.930957    1.934620   -0.000000   -0.000000    0.272024
    4.600000    4.698217    5.045306    2.505379    0.000000   -0.000000    0.195051
    4.700000    4.296555    4.819968    2.492893    0.000000   -0.000000    0.067949
    4.800000    4.179425    4.785474    2.733320    0.000000   -0.000000    0.051905
    4.900000    4.307785    4.525337    3.191441    0.000000   -0.000000   -0.088916
    5.000000    4.517759    4.280162    3.714764    0.000000   -0.000000    0.069216
    5.100000    4.590722    4.298461    4.059568   -0.000000   -0.000000    0.128383
    5.200000    4.228746    4.585009    4.789055    0.000000   -0.000000    0.060273
    5.300000    4.825865    4.766586    5.452564    0.000000   -0.000000   -0.177852
    5.400000    4.229928    4.181326    5.974185    0.000000   -0.000000   -0.130044
    5.500000    3.854950    3.211639    6.477937    0.000000   -0.000000   -0.111535
    5.600000    3.160359    3.498546    6.549524   -0.000000   -0.000000    0.153154
    5.700000    3.996312    4.505736    6.424896    0.000000   -0.000000    0.117050
    5.800000    3.531614    3.888639    6.212764    0.000000   -0.000000   -0.055619
    5.900000    3.644138    3.378475    5.985187    0.000000   -0.000000    0.176023
    6.000000    3.404667    3.124229    6.171758    0.000000   -0.000000   -0.019788
    6.100000    3.428217    2.973000    6.460430    0.000000   -0.000000   -0.073882
    6.200000    3.402972    3.230660    5.802890    0.000000   -0.000000   -0.297238
    6.300000    3.411836    3.122110    5.677877    0.000000   -0.000000   -0.356115
    6.400000    3.289097    3.126566    5.290622    0.000000   -0.000000   -0.428216
    6.500000    3.235385    2.817547    5.350352    0.000000   -0.000000   -0.216174
    6.600000    2.909488    2.355302    4.799952    0.000000   -0.000000   -0.204944
    6.700000    2.542975    2.335587    4.634030    0.000000   -0.000000   -0.095134
    6.800000    2.432369    2.450817    4.603097    0.000000   -0.000000    0.040818
    6.900000    2.254288    2.496077    4.619905    0.000000   -0.000000   -0.057810
    7.000000    2.204208    2.486907    5.030840    0.000000   -0.000000    0.024824
    7.100000    2.324498    2.260700    4.565563   -0.000000   -0.000000    0.205574
    7.200000    2.358916    2.012782    4.655555   -0.000000   -0.000000    0.162990
    7.300000    2.325884    1.888699    4.139453   -0.000000   -0.000000    0.383730
    7.400000    2.302149    1.837338    3.986446   -0.000000   -0.000000    0.295750
    7.500000    2.076777    2.072035    3.767204   -0.000000   -0.000000    0.420234
    7.600000    1.966901    2.100090    3.809103   -0.000000   -0.000000    0.246468
    7.700000    2.079777    1.932726    3.927140   -0.000000   -0.000000    0.241226
    7.800000    2.000813    1.967019    3.829876   -0.000000   -0.000000    0.281442
    7.900000    1.999920    1.980208    3.877222   -0.000000   -0.000000    0.330928
    8.000000    1.981141    1.932584    4.067563   -0.000000   -0.000000    0.366094
    8.100000    2.075154    1.971435    4.393814   -0.000000   -0.000000    0.380266
    8.200000    1.966073    2.128236    4.141203   -0.000000   -0.000000    0.310521
    8.300000    1.898963    2.092217    3.704074   -0.000000   -0.000000    0.324469
    8.400000    2.008484    1.932050    3.854341   -0.000000   -0.000000    0.271235
    8.500000    1.986653    2.101230    3.375538    0.000000   -0.000000    0.110656
    8.600000    2.173530    2.198718    3.203181    0.000000   -0.000000    0.090113
    8.700000    2.320215    2.298362    3.012066    0.000000   -0.000000    0.064745
    8.800000    2.633299    2.613350    2.976924    0.000000   -0.000000   -0.010741
    8.900000    2.790437    2.714000    3.013623    0.000000   -0.000000    0.055336
    9.000000    2.802933    2.997106    2.764509    0.000000   -0.000000   -0.023225
    9.100000    3.035809    2.920750    2.737126   -0.000000   -0.000000    0.116436
    9.200000    3.240765    2.749550    2.751823   -0.000000   -0.000000    0.249344
    9.300000    3.517744    3.087781    2.784186   -0.000000   -0.000000    0.346064
    9.400000    3.358495    3.232527    2.606805   -0.000000   -0.000000    0.282441
    9.500000    3.020594    3.324388    2.630845   -0.000000   -0.000000    0.158929
    9.600000    3.137746    3.322957    2.762934   -0.000000   -0.000000    0.086741
    9.700000    3.436182    3.535999    2.762749    0.000000   -0.000000    0.104621
    9.800000    3.541259    3.797728    2.572234    0.000000   -0.000000    0.079929
    9.900000    3.763883    3.756468    2.430960    0.000000   -0.000000    0.012259
   10.000000    3.720524    3.803422    2.470053    0.000000   -0.000000   -0.020593
   10.100000    3.709976    3.912033    2.631439    0.000000   -0.000000   -0.077480
   10.200000    3.346999    3.726091    2.627055    0.000000   -0.000000   -0.060109
   10.300000    3.706328    3.796006    2.686214    0.000000   -0.000000   -0.013718
   10.400000    3.830631    3.774418    2.727922    0.000000   -0.000000   -0.019332
   10.500000    3.476533    3.807218    2.808727    0.000000   -0.000000    0.008487
   10.600000    3.553279    3.961619    2.696691    0.000000   -0.000000   -0.076345
   10.700000    3.493599    4.035480    2.523469    0.000000   -0.000000   -0.044919
   10.800000    3.578114    4.151732    2.549065    0.000000   -0.000000   -0.026081
   10.900000    3.907571    4.372412    2.832053    0.000000   -0.000000    0.040979
   11.000000    4.059087    4.393986    2.923486    0.000000   -0.000000    0.032477
   11.100000    4.098999    4.115218    2.850849   -0.000000   -0.000000    0.092465
   11.200000    4.438586    4.357356    2.959053    0.000000   -0.000000   -0.006176
   11.300000    4.723600    4.514606    2.812142    0.000000   -0.000000   -0.030183
   11.400000    5.285584    4.632791    2.739748    0.000000   -0.000000   -0.113822
   11.500000    5.347267    4.753446    3.176919    0.000000   -0.000000   -0.177156
   11.600000    4.657545    4.528649    2.909806    0.000000   -0.000000   -0.226009
   11.700000    3.838187    3.966835    3.018373    0.000000   -0.000000   -0.110199
   11.800000    3.491526    3.725100    2.996227    0.000000   -0.000000   -0.145009
   11.900000    3.307307    3.381486    3.294245    0.000000   -0.000000   -0.127784
   12.000000    3.198420    3.317083    3.198918   -0.000000   -0.000000    0.102328
   12.100000    3.414420    3.214529    3.417670    0.000000   -0.000000    0.006451
   12.200000    3.474080    3.034788    3.459804    0.000000   -0.000000   -0.047252
   12.300000    3.295246    2.784555    3.152129    0.000000   -0.000000   -0.164747
   12.400000    3.115193    2.860240    3.694333    0.000000   -0.000000   -0.193936
   12.500000    2.865323    2.730182    4.251464    0.000000   -0.000000   -0.131212
   13.000000    2.527582    2.281932    2.794263    0.000000   -0.000000   -0.083941
   13.500000    2.362091    2.217862    2.538209    0.000000   -0.000000   -0.225313
   14.000000    2.498044    2.410147    2.577434    0.000000   -0.000000   -0.025413
   14.500000    2.382338    2.250160    1.799930    0.000000   -0.000000   -0.079947
   15.000000    1.828652    2.096080    1.544116    0.000000   -0.000000   -0.008893
   15.500000    1.660453    1.612647    1.400179    0.000000   -0.000000    0.013801
   16.000000    1.729703    1.643101    1.524346   -0.000000   -0.000000    0.074106
   16.500000    1.569728    1.661101    1.750246   -0.000000   -0.000000    0.041966
   17.000000    1.770189    1.781608    1.914220    0.000000   -0.000000   -0.120520
   17.500000    1.874436    1.990280    1.985985    0.000000   -0.000000   -0.006585
   18.000000    1.694312    1.582099    1.600397    0.000000   -0.000000   -0.097970
   18.500000    1.439669    1.397816    1.309662    0.000000   -0.000000    0.009595
   19.000000    1.462785    1.442558    1.278498    0.000000   -0.000000   -0.043641
   19.500000    1.319306    1.380690    1.394134    0.000000   -0.000000   -0.043513
   20.000000    1.377851    1.403510    1.539550    0.000000   -0.000000   -0.112704
   20.500000    1.322637    1.317545    1.441923   -0.000000   -0.000000    0.039938
   21.000000    1.255680    1.319129    1.225230    0.000000   -0.000000   -0.003758
   21.500000    1.041222    1.186383    1.165108    0.000000   -0.000000   -0.034712
   22.000000    1.093086    1.165894    1.012812   -0.000000   -0.000000    0.018475
   22.500000    1.097770    1.066486    1.051283    0.000000   -0.000000   -0.052002
   23.000000    1.053956    0.998556    0.876083    0.000000   -0.000000   -0.010065
   23.500000    0.861583    0.801042    0.833980   -0.000000   -0.000000    0.040932
   24.000000    0.827021    0.823128    0.748671   -0.000000   -0.000000    0.019540
```

Every transition under 30 eV was moved up by the 0.776 eV that brings the gap to HSE06's, with its dipole kept, and ε₁ was found again. That takes the mean static permittivity from 5.15 to 4.70, with principal values from 4.56 to 4.88.

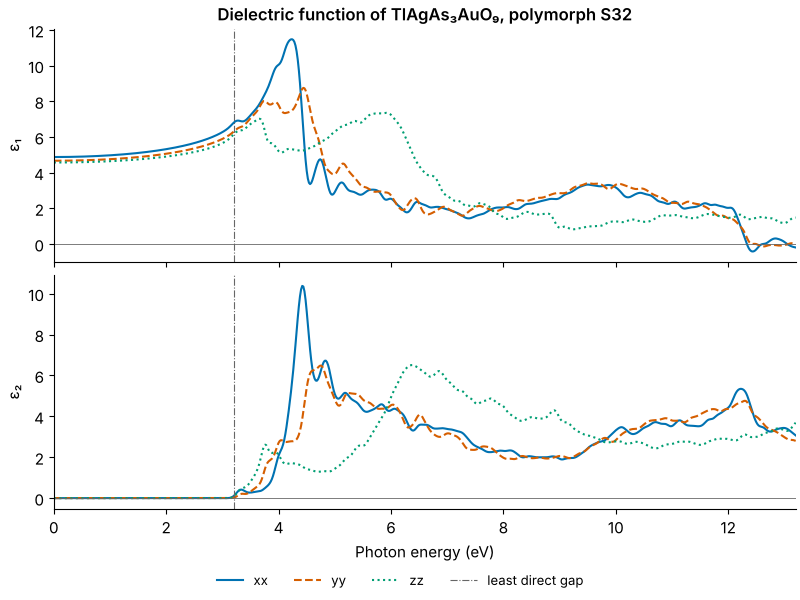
The real (top) and imaginary (bottom) diagonal parts of the dielectric tensor from independent transitions in r²SCAN+rVV10, moved up by 0.78 eV to HSE06's gap, smoothed by 0.05 eV.

The table gives the tensor that results, in the axes above, each value as a mean over 0.02 eV. The complex index is n + ik = √ε, the absorption coefficient is α = 4πk/λ, and the reflectance face on is |(√ε − 1)/(√ε + 1)|². In the table n, k and α are those of the mean of the tensor's diagonal, and R is the mean over its three principal polarisations.

| Energy (eV) | ε₁ xx | ε₁ yy | ε₁ zz | ε₁ xz | ε₂ xx | ε₂ yy | ε₂ zz | ε₂ xz | n | k | α (1/µm) | R (%) |
| --- | --- | --- | --- | --- | --- | --- | --- | --- | --- | --- | --- | --- |
| 0.0 | 4.88 | 4.67 | 4.57 | 0.04 | 0.00 | 0.00 | 0.00 | 0.00 | 2.169 | 0.000 | 0.00 | 13.6 |
| 0.5 | 4.90 | 4.69 | 4.59 | 0.04 | 0.00 | 0.00 | 0.00 | 0.00 | 2.174 | 0.000 | 0.00 | 13.7 |
| 1.0 | 4.97 | 4.75 | 4.64 | 0.04 | 0.00 | 0.00 | 0.00 | 0.00 | 2.188 | 0.000 | 0.00 | 13.9 |
| 1.5 | 5.10 | 4.87 | 4.74 | 0.04 | 0.00 | 0.00 | 0.00 | 0.00 | 2.215 | 0.000 | 0.00 | 14.3 |
| 2.0 | 5.32 | 5.06 | 4.90 | 0.04 | 0.00 | 0.00 | 0.00 | 0.00 | 2.256 | 0.000 | 0.00 | 14.9 |
| 2.3 | 5.50 | 5.22 | 5.04 | 0.04 | 0.00 | 0.00 | 0.00 | 0.00 | 2.292 | 0.000 | 0.00 | 15.4 |
| 2.4 | 5.57 | 5.29 | 5.09 | 0.04 | 0.00 | 0.00 | 0.00 | 0.00 | 2.306 | 0.000 | 0.00 | 15.6 |
| 2.5 | 5.66 | 5.36 | 5.16 | 0.05 | 0.00 | 0.00 | 0.00 | 0.00 | 2.322 | 0.000 | 0.00 | 15.8 |
| 2.6 | 5.75 | 5.44 | 5.23 | 0.05 | 0.00 | 0.00 | 0.00 | 0.00 | 2.339 | 0.000 | 0.00 | 16.1 |
| 2.7 | 5.85 | 5.53 | 5.31 | 0.05 | 0.00 | 0.00 | 0.00 | 0.00 | 2.359 | 0.000 | 0.00 | 16.4 |
| 2.8 | 5.97 | 5.63 | 5.40 | 0.05 | 0.00 | 0.00 | 0.00 | 0.00 | 2.381 | 0.000 | 0.00 | 16.7 |
| 2.9 | 6.11 | 5.75 | 5.51 | 0.04 | 0.00 | 0.00 | 0.00 | 0.00 | 2.406 | 0.000 | 0.00 | 17.0 |
| 3.0 | 6.27 | 5.89 | 5.65 | 0.04 | 0.00 | 0.00 | 0.00 | 0.00 | 2.436 | 0.000 | 0.00 | 17.5 |
| 3.1 | 6.47 | 6.05 | 5.83 | 0.03 | 0.00 | 0.00 | 0.00 | 0.00 | 2.474 | 0.000 | 0.00 | 18.0 |
| 3.2 | 6.83 | 6.28 | 6.16 | -0.02 | 0.00 | 0.00 | 0.00 | 0.00 | 2.535 | 0.000 | 0.00 | 18.8 |
| 3.3 | 6.94 | 6.59 | 6.40 | 0.11 | 0.49 | 0.21 | 0.43 | -0.13 | 2.579 | 0.074 | 2.46 | 19.5 |
| 3.4 | 6.85 | 6.62 | 6.39 | 0.14 | 0.32 | 0.16 | 0.47 | 0.04 | 2.574 | 0.061 | 2.11 | 19.4 |
| 3.5 | 7.22 | 7.05 | 6.74 | 0.05 | 0.26 | 0.32 | 0.81 | 0.05 | 2.648 | 0.087 | 3.08 | 20.5 |
| 3.6 | 7.57 | 7.36 | 6.92 | 0.03 | 0.32 | 0.54 | 1.20 | 0.00 | 2.702 | 0.127 | 4.65 | 21.3 |
| 3.7 | 8.05 | 7.90 | 7.20 | 0.03 | 0.32 | 0.70 | 1.92 | -0.01 | 2.784 | 0.176 | 6.59 | 22.5 |
| 3.8 | 8.62 | 7.70 | 5.12 | 0.10 | 0.57 | 1.86 | 2.35 | 0.03 | 2.690 | 0.296 | 11.40 | 21.6 |
| 3.9 | 9.55 | 7.84 | 5.71 | -0.10 | 0.92 | 1.89 | 2.30 | 0.02 | 2.792 | 0.305 | 12.06 | 22.9 |
| 4.0 | 9.96 | 7.90 | 5.10 | 0.08 | 2.39 | 3.03 | 2.25 | -0.24 | 2.804 | 0.456 | 18.48 | 23.3 |
| 4.1 | 10.86 | 7.27 | 5.20 | 0.18 | 2.51 | 2.63 | 1.56 | -0.15 | 2.817 | 0.396 | 16.45 | 22.9 |
| 4.2 | 11.54 | 7.41 | 5.38 | 0.17 | 4.64 | 2.81 | 1.76 | -0.09 | 2.897 | 0.530 | 22.57 | 24.2 |
| 4.3 | 11.62 | 7.71 | 5.31 | 0.31 | 7.25 | 2.71 | 1.66 | -0.16 | 2.940 | 0.658 | 28.70 | 25.2 |
| 4.4 | 8.82 | 8.66 | 5.18 | 0.67 | 10.67 | 3.24 | 1.60 | -0.13 | 2.890 | 0.894 | 39.88 | 26.8 |
| 4.5 | 3.31 | 8.66 | 5.33 | 0.27 | 9.41 | 5.63 | 1.41 | 0.50 | 2.619 | 1.047 | 47.73 | 27.4 |
| 4.6 | 3.47 | 6.74 | 5.42 | 0.07 | 5.94 | 6.29 | 1.34 | 0.26 | 2.461 | 0.919 | 42.87 | 24.1 |
| 4.7 | 4.72 | 6.06 | 5.61 | 0.08 | 5.56 | 6.33 | 1.26 | 0.15 | 2.497 | 0.878 | 41.80 | 23.8 |
| 4.8 | 4.56 | 4.47 | 5.81 | 0.20 | 7.12 | 6.64 | 1.37 | 0.16 | 2.450 | 1.029 | 50.06 | 25.5 |
| 4.9 | 2.73 | 4.10 | 5.98 | 0.11 | 6.99 | 5.81 | 1.28 | 0.22 | 2.304 | 1.018 | 50.58 | 25.0 |
| 5.0 | 2.79 | 3.64 | 6.31 | 0.26 | 4.95 | 4.89 | 1.49 | 0.28 | 2.229 | 0.847 | 42.94 | 22.1 |
| 5.1 | 3.52 | 4.45 | 6.55 | 0.04 | 4.85 | 4.41 | 1.59 | 0.54 | 2.332 | 0.775 | 40.05 | 21.8 |
| 5.2 | 3.07 | 4.39 | 6.66 | -0.26 | 5.38 | 5.45 | 2.02 | 0.36 | 2.353 | 0.910 | 47.98 | 23.8 |
| 5.3 | 2.99 | 4.00 | 6.88 | -0.20 | 4.85 | 5.18 | 2.07 | 0.21 | 2.319 | 0.870 | 46.72 | 23.0 |
| 5.4 | 2.85 | 3.62 | 6.88 | -0.28 | 4.75 | 5.12 | 2.63 | 0.13 | 2.296 | 0.907 | 49.65 | 23.1 |
| 5.5 | 2.77 | 3.17 | 6.81 | -0.17 | 4.27 | 4.70 | 2.46 | 0.07 | 2.231 | 0.854 | 47.59 | 21.8 |
| 5.6 | 3.05 | 3.08 | 7.25 | -0.19 | 4.25 | 4.75 | 2.84 | 0.00 | 2.282 | 0.864 | 49.06 | 22.3 |
| 5.7 | 3.05 | 2.90 | 7.31 | -0.06 | 4.32 | 4.46 | 3.28 | -0.08 | 2.279 | 0.882 | 50.93 | 22.3 |
| 5.8 | 2.98 | 3.03 | 7.31 | 0.02 | 4.46 | 4.24 | 3.83 | 0.12 | 2.295 | 0.910 | 53.49 | 22.5 |
| 5.9 | 2.27 | 2.86 | 7.38 | -0.12 | 4.28 | 4.28 | 4.24 | 0.12 | 2.251 | 0.947 | 56.65 | 22.8 |
| 6.0 | 2.59 | 2.75 | 7.30 | -0.22 | 4.30 | 4.63 | 4.96 | 0.03 | 2.288 | 1.012 | 61.55 | 23.6 |
| 6.1 | 2.07 | 2.12 | 6.83 | -0.10 | 4.26 | 4.41 | 5.41 | -0.15 | 2.194 | 1.070 | 66.13 | 23.7 |
| 6.2 | 2.01 | 1.78 | 6.40 | -0.03 | 4.20 | 4.07 | 6.16 | -0.12 | 2.155 | 1.116 | 70.13 | 23.7 |
| 6.3 | 1.67 | 2.34 | 5.69 | 0.19 | 3.55 | 3.28 | 6.43 | -0.01 | 2.087 | 1.059 | 67.59 | 21.5 |
| 6.4 | 2.21 | 2.56 | 4.93 | -0.03 | 3.14 | 3.59 | 6.52 | 0.16 | 2.087 | 1.059 | 68.68 | 21.0 |
| 6.5 | 2.25 | 2.25 | 4.31 | -0.10 | 3.72 | 4.35 | 6.33 | 0.04 | 2.069 | 1.160 | 76.40 | 22.9 |
| 6.6 | 2.24 | 1.63 | 3.94 | 0.06 | 3.57 | 3.73 | 6.17 | 0.02 | 1.974 | 1.137 | 76.09 | 21.9 |
| 6.7 | 1.95 | 1.65 | 3.78 | -0.14 | 3.48 | 3.25 | 5.83 | 0.19 | 1.913 | 1.095 | 74.32 | 20.7 |
| 6.8 | 2.09 | 1.83 | 3.69 | -0.19 | 3.39 | 3.02 | 6.09 | -0.04 | 1.926 | 1.082 | 74.58 | 20.3 |
| 6.9 | 2.06 | 2.07 | 2.89 | -0.26 | 3.43 | 2.94 | 6.21 | -0.14 | 1.890 | 1.109 | 77.57 | 20.5 |
| 7.0 | 1.92 | 2.02 | 2.69 | -0.14 | 3.33 | 3.24 | 5.71 | -0.29 | 1.853 | 1.105 | 78.41 | 20.4 |
| 7.1 | 1.82 | 1.83 | 2.40 | 0.04 | 3.32 | 3.04 | 5.57 | -0.29 | 1.799 | 1.105 | 79.51 | 20.1 |
| 7.2 | 1.73 | 1.61 | 2.47 | 0.16 | 3.22 | 2.98 | 5.15 | -0.38 | 1.759 | 1.076 | 78.54 | 19.4 |
| 7.3 | 1.48 | 1.47 | 2.08 | 0.29 | 3.14 | 2.52 | 5.25 | -0.14 | 1.685 | 1.079 | 79.84 | 19.0 |
| 7.4 | 1.39 | 1.91 | 2.29 | 0.29 | 2.84 | 2.40 | 5.02 | -0.17 | 1.697 | 1.008 | 75.59 | 17.7 |
| 7.5 | 1.57 | 2.04 | 2.07 | 0.34 | 2.59 | 2.34 | 4.65 | -0.06 | 1.674 | 0.954 | 72.51 | 16.6 |
| 7.6 | 1.68 | 2.18 | 2.43 | 0.23 | 2.48 | 2.55 | 4.78 | 0.05 | 1.729 | 0.947 | 72.93 | 16.7 |
| 7.7 | 1.79 | 2.02 | 2.22 | 0.35 | 2.25 | 2.51 | 4.71 | -0.05 | 1.696 | 0.930 | 72.55 | 16.2 |
| 7.8 | 1.99 | 1.86 | 1.85 | 0.40 | 2.29 | 2.48 | 5.05 | 0.05 | 1.686 | 0.971 | 76.76 | 16.8 |
| 7.9 | 2.07 | 1.83 | 1.72 | 0.32 | 2.32 | 2.14 | 4.53 | 0.20 | 1.644 | 0.911 | 72.96 | 15.6 |
| 8.0 | 2.00 | 1.97 | 1.42 | 0.37 | 2.34 | 2.00 | 4.65 | 0.22 | 1.627 | 0.921 | 74.66 | 15.7 |
| 8.1 | 2.10 | 2.27 | 1.45 | 0.23 | 2.37 | 1.95 | 4.10 | 0.41 | 1.636 | 0.857 | 70.40 | 14.9 |
| 8.2 | 1.94 | 2.34 | 1.47 | 0.18 | 2.28 | 1.84 | 4.01 | 0.35 | 1.618 | 0.837 | 69.59 | 14.5 |
| 8.3 | 1.99 | 2.47 | 1.62 | -0.03 | 1.99 | 2.12 | 3.75 | 0.32 | 1.634 | 0.802 | 67.45 | 14.0 |
| 8.4 | 2.29 | 2.36 | 1.85 | 0.06 | 2.03 | 2.02 | 3.82 | 0.23 | 1.669 | 0.786 | 66.89 | 13.9 |
| 8.5 | 2.24 | 2.49 | 1.79 | 0.08 | 2.03 | 1.96 | 3.97 | 0.24 | 1.674 | 0.793 | 68.32 | 14.1 |
| 8.6 | 2.34 | 2.61 | 1.66 | 0.09 | 1.98 | 1.98 | 3.82 | 0.28 | 1.674 | 0.774 | 67.49 | 13.9 |
| 8.7 | 2.43 | 2.57 | 1.66 | 0.06 | 1.99 | 1.95 | 3.86 | 0.34 | 1.680 | 0.773 | 68.20 | 14.0 |
| 8.8 | 2.52 | 2.71 | 1.73 | 0.00 | 1.97 | 1.93 | 3.91 | 0.37 | 1.704 | 0.764 | 68.11 | 14.1 |
| 8.9 | 2.52 | 2.82 | 1.35 | -0.16 | 2.04 | 1.97 | 4.40 | 0.31 | 1.705 | 0.822 | 74.17 | 15.4 |
| 9.0 | 2.51 | 2.81 | 0.72 | -0.14 | 1.88 | 2.08 | 3.82 | 0.27 | 1.628 | 0.797 | 72.66 | 15.2 |
| 9.1 | 2.80 | 2.81 | 1.01 | -0.13 | 1.97 | 2.04 | 3.77 | 0.38 | 1.676 | 0.774 | 71.41 | 15.0 |
| 9.2 | 2.85 | 3.04 | 0.71 | -0.27 | 1.95 | 1.92 | 3.58 | 0.25 | 1.662 | 0.748 | 69.71 | 15.1 |
| 9.3 | 3.11 | 3.25 | 0.85 | -0.24 | 1.98 | 2.12 | 3.29 | 0.11 | 1.709 | 0.722 | 68.02 | 15.1 |
| 9.4 | 3.24 | 3.29 | 0.90 | -0.19 | 2.22 | 2.26 | 3.20 | 0.09 | 1.738 | 0.738 | 70.27 | 15.4 |
| 9.5 | 3.38 | 3.49 | 1.05 | -0.18 | 2.47 | 2.42 | 3.07 | 0.09 | 1.786 | 0.742 | 71.49 | 15.7 |
| 9.6 | 3.26 | 3.32 | 1.00 | -0.13 | 2.59 | 2.57 | 2.94 | -0.01 | 1.764 | 0.765 | 74.48 | 15.6 |
| 9.7 | 3.22 | 3.40 | 0.97 | -0.09 | 2.73 | 2.75 | 2.87 | 0.02 | 1.774 | 0.785 | 77.20 | 16.0 |
| 9.8 | 3.25 | 3.21 | 1.07 | 0.03 | 2.77 | 3.01 | 2.69 | 0.00 | 1.773 | 0.795 | 79.00 | 15.8 |
| 9.9 | 3.31 | 2.96 | 1.25 | 0.08 | 3.06 | 2.73 | 2.75 | 0.15 | 1.774 | 0.802 | 80.46 | 15.6 |
| 10.0 | 3.16 | 3.35 | 1.28 | 0.02 | 3.39 | 2.86 | 2.82 | 0.31 | 1.814 | 0.833 | 84.39 | 16.4 |
| 10.1 | 2.89 | 3.38 | 1.23 | -0.12 | 3.58 | 3.15 | 2.80 | 0.34 | 1.808 | 0.878 | 89.93 | 17.0 |
| 10.2 | 2.60 | 3.28 | 1.31 | -0.28 | 3.25 | 3.27 | 2.60 | 0.22 | 1.770 | 0.859 | 88.81 | 16.3 |
| 10.3 | 2.72 | 3.13 | 1.43 | -0.26 | 3.05 | 3.38 | 2.68 | 0.16 | 1.777 | 0.854 | 89.21 | 16.2 |
| 10.4 | 2.87 | 3.10 | 1.27 | -0.25 | 3.16 | 3.32 | 2.70 | 0.08 | 1.777 | 0.862 | 90.86 | 16.5 |
| 10.5 | 2.81 | 3.12 | 1.23 | -0.22 | 3.47 | 3.63 | 2.66 | 0.11 | 1.792 | 0.908 | 96.66 | 17.3 |
| 10.6 | 2.75 | 2.91 | 1.24 | -0.27 | 3.53 | 3.81 | 2.51 | 0.07 | 1.776 | 0.924 | 99.27 | 17.3 |
| 10.7 | 2.53 | 2.75 | 1.44 | -0.25 | 3.79 | 3.81 | 2.41 | -0.01 | 1.768 | 0.943 | 102.27 | 17.3 |
| 10.8 | 2.30 | 2.63 | 1.62 | -0.22 | 3.61 | 3.85 | 2.49 | -0.02 | 1.755 | 0.945 | 103.42 | 17.2 |
| 10.9 | 2.23 | 2.45 | 1.58 | -0.20 | 3.72 | 4.00 | 2.65 | -0.09 | 1.750 | 0.988 | 109.10 | 17.9 |
| 11.0 | 2.40 | 2.34 | 1.60 | -0.10 | 3.47 | 3.77 | 2.66 | -0.04 | 1.737 | 0.951 | 106.03 | 17.2 |
| 11.1 | 2.40 | 2.32 | 1.66 | -0.13 | 3.82 | 3.75 | 2.75 | -0.04 | 1.757 | 0.979 | 110.13 | 17.8 |
| 11.2 | 1.90 | 2.17 | 1.53 | -0.10 | 3.62 | 3.63 | 2.73 | -0.02 | 1.686 | 0.987 | 112.09 | 17.6 |
| 11.3 | 2.08 | 2.43 | 1.48 | -0.17 | 3.53 | 3.87 | 2.80 | 0.01 | 1.724 | 0.986 | 112.91 | 17.8 |
| 11.4 | 2.06 | 2.24 | 1.44 | -0.14 | 3.50 | 3.94 | 2.67 | -0.09 | 1.701 | 0.990 | 114.38 | 17.7 |
| 11.5 | 2.15 | 2.24 | 1.58 | -0.06 | 3.47 | 4.09 | 2.57 | -0.03 | 1.719 | 0.982 | 114.44 | 17.6 |
| 11.6 | 2.39 | 2.11 | 1.73 | -0.05 | 3.71 | 4.20 | 2.65 | 0.02 | 1.756 | 1.002 | 117.82 | 18.2 |
| 11.7 | 2.07 | 1.82 | 1.61 | -0.10 | 3.81 | 4.37 | 2.80 | 0.05 | 1.722 | 1.063 | 126.00 | 19.2 |
| 11.8 | 2.19 | 1.56 | 1.60 | -0.11 | 4.18 | 4.41 | 2.97 | 0.07 | 1.736 | 1.109 | 132.64 | 20.2 |
| 11.9 | 2.15 | 1.71 | 1.54 | -0.23 | 4.20 | 4.20 | 2.87 | 0.06 | 1.727 | 1.087 | 131.10 | 19.7 |
| 12.0 | 1.91 | 1.35 | 1.44 | -0.24 | 4.32 | 4.26 | 2.89 | -0.05 | 1.689 | 1.133 | 137.76 | 20.5 |
| 12.1 | 2.07 | 1.38 | 1.48 | -0.22 | 5.00 | 4.50 | 2.85 | -0.01 | 1.744 | 1.181 | 144.80 | 21.6 |
| 12.2 | 1.19 | 1.02 | 1.74 | -0.25 | 5.44 | 4.70 | 2.91 | -0.15 | 1.712 | 1.270 | 157.06 | 23.3 |
| 12.3 | 0.34 | 0.71 | 1.47 | -0.19 | 5.32 | 4.89 | 3.21 | -0.20 | 1.641 | 1.362 | 169.75 | 25.3 |
| 12.4 | -0.46 | -0.13 | 1.43 | -0.03 | 4.37 | 4.28 | 2.89 | -0.14 | 1.438 | 1.337 | 168.06 | 25.7 |
| 12.5 | -0.37 | 0.09 | 1.43 | -0.07 | 3.59 | 4.08 | 2.97 | -0.13 | 1.406 | 1.262 | 159.85 | 24.3 |
| 12.6 | 0.08 | -0.08 | 1.58 | -0.04 | 3.58 | 3.76 | 3.09 | -0.13 | 1.422 | 1.222 | 156.10 | 23.3 |
| 12.7 | 0.07 | -0.02 | 1.41 | 0.11 | 3.17 | 3.36 | 3.17 | 0.00 | 1.371 | 1.179 | 151.81 | 22.5 |
| 12.8 | 0.33 | -0.04 | 1.52 | -0.13 | 3.22 | 3.28 | 3.32 | 0.05 | 1.402 | 1.167 | 151.44 | 22.1 |
| 12.9 | 0.24 | -0.12 | 1.19 | -0.18 | 3.44 | 3.19 | 3.36 | -0.01 | 1.378 | 1.209 | 158.01 | 23.1 |
| 13.0 | 0.12 | -0.07 | 1.08 | -0.32 | 3.47 | 3.03 | 3.42 | -0.18 | 1.361 | 1.215 | 160.11 | 23.4 |
| 13.1 | -0.11 | 0.09 | 1.37 | -0.08 | 3.29 | 2.81 | 3.34 | -0.22 | 1.347 | 1.167 | 155.01 | 22.4 |
| 13.2 | -0.21 | -0.02 | 1.49 | -0.06 | 2.99 | 2.74 | 3.78 | -0.15 | 1.345 | 1.178 | 157.62 | 23.2 |
| 13.5 | -0.02 | 0.20 | -0.12 | 0.10 | 2.53 | 2.63 | 3.60 | -0.19 | 1.212 | 1.203 | 164.66 | 23.4 |
| 14.0 | 0.35 | 0.43 | 0.29 | -0.05 | 2.35 | 2.41 | 2.43 | -0.15 | 1.179 | 1.017 | 144.35 | 18.5 |
| 14.5 | 0.35 | 0.55 | 0.29 | 0.09 | 2.18 | 2.36 | 2.45 | 0.04 | 1.175 | 0.992 | 145.76 | 17.8 |
| 15.0 | 0.26 | 0.15 | -0.29 | -0.02 | 2.30 | 2.44 | 2.33 | -0.02 | 1.095 | 1.076 | 163.63 | 21.2 |
| 15.5 | 0.03 | 0.09 | -0.15 | 0.02 | 2.07 | 2.17 | 1.56 | -0.11 | 0.979 | 0.985 | 154.76 | 20.1 |
| 16.0 | 0.15 | 0.07 | 0.23 | 0.10 | 1.93 | 2.02 | 1.33 | -0.01 | 0.979 | 0.899 | 145.79 | 17.0 |
| 16.5 | 0.30 | 0.25 | 0.62 | 0.04 | 1.57 | 1.60 | 1.51 | -0.01 | 1.000 | 0.782 | 130.70 | 13.4 |
| 17.0 | 0.32 | 0.53 | 0.67 | -0.03 | 1.54 | 1.61 | 1.61 | 0.06 | 1.043 | 0.761 | 131.11 | 12.3 |
| 17.5 | 0.56 | 0.52 | 0.65 | -0.09 | 1.84 | 1.75 | 1.93 | 0.09 | 1.120 | 0.822 | 145.86 | 13.4 |
| 18.0 | 0.39 | 0.33 | 0.31 | 0.02 | 1.70 | 1.72 | 1.77 | -0.06 | 1.027 | 0.843 | 153.75 | 14.8 |
| 18.5 | 0.12 | 0.00 | -0.01 | -0.05 | 1.84 | 1.66 | 1.82 | -0.03 | 0.952 | 0.932 | 174.76 | 18.7 |
| 19.0 | 0.00 | 0.13 | 0.02 | 0.06 | 1.62 | 1.57 | 1.49 | -0.07 | 0.898 | 0.870 | 167.53 | 17.6 |
| 19.5 | 0.14 | 0.22 | 0.12 | 0.00 | 1.55 | 1.47 | 1.35 | -0.01 | 0.901 | 0.807 | 159.58 | 15.5 |
| 20.0 | 0.06 | 0.22 | 0.28 | 0.00 | 1.53 | 1.38 | 1.26 | -0.07 | 0.893 | 0.779 | 157.95 | 14.7 |
| 20.5 | 0.24 | 0.21 | 0.28 | 0.03 | 1.38 | 1.39 | 1.51 | 0.02 | 0.920 | 0.777 | 161.48 | 14.3 |
| 21.0 | 0.10 | 0.11 | 0.07 | 0.08 | 1.37 | 1.31 | 1.45 | 0.02 | 0.857 | 0.801 | 170.50 | 16.2 |
| 21.5 | 0.04 | 0.09 | 0.02 | -0.01 | 1.37 | 1.38 | 1.30 | 0.07 | 0.837 | 0.807 | 175.93 | 16.9 |
| 22.0 | -0.04 | 0.02 | 0.09 | 0.02 | 1.12 | 1.28 | 1.24 | -0.06 | 0.786 | 0.772 | 172.18 | 17.0 |
| 22.5 | 0.10 | 0.07 | -0.03 | 0.00 | 1.14 | 1.17 | 1.11 | -0.03 | 0.770 | 0.740 | 168.70 | 16.4 |
| 23.0 | 0.10 | -0.03 | -0.01 | 0.03 | 1.07 | 1.06 | 1.02 | 0.00 | 0.733 | 0.718 | 167.46 | 16.7 |
| 23.5 | 0.01 | 0.00 | -0.03 | 0.02 | 1.12 | 1.09 | 0.95 | -0.03 | 0.724 | 0.727 | 173.10 | 17.3 |
| 24.0 | -0.09 | -0.06 | -0.02 | 0.04 | 0.89 | 0.99 | 0.81 | 0.03 | 0.648 | 0.691 | 168.14 | 18.9 |
| 24.5 | -0.01 | 0.01 | -0.01 | -0.01 | 0.87 | 0.83 | 0.85 | 0.00 | 0.651 | 0.653 | 162.14 | 17.4 |
| 25.0 | 0.00 | -0.04 | -0.01 | 0.00 | 0.78 | 0.74 | 0.68 | 0.00 | 0.599 | 0.614 | 155.47 | 18.4 |

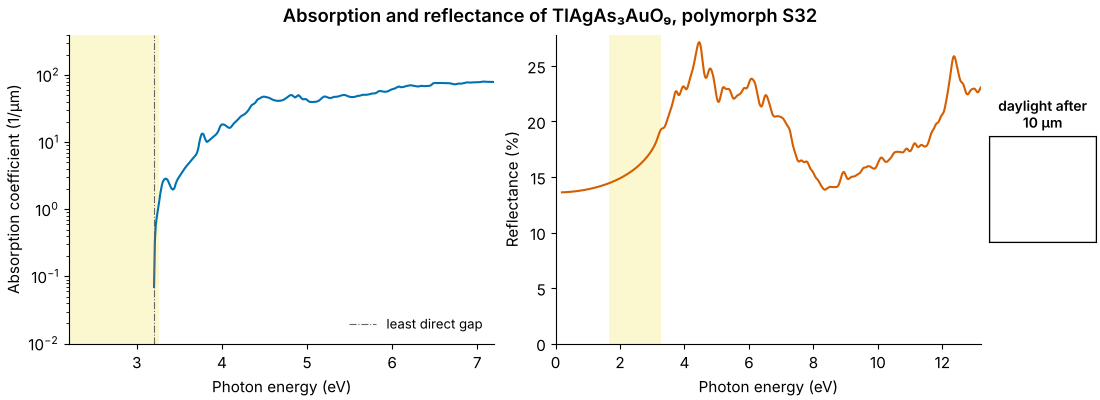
The absorption coefficient of the mean permittivity (left), and the reflectance face on as a mean over polarisations, smoothed by 0.05 eV (middle), moved up by 0.78 eV to HSE06's gap. Yellow marks the visible range. The square is the colour of daylight after 10 µm of the crystal, with no loss to reflection.

Daylight that has passed 10 µm of the crystal has the CIELAB coordinates L* 100, a* 0, b* 0, which is colourless. With no shift it has L* 95, a* -12, b* 138, which is yellow. Daylight and the eye are the CIE's standards, D65 and the observer of 1931. Excitons, which are left out, absorb below the gap, and so could colour it.

These are the most prominent peaks of the mean ε₂ between bands below 13 eV, after smoothing by 0.1 eV. The shares are those of the transitions within 0.25 eV of each, by the shells on which they start and end.

| Energy (eV) | ε₂ | Largest shares |
| --- | --- | --- |
| 4.48 | 5.05 | O p → O p 10% |
| 6.14 | 4.70 | O p → O p 17% |
| 12.24 | 4.26 | O p → O p 18% and O p → As p 15% |

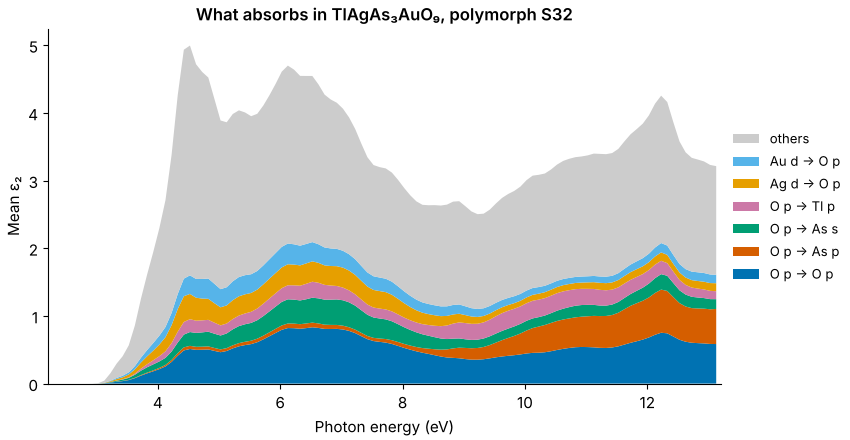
The mean ε₂, moved up by 0.78 eV to HSE06's gap, smoothed by 0.1 eV and split by the shells on which its transitions start and end. The shares are those at the coarser mesh's points, by the states' weights in the atoms' spheres.

#### Energy loss and films

A fast electron loses energy in proportion to −Im(1/ε), which peaks at a plasmon, where ε₁ passes through zero. A peak at which ε₁ stays far from zero comes from transitions between bands, and the main plasmon can lie above the range shown. Local fields, which are left out, move such peaks, and transitions above 30 eV count here only by their static part. The curve is highest near the end of its range, and isn't reliable there, since local fields can damp such a rise strongly and the calculated bands are running out.

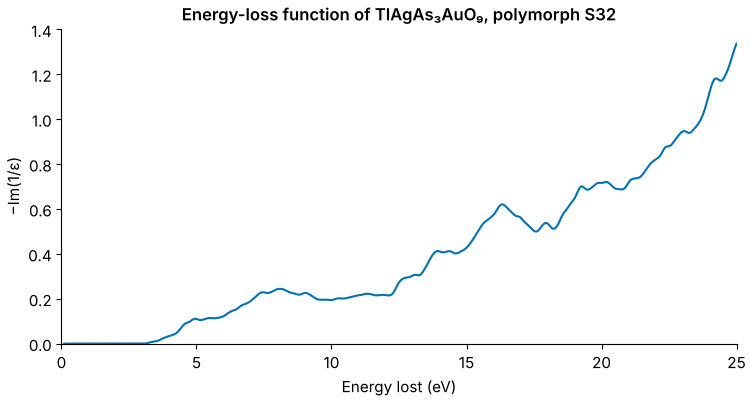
The loss function of the mean permittivity, as fast electrons would see it at small angles, moved up by 0.78 eV to HSE06's gap, smoothed by 0.1 eV.

A free-standing film of thickness d passes the share |(1 − r²) e^(iδ) / (1 − r² e^(2iδ))|² of the light, with r = (√ε − 1)/(√ε + 1) and δ = 2π √ε d/λ. The table gives it in %, for the mean permittivity.

| Wavelength (nm) | 50 nm | 200 nm | 1000 nm |
| --- | --- | --- | --- |
| 193 | 2.4 | 0.0 | 0.0 |
| 248 | 9.0 | 0.0 | 0.0 |
| 355 | 53.4 | 44.3 | 3.3 |
| 405 | 51.6 | 50.0 | 84.4 |
| 486 | 52.6 | 94.5 | 54.6 |
| 589 | 57.8 | 54.9 | 64.7 |
| 656 | 61.5 | 59.5 | 85.2 |
| 1064 | 78.4 | 82.9 | 89.7 |
| 1550 | 88.0 | 58.4 | 81.6 |
| 2500 | 94.9 | 63.3 | 71.8 |

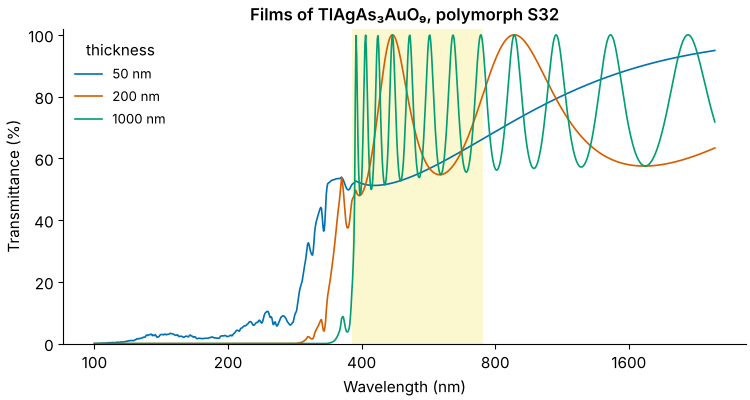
The transmittance of free-standing films of fine grains, with their interference fringes, moved up by 0.78 eV to HSE06's gap. Yellow marks the visible range.

#### Refractive index

Under the gap the principal indices are the roots of the tensor's eigenvalues, and the birefringence is the greatest less the least. The lattice's part, which lowers the index in the infrared, is left out.

| Wavelength (nm) | Least | Middle | Greatest | Mean | Birefringence |
| --- | --- | --- | --- | --- | --- |
| 405 | 2.398 | 2.446 | 2.528 | 2.457 | 0.130 |
| 486 | 2.278 | 2.323 | 2.389 | 2.330 | 0.111 |
| 589 | 2.222 | 2.261 | 2.319 | 2.267 | 0.097 |
| 656 | 2.203 | 2.238 | 2.295 | 2.245 | 0.092 |
| 1064 | 2.160 | 2.188 | 2.239 | 2.195 | 0.079 |
| 1550 | 2.147 | 2.173 | 2.223 | 2.181 | 0.076 |
| 2500 | 2.140 | 2.166 | 2.214 | 2.173 | 0.074 |
| 5000 | 2.137 | 2.162 | 2.210 | 2.170 | 0.073 |

The Abbe number is (n₅₈₉ − 1)/(n₄₈₆ − n₆₅₆) = 1.2674/0.08473 = 15. Infrared phonons and excitons, which are missing, would both lower it.

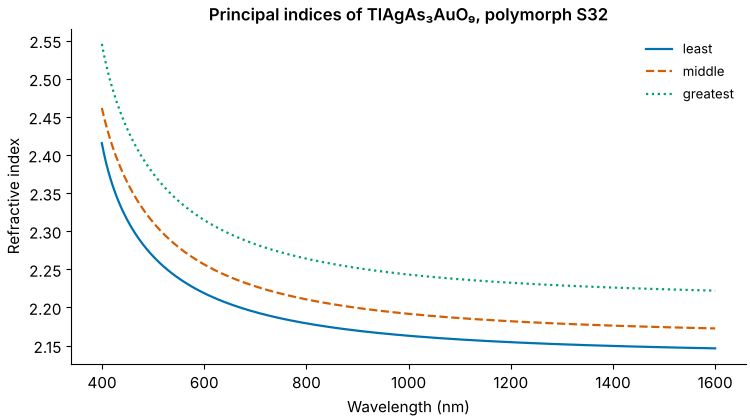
The three principal refractive indices where the crystal doesn't absorb by direct transitions, moved up by 0.78 eV to HSE06's gap. The lattice's part is left out.

Up to 2.40 eV the mean permittivity fits Sellmeier's form n² = 2.8041 + 1.9006 λ²/(λ² − 0.06505), with λ in µm, and misses by 3.0e-04 as a root mean square. From it come the group index, n − λ dn/dλ, and the dispersion of the group velocity, λ³/(2πc²) d²n/dλ². The lattice's part, which turns the dispersion negative in the infrared, is left out.

| Wavelength (nm) | Index | Group index | Dispersion (fs²/mm) |
| --- | --- | --- | --- |
| 589 | 2.268 | 2.506 | 948 |
| 656 | 2.246 | 2.423 | 749 |
| 1064 | 2.196 | 2.252 | 339 |
| 1550 | 2.181 | 2.206 | 212 |
| 2500 | 2.174 | 2.183 | 125 |

#### Excitons

The gap is indirect, so this is the exciton between the two band edges, and not the one that light makes directly. The band structure's run gave the edges' curvatures along x, y and z, as inverse masses in units of the free electron's: 1.617, 0.735, 0.861 for holes and 1.617, 1.081, 1.648 for electrons. Their means are 1.071 and 1.449, so the reduced mass is μ = 1/(1.071 + 1.449) = 0.397. With the electronic permittivity ε = 4.70, the hydrogen model binds an exciton by 13.606 eV × μ/ε² = 244 meV, at a radius of 0.529 Å × ε/μ = 6.3 Å. That radius is under 8 Å, the least at which the model is trusted here, so the number only says that the exciton is tightly bound.

#### As a solar absorber

A film of thickness d with a mirror behind it absorbs the share 1 − exp(−2αd) of each energy in the standard spectrum AM1.5G (ASTM G173, 1000 W/m²), which gives its short-circuit current J. Its dark current is taken as the emission of a perfect absorber with its gap of 2.4003 eV, without spin–orbit coupling, at 300 K: J₀ = 2πq (kT)³ (x² + 2x + 2) exp(−x)/(h³c²) = 1.14e-34 mA/cm², with q the electron's charge and x the gap over kT. So a weak edge lowers the current, and isn't allowed to raise the open-circuit voltage, V = kT ln(J/J₀ + 1)/q. The efficiency is the greatest power on the diode's curve, J × V × the fill factor, over the sunlight's. All the sunlight above the gap would give 7.5 mA/cm² and 14.5%, which is Shockley and Queisser's limit. Defects, reflection and transport are left out.

| Thickness (nm) | J (mA/cm²) | Share of the light above the gap (%) | V (V) | Fill factor | Efficiency (%) |
| --- | --- | --- | --- | --- | --- |
| 50 | 0.33 | 4 | 1.991 | 0.931 | 0.6 |
| 100 | 0.51 | 7 | 2.003 | 0.932 | 1.0 |
| 200 | 0.72 | 10 | 2.012 | 0.932 | 1.3 |
| 500 | 0.93 | 12 | 2.019 | 0.932 | 1.7 |
| 1000 | 1.01 | 13 | 2.021 | 0.932 | 1.9 |
| 2000 | 1.03 | 14 | 2.021 | 0.932 | 1.9 |
| 5000 | 1.05 | 14 | 2.022 | 0.932 | 2.0 |

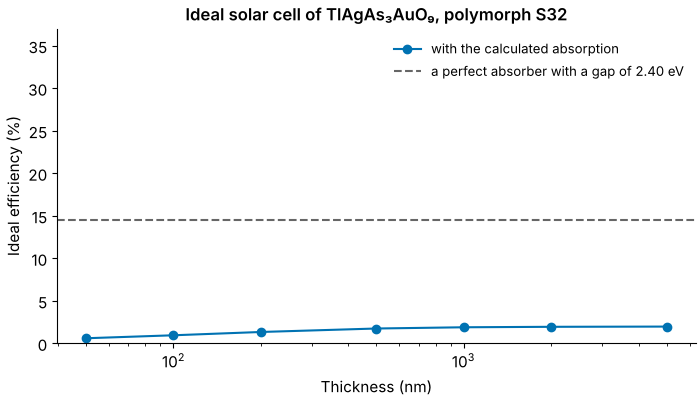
An ideal solar cell's efficiency against the film's thickness, with two passes of the light and a perfect absorber's dark current.

#### Error bars

Each value was found again from the coarser mesh's spectrum, and with the gap raised by its own error bar. Its error bar is the root of the sum of the two changes' squares. That covers the sampling of the Brillouin zone alone. The last column has each value with r²SCAN+rVV10's own gap, and so shows how much it hangs on the functional. Neither covers excitons, local fields or the lattice's motion.

|  | Finer mesh | Coarser mesh | Gap raised by its error bar | ± | With no shift |
| --- | --- | --- | --- | --- | --- |
| Mean electronic permittivity after the shift | 4.704 | 4.700 | 4.703 | 0.005 | 5.146 |
| Least principal permittivity | 4.563 | 4.561 | 4.562 | 0.002 | 4.963 |
| Greatest principal permittivity | 4.881 | 4.878 | 4.879 | 0.003 | 5.365 |
| Mean index at 589 nm | 2.2674 | 2.2655 | 2.2669 | 0.0020 | 2.4458 |
| Birefringence at 589 nm without local fields | 0.0969 | 0.0961 | 0.0968 | 0.0008 | 0.1277 |
| Abbe number | 15.0 | 15.1 | 15.0 | 0.1 | – |
| Energy at which absorption first reaches 1 per µm (eV) | 3.248 | 3.264 | 3.252 | 0.016 | 2.488 |
| Absorption 0.5 eV above the least direct gap (1/µm) | 6.74 | 6.10 | 6.73 | 0.64 | 5.22 |
| Absorption 1 eV above the least direct gap (1/µm) | 22.77 | 22.87 | 22.79 | 0.11 | 18.40 |
| Ideal solar efficiency of a 500 nm film (%) | 1.75 | 1.70 | 1.74 | 0.05 | 7.32 |
| Ideal solar efficiency of a 2 µm film (%) | 1.95 | 1.85 | 1.94 | 0.10 | 8.32 |
| Solar limit of a perfect absorber with the same gap (%) | 14.50 | 14.50 | 14.45 | 0.05 | 30.18 |
| Reflectance at 589 nm (%) | 15.05 | 15.02 | 15.04 | 0.03 | 17.60 |

The error bar of HSE06's gaps is the 0.0028 eV between its two meshes, and covers the mesh alone.

#### Limits

The least gap is 0.80 eV under the least direct one, and absorption between the two, which needs a phonon, is left out.

The shift rests on HSE06. Another hybrid can give another gap, which the error bars don't cover.

The exciton's radius is too small for the hydrogen model, so its binding is only a rough size.

Local fields differ between the axes, so they can change the birefringence by far more than its error bar here. A self-consistent response to a field includes them, and this spectrum doesn't.



Further known sources of error: the limited number of empty bands.

## Carrier masses, polarons and mobility of TlAgAs3AuO9 (S32)

The bands are VASP's, in r²SCAN, with a Hubbard U where the polymorph has one.

The values are those of state S32, which stands for the polymorph.

### The bands

The cell, in Å, is the one relaxed in r²SCAN+rVV10, with 30 atoms. Tensors below are in its Cartesian frame, directions in square brackets are the nearest short multiples of its vectors, within 8°, and k-points are fractions of its reciprocal vectors.

```
    1.4555     0.0000    -6.2448
    0.0000    -8.4615     0.0000
   -7.3418     4.2308    -0.0242
```

The density was found in r²SCAN without spin–orbit coupling, in VASP, with plane waves to 500 eV on a 4×4×4 mesh. rVV10, which serves the forces, is left out.

VASP printed these iterations, with the energy, its change and the residuals:

```
       N       E                     dE             d eps       ncg     rms          rms(c)
DAV:   1    -0.472184857009E+03   -0.47218E+03   -0.66325E+00 12552   0.193E+01    0.652E+00
DAV:   2    -0.472213147299E+03   -0.28290E-01   -0.67792E-01 13520   0.720E+00    0.382E+00
DAV:   3    -0.472212147323E+03    0.99998E-03   -0.11815E-01 14280   0.310E+00    0.878E-01
DAV:   4    -0.472211627689E+03    0.51963E-03   -0.21401E-02 12472   0.206E+00    0.293E-01
DAV:   5    -0.472212175154E+03   -0.54747E-03   -0.99209E-03 14520   0.788E-01    0.803E-02
DAV:   6    -0.472212402871E+03   -0.22772E-03   -0.29607E-03  9160   0.850E-01    0.411E-02
DAV:   7    -0.472212661841E+03   -0.25897E-03   -0.24612E-03  8624   0.244E-01    0.322E-02
DAV:   8    -0.472212699233E+03   -0.37391E-04   -0.33928E-04  7152   0.114E-01    0.165E-02
DAV:   9    -0.472212703261E+03   -0.40283E-05   -0.41234E-05  6280   0.103E-01
   1 F= -.47221270E+03 E0= -.47221270E+03  d E =-.508199E-82
```

Transport needs the bands' slopes within a few kT of each edge, which a uniform mesh smooths over where a valley is narrow. So the levels were found on an 8×6×6 mesh, and its spacing was then halved, up to three times, wherever a band bends sharply near an edge. That gave 236 distinct k-points, 89 of them on the uniform mesh. 4 valence and 3 conduction bands come within 1.2 eV of the edges, and BoltzTraP2 fitted each by a Fourier series that reaches 92 Å in real space.

These are the levels in eV that VASP returned at the 160 k-points that come nearest to either edge, with the nearest first. V1 is the highest valence level and C1 the lowest conduction level.

| k | V3 | V2 | V1 | C1 | C2 | C3 |
| --- | --- | --- | --- | --- | --- | --- |
| (0, 0, 0) | 2.5751 | 2.6387 | 2.8538 | 5.3209 | 6.5890 | 6.6552 |
| (0.5, 0.333, 0.333) | 2.6424 | 3.2198 | 3.6685 | 6.6966 | 6.8522 | 6.9201 |
| (0.5, 0.25, 0.333) | 2.5536 | 3.2787 | 3.6609 | 6.6286 | 6.8750 | 6.9955 |
| (0.5, 0.167, 0.417) | 2.4818 | 3.3228 | 3.6605 | 6.5762 | 6.9088 | 7.0488 |
| (0.438, 0.333, 0.333) | 2.6453 | 3.2034 | 3.6556 | 6.6130 | 6.8269 | 6.9742 |
| (0.438, 0.25, 0.333) | 2.5548 | 3.2559 | 3.6548 | 6.6081 | 6.8331 | 6.9804 |
| (0.438, 0.167, 0.417) | 2.4909 | 3.2946 | 3.6528 | 6.5355 | 6.8770 | 7.0272 |
| (0.5, 0, 0.5) | 2.4156 | 3.3544 | 3.6501 | 6.5251 | 6.9339 | 7.0310 |
| (0, 0.083, 0) | 2.5518 | 2.6591 | 2.8718 | 5.3433 | 6.5597 | 6.6086 |
| (0.438, 0.25, 0.417) | 2.5672 | 3.2554 | 3.6475 | 6.5394 | 6.8689 | 7.0364 |
| (0.062, 0, 0) | 2.5709 | 2.6435 | 2.8437 | 5.3451 | 6.6028 | 6.6488 |
| (0.5, 0.083, 0.417) | 2.4314 | 3.3390 | 3.6449 | 6.5325 | 6.9116 | 7.0479 |
| (0.438, 0, 0.5) | 2.4209 | 3.3212 | 3.6442 | 6.4947 | 6.8965 | 7.0429 |
| (0.5, 0.417, 0.25) | 2.7145 | 3.1496 | 3.6412 | 6.7577 | 6.8119 | 6.8585 |
| (0, 0, 0.083) | 2.5700 | 2.5863 | 2.9132 | 5.3499 | 6.5169 | 6.5570 |
| (0.438, 0.083, 0.417) | 2.4367 | 3.3038 | 3.6410 | 6.5462 | 6.8543 | 7.0021 |
| (0.5, 0.333, 0.25) | 2.6222 | 3.2299 | 3.6402 | 6.6875 | 6.8292 | 6.9296 |
| (0.438, 0.083, 0.5) | 2.4418 | 3.3103 | 3.6366 | 6.4589 | 6.9110 | 7.0525 |
| (0.438, 0.333, 0.25) | 2.6080 | 3.2188 | 3.6342 | 6.6487 | 6.8035 | 6.9365 |
| (0.5, 0.167, 0.333) | 2.4759 | 3.3008 | 3.6286 | 6.5565 | 6.8724 | 7.0286 |
| (0.438, 0.167, 0.333) | 2.4786 | 3.2678 | 3.6279 | 6.6032 | 6.8133 | 6.9390 |
| (0.438, 0.417, 0.25) | 2.7005 | 3.1477 | 3.6258 | 6.6387 | 6.7866 | 6.9406 |
| (0.375, 0.167, 0.417) | 2.5102 | 3.2202 | 3.6256 | 6.4330 | 6.8298 | 6.9109 |
| (0.375, 0.25, 0.333) | 2.5634 | 3.1960 | 3.6253 | 6.4810 | 6.7900 | 6.8875 |
| (0.438, 0.417, 0.333) | 2.7245 | 3.1303 | 3.6243 | 6.6201 | 6.8016 | 6.9299 |
| (0.062, 0.083, −0.083) | 2.5468 | 2.6503 | 2.8877 | 5.3672 | 6.5775 | 6.6640 |
| (0.062, 0.083, 0) | 2.5583 | 2.6717 | 2.8385 | 5.3682 | 6.5549 | 6.5777 |
| (0.438, 0.333, 0.417) | 2.6429 | 3.2055 | 3.6221 | 6.5577 | 6.8379 | 6.9878 |
| (0.375, 0, 0.5) | 2.4357 | 3.2366 | 3.6193 | 6.4117 | 6.8454 | 6.9158 |
| (0.375, 0.333, 0.333) | 2.6488 | 3.1564 | 3.6179 | 6.4560 | 6.7768 | 6.9493 |
| (0.5, 0, 0.417) | 2.4114 | 3.3219 | 3.6179 | 6.4993 | 6.8765 | 7.0413 |
| (0.062, 0, −0.083) | 2.5672 | 2.5698 | 2.9439 | 5.3736 | 6.5676 | 6.5959 |
| (0.438, 0, 0.417) | 2.4125 | 3.2811 | 3.6165 | 6.5662 | 6.8063 | 6.9031 |
| (0.062, 0, 0.083) | 2.5647 | 2.6091 | 2.8708 | 5.3748 | 6.5047 | 6.5244 |
| (0.375, 0.25, 0.417) | 2.5869 | 3.1899 | 3.6159 | 6.4084 | 6.8227 | 6.9532 |
| (0.438, 0.167, 0.5) | 2.4928 | 3.2761 | 3.6157 | 6.4461 | 6.8948 | 7.0776 |
| (0.375, 0.083, 0.417) | 2.4527 | 3.2230 | 3.6148 | 6.4655 | 6.8127 | 6.8941 |
| (0, 0.167, −0.083) | 2.5394 | 2.7309 | 2.8572 | 5.3774 | 6.5478 | 6.5588 |
| (0.375, 0.083, 0.5) | 2.4617 | 3.2263 | 3.6135 | 6.3605 | 6.8647 | 6.9335 |
| (0.438, 0, −0.417) | 2.4225 | 3.2955 | 3.6093 | 6.3943 | 6.9105 | 7.0628 |
| (0.375, 0.167, 0.333) | 2.4912 | 3.1957 | 3.6026 | 6.5032 | 6.7715 | 6.8502 |
| (0.438, 0.25, 0.25) | 2.5249 | 3.2372 | 3.6026 | 6.6480 | 6.7955 | 6.8917 |
| (0.375, 0.333, 0.25) | 2.5968 | 3.1774 | 3.6013 | 6.4858 | 6.7445 | 6.8919 |
| (0.5, 0.25, 0.25) | 2.5334 | 3.2621 | 3.5997 | 6.5992 | 6.8336 | 6.9689 |
| (0.5, 0.417, 0.167) | 2.6500 | 3.2111 | 3.5939 | 6.7441 | 6.7839 | 6.8825 |
| (0.375, 0.167, 0.5) | 2.5195 | 3.1964 | 3.5916 | 6.3254 | 6.8587 | 6.9666 |
| (0, 0.083, 0.083) | 2.5034 | 2.6212 | 2.9639 | 5.3995 | 6.4420 | 6.4917 |
| (0.375, 0, −0.417) | 2.4412 | 3.2066 | 3.5909 | 6.2879 | 6.8818 | 6.9501 |
| (0.5, 0.5, 0.25) | 2.7926 | 3.0441 | 3.5907 | 6.7920 | 6.7933 | 6.8134 |
| (0.375, 0, 0.417) | 2.4264 | 3.1979 | 3.5905 | 6.4956 | 6.7598 | 6.8296 |
| (0.062, 0.167, −0.083) | 2.5463 | 2.7314 | 2.8506 | 5.4021 | 6.5426 | 6.5738 |
| (0, 0.167, 0) | 2.5077 | 2.7125 | 2.9123 | 5.4040 | 6.4523 | 6.5393 |
| (0.375, 0.333, 0.417) | 2.6618 | 3.1475 | 3.5836 | 6.3976 | 6.7904 | 6.9928 |
| (0.438, 0.083, 0.333) | 2.4259 | 3.2396 | 3.5831 | 6.5880 | 6.7564 | 6.8377 |
| (0.438, 0.417, 0.167) | 2.6229 | 3.2127 | 3.5822 | 6.6408 | 6.7746 | 6.9362 |
| (0.438, 0.25, 0.5) | 2.5585 | 3.2379 | 3.5811 | 6.4597 | 6.8604 | 7.0426 |
| (0.5, 0.083, 0.333) | 2.4235 | 3.2821 | 3.5808 | 6.4829 | 6.8358 | 7.0149 |
| (0.375, 0.417, 0.25) | 2.6820 | 3.1235 | 3.5802 | 6.4529 | 6.7241 | 6.9601 |
| (0.375, 0.25, 0.25) | 2.5227 | 3.1785 | 3.5789 | 6.5119 | 6.7291 | 6.8077 |
| (0.125, 0, 0) | 2.5576 | 2.6549 | 2.8273 | 5.4124 | 6.6329 | 6.6447 |
| (0.375, 0.417, 0.333) | 2.7264 | 3.0909 | 3.5782 | 6.4375 | 6.7470 | 6.9029 |
| (0.438, 0.417, 0.417) | 2.6748 | 3.1825 | 3.5763 | 6.5860 | 6.7971 | 6.9463 |
| (0.312, 0.167, 0.417) | 2.5296 | 3.1215 | 3.5739 | 6.3016 | 6.7558 | 6.7851 |
| (0.5, 0.5, 0.167) | 2.7267 | 3.1174 | 3.5724 | 6.7697 | 6.7908 | 6.8213 |
| (0.438, 0.5, 0.25) | 2.7859 | 3.0396 | 3.5713 | 6.6223 | 6.7538 | 6.8739 |
| (0.312, 0.25, 0.333) | 2.5699 | 3.1146 | 3.5700 | 6.3186 | 6.7147 | 6.7717 |
| (0.438, 0.083, −0.417) | 2.4393 | 3.2589 | 3.5700 | 6.3537 | 6.8859 | 7.0768 |
| (0.062, 0.083, −0.167) | 2.4924 | 2.6147 | 3.0038 | 5.4218 | 6.5174 | 6.5251 |
| (0.312, 0, 0.5) | 2.4558 | 3.1281 | 3.5674 | 6.2970 | 6.7538 | 6.7923 |
| (0.312, 0.083, 0.5) | 2.4840 | 3.1138 | 3.5670 | 6.2498 | 6.7729 | 6.8097 |
| (0.062, 0.167, −0.167) | 2.4949 | 2.7069 | 2.9443 | 5.4259 | 6.5057 | 6.5706 |
| (0.062, 0.083, 0.083) | 2.5131 | 2.6284 | 2.9226 | 5.4262 | 6.4015 | 6.4812 |
| (0.312, 0.25, 0.417) | 2.6022 | 3.0974 | 3.5647 | 6.2654 | 6.7549 | 6.8244 |
| (0.438, 0.333, 0.167) | 2.5490 | 3.2372 | 3.5617 | 6.6589 | 6.7907 | 6.8770 |
| (0.062, 0.167, 0) | 2.5292 | 2.7232 | 2.8726 | 5.4316 | 6.4146 | 6.5379 |
| (0.312, 0.083, 0.417) | 2.4735 | 3.1225 | 3.5594 | 6.3326 | 6.7227 | 6.7385 |
| (0.375, 0.083, 0.333) | 2.4400 | 3.1589 | 3.5593 | 6.5138 | 6.6632 | 6.8211 |
| (0.438, 0.5, 0.333) | 2.7418 | 3.0899 | 3.5590 | 6.6298 | 6.7693 | 6.8585 |
| (0.5, 0.333, 0.167) | 2.5720 | 3.2521 | 3.5582 | 6.6585 | 6.7955 | 6.9167 |
| (0.312, 0.333, 0.333) | 2.6459 | 3.0870 | 3.5581 | 6.2822 | 6.7132 | 6.8688 |
| (0.125, 0.083, −0.083) | 2.5459 | 2.6373 | 2.8955 | 5.4336 | 6.6025 | 6.7333 |
| (0, 0, 0.167) | 2.4974 | 2.5559 | 3.0184 | 5.4345 | 6.3982 | 6.4314 |
| (0.375, 0.083, −0.417) | 2.4653 | 3.1696 | 3.5541 | 6.2338 | 6.8742 | 6.9744 |
| (0.125, 0.083, 0) | 2.5600 | 2.6947 | 2.8012 | 5.4378 | 6.5606 | 6.5754 |
| (0.125, 0, −0.083) | 2.5559 | 2.5564 | 2.9649 | 5.4384 | 6.6331 | 6.6486 |
| (0.375, 0.25, 0.5) | 2.5887 | 3.1637 | 3.5521 | 6.3141 | 6.8241 | 7.0207 |
| (0, 0.25, −0.167) | 2.5259 | 2.8058 | 2.8762 | 5.4393 | 6.4088 | 6.5637 |
| (0.312, 0, −0.417) | 2.4628 | 3.0848 | 3.5514 | 6.1837 | 6.7924 | 6.8199 |
| (0.312, 0.167, 0.5) | 2.5442 | 3.0845 | 3.5492 | 6.2052 | 6.7828 | 6.8207 |
| (0.438, 0.5, 0.167) | 2.7023 | 3.1293 | 3.5484 | 6.6053 | 6.7423 | 6.9263 |
| (0.312, 0.167, 0.333) | 2.5055 | 3.1065 | 3.5471 | 6.3451 | 6.6392 | 6.7207 |
| (0.125, 0, 0.083) | 2.5502 | 2.6404 | 2.8364 | 5.4449 | 6.5020 | 6.5349 |
| (0.438, 0.167, 0.25) | 2.4612 | 3.2050 | 3.5423 | 6.6082 | 6.7227 | 6.8131 |
| (0.312, 0.333, 0.25) | 2.5821 | 3.1151 | 3.5420 | 6.2981 | 6.6569 | 6.7864 |
| (0.375, 0.417, 0.167) | 2.5931 | 3.1875 | 3.5415 | 6.4554 | 6.7010 | 6.9180 |
| (0.375, 0.333, 0.167) | 2.5269 | 3.1915 | 3.5370 | 6.4947 | 6.6961 | 6.7979 |
| (0.438, 0.333, 0.5) | 2.6035 | 3.2264 | 3.5353 | 6.4973 | 6.8140 | 6.9959 |
| (0.5, 0.167, 0.25) | 2.4614 | 3.2435 | 3.5348 | 6.4924 | 6.8061 | 6.9794 |
| (0.062, 0, −0.167) | 2.4884 | 2.5547 | 3.0636 | 5.4563 | 6.4564 | 6.4963 |
| (0.375, 0.417, 0.417) | 2.6898 | 3.1297 | 3.5332 | 6.4034 | 6.7465 | 6.9061 |
| (0.062, 0, 0.167) | 2.5139 | 2.5500 | 2.9800 | 5.4614 | 6.3862 | 6.3879 |
| (0.062, 0.25, −0.167) | 2.5197 | 2.8060 | 2.8954 | 5.4623 | 6.4417 | 6.5726 |
| (0.312, 0.333, 0.417) | 2.6696 | 3.0648 | 3.5281 | 6.2348 | 6.7191 | 6.8469 |
| (0.312, 0.25, 0.25) | 2.5190 | 3.1033 | 3.5242 | 6.3317 | 6.5848 | 6.7067 |
| (0.062, 0.25, −0.083) | 2.5522 | 2.8171 | 2.8490 | 5.4670 | 6.3985 | 6.5617 |
| (0.5, 0.5, 0.083) | 2.6210 | 3.2375 | 3.5230 | 6.7558 | 6.7702 | 6.8448 |
| (0.5, 0, 0.333) | 2.4001 | 3.2357 | 3.5227 | 6.4183 | 6.7903 | 6.9789 |
| (0.375, 0.167, 0.25) | 2.4660 | 3.1325 | 3.5225 | 6.5194 | 6.5969 | 6.7914 |
| (0.312, 0.083, −0.417) | 2.4913 | 3.0433 | 3.5211 | 6.1240 | 6.8043 | 6.8294 |
| (0.438, 0.167, −0.417) | 2.4835 | 3.2211 | 3.5190 | 6.3467 | 6.8554 | 7.0659 |
| (0.375, 0.5, 0.25) | 2.7653 | 3.0247 | 3.5166 | 6.4187 | 6.6909 | 6.8395 |
| (0.438, 0.5, 0.417) | 2.6364 | 3.2081 | 3.5151 | 6.6178 | 6.7669 | 6.9133 |
| (0.375, 0.5, 0.333) | 2.7438 | 3.0495 | 3.5105 | 6.4299 | 6.7118 | 6.7824 |
| (0, 0.167, 0.083) | 2.4454 | 2.6963 | 3.0120 | 5.4808 | 6.3224 | 6.4872 |
| (0.312, 0.25, 0.5) | 2.6105 | 3.0576 | 3.5101 | 6.1747 | 6.7474 | 6.8629 |
| (0.5, 0.417, 0.083) | 2.5680 | 3.2802 | 3.5100 | 6.7239 | 6.7643 | 6.8782 |
| (0.312, 0.417, 0.333) | 2.7155 | 3.0341 | 3.5098 | 6.2472 | 6.6884 | 6.7830 |
| (0.438, 0.417, 0.083) | 2.5404 | 3.2685 | 3.5082 | 6.6408 | 6.7665 | 6.9202 |
| (0, 0.25, 0) | 2.4689 | 2.7951 | 2.9556 | 5.4855 | 6.3146 | 6.5586 |
| (0.375, 0, 0.333) | 2.4156 | 3.1024 | 3.5055 | 6.5079 | 6.5335 | 6.8323 |
| (0.375, 0, −0.333) | 2.4418 | 3.1216 | 3.5035 | 6.1554 | 6.8654 | 6.9855 |
| (0.375, 0.167, −0.417) | 2.5187 | 3.1334 | 3.5022 | 6.2097 | 6.8427 | 7.0163 |
| (0.375, 0.333, 0.5) | 2.6314 | 3.1597 | 3.5003 | 6.3281 | 6.7721 | 7.0085 |
| (0.125, 0.167, −0.167) | 2.4961 | 2.6987 | 2.9692 | 5.4914 | 6.5450 | 6.6532 |
| (0, 0.333, −0.167) | 2.5437 | 2.8671 | 2.9026 | 5.4920 | 6.3478 | 6.5749 |
| (0.438, 0.5, 0.083) | 2.5950 | 3.2444 | 3.4978 | 6.5969 | 6.7450 | 6.9515 |
| (0.438, 0.25, 0.167) | 2.4921 | 3.2038 | 3.4964 | 6.6359 | 6.7112 | 6.7979 |
| (0.062, 0.167, −0.25) | 2.4384 | 2.6894 | 3.0574 | 5.4992 | 6.4071 | 6.5105 |
| (0.375, 0.5, 0.167) | 2.6688 | 3.1226 | 3.4913 | 6.4043 | 6.6788 | 6.9272 |
| (0.25, 0, 0.5) | 2.4755 | 3.0219 | 3.4901 | 6.1744 | 6.5843 | 6.7132 |
| (0.5, 0.417, −0.25) | 2.7992 | 2.9886 | 3.4884 | 6.6683 | 6.7586 | 6.8050 |
| (0.438, 0.417, 0.5) | 2.5942 | 3.2587 | 3.4879 | 6.5497 | 6.7735 | 6.9693 |
| (0.062, 0.25, −0.25) | 2.4498 | 2.7932 | 2.9963 | 5.5040 | 6.3803 | 6.5735 |
| (0.25, 0.167, 0.5) | 2.5619 | 2.9694 | 3.4867 | 6.0880 | 6.6468 | 6.7126 |
| (0, 0.083, 0.167) | 2.4367 | 2.6035 | 3.0674 | 5.5065 | 6.3154 | 6.4080 |
| (0.125, 0.167, 0) | 2.5492 | 2.7446 | 2.8442 | 5.5066 | 6.4109 | 6.5465 |
| (0.5, 0.25, 0.167) | 2.5018 | 3.2353 | 3.4828 | 6.5347 | 6.7865 | 6.9267 |
| (0.5, 0.5, 0) | 2.5416 | 3.3051 | 3.4824 | 6.7516 | 6.7629 | 6.8544 |
| (0.188, 0, 0) | 2.5336 | 2.6734 | 2.8292 | 5.5092 | 6.6142 | 6.7141 |
| (0.312, 0.333, 0.167) | 2.5004 | 3.1285 | 3.4810 | 6.2982 | 6.5648 | 6.7111 |
| (0.375, 0.25, 0.167) | 2.4779 | 3.1422 | 3.4806 | 6.5134 | 6.5805 | 6.7374 |
| (0.25, 0.333, 0.333) | 2.6340 | 3.0100 | 3.4803 | 6.1071 | 6.6539 | 6.7340 |
| (0, 0.333, −0.25) | 2.5078 | 2.8960 | 2.9099 | 5.5116 | 6.2992 | 6.5986 |
| (0.375, 0.417, 0.083) | 2.5044 | 3.2290 | 3.4774 | 6.4578 | 6.6811 | 6.8301 |
| (0.312, 0.417, 0.167) | 2.5581 | 3.1401 | 3.4757 | 6.2541 | 6.6151 | 6.8111 |
| (0.375, 0.5, 0.417) | 2.6390 | 3.1603 | 3.4749 | 6.4248 | 6.7048 | 6.8141 |
| (0.438, 0.417, −0.167) | 2.8045 | 2.9675 | 3.4737 | 6.5745 | 6.7236 | 6.7684 |
| (0.125, 0, −0.167) | 2.4771 | 2.5462 | 3.1053 | 5.5176 | 6.5545 | 6.5720 |
| (0.312, 0.167, −0.417) | 2.5485 | 3.0076 | 3.4730 | 6.0855 | 6.7735 | 6.8712 |
| (0.062, 0.333, −0.167) | 2.5557 | 2.8647 | 2.9144 | 5.5184 | 6.3634 | 6.5737 |
| (0.312, 0.417, 0.417) | 2.6868 | 3.0595 | 3.4708 | 6.2193 | 6.6679 | 6.7986 |
| (0.438, 0.5, 0) | 2.5413 | 3.2905 | 3.4689 | 6.6023 | 6.7560 | 6.9512 |
| (0.5, 0.417, −0.333) | 2.6676 | 3.1479 | 3.4678 | 6.6808 | 6.7514 | 6.8291 |
| (0.438, 0.417, −0.083) | 2.6712 | 3.1180 | 3.4669 | 6.6373 | 6.7336 | 6.7465 |
| (0.062, 0.083, −0.25) | 2.4452 | 2.5956 | 3.1160 | 5.5252 | 6.3957 | 6.4543 |
| (0.25, 0.167, 0.333) | 2.5158 | 3.0195 | 3.4653 | 6.1821 | 6.5007 | 6.5947 |
| (0.188, 0.083, −0.083) | 2.5502 | 2.6222 | 2.9106 | 5.5294 | 6.6248 | 6.7722 |
| (0.438, 0.417, −0.25) | 2.7800 | 3.0001 | 3.4614 | 6.5271 | 6.7174 | 6.8398 |
| (0.188, 0, −0.083) | 2.5351 | 2.5526 | 2.9859 | 5.5298 | 6.6608 | 6.7497 |
| (0.438, 0.25, −0.417) | 2.5309 | 3.2122 | 3.4601 | 6.3770 | 6.8194 | 7.0089 |

BoltzTraP2 returned 3.6702 eV for the valence band's top and 5.3209 eV for the conduction band's bottom. Their difference is a gap of 1.651 eV, against 1.624 eV in the run that relaxed the cell, which had rVV10 and other settings. A semilocal gap is too narrow, and a hybrid functional widens it by mixing in exact exchange. In separate runs in our DFT code, the dielectric-dependent hybrid of r²SCAN made this state's gap 1.325 eV wider than r²SCAN did, so for transport the two sides were moved that much further apart. That matters only for carriers that heat excites across it, and leaves the masses as they are.

A series can swing between its points, so 40 further k-points beside the edges were calculated and kept out of the fit:

| k | V1 calculated | V1 fitted | C1 calculated | C1 fitted |
| --- | --- | --- | --- | --- |
| (0.005, 0.017, −0.005) | 2.8537 | 2.8538 | 5.3217 | 5.3218 |
| (−0.014, −0.018, 0.026) | 2.8591 | 2.8590 | 5.3241 | 5.3241 |
| (0.035, −0.048, 0.016) | 2.8543 | 2.8552 | 5.3342 | 5.3342 |
| (−0.028, −0.127, 0.068) | 2.8555 | 2.8564 | 5.3603 | 5.3603 |
| (0.005, 0.017, 0.162) | 3.0190 | 3.0189 | 5.4401 | 5.4400 |
| (−0.014, −0.018, 0.193) | 3.0505 | 3.0502 | 5.4598 | 5.4596 |
| (0.035, −0.048, 0.183) | 2.9840 | 2.9850 | 5.4379 | 5.4379 |
| (−0.028, −0.127, 0.235) | 3.0412 | 3.0401 | 5.4718 | 5.4717 |
| (0.005, 0.183, −0.005) | 2.9126 | 2.9128 | 5.4166 | 5.4165 |
| (−0.014, 0.149, 0.026) | 2.9412 | 2.9414 | 5.4072 | 5.4072 |
| (0.035, 0.119, 0.016) | 2.8819 | 2.8818 | 5.3826 | 5.3826 |
| (−0.028, 0.04, 0.068) | 2.9348 | 2.9344 | 5.3615 | 5.3615 |
| (0.13, 0.017, −0.005) | 2.8218 | 2.8225 | 5.4206 | 5.4207 |
| (0.111, −0.018, 0.026) | 2.8127 | 2.8155 | 5.3965 | 5.3966 |
| (0.16, −0.048, 0.016) | 2.8402 | 2.8382 | 5.4699 | 5.4700 |
| (0.097, −0.127, 0.068) | 2.8361 | 2.8359 | 5.4127 | 5.4126 |
| (0.13, 0.183, −0.171) | 2.9664 | 2.9660 | 5.5070 | 5.5068 |
| (0.111, 0.149, −0.141) | 2.9357 | 2.9349 | 5.4548 | 5.4549 |
| (0.16, 0.119, −0.15) | 2.9944 | 2.9991 | 5.5220 | 5.5216 |
| (0.097, 0.04, −0.099) | 2.9486 | 2.9488 | 5.4051 | 5.4050 |
| (0.38, 0.017, 0.495) | 3.6226 | 3.6225 | 6.4160 | 6.4162 |
| (0.361, −0.018, −0.474) | 3.6094 | 3.6095 | 6.3645 | 6.3644 |
| (0.41, −0.048, −0.484) | 3.6372 | 3.6371 | 6.4770 | 6.4777 |
| (0.347, −0.127, −0.432) | 3.6032 | 3.6033 | 6.3654 | 6.3649 |
| (0.38, 0.35, 0.329) | 3.6174 | 3.6174 | 6.4689 | 6.4683 |
| (0.361, 0.316, 0.359) | 3.6070 | 3.6070 | 6.4075 | 6.4075 |
| (0.41, 0.285, 0.349) | 3.6478 | 3.6480 | 6.5433 | 6.5445 |
| (0.347, 0.206, 0.401) | 3.6061 | 3.6062 | 6.3751 | 6.3748 |
| (−0.495, 0.017, 0.495) | 3.6501 | 3.6502 | 6.5258 | 6.5257 |
| (0.486, −0.018, −0.474) | 3.6483 | 3.6483 | 6.5180 | 6.5181 |
| (−0.465, −0.048, −0.484) | 3.6488 | 3.6488 | 6.5139 | 6.5137 |
| (0.472, −0.127, −0.432) | 3.6550 | 3.6549 | 6.5452 | 6.5450 |
| (−0.495, 0.183, 0.329) | 3.6324 | 3.6324 | 6.5611 | 6.5612 |
| (0.486, 0.149, 0.359) | 3.6396 | 3.6397 | 6.5697 | 6.5690 |
| (−0.465, 0.119, 0.349) | 3.6118 | 3.6116 | 6.4621 | 6.4627 |
| (0.472, 0.04, 0.401) | 3.6234 | 3.6233 | 6.5435 | 6.5442 |
| (−0.495, 0.35, 0.329) | 3.6663 | 3.6664 | 6.7090 | 6.7090 |
| (0.486, 0.316, 0.359) | 3.6676 | 3.6675 | 6.6738 | 6.6747 |
| (−0.465, 0.285, 0.349) | 3.6660 | 3.6660 | 6.6315 | 6.6323 |
| (0.472, 0.206, 0.401) | 3.6627 | 3.6628 | 6.5884 | 6.5884 |

Over all the bands, weighted by how near each level is to its edge, the root mean square miss is 0.1 meV. The series overshoots the calculated edges by 2 meV at most.

### Valleys and band edges

A valley is a minimum of a band's distance from the gap. Minima with a barrier of under 15 meV between them count as one valley, which is placed at a point of symmetry if it holds one, and its depth is that of its lowest point. These lie within 0.3 eV of their edge. Copies are those that symmetry makes, less any that are joined in that way, and more copies or bands hold more carriers at the same energy.

| Carriers | k | Depth (eV) | Copies | Bands |
| --- | --- | --- | --- | --- |
| holes | (0.5, −0.3, −0.35) | 0.000 | 2 | 1 |
| electrons | (0, 0, 0) | 0.000 | 1 | 1 |

The highest valence band is 0.87 eV wide among the calculated points, and the lowest conduction band 1.47 eV.

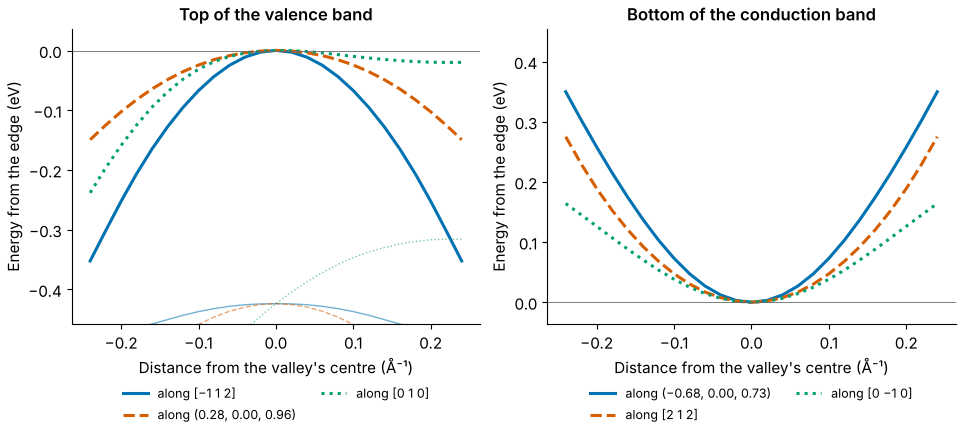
The interpolated bands of TlAgAs3AuO9 (S32) near each edge, in r²SCAN, along the three principal axes of that side's conductivity. Thick lines are the band at the edge, and thin ones any of the next three that come into view. The two panels have their own scales.

The band at the holes' edge, in eV from that edge, through k = (0.5, −0.3, −0.35):

| Distance (Å⁻¹) | Along [−1 1 2] | Along (0.28, 0.00, 0.96) | Along [0 1 0] |
| --- | --- | --- | --- |
| −0.24 | −0.3524 | −0.1494 | −0.2382 |
| −0.22 | −0.3019 | −0.1250 | −0.1966 |
| −0.20 | −0.2524 | −0.1026 | −0.1589 |
| −0.18 | −0.2063 | −0.0823 | −0.1248 |
| −0.16 | −0.1647 | −0.0643 | −0.0947 |
| −0.14 | −0.1277 | −0.0487 | −0.0691 |
| −0.12 | −0.0952 | −0.0354 | −0.0480 |
| −0.10 | −0.0671 | −0.0243 | −0.0313 |
| −0.08 | −0.0435 | −0.0153 | −0.0187 |
| −0.06 | −0.0247 | −0.0085 | −0.0099 |
| −0.04 | −0.0110 | −0.0037 | −0.0043 |
| −0.02 | −0.0027 | −0.0008 | −0.0011 |
| 0.00 | 0.0002 | 0.0002 | 0.0002 |
| 0.02 | −0.0027 | −0.0008 | −0.0001 |
| 0.04 | −0.0110 | −0.0037 | −0.0016 |
| 0.06 | −0.0247 | −0.0085 | −0.0040 |
| 0.08 | −0.0435 | −0.0153 | −0.0068 |
| 0.10 | −0.0671 | −0.0243 | −0.0098 |
| 0.12 | −0.0952 | −0.0354 | −0.0125 |
| 0.14 | −0.1277 | −0.0487 | −0.0149 |
| 0.16 | −0.1647 | −0.0643 | −0.0169 |
| 0.18 | −0.2063 | −0.0823 | −0.0185 |
| 0.20 | −0.2524 | −0.1026 | −0.0196 |
| 0.22 | −0.3019 | −0.1250 | −0.0200 |
| 0.24 | −0.3524 | −0.1494 | −0.0198 |

Its rise is its mean move away from the gap at ±0.04 Å⁻¹, and a parabola has m/mₑ = 3.81 eV Å² × k² over that rise. These masses are the fitted series' at this one point, and the next section's average over all the warm carriers.

| Along | Rise (meV) | Mass (mₑ) |
| --- | --- | --- |
| [−1 1 2] | 11.20 | 0.54 |
| (0.28, 0.00, 0.96) | 3.90 | 1.6 |
| [0 1 0] | 3.15 | 1.9 |

The band at the electrons' edge, in eV from that edge, through k = (0, 0, 0):

| Distance (Å⁻¹) | Along (−0.68, 0.00, 0.73) | Along [2 1 2] | Along [0 −1 0] |
| --- | --- | --- | --- |
| −0.24 | 0.3498 | 0.2751 | 0.1641 |
| −0.22 | 0.3029 | 0.2298 | 0.1453 |
| −0.20 | 0.2579 | 0.1889 | 0.1262 |
| −0.18 | 0.2150 | 0.1527 | 0.1071 |
| −0.16 | 0.1747 | 0.1206 | 0.0883 |
| −0.14 | 0.1372 | 0.0924 | 0.0703 |
| −0.12 | 0.1030 | 0.0680 | 0.0534 |
| −0.10 | 0.0729 | 0.0472 | 0.0382 |
| −0.08 | 0.0473 | 0.0302 | 0.0250 |
| −0.06 | 0.0269 | 0.0169 | 0.0144 |
| −0.04 | 0.0121 | 0.0076 | 0.0065 |
| −0.02 | 0.0030 | 0.0019 | 0.0016 |
| 0.00 | 0.0000 | 0.0000 | 0.0000 |
| 0.02 | 0.0030 | 0.0019 | 0.0016 |
| 0.04 | 0.0121 | 0.0076 | 0.0065 |
| 0.06 | 0.0269 | 0.0169 | 0.0144 |
| 0.08 | 0.0473 | 0.0302 | 0.0250 |
| 0.10 | 0.0729 | 0.0472 | 0.0382 |
| 0.12 | 0.1030 | 0.0680 | 0.0534 |
| 0.14 | 0.1372 | 0.0924 | 0.0703 |
| 0.16 | 0.1747 | 0.1206 | 0.0883 |
| 0.18 | 0.2150 | 0.1527 | 0.1071 |
| 0.20 | 0.2579 | 0.1889 | 0.1262 |
| 0.22 | 0.3029 | 0.2298 | 0.1453 |
| 0.24 | 0.3498 | 0.2751 | 0.1641 |

Its rises and masses are found in the same way.

| Along | Rise (meV) | Mass (mₑ) |
| --- | --- | --- |
| (−0.68, 0.00, 0.73) | 12.10 | 0.50 |
| [2 1 2] | 7.60 | 0.80 |
| [0 −1 0] | 6.50 | 0.94 |

### Effective masses

The mass that counts for conduction averages over every valley and band that the carriers occupy. With one time τ between collisions, σ = ne²τ/m, so the calculated σ/τ and n give the tensor 1/m without any knowledge of τ.

For holes at 300 K, BoltzTraP2 returned these densities and conductivities, with σ/τ in 10¹⁶ S/(m s):

| Fermi level into the band (eV) | Holes per cm³ | xx | xy | xz | yy | yz | zz |
| --- | --- | --- | --- | --- | --- | --- | --- |
| −0.230 | 1.10×10¹⁶ | 0.0483 | 0.0000 | −0.0082 | 0.0104 | 0.0000 | 0.0224 |
| −0.210 | 2.38×10¹⁶ | 0.1048 | 0.0000 | −0.0177 | 0.0226 | 0.0000 | 0.0485 |
| −0.190 | 5.16×10¹⁶ | 0.2271 | 0.0000 | −0.0384 | 0.0489 | 0.0000 | 0.1051 |
| −0.170 | 1.12×10¹⁷ | 0.4921 | 0.0000 | −0.0833 | 0.1061 | 0.0000 | 0.2277 |
| −0.150 | 2.42×10¹⁷ | 1.0660 | 0.0000 | −0.1805 | 0.2298 | 0.0000 | 0.4933 |
| −0.130 | 5.25×10¹⁷ | 2.3076 | 0.0000 | −0.3906 | 0.4974 | 0.0000 | 1.0679 |
| −0.110 | 1.13×10¹⁸ | 4.9873 | 0.0000 | −0.8438 | 1.0753 | 0.0000 | 2.3085 |
| −0.090 | 2.44×10¹⁸ | 10.7424 | 0.0000 | −1.8161 | 2.3169 | 0.0000 | 4.9746 |
| −0.070 | 5.23×10¹⁸ | 22.9741 | 0.0000 | −3.8773 | 4.9588 | 0.0000 | 10.6485 |
| −0.050 | 1.10×10¹⁹ | 48.4180 | 0.0000 | −8.1428 | 10.4685 | 0.0000 | 22.4847 |
| −0.030 | 2.27×10¹⁹ | 99.1753 | 0.0000 | −16.5637 | 21.5250 | 0.0000 | 46.2360 |
| −0.010 | 4.44×10¹⁹ | 193.2130 | 0.0000 | −31.8639 | 42.2957 | 0.0000 | 90.7566 |
| +0.010 | 8.08×10¹⁹ | 348.9590 | 0.0000 | −56.3863 | 77.7764 | 0.0000 | 166.0880 |

Between those rows, the 1.0×10¹⁷ holes per cm³ of a net doping of 10¹⁷ have this σ/τ, in the same unit:

```
    0.4400     0.0000    -0.0745
    0.0000     0.0948     0.0000
   -0.0745     0.0000     0.2036
```

Dividing by ne²/mₑ = 0.2818, also in that unit, gives 1/m in 1/mₑ:

```
    1.561     0.000    -0.264
    0.000     0.337     0.000
   -0.264     0.000     0.722
```

Its principal masses are 0.61 along [1 −1 −2], 1.5 along (0.28, 0.00, 0.96) and 3.0 along [0 −1 0]. The conductivity mass of grains side by side is their harmonic mean, 1.14 mₑ. The Fermi level lies 0.173 eV from the edge, inside the gap, where one parabolic band of free electrons would hold 3.12×10¹⁶ per cm³. The density-of-states mass is therefore (1.00×10¹⁷/3.12×10¹⁶)^(2/3) = 2.17 mₑ.

With four different tenths of the k-points left out of the fit, though never the two at the edges, the conductivity mass is 1.145, 1.145, 1.145 and 1.144. Its largest change, 5.0×10⁻⁴ mₑ, is taken as the error from the sampling.

For electrons at 300 K, BoltzTraP2 returned these densities and conductivities, with σ/τ in 10¹⁶ S/(m s):

| Fermi level into the band (eV) | Electrons per cm³ | xx | xy | xz | yy | yz | zz |
| --- | --- | --- | --- | --- | --- | --- | --- |
| −0.186 | 1.24×10¹⁶ | 0.0531 | 0.0000 | −0.0110 | 0.0320 | 0.0000 | 0.0544 |
| −0.166 | 2.70×10¹⁶ | 0.1150 | 0.0000 | −0.0239 | 0.0694 | 0.0000 | 0.1180 |
| −0.146 | 5.84×10¹⁶ | 0.2490 | 0.0000 | −0.0517 | 0.1504 | 0.0000 | 0.2555 |
| −0.126 | 1.26×10¹⁷ | 0.5391 | 0.0000 | −0.1119 | 0.3256 | 0.0000 | 0.5531 |
| −0.106 | 2.73×10¹⁷ | 1.1648 | 0.0000 | −0.2417 | 0.7034 | 0.0000 | 1.1952 |
| −0.086 | 5.88×10¹⁷ | 2.5079 | 0.0000 | −0.5201 | 1.5138 | 0.0000 | 2.5734 |
| −0.066 | 1.26×10¹⁸ | 5.3590 | 0.0000 | −1.1103 | 3.2323 | 0.0000 | 5.4994 |
| −0.046 | 2.65×10¹⁸ | 11.2772 | 0.0000 | −2.3318 | 6.7907 | 0.0000 | 11.5741 |
| −0.026 | 5.43×10¹⁸ | 23.0509 | 0.0000 | −4.7477 | 13.8347 | 0.0000 | 23.6635 |
| −0.006 | 1.06×10¹⁹ | 44.8536 | 0.0000 | −9.1725 | 26.7562 | 0.0000 | 46.0674 |
| +0.014 | 1.93×10¹⁹ | 81.3410 | 0.0000 | −16.4398 | 48.0280 | 0.0000 | 83.6118 |
| +0.034 | 3.25×10¹⁹ | 135.7870 | 0.0000 | −26.9761 | 78.9655 | 0.0000 | 139.7670 |
| +0.054 | 5.05×10¹⁹ | 208.9930 | 0.0000 | −40.5782 | 119.1000 | 0.0000 | 215.5690 |
| +0.074 | 7.35×10¹⁹ | 299.9140 | 0.0000 | −56.5937 | 166.7200 | 0.0000 | 310.3210 |

Between those rows, the 1.0×10¹⁷ electrons per cm³ of a net doping of 10¹⁷ have this σ/τ, in the same unit:

```
    0.4263     0.0000    -0.0885
    0.0000     0.2575     0.0000
   -0.0885     0.0000     0.4375
```

Dividing by ne²/mₑ = 0.2818, also in that unit, gives 1/m in 1/mₑ:

```
    1.513     0.000    -0.314
    0.000     0.914     0.000
   -0.314     0.000     1.552
```

Its principal masses are 0.54 along (−0.68, 0.00, 0.73), 0.82 along [−2 −1 −2] and 1.1 along [0 −1 0]. The conductivity mass of grains side by side is their harmonic mean, 0.754 mₑ. The Fermi level lies 0.132 eV from the edge, inside the gap, where one parabolic band of free electrons would hold 1.53×10¹⁷ per cm³. The density-of-states mass is therefore (1.00×10¹⁷/1.53×10¹⁷)^(2/3) = 0.754 mₑ.

With four different tenths of the k-points left out of the fit, though never the two at the edges, the conductivity mass is 0.7541, 0.7538, 0.7539 and 0.7540. Its largest change, 1.9×10⁻⁴ mₑ, is taken as the error from the sampling. BoltzTraP2's four fits and sums, for both carriers, took 18 s on 4 CPUs (AMD EPYC).

Hotter carriers reach further from the edge, where a band is no longer a parabola and other valleys begin:

| Carriers | T (K) | Lightest | Middle | Heaviest | Conductivity mass | Density-of-states mass |
| --- | --- | --- | --- | --- | --- | --- |
| holes | 300 | 0.611 | 1.55 | 2.97 | 1.14 | 2.17 |
| holes | 600 | 0.686 | 1.48 | 2.60 | 1.19 | 2.01 |
| holes | 900 | 0.774 | 1.50 | 2.45 | 1.27 | 1.92 |
| electrons | 300 | 0.541 | 0.821 | 1.09 | 0.754 | 0.754 |
| electrons | 600 | 0.587 | 0.853 | 1.33 | 0.828 | 0.799 |
| electrons | 900 | 0.629 | 0.932 | 1.66 | 0.919 | 0.853 |

### Polarons

A carrier in a polar crystal polarises the ions round it, and drags that cloud along. The coupling comes from the gap between the electronic permittivity ε∞ and the static one ε₀, which were calculated with the infrared response:

```
    5.194     0.000     0.042
    0.000     4.999     0.000
    0.042     0.000     4.893
```

```
   11.436     0.000    -0.320
    0.000    11.223     0.000
   -0.320     0.000    11.424
```

For long waves along x, y and z the longitudinal modes are the zeros of ε(ω), and each contributes a part of 1/ε∞ − 1/ε₀, here divided by three for the mean over the directions. The strongest are:

| Wave along | Energy (meV) | Frequency (THz) | Part of 1/ε∞ − 1/ε₀ |
| --- | --- | --- | --- |
| y | 82.4 | 19.93 | 0.0198 |
| z | 96.0 | 23.22 | 0.0152 |
| x | 82.8 | 20.02 | 0.0119 |
| z | 10.6 | 2.57 | 0.0105 |
| y | 52.4 | 12.67 | 0.0059 |
| x | 55.0 | 13.31 | 0.0044 |
| y | 9.4 | 2.28 | 0.0039 |
| x | 6.7 | 1.61 | 0.0036 |
| z | 6.6 | 1.61 | 0.0028 |
| x | 75.5 | 18.26 | 0.0027 |
| x | 56.6 | 13.69 | 0.0025 |
| x | 72.8 | 17.61 | 0.0023 |
| z | 91.8 | 22.21 | 0.0023 |
| z | 27.3 | 6.61 | 0.0021 |
| y | 76.8 | 18.57 | 0.0020 |
| z | 23.0 | 5.56 | 0.0020 |
| y | 7.3 | 1.77 | 0.0014 |
| x | 81.3 | 19.65 | 0.0013 |
| x | 70.1 | 16.96 | 0.0011 |
| x | 27.2 | 6.57 | 0.0011 |
| x | 9.2 | 2.22 | 0.0010 |
| x | 79.0 | 19.09 | 0.0009 |
| z | 29.3 | 7.08 | 0.0008 |
| x | 9.8 | 2.37 | 0.0008 |
| z | 87.9 | 21.26 | 0.0008 |
| y | 46.5 | 11.25 | 0.0008 |
| z | 9.5 | 2.30 | 0.0007 |
| y | 87.8 | 21.23 | 0.0007 |
| y | 11.6 | 2.81 | 0.0007 |
| y | 59.5 | 14.38 | 0.0007 |

All of them add up to 0.1109. They are replaced by the one phonon that a slow carrier would absorb as often, which is 33.0 meV at 300 K.

For holes, with their conductivity mass at 300 K, Fröhlich's coupling is α = (1/ε∞ − 1/ε₀) √(m Ry/ħω) = 0.1109 × √(1.14 × 13.606/0.0330) = 2.41. Feynman's model ties the carrier by a spring to a second particle that stands for the cloud, and chooses its two frequencies v and w, in units of ω, to make the energy least. At 0 K they are 3.31 and 2.66, which binds the polaron by 82.2 meV. At 300 K the free energy is least for 6.48 and 4.83. The length √(ħ/mω) is 14.2 Å, so the radius is 14.2 × √(3v/(2(v² − w²))) = 10 Å. That spans many atoms, so the continuum applies. The mass rises by a factor of about (v/w)² = 1.80, and Hellwarth and Biaggio's formula gives a mobility of 8.2 cm²/(V s).

For electrons, with their conductivity mass at 300 K, Fröhlich's coupling is α = (1/ε∞ − 1/ε₀) √(m Ry/ħω) = 0.1109 × √(0.754 × 13.606/0.0330) = 1.96. Feynman's model ties the carrier by a spring to a second particle that stands for the cloud, and chooses its two frequencies v and w, in units of ω, to make the energy least. At 0 K they are 3.24 and 2.73, which binds the polaron by 66.3 meV. At 300 K the free energy is least for 6.26 and 4.96. The length √(ħ/mω) is 17.5 Å, so the radius is 17.5 × √(3v/(2(v² − w²))) = 14 Å. That spans many atoms, so the continuum applies. The mass rises by a factor of about (v/w)² = 1.59, and Hellwarth and Biaggio's formula gives a mobility of 17 cm²/(V s).

| Carriers | T (K) | Phonon (meV) | α | v | w | Radius (Å) | Mobility (cm²/(V s)) |
| --- | --- | --- | --- | --- | --- | --- | --- |
| holes | 300 | 33.0 | 2.41 | 6.48 | 4.83 | 10 | 8.2 |
| holes | 600 | 35.7 | 2.32 | 10.85 | 8.77 | 8.6 | 5.3 |
| holes | 900 | 36.0 | 2.31 | 15.61 | 13.13 | 7.8 | 4.3 |
| electrons | 300 | 33.0 | 1.96 | 6.26 | 4.96 | 14 | 17 |
| electrons | 600 | 35.7 | 1.88 | 10.58 | 8.93 | 12 | 11 |
| electrons | 900 | 36.0 | 1.87 | 15.30 | 13.32 | 11 | 8.6 |

The model takes one round, parabolic band, with its mass at 300 K in every row, and one phonon, and leaves out the short-range pull of the lattice, which can trap a carrier even where the radius is large. Unlike the Boltzmann solver below, it allows for a collision that only deflects a carrier slightly, and doesn't follow hot carriers into other parts of the bands.

### Deformation potentials

A sound wave scatters a carrier by moving its level. So the cell was stretched and sheared by 1% in each of the six ways, which takes 6 distinct runs, and every level was followed on a 4×3×3 mesh, without spin–orbit coupling. The atoms shift with each strain, as they would in a sound wave, by the linear response of the potential PET-MAD, at most 0.022 Å here. Without rVV10 the cell isn't quite at rest, so a strain can lower the energy. A periodic cell has no vacuum to measure from, so levels are measured from the mean electrostatic potential at the atoms' cores. The table has the highest valence and lowest conduction levels on that mesh.

For the unstrained cell VASP printed:

```
       N       E                     dE             d eps       ncg     rms          rms(c)
DAV:   1    -0.472173431284E+03   -0.47217E+03   -0.65723E+00  9828   0.194E+01    0.644E+00
DAV:   2    -0.472209246878E+03   -0.35816E-01   -0.72416E-01 10676   0.788E+00    0.384E+00
DAV:   3    -0.472208307320E+03    0.93956E-03   -0.11995E-01 11164   0.399E+00    0.812E-01
DAV:   4    -0.472208500696E+03   -0.19338E-03   -0.28029E-02  9124   0.217E+00    0.268E-01
DAV:   5    -0.472210141440E+03   -0.16407E-02   -0.21599E-02 11348   0.108E+00    0.864E-02
DAV:   6    -0.472210467775E+03   -0.32633E-03   -0.49865E-03  7204   0.119E+00    0.471E-02
DAV:   7    -0.472210993897E+03   -0.52612E-03   -0.50851E-03  8148   0.321E-01    0.196E-02
DAV:   8    -0.472211036985E+03   -0.43087E-04   -0.38838E-04  5564   0.169E-01    0.256E-02
DAV:   9    -0.472211042345E+03   -0.53600E-05   -0.71907E-05  5220   0.133E-01    0.151E-02
DAV:  10    -0.472211047179E+03   -0.48341E-05   -0.22073E-05  4700   0.842E-02
   1 F= -.47221105E+03 E0= -.47221105E+03  d E =-.446407E-57
```

Its potentials at the cores, in eV, are O −120.7861, O −121.0304, O −120.3471, O −120.7782, O −121.0305, O −120.4112, O −120.7782, O −120.4113, O −121.0306, O −120.7861, O −120.3471, O −121.0305, O −120.3517, O −120.3469, O −120.4112, O −120.3517, O −120.4113, O −120.3469, As −39.7745, As −39.7757, As −39.7749, As −39.7750, As −39.7537, As −39.7535, Ag −94.7096, Ag −94.7096, Au −95.3646, Au −95.3646, Tl −53.8224 and Tl −53.8224. A shift in the table is the change in a level less the change in their mean.

| Strain | Energy change (meV) | Core potential (eV) | Valence top (eV) | Conduction bottom (eV) | Top's shift (meV) | Bottom's shift (meV) |
| --- | --- | --- | --- | --- | --- | --- |
| none | 0.0 | −96.5796 | 3.6687 | 5.3209 | 0.0 | 0.0 |
| +xx | −11.1 | −96.6735 | 3.5599 | 5.1972 | −14.9 | −29.8 |
| +yy | −12.1 | −96.6753 | 3.5546 | 5.1901 | −18.4 | −35.1 |
| +zz | −6.7 | −96.6575 | 3.4805 | 5.1324 | −110.2 | −110.5 |
| +yz | 1.9 | −96.5792 | 3.6692 | 5.3212 | +0.1 | −0.1 |
| +xz | 0.0 | −96.5792 | 3.6669 | 5.3275 | −2.2 | +6.2 |
| +xy | 8.2 | −96.5790 | 3.6691 | 5.3210 | −0.1 | −0.4 |

A deformation potential is the size of a level's shift over the strain. AMSET takes each level's own. To sum them up, each level counts by exp(−ΔE/30 meV), where ΔE is its distance from the edge. These levels have 100% of the weight at the holes' edge, with their potentials in eV:

| Level | k | ΔE (meV) | Weight | xx | yy | zz | yz | xz | xy |
| --- | --- | --- | --- | --- | --- | --- | --- | --- | --- |
| V1 | (0.5, 0.333, 0.333) | 0 | 0.494 | 1.49 | 1.84 | 11.02 | 0.01 | 0.22 | 0.01 |
| V1 | (0.5, −0.333, −0.333) | 0 | 0.494 | 1.49 | 1.84 | 11.02 | 0.01 | 0.22 | 0.01 |
| V1 | (0.5, 0, 0.333) | 146 | 0.004 | 1.37 | 0.19 | 10.33 | 0.01 | 0.29 | 0.00 |
| V1 | (0.5, 0, −0.333) | 146 | 0.004 | 1.37 | 0.19 | 10.33 | 0.01 | 0.29 | 0.00 |

The mean over all the levels is:

```
    1.49     0.01     0.22
    0.01     1.83     0.01
    0.22     0.01    11.02
```

These levels have 100% of the weight at the electrons' edge, with their potentials in eV:

| Level | k | ΔE (meV) | Weight | xx | yy | zz | yz | xz | xy |
| --- | --- | --- | --- | --- | --- | --- | --- | --- | --- |
| C1 | (0, 0, 0) | 0 | 0.999 | 2.98 | 3.51 | 11.05 | 0.01 | 0.62 | 0.04 |

### Mobility from the Boltzmann equation

AMSET 0.6.0 sums each state's rate of scattering into all the others, weighted by the overlaps of their orbitals (from the strained runs' mesh, without spin–orbit coupling), and then solves the Boltzmann equation with each state's own time. It counts polar optical phonons, from the permittivities and the one effective phonon above; sound waves, from the deformation potentials and the elastic constants; and ionised dopants, screened by the carriers. The carriers aren't allowed to screen the phonons' fields. To shorten its table of energies, AMSET is given a gap of 25 kT at most, which shows in the Fermi levels that it prints and lets heat excite too many carriers. That can spoil the conductivity and the Seebeck coefficient of the lightest doping, of which only the mobility is used. The elastic constants from the calculation of the elasticity, in GPa, were:

```
  214.3    85.1    27.4     0.0    -1.6     0.0
   85.1   209.1    34.8     0.0     3.8     0.0
   27.4    34.8   264.1     0.0     3.4     0.0
    0.0     0.0     0.0    22.2     0.0     3.3
   -1.6     3.8     3.4     0.0    15.1     0.0
    0.0     0.0     0.0     3.3     0.0    59.7
```

For holes at 300 K the rates were summed on a 25×23×23 mesh. Its first doping is so light that it stands for the pure crystal, and a negative one means electrons. AMSET printed:

```
DOS parameters:
  ├── emin: -0.68 eV
  ├── emax: 1.14 eV
  ├── dos weight: 2
  └── n points: 423
Generating tetrahedral DOS:
  └── time: 0.5760 s
Intrinsic DOS Fermi level: 0.3231 eV
Calculated Fermi levels:
  conc [cm⁻³]    temp [K]    E_fermi [eV]
-------------  ----------  --------------
     1.00e+15         300          0.2890
     3.00e+17         300          0.1419
     1.00e+18         300          0.1107
     3.00e+18         300          0.0821
     1.00e+19         300          0.0501
     3.00e+19         300          0.0193
     1.00e+20         300         -0.0204
     3.00e+20         300         -0.0749
     1.00e+21         300         -0.1985
Calculated Fermi–Dirac cut-offs:
  ├── min: -0.466 eV
  └── max: 0.763 eV
Scattering mechanisms to be calculated: ADP, IMP, POP
Initializing deformation potential interpolator
Inverse screening length (β) and impurity concentration (Nᵢᵢ):
  conc [cm⁻³]    temp [K]    β² [a₀⁻²]    Nᵢᵢ [cm⁻³]
-------------  ----------  -----------  ------------
     1.00e+15         300     1.77e-07      1.00e+15
     3.00e+17         300     5.17e-05      3.00e+17
     1.00e+18         300     1.72e-04      1.00e+18
     3.00e+18         300     5.11e-04      3.00e+18
     1.00e+19         300     1.65e-03      1.00e+19
     3.00e+19         300     4.54e-03      3.00e+19
     1.00e+20         300     1.16e-02      1.00e+20
     3.00e+20         300     2.01e-02      3.00e+20
     1.00e+21         300     2.95e-02      1.00e+21
Initializing POP scattering
  ├── average N_po: 0.3870
  ├── ω_po: 50.14 2π THz
  └── ħω: 0.0330 eV
Forking 16 processes to calculate scattering
  └── time: 0.7714 s
Scattering information:
  └── # ir k-points: 3456
Calculating rates for spin-up band 1
  ├── # k-points within Fermi–Dirac cut-offs: 2172
  └── time: 289.4142 s
Calculating rates for spin-up band 2
  ├── # k-points within Fermi–Dirac cut-offs: 8952
  └── time: 765.4774 s
Calculating rates for spin-up band 3
  ├── # k-points within Fermi–Dirac cut-offs: 585
  └── time: 12.7354 s
Interpolating missing scattering rates
  └── time: 0.0811 s
Filling scattering rates [s⁻¹] outside FD cutoffs with:
  conc [cm⁻³]    temp [K]       ADP       IMP       POP
-------------  ----------  --------  --------  --------
     1.00e+15         300  3.18e+13  5.29e+10  2.54e+14
     3.00e+17         300  3.18e+13  1.06e+12  2.54e+14
     1.00e+18         300  3.18e+13  2.11e+12  2.54e+14
     3.00e+18         300  3.18e+13  4.04e+12  2.54e+14
     1.00e+19         300  3.18e+13  7.90e+12  2.54e+14
     3.00e+19         300  3.18e+13  1.32e+13  2.54e+14
     1.00e+20         300  3.18e+13  2.19e+13  2.53e+14
     3.00e+20         300  3.18e+13  3.98e+13  2.53e+14
     1.00e+21         300  3.18e+13  8.95e+13  2.51e+14
Calculating conductivity, Seebeck, and electronic thermal conductivity
  └── time: 0.4475 s
Calculating overall mobility
  └── time: 0.3154 s
Average conductivity (σ), Seebeck (S) and mobility (μ) results:
  conc [cm⁻³]    temp [K]    σ [S/m]    S [µV/K]    μ [cm²/Vs]
-------------  ----------  ---------  ----------  ------------
     1.00e+15         300   1.44e-01    1.05e+03           8.6
     3.00e+17         300   3.89e+01    6.46e+02           8.1
     1.00e+18         300   1.24e+02    5.45e+02           7.7
     3.00e+18         300   3.52e+02    4.54e+02           7.3
     1.00e+19         300   1.10e+03    3.55e+02           6.8
     3.00e+19         300   3.07e+03    2.65e+02           6.4
     1.00e+20         300   9.15e+03    1.75e+02           5.7
     3.00e+20         300   2.46e+04    1.06e+02           5.1
     1.00e+21         300   6.91e+04    4.54e+01           4.3
```

Without the dopants' scattering, the mobility that it returned for the pure crystal is, in cm²/(V s):

```
   16.00     0.00    -2.99
    0.00     3.34     0.00
   -2.99     0.00     6.73
```

Its mean is 8.69, and a coarser mesh of 19×17×17 gives 9.22. Single entries are less sure, and any that symmetry forbids come from the mesh. By how much the mobility falls as each cause's rates rise, the scattering is 90% by polar optical phonons and 10% by sound waves' deformation of the bands. With a mass of 1.14 mₑ the time between collisions is τ = μm/e = 5.7 fs. The thermal speed √(3kT/m) is 1.1 Å/fs, so the free path is 6.2 Å. That is only a few atomic spacings, so band transport is doubtful here. AMSET's two meshes together took 1318 s on 16 CPUs (AMD EPYC).

| Holes per cm³ | Fermi level into the band (eV) | μ xx | μ yy | μ zz | Mean μ | Mean without the dopants' scattering |
| --- | --- | --- | --- | --- | --- | --- |
| 3×10¹⁷ | −0.142 | 14.8 | 3.13 | 6.30 | 8.09 | 8.68 |
| 10¹⁸ | −0.111 | 14.2 | 3.01 | 6.05 | 7.74 | 8.66 |
| 3×10¹⁸ | −0.082 | 13.3 | 2.88 | 5.77 | 7.33 | 8.60 |
| 10¹⁹ | −0.050 | 12.4 | 2.73 | 5.44 | 6.84 | 8.38 |
| 3×10¹⁹ | −0.019 | 11.5 | 2.59 | 5.13 | 6.39 | 7.87 |
| 10²⁰ | +0.020 | 10.0 | 2.40 | 4.69 | 5.71 | 6.78 |
| 3×10²⁰ | +0.075 | 8.56 | 2.37 | 4.42 | 5.11 | 6.09 |
| 10²¹ | +0.199 | 6.31 | 2.53 | 4.11 | 4.32 | 5.73 |

For holes at 600 K the rates were summed on a 21×19×19 mesh. Its first doping is so light that it stands for the pure crystal, and a negative one means electrons. AMSET printed:

```
Average conductivity (σ), Seebeck (S) and mobility (μ) results:
  conc [cm⁻³]    temp [K]    σ [S/m]    S [µV/K]    μ [cm²/Vs]
-------------  ----------  ---------  ----------  ------------
     1.00e+15         600   6.72e-02    7.95e+02           3.2
     3.00e+17         600   1.52e+01    7.46e+02           3.2
     1.00e+18         600   4.99e+01    6.44e+02           3.1
     3.00e+18         600   1.47e+02    5.51e+02           3.1
     1.00e+19         600   4.78e+02    4.49e+02           3.0
     3.00e+19         600   1.39e+03    3.57e+02           2.9
     1.00e+20         600   4.43e+03    2.56e+02           2.8
     3.00e+20         600   1.25e+04    1.69e+02           2.6
     1.00e+21         600   3.64e+04    7.98e+01           2.3
```

Without the dopants' scattering, the mobility that it returned for the pure crystal is, in cm²/(V s):

```
    5.54     0.00    -0.89
    0.00     1.45     0.00
   -0.89     0.00     2.65
```

Its mean is 3.21, and a coarser mesh of 17×15×15 gives 3.34. By how much the mobility falls as each cause's rates rise, the scattering is 91% by polar optical phonons and 9% by sound waves' deformation of the bands. With a mass of 1.19 mₑ the time between collisions is τ = μm/e = 2.2 fs. The thermal speed √(3kT/m) is 1.5 Å/fs, so the free path is 3.3 Å. That is only a few atomic spacings, so band transport is doubtful here. AMSET's two meshes together took 1879 s on 16 CPUs (AMD EPYC).

| Holes per cm³ | Fermi level into the band (eV) | μ xx | μ yy | μ zz | Mean μ | Mean without the dopants' scattering |
| --- | --- | --- | --- | --- | --- | --- |
| 3×10¹⁷ | −0.334 | 5.43 | 1.43 | 2.61 | 3.16 | 3.21 |
| 10¹⁸ | −0.272 | 5.36 | 1.42 | 2.58 | 3.12 | 3.21 |
| 3×10¹⁸ | −0.215 | 5.25 | 1.40 | 2.54 | 3.06 | 3.21 |
| 10¹⁹ | −0.152 | 5.09 | 1.37 | 2.49 | 2.98 | 3.19 |
| 3×10¹⁹ | −0.093 | 4.89 | 1.35 | 2.43 | 2.89 | 3.15 |
| 10²⁰ | −0.024 | 4.61 | 1.33 | 2.35 | 2.77 | 3.04 |
| 3×10²⁰ | +0.054 | 4.19 | 1.35 | 2.28 | 2.61 | 2.89 |
| 10²¹ | +0.191 | 3.31 | 1.40 | 2.11 | 2.27 | 2.64 |

For holes at 900 K the rates were summed on a 19×17×17 mesh. Its first doping is so light that it stands for the pure crystal, and a negative one means electrons. AMSET printed:

```
Average conductivity (σ), Seebeck (S) and mobility (μ) results:
  conc [cm⁻³]    temp [K]    σ [S/m]    S [µV/K]    μ [cm²/Vs]
-------------  ----------  ---------  ----------  ------------
     1.00e+15         900   5.69e-02    4.89e+02           1.9
     3.00e+17         900   9.06e+00    7.92e+02           1.9
     1.00e+18         900   3.00e+01    6.89e+02           1.9
     3.00e+18         900   8.92e+01    5.95e+02           1.9
     1.00e+19         900   2.93e+02    4.92e+02           1.8
     3.00e+19         900   8.60e+02    3.99e+02           1.8
     1.00e+20         900   2.78e+03    2.96e+02           1.7
     3.00e+20         900   7.94e+03    2.04e+02           1.7
     1.00e+21         900   2.32e+04    1.06e+02           1.4
```

Without the dopants' scattering, the mobility that it returned for the pure crystal is, in cm²/(V s):

```
    3.10     0.00    -0.44
    0.00     0.98     0.00
   -0.44     0.00     1.61
```

Its mean is 1.90, and a coarser mesh of 15×13×13 gives 2.03. By how much the mobility falls as each cause's rates rise, the scattering is 90% by polar optical phonons and 10% by sound waves' deformation of the bands. With a mass of 1.27 mₑ the time between collisions is τ = μm/e = 1.4 fs. The thermal speed √(3kT/m) is 1.8 Å/fs, so the free path is 2.5 Å. That is no more than an atomic spacing, so the Boltzmann equation has failed here, and the value shows only that the mobility is low. AMSET's two meshes together took 1370 s on 16 CPUs (AMD EPYC).

| Holes per cm³ | Fermi level into the band (eV) | μ xx | μ yy | μ zz | Mean μ | Mean without the dopants' scattering |
| --- | --- | --- | --- | --- | --- | --- |
| 3×10¹⁷ | −0.545 | 3.07 | 0.976 | 1.60 | 1.88 | 1.90 |
| 10¹⁸ | −0.451 | 3.05 | 0.972 | 1.59 | 1.87 | 1.90 |
| 3×10¹⁸ | −0.366 | 3.02 | 0.965 | 1.58 | 1.86 | 1.90 |
| 10¹⁹ | −0.272 | 2.97 | 0.954 | 1.56 | 1.83 | 1.89 |
| 3×10¹⁹ | −0.185 | 2.89 | 0.941 | 1.54 | 1.79 | 1.88 |
| 10²⁰ | −0.085 | 2.77 | 0.929 | 1.50 | 1.73 | 1.85 |
| 3×10²⁰ | +0.018 | 2.57 | 0.927 | 1.46 | 1.65 | 1.79 |
| 10²¹ | +0.174 | 2.10 | 0.912 | 1.32 | 1.45 | 1.61 |

For electrons at 300 K the rates were summed on a 33×29×29 mesh. Its first doping is so light that it stands for the pure crystal, and a negative one means electrons. AMSET printed:

```
DOS parameters:
  ├── emin: -0.48 eV
  ├── emax: 1.33 eV
  ├── dos weight: 2
  └── n points: 420
Generating tetrahedral DOS:
  └── time: 0.8191 s
Intrinsic DOS Fermi level: 0.3231 eV
Calculated Fermi levels:
  conc [cm⁻³]    temp [K]    E_fermi [eV]
-------------  ----------  --------------
    -1.00e+15         300          0.3985
    -3.00e+17         300          0.5457
    -1.00e+18         300          0.5772
    -3.00e+18         300          0.6067
    -1.00e+19         300          0.6414
    -3.00e+19         300          0.6799
    -1.00e+20         300          0.7421
    -3.00e+20         300          0.8378
Calculated Fermi–Dirac cut-offs:
  ├── min: -0.097 eV
  └── max: 1.109 eV
Scattering mechanisms to be calculated: ADP, IMP, POP
Initializing deformation potential interpolator
Inverse screening length (β) and impurity concentration (Nᵢᵢ):
  conc [cm⁻³]    temp [K]    β² [a₀⁻²]    Nᵢᵢ [cm⁻³]
-------------  ----------  -----------  ------------
    -1.00e+15         300     1.78e-07      1.00e+15
    -3.00e+17         300     5.14e-05      3.00e+17
    -1.00e+18         300     1.69e-04      1.00e+18
    -3.00e+18         300     4.88e-04      3.00e+18
    -1.00e+19         300     1.44e-03      1.00e+19
    -3.00e+19         300     3.31e-03      3.00e+19
    -1.00e+20         300     6.70e-03      1.00e+20
    -3.00e+20         300     1.22e-02      3.00e+20
Initializing POP scattering
  ├── average N_po: 0.3870
  ├── ω_po: 50.14 2π THz
  └── ħω: 0.0330 eV
Forking 16 processes to calculate scattering
  └── time: 1.0220 s
Scattering information:
  └── # ir k-points: 7185
Calculating rates for spin-up band 1
  ├── # k-points within Fermi–Dirac cut-offs: 3604
  └── time: 253.2635 s
Calculating rates for spin-up band 2
  ├── # k-points within Fermi–Dirac cut-offs: 10465
  └── time: 1052.0126 s
Interpolating missing scattering rates
  └── time: 0.0923 s
Filling scattering rates [s⁻¹] outside FD cutoffs with:
  conc [cm⁻³]    temp [K]       ADP       IMP       POP
-------------  ----------  --------  --------  --------
    -1.00e+15         300  2.34e+13  4.56e+10  2.50e+14
    -3.00e+17         300  2.34e+13  1.01e+12  2.50e+14
    -1.00e+18         300  2.34e+13  2.14e+12  2.50e+14
    -3.00e+18         300  2.34e+13  4.33e+12  2.50e+14
    -1.00e+19         300  2.34e+13  9.12e+12  2.50e+14
    -3.00e+19         300  2.34e+13  1.75e+13  2.50e+14
    -1.00e+20         300  2.34e+13  3.65e+13  2.48e+14
    -3.00e+20         300  2.34e+13  6.75e+13  2.46e+14
Calculating conductivity, Seebeck, and electronic thermal conductivity
  └── time: 0.5283 s
Calculating overall mobility
  └── time: 0.2934 s
Average conductivity (σ), Seebeck (S) and mobility (μ) results:
  conc [cm⁻³]    temp [K]    σ [S/m]    S [µV/K]    μ [cm²/Vs]
-------------  ----------  ---------  ----------  ------------
    -1.00e+15         300   2.79e-01   -9.80e+02          17.0
    -3.00e+17         300   7.63e+01   -5.13e+02          15.9
    -1.00e+18         300   2.42e+02   -4.13e+02          15.1
    -3.00e+18         300   6.76e+02   -3.25e+02          14.1
    -1.00e+19         300   2.02e+03   -2.32e+02          12.6
    -3.00e+19         300   5.27e+03   -1.58e+02          11.0
    -1.00e+20         300   1.49e+04   -9.33e+01           9.3
    -3.00e+20         300   3.59e+04   -4.74e+01           7.5
```

Without the dopants' scattering, the mobility that it returned for the pure crystal is, in cm²/(V s):

```
   19.92     0.00    -4.45
    0.00    11.87     0.00
   -4.45     0.00    19.44
```

Its mean is 17.1, and a coarser mesh of 27×23×23 gives 17.4. By how much the mobility falls as each cause's rates rise, the scattering is 96% by polar optical phonons and 4% by sound waves' deformation of the bands. With a mass of 0.754 mₑ the time between collisions is τ = μm/e = 7.3 fs. The thermal speed √(3kT/m) is 1.3 Å/fs, so the free path is 9.8 Å. AMSET's two meshes together took 1845 s on 16 CPUs (AMD EPYC).

| Electrons per cm³ | Fermi level into the band (eV) | μ xx | μ yy | μ zz | Mean μ | Mean without the dopants' scattering |
| --- | --- | --- | --- | --- | --- | --- |
| 3×10¹⁷ | −0.101 | 18.5 | 11.0 | 18.0 | 15.9 | 17.0 |
| 10¹⁸ | −0.069 | 17.6 | 10.5 | 17.1 | 15.1 | 16.8 |
| 3×10¹⁸ | −0.040 | 16.4 | 9.76 | 16.0 | 14.1 | 16.2 |
| 10¹⁹ | −0.005 | 14.7 | 8.72 | 14.4 | 12.6 | 14.8 |
| 3×10¹⁹ | +0.034 | 12.8 | 7.46 | 12.6 | 11.0 | 12.7 |
| 10²⁰ | +0.096 | 10.9 | 5.90 | 11.1 | 9.28 | 10.9 |
| 3×10²⁰ | +0.192 | 8.79 | 3.96 | 9.67 | 7.47 | 9.27 |

For electrons at 600 K the rates were summed on a 25×23×23 mesh. Its first doping is so light that it stands for the pure crystal, and a negative one means electrons. AMSET printed:

```
Average conductivity (σ), Seebeck (S) and mobility (μ) results:
  conc [cm⁻³]    temp [K]    σ [S/m]    S [µV/K]    μ [cm²/Vs]
-------------  ----------  ---------  ----------  ------------
    -1.00e+15         600   1.06e-01   -9.80e+02           5.6
    -3.00e+17         600   2.66e+01   -6.30e+02           5.5
    -1.00e+18         600   8.74e+01   -5.28e+02           5.5
    -3.00e+18         600   2.57e+02   -4.35e+02           5.3
    -1.00e+19         600   8.24e+02   -3.36e+02           5.1
    -3.00e+19         600   2.33e+03   -2.48e+02           4.9
    -1.00e+20         600   6.97e+03   -1.60e+02           4.3
    -3.00e+20         600   1.72e+04   -9.25e+01           3.6
```

Without the dopants' scattering, the mobility that it returned for the pure crystal is, in cm²/(V s):

```
    6.63     0.00    -1.32
    0.00     3.52     0.00
   -1.32     0.00     6.71
```

Its mean is 5.62, and a coarser mesh of 19×17×17 gives 5.93. By how much the mobility falls as each cause's rates rise, the scattering is 95% by polar optical phonons and 5% by sound waves' deformation of the bands. With a mass of 0.828 mₑ the time between collisions is τ = μm/e = 2.6 fs. The thermal speed √(3kT/m) is 1.8 Å/fs, so the free path is 4.8 Å. That is only a few atomic spacings, so band transport is doubtful here. AMSET's two meshes together took 1497 s on 16 CPUs (AMD EPYC).

| Electrons per cm³ | Fermi level into the band (eV) | μ xx | μ yy | μ zz | Mean μ | Mean without the dopants' scattering |
| --- | --- | --- | --- | --- | --- | --- |
| 3×10¹⁷ | −0.261 | 6.52 | 3.45 | 6.60 | 5.53 | 5.62 |
| 10¹⁸ | −0.199 | 6.44 | 3.40 | 6.52 | 5.45 | 5.60 |
| 3×10¹⁸ | −0.141 | 6.30 | 3.32 | 6.40 | 5.34 | 5.57 |
| 10¹⁹ | −0.077 | 6.06 | 3.17 | 6.20 | 5.14 | 5.46 |
| 3×10¹⁹ | −0.014 | 5.71 | 2.94 | 5.92 | 4.86 | 5.22 |
| 10²⁰ | +0.069 | 5.08 | 2.49 | 5.47 | 4.35 | 4.74 |
| 3×10²⁰ | +0.174 | 4.08 | 1.78 | 4.90 | 3.59 | 4.01 |

For electrons at 900 K the rates were summed on a 21×19×19 mesh. Its first doping is so light that it stands for the pure crystal, and a negative one means electrons. AMSET printed:

```
Average conductivity (σ), Seebeck (S) and mobility (μ) results:
  conc [cm⁻³]    temp [K]    σ [S/m]    S [µV/K]    μ [cm²/Vs]
-------------  ----------  ---------  ----------  ------------
    -1.00e+15         900   7.57e-02   -8.22e+02           3.1
    -3.00e+17         900   1.46e+01   -6.94e+02           3.0
    -1.00e+18         900   4.83e+01   -5.91e+02           3.0
    -3.00e+18         900   1.44e+02   -4.97e+02           3.0
    -1.00e+19         900   4.69e+02   -3.96e+02           2.9
    -3.00e+19         900   1.36e+03   -3.05e+02           2.8
    -1.00e+20         900   4.17e+03   -2.10e+02           2.6
    -3.00e+20         900   1.08e+04   -1.33e+02           2.2
    -1.00e+21         900   2.71e+04   -7.26e+01           1.7
```

Without the dopants' scattering, the mobility that it returned for the pure crystal is, in cm²/(V s):

```
    3.51     0.00    -0.72
    0.00     1.70     0.00
   -0.72     0.00     3.97
```

Its mean is 3.06, and a coarser mesh of 17×15×15 gives 3.19. By how much the mobility falls as each cause's rates rise, the scattering is 93% by polar optical phonons and 7% by sound waves' deformation of the bands. With a mass of 0.919 mₑ the time between collisions is τ = μm/e = 1.6 fs. The thermal speed √(3kT/m) is 2.1 Å/fs, so the free path is 3.4 Å. That is only a few atomic spacings, so band transport is doubtful here. AMSET's two meshes together took 1302 s on 16 CPUs (AMD EPYC).

| Electrons per cm³ | Fermi level into the band (eV) | μ xx | μ yy | μ zz | Mean μ | Mean without the dopants' scattering |
| --- | --- | --- | --- | --- | --- | --- |
| 3×10¹⁷ | −0.448 | 3.49 | 1.68 | 3.94 | 3.04 | 3.06 |
| 10¹⁸ | −0.354 | 3.46 | 1.67 | 3.92 | 3.02 | 3.06 |
| 3×10¹⁸ | −0.269 | 3.43 | 1.64 | 3.89 | 2.99 | 3.05 |
| 10¹⁹ | −0.173 | 3.35 | 1.60 | 3.82 | 2.92 | 3.02 |
| 3×10¹⁹ | −0.084 | 3.22 | 1.52 | 3.72 | 2.82 | 2.95 |
| 10²⁰ | +0.024 | 2.93 | 1.34 | 3.55 | 2.61 | 2.77 |
| 3×10²⁰ | +0.146 | 2.41 | 1.03 | 3.29 | 2.24 | 2.43 |
| 10²¹ | +0.339 | 1.46 | 0.594 | 3.02 | 1.69 | 1.90 |

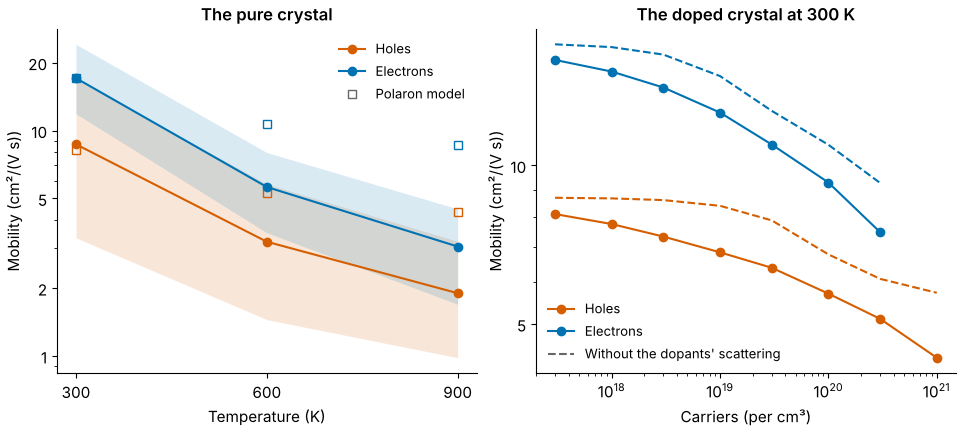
The mobility of holes and electrons in TlAgAs3AuO9 (S32), from the Boltzmann equation with calculated scattering rates. Lines are means over the three directions, and the shading on the left runs from the worst direction to the best. Open squares are the polaron model's values, which count polar phonons alone and keep the mass at 300 K. On the right each carrier comes from one singly charged dopant. The free path is too short for the Boltzmann equation for holes at 900 K.

### Rates of scattering

A carrier can emit a polar phonon only once it has that much energy, so that rate steps up there. Dopants scatter slow carriers most.

At 300 K AMSET returned these rates for holes, per ps, averaged over the states in each range of energy. The dopants' are for 10¹⁹ per cm³.

| Energy from the edge (eV) | States | Deformation | Dopants | Polar phonons |
| --- | --- | --- | --- | --- |
| 0.006 | 40 | 4.53 | 59.8 | 102 |
| 0.015 | 80 | 10.1 | 66.1 | 97.5 |
| 0.024 | 92 | 17.4 | 73.3 | 91.7 |
| 0.034 | 132 | 19.6 | 40.6 | 105 |
| 0.044 | 88 | 18.4 | 27.1 | 219 |
| 0.053 | 120 | 21.5 | 21.1 | 329 |
| 0.063 | 120 | 22.9 | 16.7 | 339 |
| 0.073 | 132 | 20.7 | 13.6 | 330 |
| 0.084 | 90 | 21.5 | 11.2 | 301 |
| 0.092 | 156 | 24.7 | 10.2 | 318 |
| 0.103 | 122 | 24.0 | 8.82 | 293 |
| 0.112 | 134 | 23.9 | 8.13 | 286 |
| 0.121 | 102 | 22.9 | 7.79 | 281 |
| 0.131 | 152 | 26.0 | 6.79 | 285 |
| 0.141 | 144 | 27.3 | 6.46 | 277 |
| 0.150 | 160 | 25.8 | 6.44 | 276 |
| 0.159 | 140 | 26.9 | 6.85 | 274 |
| 0.170 | 144 | 27.7 | 7.74 | 271 |
| 0.179 | 144 | 28.5 | 11.5 | 268 |
| 0.189 | 206 | 32.4 | 11.9 | 266 |
| 0.199 | 198 | 30.4 | 8.72 | 264 |
| 0.208 | 146 | 32.9 | 10.0 | 271 |
| 0.218 | 180 | 30.1 | 5.95 | 271 |
| 0.228 | 136 | 28.8 | 6.65 | 278 |

At 300 K AMSET returned these rates for electrons, per ps, averaged over the states in each range of energy. The dopants' are for 10¹⁹ per cm³.

| Energy from the edge (eV) | States | Deformation | Dopants | Polar phonons |
| --- | --- | --- | --- | --- |
| 0.006 | 13 | 1.50 | 48.2 | 74.9 |
| 0.013 | 22 | 2.65 | 49.7 | 73.6 |
| 0.023 | 40 | 4.16 | 38.0 | 71.2 |
| 0.035 | 48 | 4.98 | 28.8 | 86.7 |
| 0.043 | 40 | 5.35 | 23.5 | 156 |
| 0.054 | 58 | 6.79 | 20.2 | 202 |
| 0.063 | 74 | 6.89 | 17.0 | 210 |
| 0.072 | 46 | 7.57 | 15.1 | 220 |
| 0.083 | 86 | 8.53 | 13.5 | 225 |
| 0.092 | 76 | 8.70 | 11.8 | 224 |
| 0.102 | 66 | 9.65 | 11.0 | 233 |
| 0.111 | 110 | 10.2 | 9.98 | 227 |
| 0.121 | 82 | 10.4 | 9.21 | 231 |
| 0.131 | 102 | 11.3 | 8.45 | 231 |
| 0.140 | 104 | 11.9 | 8.05 | 231 |
| 0.150 | 110 | 12.4 | 7.44 | 231 |
| 0.160 | 130 | 12.7 | 7.09 | 231 |
| 0.170 | 112 | 13.3 | 6.80 | 233 |
| 0.180 | 134 | 14.6 | 6.58 | 231 |
| 0.190 | 154 | 14.7 | 6.07 | 232 |
| 0.199 | 146 | 15.6 | 5.89 | 233 |
| 0.208 | 140 | 15.9 | 6.05 | 234 |
| 0.218 | 122 | 17.6 | 5.76 | 236 |
| 0.228 | 214 | 17.6 | 5.79 | 237 |

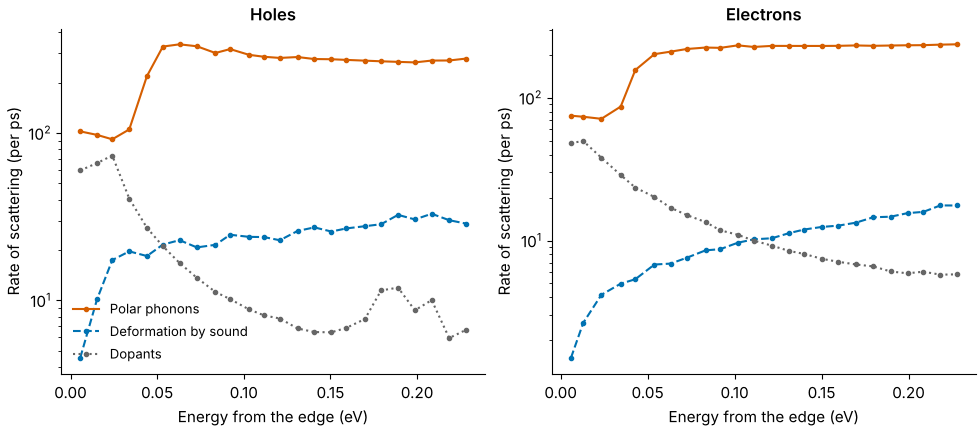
The rates at which holes and electrons in TlAgAs3AuO9 (S32) are scattered at 300 K, by cause, averaged over the states at each energy. The dopants' rate is for the doping that the table gives.

### The undoped crystal, and its dopants

A band holds carriers as N = 2(m kT/2πħ²)^(3/2) levels at its edge would, with m the density-of-states mass above. Heat then excites nᵢ = √(N_c N_v) exp(−E_g/2kT) of each kind. The gap is 1.651 + 1.325 = 2.976 eV, with the correction from the dielectric-dependent hybrid of r²SCAN, and is kept at its value for atoms at rest. The conductivity is nᵢe times the sum of the two mobilities. Hybrids differ in how much exact exchange they mix in, and so in the gap. In the calculation of this polymorph's optics, HSE06 widens it by 2.400 − 1.625 = 0.775 eV. That would multiply nᵢ at 300 K by exp((1.325 − 0.775) eV/2kT), which is about 42000, and shows how uncertain nᵢ is.

| T (K) | N_c (per cm³) | N_v (per cm³) | E_g/2kT | nᵢ (per cm³) | Fermi level above the valence top (eV) | Conductivity (S/cm) |
| --- | --- | --- | --- | --- | --- | --- |
| 300 | 1.64×10¹⁹ | 8.03×10¹⁹ | 57.55 | 3.67×10⁻⁶ | 1.508 | 1.52×10⁻²³ |
| 600 | 5.07×10¹⁹ | 2.02×10²⁰ | 28.78 | 3.22×10⁷ | 1.524 | 4.56×10⁻¹¹ |
| 900 | 1.03×10²⁰ | 3.46×10²⁰ | 19.18 | 8.78×10¹¹ | 1.535 | 6.98×10⁻⁷ |

A singly charged acceptor that kept the band's shape would hold one of its holes as a hydrogen atom does. With the mean static permittivity of 11.36, it is bound by 13.606 eV × 1.14/11.36² = 121 meV, at a radius of 0.529 Å × 11.36/1.14 = 5.3 Å.

A singly charged donor that kept the band's shape would hold one of its electrons as a hydrogen atom does. With the mean static permittivity of 11.36, it is bound by 13.606 eV × 0.754/11.36² = 79.5 meV, at a radius of 0.529 Å × 11.36/0.754 = 8.0 Å.

Doping fills the band, which moves the absorption edge up once the Fermi level is inside it, and the free carriers reflect light below their plasma energy ħ√((σ/τ)/(ε_vac ε∞)), where ε_vac is the vacuum's permittivity. Carriers with a mass over 3 are left out. With a mean ε∞ of 5.03, at 300 K:

| Carriers | Per cm³ | Fermi level into the band (eV) | Mean σ/τ (10¹⁶ S/(m s)) | Plasma energy (eV) |
| --- | --- | --- | --- | --- |
| holes | 10¹⁸ | −0.113 | 2.46 | 0.0155 |
| holes | 10¹⁹ | −0.053 | 24.6 | 0.0489 |
| holes | 10²⁰ | +0.018 | 244 | 0.154 |
| holes | 10²¹ | +0.198 | 2190 | 0.461 |
| electrons | 10¹⁸ | −0.072 | 3.73 | 0.0191 |
| electrons | 10¹⁹ | −0.008 | 37.1 | 0.0600 |
| electrons | 10²⁰ | +0.093 | 346 | 0.183 |
| electrons | 10²¹ | +0.352 | 2350 | 0.478 |

### The Hall effect

With one kind of carrier alone, a Hall measurement gives n/r in place of the carriers' density n. With one time between collisions, the factor r is 1 for a single parabolic band, and departs from it where bands are warped or where light and heavy carriers conduct together. The sums were taken on a mesh of 77×75×75. For each carrier, S is the sum of v²(−∂f/∂E) along an axis, in 1/mₑ, and A is that of the slopes times the band's curvature in the plane of two axes, in 1/mₑ². For a field along axis 3, r₃ = A₁₂/(S₁S₂), and likewise for the others. None is given where the carriers would have to move along an axis with a mass over 3, since they would hop. A time that changes with energy would raise r.

For holes, axes 1, 2 and 3 lie along [−1 1 2], (0.28, 0.00, 0.96) and [0 1 0].

| T (K) | Per cm³ | S₁ | S₂ | S₃ | A₂₃ | A₁₃ | A₁₂ | r₁ | r₂ | r₃ |
| --- | --- | --- | --- | --- | --- | --- | --- | --- | --- | --- |
| 300 | 10¹⁷ | 1.638 | 0.6462 | 0.3366 | 0.2450 | 0.4864 | 1.017 | 1.13 | 0.88 | 0.96 |
| 300 | 10¹⁹ | 1.633 | 0.6477 | 0.3368 | 0.2455 | 0.4836 | 1.016 | 1.13 | 0.88 | 0.96 |
| 300 | 10²⁰ | 1.593 | 0.6621 | 0.3436 | 0.2536 | 0.4659 | 1.008 | 1.11 | 0.85 | 0.96 |
| 600 | 10¹⁷ | 1.458 | 0.6750 | 0.3845 | 0.2788 | 0.3833 | 0.9195 | 1.07 | 0.68 | 0.93 |
| 600 | 10¹⁹ | 1.455 | 0.6755 | 0.3854 | 0.2795 | 0.3813 | 0.9176 | 1.07 | 0.68 | 0.93 |
| 600 | 10²⁰ | 1.422 | 0.6800 | 0.3944 | 0.2855 | 0.3624 | 0.8990 | 1.06 | 0.65 | 0.93 |
| 900 | 10¹⁷ | 1.291 | 0.6649 | 0.4088 | 0.2808 | 0.2522 | 0.7905 | 1.03 | 0.48 | 0.92 |
| 900 | 10¹⁹ | 1.288 | 0.6649 | 0.4093 | 0.2809 | 0.2500 | 0.7883 | 1.03 | 0.47 | 0.92 |
| 900 | 10²⁰ | 1.261 | 0.6643 | 0.4141 | 0.2823 | 0.2297 | 0.7684 | 1.03 | 0.44 | 0.92 |

For electrons, axes 1, 2 and 3 lie along (−0.68, 0.00, 0.73), [−2 −1 −2] and [0 1 0].

| T (K) | Per cm³ | S₁ | S₂ | S₃ | A₂₃ | A₁₃ | A₁₂ | r₁ | r₂ | r₃ |
| --- | --- | --- | --- | --- | --- | --- | --- | --- | --- | --- |
| 300 | 10¹⁷ | 1.847 | 1.217 | 0.9138 | 1.113 | 1.692 | 2.247 | 1.00 | 1.00 | 1.00 |
| 300 | 10¹⁹ | 1.832 | 1.215 | 0.8975 | 1.090 | 1.648 | 2.224 | 1.00 | 1.00 | 1.00 |
| 300 | 10²⁰ | 1.717 | 1.194 | 0.7719 | 0.9194 | 1.320 | 2.041 | 1.00 | 1.00 | 1.00 |
| 600 | 10¹⁷ | 1.701 | 1.174 | 0.7494 | 0.8890 | 1.282 | 1.981 | 1.01 | 1.01 | 0.99 |
| 600 | 10¹⁹ | 1.692 | 1.171 | 0.7391 | 0.8750 | 1.257 | 1.965 | 1.01 | 1.00 | 0.99 |
| 600 | 10²⁰ | 1.618 | 1.145 | 0.6552 | 0.7609 | 1.053 | 1.823 | 1.01 | 0.99 | 0.98 |
| 900 | 10¹⁷ | 1.569 | 1.092 | 0.6036 | 0.6862 | 0.9472 | 1.663 | 1.04 | 1.00 | 0.98 |
| 900 | 10¹⁹ | 1.563 | 1.089 | 0.5970 | 0.6770 | 0.9316 | 1.649 | 1.04 | 1.00 | 0.97 |
| 900 | 10²⁰ | 1.514 | 1.059 | 0.5419 | 0.6007 | 0.8048 | 1.532 | 1.05 | 0.98 | 0.96 |

### Limits

A mass's error bar is its largest change when a tenth of the k-points is left out of the fit. An error bar on a value with calculated scattering is its change on a coarser mesh. That covers the sampling alone, and not the functional or the model. The holes' coupling to polar phonons is α = 2.4, and AMSET's rates are only of the first order in it, so their mobility from the Boltzmann equation is rough. The electrons' coupling to polar phonons is α = 2.0, and AMSET's rates are only of the first order in it, so their mobility from the Boltzmann equation is rough. At 900 K the holes' free path is no more than an atomic spacing, so the Boltzmann equation fails there, with all that rests on it. Spin–orbit coupling is left out of S32, though heavy elements make up much of a band edge in the run that relaxed the cell, so that side's mass is uncertain. Scattering by optical phonons' short-range forces, by other defects and by grain boundaries is left out, which makes a mobility too high. AMSET counts each collision with a polar phonon in full, though most only deflect a carrier slightly, which makes it too low. These mobilities are of carriers that stay in their bands. One that traps itself on a site hops in every direction, and its band's mobility then doesn't apply. AMSET can't tell whether that happens. Whether the crystal can be doped is a question for its defects.

## The gap against temperature of TlAgAs3AuO9 in polymorph S32

Structure: S32 (C2/m), 30 atoms; these results are for that ordering alone

Atoms move even at 0 K, and that moves the band edges. The shift is found here by freezing the motion. In a supercell every phonon is given its root mean square amplitude at a temperature, with a random sign, and DFT gives the levels of that one arrangement. Each pattern of signs is calculated forward and reversed, which cancels every term that is odd in the displacements, and several patterns show how much is left of the cross terms between modes. The same signs serve at every temperature. Freezing the atoms is sound between levels that lie far more than a phonon's energy apart, and is rough for closer ones.

The levels are from VASP with r²SCAN+rVV10 at a cutoff of 500 eV. The density is summed at the one wave vector (¼, ¼, ¼) of the supercell, which can split degenerate levels a little, and the wave vectors of the band edges are added with no weight. The weighted point alone sets the Fermi level, so the occupations that VASP prints at the others mean nothing, and the edges are found by counting bands. Only differences from the same supercell at rest are used. A single edge's shift is measured from the cell's mean electrostatic potential, and only the gap's is free of that reference.

### The supercells and their phonons

A displaced supercell samples only the phonons whose waves fit it, so it should be wide in every direction. Among the multiples of the cell of its size, the roundest was taken, and a smaller one to show how much the size matters.

| Supercell | Atoms | Rows, in the cell's vectors | Lengths (Å) | Volume (Å³) |
| --- | --- | --- | --- | --- |
| Main | 150 | −1 1 1; −2 0 −1; 0 −1 1 | 11.58, 13.93, 14.66 | 1941 |
| Small | 60 | 0 0 −1; −1 −1 −1; −1 1 0 | 8.47, 9.58, 10.62 | 776 |

The phonons come from PET-MAD, a potential learned from r²SCAN, which is the one meant here unless another is named, by displacements of 0.02 Å at DFT's lattice. Its atoms were first relaxed, and moved by at most 0.034 Å. The modes are then laid on DFT's own positions. The main supercell has 447 modes besides the translations, all real. Their frequencies in THz are:

```
1.11 1.11 1.22 1.22 1.24 1.28 1.28 1.29 1.29 1.38 1.38 1.38 1.38 1.42 1.46 1.47
1.47 1.48 1.48 1.52 1.52 1.57 1.57 1.58 1.58 1.60 1.68 1.68 1.70 1.76 1.76 1.80
1.80 1.92 1.92 1.93 2.01 2.01 2.02 2.02 2.12 2.12 2.21 2.21 2.23 2.25 2.25 2.27
2.27 2.28 2.29 2.29 2.35 2.36 2.36 2.38 2.38 2.40 2.44 2.51 2.51 2.70 2.81 2.81
2.82 2.82 2.97 3.00 3.00 3.02 3.02 3.05 3.06 3.06 3.21 3.21 3.25 3.25 3.27 3.27
3.29 3.29 3.31 3.38 3.38 3.38 3.40 3.40 3.47 3.47 3.55 3.55 3.62 3.64 3.64 3.69
3.69 3.91 3.91 4.42 4.42 4.45 4.58 4.58 4.74 4.74 4.75 4.83 4.97 4.97 5.12 5.12
5.13 5.13 5.28 5.28 5.29 5.29 5.30 5.30 5.38 5.57 5.57 5.94 5.96 5.96 6.13 6.13
6.28 6.28 6.30 6.30 6.46 6.46 6.46 6.50 6.58 6.58 6.60 6.60 6.62 6.62 6.95 6.95
6.95 6.96 7.08 7.12 7.25 7.48 7.48 7.67 7.67 7.75 7.75 7.76 7.76 7.99 8.09 8.11
8.11 8.14 8.14 8.30 8.33 8.33 8.37 8.41 8.41 8.49 8.51 8.51 8.53 8.53 8.65 8.65
8.71 8.71 8.76 8.76 8.76 8.91 8.91 8.93 8.93 8.94 9.19 9.19 9.21 9.21 9.23 9.35
9.35 9.36 9.36 9.52 9.52 9.53 9.53 9.60 9.60 9.71 9.71 9.71 9.71 9.74 9.86 9.86
9.88 9.88 9.96 9.97 9.97 10.02 10.02 10.05 10.07 10.07 10.13 10.13 10.53 10.54 10.54 10.57
10.57 10.72 10.72 10.76 10.76 10.77 10.95 10.95 10.97 11.14 11.14 11.59 11.63 11.67 11.98 12.02
12.11 12.11 12.11 12.26 12.26 12.38 12.38 12.63 12.63 12.87 12.87 12.97 12.97 13.11 13.11 13.36
13.36 13.56 13.57 13.57 13.95 13.97 13.97 14.11 14.11 14.20 14.20 14.36 14.36 14.42 14.49 14.49
14.65 14.65 14.69 14.84 14.84 15.01 15.01 15.07 15.09 15.09 15.13 15.26 15.26 15.42 15.42 15.46
15.65 15.65 15.68 15.68 15.72 15.72 15.93 15.95 15.95 16.32 16.32 16.55 16.55 16.57 16.61 16.67
16.67 16.74 16.74 16.83 16.83 16.85 16.85 16.98 17.01 17.01 17.02 17.02 17.06 17.06 17.13 17.13
17.16 17.16 17.16 17.23 17.26 17.26 17.27 17.42 17.42 17.71 17.71 17.75 17.97 17.97 18.00 18.01
18.01 18.02 18.05 18.05 18.22 18.22 18.30 18.30 18.44 18.44 18.54 18.55 18.55 18.57 18.57 18.72
18.73 18.82 18.82 18.91 18.91 18.91 19.09 19.09 19.10 19.10 19.16 19.24 19.24 19.27 19.27 19.31
19.51 19.51 19.65 19.65 19.71 19.93 19.93 20.27 20.27 20.38 20.38 20.42 20.58 20.67 20.67 20.77
20.78 20.78 20.82 20.82 20.88 20.88 20.90 20.90 20.95 21.02 21.02 21.03 21.03 21.14 21.14 21.25
21.43 21.43 21.51 21.54 21.54 21.61 21.61 21.76 21.76 21.81 21.82 21.82 21.83 21.91 21.91 21.93
21.96 21.96 22.00 22.01 22.01 22.06 22.06 22.11 22.11 22.14 22.14 22.14 22.17 22.19 22.19 22.20
22.20 22.20 22.27 22.27 22.31 22.31 22.35 22.46 22.46 22.49 22.49 22.77 22.77 22.86 22.86
```

A mode of angular frequency ω has the mean square amplitude σ² = (ħ/2ω) coth(ħω/2kT), in coordinates weighted by the square root of the mass. Summed over the modes, that gives each element's root mean square displacement along one axis, in pm:

| T (K) | O | As | Ag | Au | Tl |
| --- | --- | --- | --- | --- | --- |
| 0 | 5.1 | 3.2 | 4.3 | 3.1 | 3.9 |
| 75 | 5.3 | 3.5 | 5.7 | 4.0 | 5.8 |
| 150 | 5.9 | 4.2 | 7.6 | 5.3 | 8.0 |
| 300 | 7.1 | 5.5 | 10.6 | 7.4 | 11.2 |
| 600 | 9.5 | 7.7 | 14.9 | 10.4 | 15.8 |

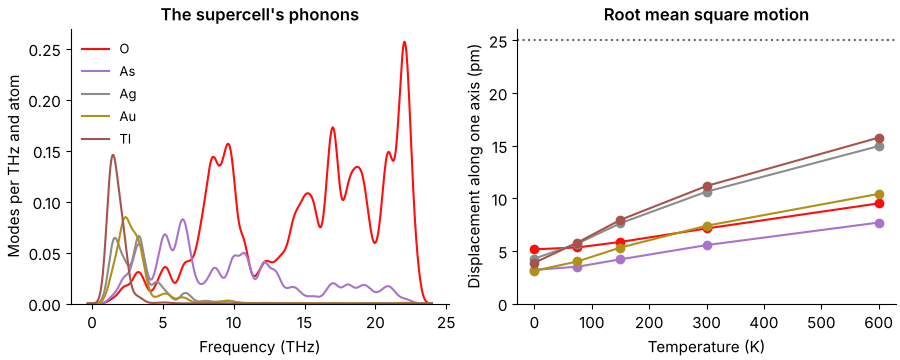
The phonons from which the supercell of 150 atoms is displaced, divided among the elements by their shares of each mode's kinetic energy (left), and each element's harmonic motion (right). Temperatures at which any element passes the dotted line aren't used.

Harmonic motion is taken as a guide only up to 25 pm, and the supercells are displaced as at 0, 300 and 600 K.

### The main supercell, of 150 atoms

At rest its 1520 electrons fill 760 bands. VASP's settings, its cycles and its levels round the gap were:

```
ENCUT = 500
EDIFF = 4.4999999999999996e-05
NBANDS = 895
ISMEAR = 0
SIGMA = 0.02
METAGGA = R2SCAN
LUSE_VDW = True
BPARAM = 11.95
CPARAM = 0.0093
ISYM = -1
```

```
       N       E                     dE             d eps       ncg     rms          rms(c)
DAV:   1    -0.231783758787E+04   -0.23178E+04   -0.32759E+01  7995   0.173E+01    0.114E+01
DAV:   2    -0.231786726514E+04   -0.29677E-01   -0.34151E+00  8970   0.789E+00    0.880E+00
DAV:   3    -0.231787735458E+04   -0.10089E-01   -0.85617E-01  9030   0.461E+00    0.192E+00
DAV:   4    -0.231783547775E+04    0.41877E-01   -0.25022E-01  8310   0.301E+00    0.315E-01
DAV:   5    -0.231784479180E+04   -0.93140E-02   -0.10153E-01  9150   0.109E+00    0.190E-01
DAV:   6    -0.231784675796E+04   -0.19662E-02   -0.27785E-02  6885   0.105E+00    0.123E-01
DAV:   7    -0.231784774272E+04   -0.98476E-03   -0.10763E-02  6855   0.491E-01    0.608E-02
DAV:   8    -0.231784941659E+04   -0.16739E-02   -0.16628E-02  7455   0.295E-01    0.336E-02
DAV:   9    -0.231784955421E+04   -0.13763E-03   -0.18169E-03  4500   0.212E-01    0.170E-02
DAV:  10    -0.231784974801E+04   -0.19380E-03   -0.20639E-03  4830   0.815E-02    0.150E-02
DAV:  11    -0.231784975522E+04   -0.72040E-05   -0.15838E-04  4260   0.640E-02    0.708E-03
DAV:  12    -0.231784977776E+04   -0.22542E-04   -0.25189E-04  5010   0.280E-02
   1 F= -.23178498E+04 E0= -.23178498E+04  d E =-.845284E-14
```

```
 k-point     2 :       0.1666   -0.3333    0.0000
  band No.  band energies     occupation
    755       3.0070      2.00000
    756       3.0372      2.00000
    757       3.1268      2.00000
    758       3.2091      2.00000
    759       3.5066      2.00000
    760       3.6573      0.00019
    761       5.5467      0.00000
    762       5.6807      0.00000
    763       5.7808      0.00000
    764       6.1484      0.00000
    765       6.1647      0.00000
    766       6.1953      0.00000
 k-point     3 :       0.0000    0.0000    0.0000
  band No.  band energies     occupation
    755       3.1362      2.00000
    756       3.1362      2.00000
    757       3.3305      2.00000
    758       3.3305      2.00000
    759       3.4805      2.00000
    760       3.4805      2.00000
    761       5.2807      0.00000
    762       5.8928      0.00000
    763       5.8928      0.00000
    764       6.4074      0.00000
    765       6.4074      0.00000
    766       6.5367      0.00000
```

In the supercell's zone the valence edge lies at (0.167, −0.333, 0), and the conduction edge at Γ. The gap at rest is 5.2807 − 3.6573 = 1.6234 eV, the energy is −2317.8498 eV, and the root mean square force 0.007 eV/Å.

Vibrations mix levels that are closer than a phonon's energy, which here reaches 95 meV. So each edge is followed as the mean of a group of levels, cut off at the widest spacing that starts within 95 meV of the edge and ends beyond 35 meV. That is one level for the valence edge, at 3.6573 eV, and one level for the conduction edge, at 5.2807 eV. Their separation at rest is 1.6234 eV, and its change is taken as the gap's shift.

#### Main supercell at 0 K

Pattern 1, forward: 12 cycles, energy −2312.5121 eV, root mean square force 0.813 eV/Å.

```
 k-point     2 :       0.1666   -0.3333    0.0000
  band No.  band energies     occupation
    755       3.0350      2.00000
    756       3.0773      2.00000
    757       3.1671      2.00000
    758       3.2541      2.00000
    759       3.5124      2.00000
    760       3.6775      2.00000
    761       5.4557      0.00000
    762       5.6213      0.00000
    763       5.7256      0.00000
    764       6.0572      0.00000
    765       6.1029      0.00000
    766       6.1857      0.00000
 k-point     3 :       0.0000    0.0000    0.0000
  band No.  band energies     occupation
    755       3.1278      2.00000
    756       3.1639      2.00000
    757       3.3217      2.00000
    758       3.3671      2.00000
    759       3.4827      2.00000
    760       3.5243      2.00000
    761       5.2243      0.00000
    762       5.7853      0.00000
    763       5.8660      0.00000
    764       6.2623      0.00000
    765       6.2880      0.00000
    766       6.3875      0.00000
```

Pattern 1, reversed: 12 cycles, energy −2312.5208 eV, root mean square force 0.802 eV/Å.

```
 k-point     2 :       0.1666   -0.3333    0.0000
  band No.  band energies     occupation
    755       3.0502      2.00000
    756       3.0846      2.00000
    757       3.1393      2.00000
    758       3.2520      2.00000
    759       3.5166      2.00000
    760       3.6831      2.00000
    761       5.4968      0.00000
    762       5.6408      0.00000
    763       5.7312      0.00000
    764       6.0921      0.00000
    765       6.1102      0.00000
    766       6.1799      0.00000
 k-point     3 :       0.0000    0.0000    0.0000
  band No.  band energies     occupation
    755       3.1573      2.00000
    756       3.1953      2.00000
    757       3.3258      2.00000
    758       3.3738      2.00000
    759       3.4796      2.00000
    760       3.5358      2.00000
    761       5.2589      0.00000
    762       5.8211      0.00000
    763       5.8969      0.00000
    764       6.2477      0.00000
    765       6.3294      0.00000
    766       6.3892      0.00000
```

Pattern 2, forward: 12 cycles, energy −2312.6229 eV, root mean square force 0.777 eV/Å.

```
 k-point     2 :       0.1666   -0.3333    0.0000
  band No.  band energies     occupation
    755       3.0227      2.00000
    756       3.0814      2.00000
    757       3.1519      2.00000
    758       3.2756      2.00000
    759       3.5284      2.00000
    760       3.6826      2.00000
    761       5.4777      0.00000
    762       5.6098      0.00000
    763       5.6877      0.00000
    764       6.0590      0.00000
    765       6.1293      0.00000
    766       6.1445      0.00000
 k-point     3 :       0.0000    0.0000    0.0000
  band No.  band energies     occupation
    755       3.1131      2.00000
    756       3.2057      2.00000
    757       3.3120      2.00000
    758       3.3823      2.00000
    759       3.4743      2.00000
    760       3.5641      2.00000
    761       5.2316      0.00000
    762       5.7766      0.00000
    763       5.8646      0.00000
    764       6.2526      0.00000
    765       6.2631      0.00000
    766       6.3672      0.00000
```

Pattern 2, reversed: 12 cycles, energy −2312.3616 eV, root mean square force 0.848 eV/Å.

```
 k-point     2 :       0.1666   -0.3333    0.0000
  band No.  band energies     occupation
    755       3.0145      2.00000
    756       3.0767      2.00000
    757       3.1328      2.00000
    758       3.2648      2.00000
    759       3.5303      2.00000
    760       3.6851      2.00000
    761       5.4776      0.00000
    762       5.6316      0.00000
    763       5.7381      0.00000
    764       6.0696      0.00000
    765       6.1179      0.00000
    766       6.1854      0.00000
 k-point     3 :       0.0000    0.0000    0.0000
  band No.  band energies     occupation
    755       3.1535      2.00000
    756       3.2204      2.00000
    757       3.2689      2.00000
    758       3.3682      2.00000
    759       3.5164      2.00000
    760       3.5306      2.00000
    761       5.2408      0.00000
    762       5.7841      0.00000
    763       5.9006      0.00000
    764       6.2627      0.00000
    765       6.3366      0.00000
    766       6.3668      0.00000
```

Pattern 3, forward: 12 cycles, energy −2312.5445 eV, root mean square force 0.794 eV/Å.

```
 k-point     2 :       0.1666   -0.3333    0.0000
  band No.  band energies     occupation
    755       3.0392      2.00000
    756       3.0763      2.00000
    757       3.1701      2.00000
    758       3.2379      2.00000
    759       3.5341      2.00000
    760       3.6816      2.00000
    761       5.4334      0.00000
    762       5.6011      0.00000
    763       5.6996      0.00000
    764       6.0142      0.00000
    765       6.1482      0.00000
    766       6.1952      0.00000
 k-point     3 :       0.0000    0.0000    0.0000
  band No.  band energies     occupation
    755       3.1381      2.00000
    756       3.1732      2.00000
    757       3.3299      2.00000
    758       3.3792      2.00000
    759       3.4779      2.00000
    760       3.5436      2.00000
    761       5.2247      0.00000
    762       5.7692      0.00000
    763       5.8034      0.00000
    764       6.2679      0.00000
    765       6.3304      0.00000
    766       6.3631      0.00000
```

Pattern 3, reversed: 12 cycles, energy −2312.3937 eV, root mean square force 0.841 eV/Å.

```
 k-point     2 :       0.1666   -0.3333    0.0000
  band No.  band energies     occupation
    755       3.0084      2.00000
    756       3.0478      2.00000
    757       3.1298      2.00000
    758       3.2008      2.00000
    759       3.5022      2.00000
    760       3.6480      2.00000
    761       5.4871      0.00000
    762       5.6395      0.00000
    763       5.7577      0.00000
    764       6.0783      0.00000
    765       6.1009      0.00000
    766       6.1677      0.00000
 k-point     3 :       0.0000    0.0000    0.0000
  band No.  band energies     occupation
    755       3.1110      2.00000
    756       3.1555      2.00000
    757       3.2887      2.00000
    758       3.3609      2.00000
    759       3.4555      2.00000
    760       3.5065      2.00000
    761       5.2498      0.00000
    762       5.7971      0.00000
    763       5.8832      0.00000
    764       6.2801      0.00000
    765       6.3431      0.00000
    766       6.3769      0.00000
```

| Pattern | Separation, forward (eV) | Reversed (eV) | Their mean (eV) | Less that at rest (meV) | Valence edge's shift (meV) | Conduction edge's shift (meV) |
| --- | --- | --- | --- | --- | --- | --- |
| 1 | 1.5468 | 1.5758 | 1.5613 | −62.1 | +23.0 | −39.1 |
| 2 | 1.5490 | 1.5557 | 1.5524 | −71.0 | +26.5 | −44.5 |
| 3 | 1.5431 | 1.6018 | 1.5724 | −51.0 | +7.5 | −43.5 |

The mean shift of the gap is −61.4 meV, with a standard error of 5.8 meV over the 3 patterns.

#### Main supercell at 300 K

Pattern 1, forward: 12 cycles, energy −2310.0859 eV, root mean square force 0.889 eV/Å.

```
 k-point     2 :       0.1666   -0.3333    0.0000
  band No.  band energies     occupation
    755       3.0667      2.00000
    756       3.1233      2.00000
    757       3.2094      2.00000
    758       3.2986      2.00000
    759       3.5189      2.00000
    760       3.6935      2.00000
    761       5.4030      0.00000
    762       5.5796      0.00000
    763       5.7246      0.00000
    764       6.0193      0.00000
    765       6.0522      0.00000
    766       6.1799      0.00000
 k-point     3 :       0.0000    0.0000    0.0000
  band No.  band energies     occupation
    755       3.1345      2.00000
    756       3.2058      2.00000
    757       3.3389      2.00000
    758       3.4075      2.00000
    759       3.4936      2.00000
    760       3.5433      2.00000
    761       5.1901      0.00000
    762       5.7472      0.00000
    763       5.8477      0.00000
    764       6.1997      0.00000
    765       6.2252      0.00000
    766       6.3368      0.00000
```

Pattern 1, reversed: 12 cycles, energy −2310.0853 eV, root mean square force 0.874 eV/Å.

```
 k-point     2 :       0.1666   -0.3333    0.0000
  band No.  band energies     occupation
    755       3.0652      2.00000
    756       3.1122      2.00000
    757       3.1453      2.00000
    758       3.2778      2.00000
    759       3.5067      2.00000
    760       3.6941      2.00000
    761       5.4334      0.00000
    762       5.6177      0.00000
    763       5.7082      0.00000
    764       6.0135      0.00000
    765       6.0630      0.00000
    766       6.1562      0.00000
 k-point     3 :       0.0000    0.0000    0.0000
  band No.  band energies     occupation
    755       3.1565      2.00000
    756       3.2225      2.00000
    757       3.3282      2.00000
    758       3.3723      2.00000
    759       3.4827      2.00000
    760       3.5517      2.00000
    761       5.2355      0.00000
    762       5.7709      0.00000
    763       5.8521      0.00000
    764       6.1713      0.00000
    765       6.2751      0.00000
    766       6.3424      0.00000
```

Pattern 2, forward: 12 cycles, energy −2310.2109 eV, root mean square force 0.854 eV/Å.

```
 k-point     2 :       0.1666   -0.3333    0.0000
  band No.  band energies     occupation
    755       3.0568      2.00000
    756       3.0950      2.00000
    757       3.1694      2.00000
    758       3.3159      2.00000
    759       3.5221      2.00000
    760       3.6810      2.00000
    761       5.4483      0.00000
    762       5.5730      0.00000
    763       5.6627      0.00000
    764       6.0090      0.00000
    765       6.0877      0.00000
    766       6.1160      0.00000
 k-point     3 :       0.0000    0.0000    0.0000
  band No.  band energies     occupation
    755       3.1250      2.00000
    756       3.2170      2.00000
    757       3.3261      2.00000
    758       3.3822      2.00000
    759       3.4729      2.00000
    760       3.5859      2.00000
    761       5.2037      0.00000
    762       5.7224      0.00000
    763       5.8273      0.00000
    764       6.2022      0.00000
    765       6.2132      0.00000
    766       6.3003      0.00000
```

Pattern 2, reversed: 12 cycles, energy −2309.9039 eV, root mean square force 0.926 eV/Å.

```
 k-point     2 :       0.1666   -0.3333    0.0000
  band No.  band energies     occupation
    755       3.0448      2.00000
    756       3.0722      2.00000
    757       3.1532      2.00000
    758       3.2828      2.00000
    759       3.5368      2.00000
    760       3.6899      2.00000
    761       5.4457      0.00000
    762       5.5916      0.00000
    763       5.7072      0.00000
    764       6.0207      0.00000
    765       6.0845      0.00000
    766       6.1790      0.00000
 k-point     3 :       0.0000    0.0000    0.0000
  band No.  band energies     occupation
    755       3.1559      2.00000
    756       3.2300      2.00000
    757       3.2666      2.00000
    758       3.3821      2.00000
    759       3.5143      2.00000
    760       3.5466      2.00000
    761       5.2243      0.00000
    762       5.7386      0.00000
    763       5.8662      0.00000
    764       6.2254      0.00000
    765       6.2851      0.00000
    766       6.3270      0.00000
```

Pattern 3, forward: 12 cycles, energy −2310.1385 eV, root mean square force 0.875 eV/Å.

```
 k-point     2 :       0.1666   -0.3333    0.0000
  band No.  band energies     occupation
    755       3.0403      2.00000
    756       3.0769      2.00000
    757       3.1797      2.00000
    758       3.2319      2.00000
    759       3.5200      2.00000
    760       3.6654      1.99997
    761       5.4016      0.00000
    762       5.5685      0.00000
    763       5.6663      0.00000
    764       5.9639      0.00000
    765       6.1153      0.00000
    766       6.1651      0.00000
 k-point     3 :       0.0000    0.0000    0.0000
  band No.  band energies     occupation
    755       3.1514      2.00000
    756       3.1689      2.00000
    757       3.3062      2.00000
    758       3.3864      2.00000
    759       3.4671      2.00000
    760       3.5291      2.00000
    761       5.2063      0.00000
    762       5.7160      0.00000
    763       5.7636      0.00000
    764       6.1960      0.00000
    765       6.2948      0.00000
    766       6.3076      0.00000
```

Pattern 3, reversed: 12 cycles, energy −2309.9245 eV, root mean square force 0.928 eV/Å.

```
 k-point     2 :       0.1666   -0.3333    0.0000
  band No.  band energies     occupation
    755       3.0239      2.00000
    756       3.0794      2.00000
    757       3.1683      2.00000
    758       3.2109      2.00000
    759       3.5056      2.00000
    760       3.6414      2.00000
    761       5.4510      0.00000
    762       5.6039      0.00000
    763       5.7250      0.00000
    764       6.0296      0.00000
    765       6.0595      0.00000
    766       6.1487      0.00000
 k-point     3 :       0.0000    0.0000    0.0000
  band No.  band energies     occupation
    755       3.1279      2.00000
    756       3.1676      2.00000
    757       3.2930      2.00000
    758       3.3743      2.00000
    759       3.4527      2.00000
    760       3.5138      2.00000
    761       5.2285      0.00000
    762       5.7295      0.00000
    763       5.8646      0.00000
    764       6.1786      0.00000
    765       6.2408      0.00000
    766       6.3358      0.00000
```

| Pattern | Separation, forward (eV) | Reversed (eV) | Their mean (eV) | Less that at rest (meV) | Valence edge's shift (meV) | Conduction edge's shift (meV) |
| --- | --- | --- | --- | --- | --- | --- |
| 1 | 1.4966 | 1.5414 | 1.5190 | −104.4 | +36.5 | −67.9 |
| 2 | 1.5227 | 1.5344 | 1.5286 | −94.8 | +28.2 | −66.7 |
| 3 | 1.5409 | 1.5871 | 1.5640 | −59.4 | −3.9 | −63.3 |

The mean shift of the gap is −86.2 meV, with a standard error of 13.7 meV over the 3 patterns.

#### Main supercell at 600 K

Pattern 1, forward: 12 cycles, energy −2305.1632 eV, root mean square force 1.102 eV/Å.

```
 k-point     2 :       0.1666   -0.3333    0.0000
  band No.  band energies     occupation
    755       3.0964      2.00000
    756       3.1902      2.00000
    757       3.2586      2.00000
    758       3.3623      2.00000
    759       3.5387      2.00000
    760       3.7213      2.00000
    761       5.3237      0.00000
    762       5.5107      0.00000
    763       5.6943      0.00000
    764       5.9436      0.00000
    765       5.9925      0.00000
    766       6.1381      0.00000
 k-point     3 :       0.0000    0.0000    0.0000
  band No.  band energies     occupation
    755       3.1809      2.00000
    756       3.2462      2.00000
    757       3.3611      2.00000
    758       3.4558      2.00000
    759       3.5163      2.00000
    760       3.5838      2.00000
    761       5.1392      0.00000
    762       5.6689      0.00000
    763       5.8055      0.00000
    764       6.0716      0.00000
    765       6.1475      0.00000
    766       6.2399      0.00000
```

Pattern 1, reversed: 12 cycles, energy −2305.1841 eV, root mean square force 1.075 eV/Å.

```
 k-point     2 :       0.1666   -0.3333    0.0000
  band No.  band energies     occupation
    755       3.0972      2.00000
    756       3.1519      2.00000
    757       3.1677      2.00000
    758       3.3226      2.00000
    759       3.5011      2.00000
    760       3.7167      1.99500
    761       5.3608      0.00000
    762       5.5725      0.00000
    763       5.6640      0.00000
    764       5.9321      0.00000
    765       5.9988      0.00000
    766       6.1103      0.00000
 k-point     3 :       0.0000    0.0000    0.0000
  band No.  band energies     occupation
    755       3.1776      2.00000
    756       3.2512      2.00000
    757       3.3432      2.00000
    758       3.3800      2.00000
    759       3.5073      2.00000
    760       3.5818      2.00000
    761       5.1991      0.00000
    762       5.7024      0.00000
    763       5.7956      0.00000
    764       6.0792      0.00000
    765       6.1827      0.00000
    766       6.2660      0.00000
```

Pattern 2, forward: 12 cycles, energy −2305.4078 eV, root mean square force 1.053 eV/Å.

```
 k-point     2 :       0.1666   -0.3333    0.0000
  band No.  band energies     occupation
    755       3.0821      2.00000
    756       3.1309      2.00000
    757       3.1892      2.00000
    758       3.3677      2.00000
    759       3.5287      2.00000
    760       3.6996      2.00000
    761       5.3938      0.00000
    762       5.5115      0.00000
    763       5.6037      0.00000
    764       5.9367      0.00000
    765       6.0210      0.00000
    766       6.0585      0.00000
 k-point     3 :       0.0000    0.0000    0.0000
  band No.  band energies     occupation
    755       3.1341      2.00000
    756       3.2414      2.00000
    757       3.3450      2.00000
    758       3.3779      2.00000
    759       3.4820      2.00000
    760       3.6387      2.00000
    761       5.1634      0.00000
    762       5.6381      0.00000
    763       5.7648      0.00000
    764       6.1021      0.00000
    765       6.1194      0.00000
    766       6.1921      0.00000
```

Pattern 2, reversed: 12 cycles, energy −2304.8724 eV, root mean square force 1.148 eV/Å.

```
 k-point     2 :       0.1666   -0.3333    0.0000
  band No.  band energies     occupation
    755       3.0823      2.00000
    756       3.1039      2.00000
    757       3.1826      2.00000
    758       3.3164      2.00000
    759       3.5521      2.00000
    760       3.7106      2.00000
    761       5.3883      0.00000
    762       5.5342      0.00000
    763       5.6515      0.00000
    764       5.9526      0.00000
    765       6.0334      0.00000
    766       6.1497      0.00000
 k-point     3 :       0.0000    0.0000    0.0000
  band No.  band energies     occupation
    755       3.1688      2.00000
    756       3.2519      2.00000
    757       3.2739      2.00000
    758       3.4083      2.00000
    759       3.5256      2.00000
    760       3.5918      2.00000
    761       5.1867      0.00000
    762       5.6657      0.00000
    763       5.8199      0.00000
    764       6.1435      0.00000
    765       6.2090      0.00000
    766       6.2475      0.00000
```

Pattern 3, forward: 12 cycles, energy −2305.3328 eV, root mean square force 1.079 eV/Å.

```
 k-point     2 :       0.1666   -0.3333    0.0000
  band No.  band energies     occupation
    755       3.0619      2.00000
    756       3.0964      2.00000
    757       3.1950      2.00000
    758       3.2500      2.00000
    759       3.5162      2.00000
    760       3.6598      2.00000
    761       5.3371      0.00000
    762       5.5116      0.00000
    763       5.6072      0.00000
    764       5.8808      0.00000
    765       6.0541      0.00000
    766       6.1171      0.00000
 k-point     3 :       0.0000    0.0000    0.0000
  band No.  band energies     occupation
    755       3.1592      2.00000
    756       3.1852      2.00000
    757       3.2938      2.00000
    758       3.4088      2.00000
    759       3.4637      2.00000
    760       3.5338      2.00000
    761       5.1688      0.00000
    762       5.6333      0.00000
    763       5.6925      0.00000
    764       6.0764      0.00000
    765       6.2108      0.00000
    766       6.2292      0.00000
```

Pattern 3, reversed: 12 cycles, energy −2304.9332 eV, root mean square force 1.155 eV/Å.

```
 k-point     2 :       0.1666   -0.3333    0.0000
  band No.  band energies     occupation
    755       3.0432      2.00000
    756       3.1105      2.00000
    757       3.2064      2.00000
    758       3.2282      2.00000
    759       3.5115      2.00000
    760       3.6377      2.00000
    761       5.3827      0.00000
    762       5.5417      0.00000
    763       5.6618      0.00000
    764       5.9420      0.00000
    765       5.9995      0.00000
    766       6.0887      0.00000
 k-point     3 :       0.0000    0.0000    0.0000
  band No.  band energies     occupation
    755       3.1477      2.00000
    756       3.1903      2.00000
    757       3.2855      2.00000
    758       3.3956      2.00000
    759       3.4494      2.00000
    760       3.5325      2.00000
    761       5.1908      0.00000
    762       5.6193      0.00000
    763       5.8205      0.00000
    764       6.0474      0.00000
    765       6.1192      0.00000
    766       6.2451      0.00000
```

| Pattern | Separation, forward (eV) | Reversed (eV) | Their mean (eV) | Less that at rest (meV) | Valence edge's shift (meV) | Conduction edge's shift (meV) |
| --- | --- | --- | --- | --- | --- | --- |
| 1 | 1.4179 | 1.4824 | 1.4501 | −173.3 | +61.7 | −111.6 |
| 2 | 1.4638 | 1.4761 | 1.4700 | −153.5 | +47.8 | −105.6 |
| 3 | 1.5090 | 1.5531 | 1.5311 | −92.4 | −8.6 | −100.9 |

The mean shift of the gap is −139.7 meV, with a standard error of 24.3 meV over the 3 patterns.

### The small supercell, of 60 atoms

At rest its 608 electrons fill 304 bands. VASP's settings, its cycles and its levels round the gap were:

```
ENCUT = 500
EDIFF = 1.8e-05
NBANDS = 358
ISMEAR = 0
SIGMA = 0.02
METAGGA = R2SCAN
LUSE_VDW = True
BPARAM = 11.95
CPARAM = 0.0093
ISYM = -1
```

```
       N       E                     dE             d eps       ncg     rms          rms(c)
DAV:   1    -0.926917798088E+03   -0.92692E+03   -0.12932E+01  2880   0.171E+01    0.746E+00
DAV:   2    -0.926963421368E+03   -0.45623E-01   -0.14162E+00  3585   0.641E+00    0.491E+00
DAV:   3    -0.926962942097E+03    0.47927E-03   -0.31323E-01  3780   0.444E+00    0.128E+00
DAV:   4    -0.926951359884E+03    0.11582E-01   -0.54775E-02  3165   0.187E+00    0.456E-01
DAV:   5    -0.926951189712E+03    0.17017E-03   -0.45901E-02  4110   0.892E-01    0.143E-01
DAV:   6    -0.926951301620E+03   -0.11191E-03   -0.34765E-03  3075   0.409E-01    0.763E-02
DAV:   7    -0.926951400737E+03   -0.99117E-04   -0.57279E-04  3315   0.295E-01    0.444E-02
DAV:   8    -0.926951458224E+03   -0.57487E-04   -0.41373E-04  2490   0.152E-01    0.134E-02
DAV:   9    -0.926951507104E+03   -0.48880E-04   -0.50490E-04  2055   0.101E-01    0.912E-03
DAV:  10    -0.926951512593E+03   -0.54896E-05   -0.86251E-05  1815   0.881E-02    0.748E-03
DAV:  11    -0.926951519772E+03   -0.71783E-05   -0.98077E-05  1920   0.455E-02    0.599E-03
DAV:  12    -0.926951525875E+03   -0.61032E-05   -0.61298E-05  1830   0.378E-02
   1 F= -.92695153E+03 E0= -.92695153E+03  d E =0.000000E+00
```

```
 k-point     2 :      -0.3333   -0.1666   -0.1667
  band No.  band energies     occupation
    299       2.4450      2.00000
    300       2.6272      2.00000
    301       2.6918      2.00000
    302       3.0950      2.00000
    303       3.2098      2.00000
    304       3.6586      2.00000
    305       5.5637      0.00000
    306       6.1766      0.00000
    307       6.4027      0.00000
    308       6.6733      0.00000
    309       6.8060      0.00000
    310       6.8748      0.00000
 k-point     3 :       0.0000    0.0000    0.0000
  band No.  band energies     occupation
    299       2.5244      2.00000
    300       2.5635      2.00000
    301       2.6189      2.00000
    302       2.8443      2.00000
    303       3.2921      2.00000
    304       3.4742      2.00000
    305       5.2829      0.00000
    306       6.5586      0.00000
    307       6.6176      0.00000
    308       6.7046      0.00000
    309       6.7401      0.00000
    310       6.7798      0.00000
```

In the supercell's zone the valence edge lies at (−0.333, −0.167, −0.167), and the conduction edge at Γ. The gap at rest is 5.2829 − 3.6586 = 1.6243 eV, the energy is −926.9515 eV, and the root mean square force 0.012 eV/Å.

Vibrations mix levels that are closer than a phonon's energy, which here reaches 95 meV. So each edge is followed as the mean of a group of levels, cut off at the widest spacing that starts within 95 meV of the edge and ends beyond 35 meV. That is one level for the valence edge, at 3.6586 eV, and one level for the conduction edge, at 5.2829 eV. Their separation at rest is 1.6243 eV, and its change is taken as the gap's shift.

#### Small supercell at 300 K

Pattern 1, forward: 12 cycles, energy −923.8553 eV, root mean square force 0.861 eV/Å.

```
 k-point     2 :      -0.3333   -0.1666   -0.1667
  band No.  band energies     occupation
    299       2.5225      2.00000
    300       2.6779      2.00000
    301       2.7783      2.00000
    302       3.1173      2.00000
    303       3.2907      2.00000
    304       3.6554      2.00000
    305       5.5008      0.00000
    306       6.1221      0.00000
    307       6.2870      0.00000
    308       6.5352      0.00000
    309       6.6117      0.00000
    310       6.7334      0.00000
 k-point     3 :       0.0000    0.0000    0.0000
  band No.  band energies     occupation
    299       2.5615      2.00000
    300       2.6321      2.00000
    301       2.7191      2.00000
    302       2.9391      2.00000
    303       3.2806      2.00000
    304       3.4574      2.00000
    305       5.2703      0.00000
    306       6.3554      0.00000
    307       6.4661      0.00000
    308       6.5121      0.00000
    309       6.6047      0.00000
    310       6.6601      0.00000
```

Pattern 1, reversed: 12 cycles, energy −923.8429 eV, root mean square force 0.869 eV/Å.

```
 k-point     2 :      -0.3333   -0.1666   -0.1667
  band No.  band energies     occupation
    299       2.5005      2.00000
    300       2.6294      2.00000
    301       2.6926      2.00000
    302       3.0884      2.00000
    303       3.2577      2.00000
    304       3.6696      2.00000
    305       5.5159      0.00000
    306       6.1394      0.00000
    307       6.3194      0.00000
    308       6.6315      0.00000
    309       6.8027      0.00000
    310       6.8250      0.00000
 k-point     3 :       0.0000    0.0000    0.0000
  band No.  band energies     occupation
    299       2.5167      2.00000
    300       2.5741      2.00000
    301       2.6298      2.00000
    302       2.9003      2.00000
    303       3.3114      2.00000
    304       3.5375      2.00000
    305       5.2210      0.00000
    306       6.4114      0.00000
    307       6.4965      0.00000
    308       6.6178      0.00000
    309       6.7117      0.00000
    310       6.8008      0.00000
```

Pattern 2, forward: 12 cycles, energy −923.8327 eV, root mean square force 0.936 eV/Å.

```
 k-point     2 :      -0.3333   -0.1666   -0.1667
  band No.  band energies     occupation
    299       2.5501      2.00000
    300       2.7081      2.00000
    301       2.7743      2.00000
    302       3.1244      2.00000
    303       3.2676      2.00000
    304       3.6762      2.00000
    305       5.5223      0.00000
    306       6.1516      0.00000
    307       6.3605      0.00000
    308       6.6375      0.00000
    309       6.8008      0.00000
    310       6.8525      0.00000
 k-point     3 :       0.0000    0.0000    0.0000
  band No.  band energies     occupation
    299       2.5368      2.00000
    300       2.6643      2.00000
    301       2.7744      2.00000
    302       2.9212      2.00000
    303       3.2612      2.00000
    304       3.5116      2.00000
    305       5.2323      0.00000
    306       6.4303      0.00000
    307       6.6050      0.00000
    308       6.6679      0.00000
    309       6.7022      0.00000
    310       6.7933      0.00000
```

Pattern 2, reversed: 12 cycles, energy −923.8452 eV, root mean square force 0.890 eV/Å.

```
 k-point     2 :      -0.3333   -0.1666   -0.1667
  band No.  band energies     occupation
    299       2.4887      2.00000
    300       2.6644      2.00000
    301       2.7244      2.00000
    302       3.1194      2.00000
    303       3.3043      2.00000
    304       3.6956      2.00000
    305       5.4995      0.00000
    306       6.1141      0.00000
    307       6.2650      0.00000
    308       6.5622      0.00000
    309       6.7498      0.00000
    310       6.7904      0.00000
 k-point     3 :       0.0000    0.0000    0.0000
  band No.  band energies     occupation
    299       2.4577      2.00000
    300       2.6273      2.00000
    301       2.7009      2.00000
    302       2.9421      2.00000
    303       3.3511      2.00000
    304       3.5928      2.00000
    305       5.2455      0.00000
    306       6.4184      0.00000
    307       6.4585      0.00000
    308       6.5753      0.00000
    309       6.6399      0.00000
    310       6.6847      0.00000
```

| Pattern | Separation, forward (eV) | Reversed (eV) | Their mean (eV) | Less that at rest (meV) | Valence edge's shift (meV) | Conduction edge's shift (meV) |
| --- | --- | --- | --- | --- | --- | --- |
| 1 | 1.6149 | 1.5514 | 1.5831 | −41.2 | +3.9 | −37.3 |
| 2 | 1.5561 | 1.5499 | 1.5530 | −71.3 | +27.3 | −44.0 |

The mean shift of the gap is −56.2 meV, with a standard error of 15.1 meV over the 2 patterns.

### Wider groups of levels

Displacements also make the edge's levels repel those a little further out. That narrows the gap in the real crystal too, but a supercell holds only a few of those levels, and one that happens to lie close can push far too hard. In a flat band the outermost level is also just that of the site which the displacements favour most. The mean of a wider group, cut off at the widest spacing between 0.15 and 0.35 eV from the edge, has none of these effects among its own levels, real or not, though it keeps those with deeper ones, and may take in other bands that move differently. Its difference from the edge's own shift is counted as an error. In the main supercell the wide groups have 2 and 1 of the valence and conduction levels, whose means lie 1.6988 eV apart at rest. In the small supercell the wide groups have 1 and 1 of the valence and conduction levels, whose means lie 1.6243 eV apart at rest.

| Supercell | T (K) | Pattern | Separation, forward (eV) | Reversed (eV) | Their mean less that at rest (meV) |
| --- | --- | --- | --- | --- | --- |
| Main | 0 | 1 | 1.6294 | 1.6590 | −54.6 |
| Main | 0 | 2 | 1.6261 | 1.6331 | −69.2 |
| Main | 0 | 3 | 1.6169 | 1.6747 | −53.0 |
| Main | 300 | 1 | 1.5839 | 1.6351 | −89.3 |
| Main | 300 | 2 | 1.6022 | 1.6110 | −92.2 |
| Main | 300 | 3 | 1.6136 | 1.6550 | −64.5 |
| Main | 600 | 1 | 1.5092 | 1.5902 | −149.1 |
| Main | 600 | 2 | 1.5492 | 1.5554 | −146.5 |
| Main | 600 | 3 | 1.5808 | 1.6162 | −100.3 |
| Small | 300 | 1 | 1.6149 | 1.5514 | −41.2 |
| Small | 300 | 2 | 1.5561 | 1.5499 | −71.3 |

### The amplitudes against DFT's forces

The displaced supercells also test the amplitudes. DFT's forces F do the work W = −F·u against the displacements u, which for harmonic motion is twice the energy E above rest. So 2E − W/2 is the quadratic part of DFT's energy, which should equal the potential's harmonic energy, and W/2 − E is the quartic part.

| T (K) | Pattern | Potential's harmonic energy (eV) | E, mean of the pair (eV) | W, mean of the pair (eV) | Quadratic part (eV) | Quartic part (eV) |
| --- | --- | --- | --- | --- | --- | --- |
| 0 | 1 | 5.329 | 5.333 | 10.674 | 5.330 | 0.004 |
| 0 | 2 | 5.329 | 5.358 | 10.734 | 5.348 | 0.010 |
| 0 | 3 | 5.329 | 5.381 | 10.769 | 5.377 | 0.004 |
| 300 | 1 | 7.754 | 7.764 | 15.541 | 7.758 | 0.006 |
| 300 | 2 | 7.754 | 7.792 | 15.591 | 7.789 | 0.003 |
| 300 | 3 | 7.754 | 7.818 | 15.605 | 7.834 | −0.016 |
| 600 | 1 | 12.637 | 12.676 | 25.439 | 12.633 | 0.043 |
| 600 | 2 | 12.637 | 12.710 | 25.477 | 12.681 | 0.029 |
| 600 | 3 | 12.637 | 12.717 | 25.374 | 12.747 | −0.030 |

The mean work over twice the potential's mean harmonic energy is r = 1.006 at 0 K, r = 1.005 at 300 K and r = 1.006 at 600 K. A ratio above 1, from either part, means that DFT's own amplitudes would be smaller. Their squares, and with them the shift, go as 1/√r at 0 K and nearer to 1/r when warm.

### Polar waves longer than the supercell

A periodic supercell holds no wave longer than itself, and so misses the long-range field of those longitudinal optical phonons, which binds a free electron and a free hole. That part is added by Fröhlich's model, to lowest order, over a sphere of wave vectors with the volume of the supercell's zone. Its radius is q = (6π²/1941)^(1/3) = 0.3125 Å⁻¹. A phonon of energy ħω and strength s moves an edge of mass m into the gap by s (e²k/π) [(n + 1) arctan(q/k) + (n/2) ln|(q − k)/(q + k)|], where k = √(2mω/ħ), n is its Bose occupation and e² = 14.400 eV Å. The second term, for absorption, works against the first, so this part need not grow on warming. Its singularity at q = k is rounded off over a tenth of k.

The phonons and strengths are the poles of the inverse of the direction-averaged permittivity, from this structure's Born charges, modes at Γ and electronic permittivity, ε∞ = 5.029. Those three are taken from the calculation of the permittivity and Born charges, by perturbation theory and finite displacements. The strengths add up to 0.1107, which is 1/ε∞ less the inverse of the static permittivity. The bands' curvatures are second differences of VASP's r²SCAN levels in the relaxed structure, at each edge and 0.05 Å⁻¹ to either side of it:

| Inverse mass (1/mₑ) | Along x | Along y | Along z |
| --- | --- | --- | --- |
| Holes | 1.617 | 0.735 | 0.861 |
| Electrons | 1.617 | 1.081 | 1.648 |

The masses are the inverses of these. The formula is averaged over 400 directions d, along each of which the inverse mass is the sum of d²/m over x, y and z.

| Phonon (meV) | Strength s | Hole at 0 K (meV) | Electron at 0 K (meV) | Hole at 300 K (meV) | Electron at 300 K (meV) | Hole at 600 K (meV) | Electron at 600 K (meV) |
| --- | --- | --- | --- | --- | --- | --- | --- |
| 6.50 | 0.0051 | 1.4 | 1.2 | 5.8 | 5.0 | 10.7 | 9.4 |
| 7.22 | 0.0026 | 0.7 | 0.6 | 2.8 | 2.4 | 5.2 | 4.5 |
| 8.95 | 0.0002 | 0.0 | 0.0 | 0.2 | 0.1 | 0.3 | 0.2 |
| 9.43 | 0.0051 | 1.6 | 1.4 | 4.9 | 4.3 | 8.8 | 7.8 |
| 9.96 | 0.0104 | 3.4 | 2.9 | 9.7 | 8.5 | 17.5 | 15.4 |
| 11.55 | 0.0009 | 0.3 | 0.3 | 0.8 | 0.7 | 1.4 | 1.3 |
| 13.59 | 0.0004 | 0.1 | 0.1 | 0.3 | 0.3 | 0.5 | 0.5 |
| 14.85 | 0.0002 | 0.1 | 0.1 | 0.2 | 0.2 | 0.3 | 0.3 |
| 18.48 | 0.0002 | 0.1 | 0.1 | 0.1 | 0.1 | 0.2 | 0.2 |
| 22.66 | 0.0018 | 0.8 | 0.7 | 1.3 | 1.2 | 2.1 | 1.8 |
| 27.05 | 0.0024 | 1.2 | 1.1 | 1.7 | 1.5 | 2.6 | 2.3 |
| 29.14 | 0.0003 | 0.2 | 0.1 | 0.2 | 0.2 | 0.3 | 0.3 |
| 35.15 | 0.0002 | 0.1 | 0.1 | 0.1 | 0.1 | 0.2 | 0.2 |
| 35.39 | 0.0002 | 0.1 | 0.1 | 0.2 | 0.2 | 0.2 | 0.2 |
| 41.05 | 0.0003 | 0.2 | 0.1 | 0.2 | 0.2 | 0.2 | 0.2 |
| 45.53 | 0.0019 | 1.1 | 1.0 | 1.3 | 1.2 | 1.7 | 1.6 |
| 48.98 | 0.0004 | 0.3 | 0.2 | 0.3 | 0.3 | 0.4 | 0.4 |
| 52.64 | 0.0155 | 10.0 | 8.8 | 11.0 | 9.8 | 13.8 | 12.5 |
| 56.21 | 0.0008 | 0.5 | 0.5 | 0.6 | 0.5 | 0.7 | 0.6 |
| 59.19 | 0.0009 | 0.6 | 0.5 | 0.7 | 0.6 | 0.8 | 0.7 |
| 64.40 | 0.0003 | 0.2 | 0.2 | 0.2 | 0.2 | 0.3 | 0.2 |
| 67.30 | 0.0006 | 0.5 | 0.4 | 0.5 | 0.4 | 0.6 | 0.5 |
| 70.26 | 0.0029 | 2.1 | 1.9 | 2.2 | 1.9 | 2.5 | 2.3 |
| 71.20 | 0.0007 | 0.5 | 0.4 | 0.5 | 0.5 | 0.6 | 0.5 |
| 72.39 | 0.0052 | 3.7 | 3.3 | 3.9 | 3.5 | 4.5 | 4.1 |
| 73.59 | 0.0002 | 0.1 | 0.1 | 0.1 | 0.1 | 0.2 | 0.1 |
| 74.76 | 0.0037 | 2.7 | 2.4 | 2.8 | 2.5 | 3.2 | 2.9 |
| 77.95 | 0.0011 | 0.8 | 0.7 | 0.9 | 0.8 | 1.0 | 0.9 |
| 79.49 | 0.0001 | 0.1 | 0.1 | 0.1 | 0.1 | 0.1 | 0.1 |
| 87.25 | 0.0130 | 9.9 | 8.9 | 10.1 | 9.1 | 11.1 | 10.2 |
| 87.75 | 0.0021 | 1.6 | 1.5 | 1.7 | 1.5 | 1.8 | 1.7 |
| 89.92 | 0.0242 | 18.8 | 16.8 | 19.1 | 17.2 | 20.8 | 19.1 |
| 91.73 | 0.0002 | 0.2 | 0.2 | 0.2 | 0.2 | 0.2 | 0.2 |
| 92.85 | 0.0030 | 2.3 | 2.1 | 2.4 | 2.1 | 2.6 | 2.4 |
| 93.10 | 0.0034 | 2.7 | 2.4 | 2.7 | 2.4 | 2.9 | 2.7 |
| Sum | 0.1107 | 69.1 | 61.4 | 89.6 | 79.8 | 120.2 | 108.1 |

Both edges move into the gap, so its shift is minus their sum. A band isn't parabolic over the whole sphere, so the sum is repeated with every mass halved and doubled, and the larger change is its error bar.

| T (K) | Shift of the gap (meV) | With the masses halved | Doubled | Error bar |
| --- | --- | --- | --- | --- |
| 0 | −130.5 | −100.1 | −164.8 | 34.3 |
| 300 | −169.4 | −130.2 | −212.1 | 42.8 |
| 600 | −228.4 | −178.0 | −277.7 | 50.4 |

Fröhlich's coupling constant, the sum of s e²k/2ħω averaged over directions, is 2.16 for holes and 1.83 for electrons with these masses. The carriers' calculation uses its own bands' thermally averaged masses and one effective phonon, so its constants differ.

### Thermal expansion

The supercells keep the static lattice. In the calculation of compression and biaxial strain, VASP's relaxations under pressure changed this polymorph's gap by dE/d ln V = −0.78 eV. The calculation of thermal expansion and heat capacity works to first order in the phonons' Grüneisen tensors, in the structure search's learned potential, which isn't PET-MAD. It gave the volume's expansion coefficient, in 10⁻⁶/K, as 10.8 at 100 K, 17.1 at 200 K, 21.2 at 300 K, 23.5 at 400 K and 25.7 at 600 K. That is joined by straight lines from zero at 0 K and integrated. This leaves out the expansion by zero-point motion, and takes the cell to swell in the shape in which it shrinks under pressure.

| T (K) | ΔV/V | Shift of the gap (meV) |
| --- | --- | --- |
| 300 | 0.00385 | −0.78 eV × 0.00385 = −3.0 |
| 600 | 0.01100 | −0.78 eV × 0.01100 = −8.6 |

### Error bars and the sum

The sampling error is the standard error over the patterns. The error from the choice of levels is the difference from the wide groups' mean shifts, of −58.9 meV at 0 K, −82.0 meV at 300 K and −131.9 meV at 600 K. The error from the size is the difference between the two supercells' wide groups at 300 K, |−82.0 − (−56.2)| = 25.7 meV, or that difference's standard error of 17.5 meV if it is more. It includes the smaller supercell's sampling noise and its coarser sum over the electrons' wave vectors, and tests no direction in which the two are equally long. At another temperature it is multiplied by the ratio of the wide groups' shifts, capped at 2. The error from the amplitudes is the shift times |1/√r − 1| at 0 K, and times |1/r − 1| above.

| T (K) | Sampling (meV) | Choice of levels (meV) | Supercell's size, by the wider groups (meV) | Amplitudes (meV) | In quadrature (meV) | DFT's restoring work over the harmonic one |
| --- | --- | --- | --- | --- | --- | --- |
| 0 | 5.8 | 2.5 | 18.5 | 0.2 | 19.5 | 1.01 |
| 300 | 13.7 | 4.2 | 25.7 | 0.4 | 29.5 | 1.00 |
| 600 | 24.3 | 7.8 | 41.4 | 0.9 | 48.7 | 1.01 |

The parts add up as follows, and their bars in quadrature.

| T (K) | In the supercell (meV) | By longer polar waves (meV) | By expansion (meV) | In all (meV) |
| --- | --- | --- | --- | --- |
| 0 | −61 ± 20 | −131 ± 34 | 0 | −192 ± 39 |
| 300 | −86 ± 29 | −169 ± 43 | −3 | −258 ± 52 |
| 600 | −140 ± 49 | −228 ± 50 | −9 | −377 ± 70 |

Between 300 and 600 K the slope is (−377 − (−258))/300 = −0.397 meV/K. The patterns' own slopes in the supercell are −0.230, −0.195 and −0.110 meV/K, with a standard error of 0.036. The errors from the levels, the size and the amplitudes change between those temperatures by 0.012, 0.052 and 0.002 meV/K, and all four in quadrature give ±0.064 meV/K.

If one phonon of energy E did it all, the supercell's shift would be A coth(E/2kT). A least-squares fit to the three temperatures gives A = −62.3 meV and E = 49.3 meV, and misses by at most 2.1 meV. Fitted one at a time, the patterns give 39.5, 52.1 and 63.9 meV, a standard error of 7.0. Fitted in the same way, the wider groups of levels give 50.2. The supercell's mean phonon has 47.7 meV.

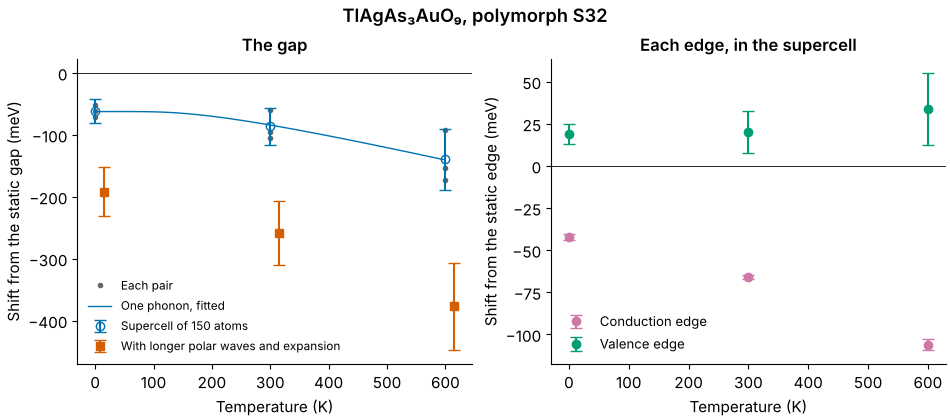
The gap's shift from its value with the atoms at rest, with its error bars (left), and each edge's shift in the main supercell, with its standard error (right). Points of one temperature are set a little apart.

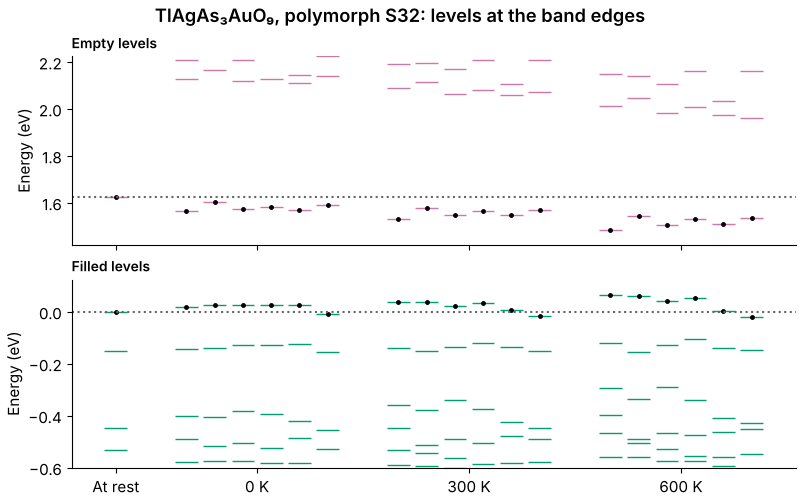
The levels at each band edge's wave vector in the main supercell, at rest and in each displaced arrangement that is used, measured from the highest filled level at rest. Black dots are the means that stand for the edges, and the dotted lines are those at rest.

### Limits

No bar covers the functional's error in the coupling, or the error of the expansion's part. Self-trapping and spin–orbit coupling are left out. Each edge is followed at one wave vector, and another may pass it.

The longer polar waves' part is for a free electron and a free hole, and would be smaller for a bound pair. Its bar is from halving and doubling the masses.

The expansion by zero-point motion is left out.

### Wall time and hardware

Phonons by finite displacements in PET-MAD, supercells of 150 and 60 atoms: 110 s of wall time on 16 virtual x86-64 CPUs (AMD EPYC), loading included

## Molecular dynamics of TlAgAs3AuO9, polymorph S32

Classical molecular dynamics in a learned interatomic potential, by velocity Verlet with stochastic rescaling of the velocities and of the cell, which sample the constant-temperature, constant-pressure ensemble. It asks whether the structure survives heat, where it melts, and how its atoms move. The nuclei are classical, which overstates the heat capacity and the expansion of light or stiffly bound atoms near room temperature, and understates their motion. The potential has no explicit electrons. The runs last tens of picoseconds in small boxes, so surviving them shows that nothing happens quickly, and says nothing of slow decomposition.

Polymorph S32 has several orderings. Only S32 was run, and it stands for orderings that have 100% of the weight at 300 K. No run is long enough for the orderings to come to equilibrium, so each keeps the one that it began with unless atoms are seen to move.

### The box

Relaxed again in the learned potential, the cell has 30 atoms, with a = 6.383, b = 8.411 and c = 8.429 Å, α = 119.9°, β = 101.4° and γ = 90.0°. Its volume is 12.726 Å³ per atom, 1.7% less than in r²SCAN+rVV10. This is the smallest cell with its shortest edges, and all directions below refer to it.

| Atom | Element | x | y | z |
| --- | --- | --- | --- | --- |
| 1 | O | 0.3463 | 0.3585 | 0.7171 |
| 2 | O | 0.3251 | 0.3568 | 0.0904 |
| 3 | O | 0.3327 | 0.4068 | 0.4296 |
| 4 | O | 0.6641 | 0.3074 | 0.6148 |
| 5 | O | 0.6749 | 0.2664 | 0.9096 |
| 6 | O | 0.6546 | 0.3117 | 0.2351 |
| 7 | O | 0.3359 | 0.6926 | 0.3852 |
| 8 | O | 0.3454 | 0.6883 | 0.7649 |
| 9 | O | 0.3251 | 0.7336 | 0.0904 |
| 10 | O | 0.6537 | 0.6415 | 0.2829 |
| 11 | O | 0.6673 | 0.5932 | 0.5704 |
| 12 | O | 0.6749 | 0.6432 | 0.9096 |
| 13 | O | 0.3336 | 0.0227 | 0.0453 |
| 14 | O | 0.3327 | 0.0228 | 0.4296 |
| 15 | O | 0.3454 | 0.0766 | 0.7649 |
| 16 | O | 0.6664 | 0.9773 | 0.9547 |
| 17 | O | 0.6546 | 0.9234 | 0.2351 |
| 18 | O | 0.6673 | 0.9772 | 0.5704 |
| 19 | As | 0.5035 | 0.5008 | 0.6638 |
| 20 | As | 0.5035 | 0.1630 | 0.6638 |
| 21 | As | 0.4965 | 0.8370 | 0.3362 |
| 22 | As | 0.4965 | 0.4992 | 0.3362 |
| 23 | As | 0.5000 | 0.1638 | 0.0000 |
| 24 | As | 0.5000 | 0.8362 | 0.0000 |
| 25 | Ag | 0.0050 | 0.3322 | 0.6645 |
| 26 | Ag | 0.9950 | 0.6678 | 0.3355 |
| 27 | Au | 0.0000 | 0.3137 | 0.0000 |
| 28 | Au | 0.0000 | 0.6863 | 0.0000 |
| 29 | Tl | 0.9727 | 0.8695 | 0.7390 |
| 30 | Tl | 0.0273 | 0.1305 | 0.2610 |

It was repeated 2×2×2 times, which gives 240 atoms and a box 12.4 Å wide at its narrowest. The time step was 2 fs, set by the lightest atom.

### Heating until it flows

Three independent runs began at 100 K and were heated at 20 K/ps at zero pressure, with the cell free to change size and shape. The first run's table has every element. Each row is a mean over 2 ps. An element's order is the projection of its 20 strongest Bragg amplitudes on those of the crystal at rest, Re Σ F(hkl) F₀(hkl)* / Σ |F₀(hkl)|². Vibration lowers it gently, and melting takes it to 0. Its move is the mean squared shift, in Å², of its atoms' mean positions since two rows before. The order counts as lost from where its mean over the atoms stays under 0.25, which sliding layers or turning groups can bring about too. The box flows from where every element's move stays over 1.5 Å².

| T (K) | Enthalpy (meV/atom) | V (Å³/atom) | O order | As order | Ag order | Au order | Tl order | Mean order | O move | As move | Ag move | Au move | Tl move |
| --- | --- | --- | --- | --- | --- | --- | --- | --- | --- | --- | --- | --- | --- |
| 120 | 0.0 | 12.773 | 0.99 | 1.00 | 0.99 | 0.99 | 0.99 | 0.99 | 0.00 | 0.00 | 0.00 | 0.00 | 0.00 |
| 160 | 9.6 | 12.774 | 0.99 | 0.99 | 0.98 | 0.99 | 0.99 | 0.99 | 0.00 | 0.00 | 0.00 | 0.00 | 0.00 |
| 200 | 20.1 | 12.788 | 0.98 | 0.99 | 0.98 | 0.99 | 0.99 | 0.99 | 0.00 | 0.00 | 0.00 | 0.00 | 0.00 |
| 240 | 31.7 | 12.813 | 0.98 | 0.99 | 0.98 | 0.99 | 0.98 | 0.98 | 0.00 | 0.00 | 0.00 | 0.00 | 0.00 |
| 280 | 40.3 | 12.840 | 0.98 | 0.99 | 0.98 | 0.99 | 0.98 | 0.98 | 0.00 | 0.00 | 0.00 | 0.00 | 0.00 |
| 320 | 53.0 | 12.829 | 0.97 | 0.99 | 0.97 | 0.99 | 0.98 | 0.97 | 0.00 | 0.00 | 0.00 | 0.00 | 0.00 |
| 360 | 61.6 | 12.842 | 0.97 | 0.99 | 0.96 | 0.98 | 0.97 | 0.97 | 0.00 | 0.00 | 0.00 | 0.00 | 0.00 |
| 400 | 71.0 | 12.868 | 0.97 | 0.99 | 0.95 | 0.98 | 0.97 | 0.97 | 0.00 | 0.00 | 0.00 | 0.00 | 0.00 |
| 440 | 84.7 | 12.863 | 0.96 | 0.98 | 0.94 | 0.98 | 0.96 | 0.96 | 0.00 | 0.00 | 0.00 | 0.00 | 0.00 |
| 480 | 93.1 | 12.864 | 0.96 | 0.98 | 0.92 | 0.98 | 0.96 | 0.96 | 0.00 | 0.00 | 0.00 | 0.00 | 0.00 |
| 520 | 106.9 | 12.894 | 0.95 | 0.98 | 0.87 | 0.98 | 0.95 | 0.95 | 0.00 | 0.00 | 0.07 | 0.00 | 0.01 |
| 560 | 123.2 | 12.954 | 0.95 | 0.97 | 0.88 | 0.97 | 0.95 | 0.95 | 0.00 | 0.00 | 0.04 | 0.00 | 0.00 |
| 600 | 126.6 | 12.956 | 0.95 | 0.97 | 0.90 | 0.98 | 0.95 | 0.95 | 0.00 | 0.00 | 0.08 | 0.00 | 0.01 |
| 640 | 141.2 | 12.947 | 0.94 | 0.96 | 0.90 | 0.97 | 0.94 | 0.94 | 0.00 | 0.00 | 0.04 | 0.00 | 0.00 |
| 680 | 146.1 | 12.956 | 0.95 | 0.97 | 0.89 | 0.98 | 0.95 | 0.95 | 0.00 | 0.00 | 0.03 | 0.00 | 0.00 |
| 720 | 155.9 | 12.977 | 0.94 | 0.97 | 0.91 | 0.97 | 0.95 | 0.94 | 0.00 | 0.00 | 0.01 | 0.00 | 0.00 |
| 760 | 172.8 | 13.048 | 0.94 | 0.97 | 0.86 | 0.97 | 0.94 | 0.94 | 0.00 | 0.00 | 0.03 | 0.00 | 0.00 |
| 800 | 184.8 | 13.021 | 0.93 | 0.96 | 0.87 | 0.96 | 0.94 | 0.93 | 0.00 | 0.00 | 0.03 | 0.00 | 0.00 |
| 840 | 187.0 | 13.048 | 0.93 | 0.96 | 0.82 | 0.96 | 0.94 | 0.93 | 0.00 | 0.00 | 0.05 | 0.00 | 0.01 |
| 880 | 196.4 | 13.063 | 0.93 | 0.96 | 0.82 | 0.96 | 0.92 | 0.93 | 0.00 | 0.00 | 0.06 | 0.00 | 0.01 |
| 920 | 224.6 | 13.108 | 0.90 | 0.95 | 0.71 | 0.96 | 0.91 | 0.90 | 0.00 | 0.00 | 0.18 | 0.00 | 0.02 |
| 960 | 229.7 | 13.098 | 0.92 | 0.95 | 0.74 | 0.95 | 0.91 | 0.91 | 0.00 | 0.00 | 0.09 | 0.00 | 0.01 |
| 1000 | 243.2 | 13.059 | 0.91 | 0.95 | 0.78 | 0.95 | 0.92 | 0.91 | 0.00 | 0.00 | 0.22 | 0.00 | 0.02 |
| 1040 | 256.1 | 13.154 | 0.90 | 0.95 | 0.73 | 0.95 | 0.90 | 0.90 | 0.00 | 0.00 | 0.18 | 0.00 | 0.01 |
| 1080 | 261.8 | 13.203 | 0.89 | 0.94 | 0.67 | 0.94 | 0.86 | 0.89 | 0.00 | 0.00 | 0.19 | 0.00 | 0.02 |
| 1120 | 262.4 | 13.119 | 0.90 | 0.94 | 0.68 | 0.95 | 0.90 | 0.90 | 0.00 | 0.00 | 0.18 | 0.00 | 0.02 |
| 1160 | 285.6 | 13.183 | 0.88 | 0.94 | 0.71 | 0.94 | 0.88 | 0.88 | 0.00 | 0.00 | 0.34 | 0.00 | 0.04 |
| 1200 | 306.3 | 13.136 | 0.87 | 0.93 | 0.64 | 0.95 | 0.89 | 0.87 | 0.00 | 0.00 | 0.50 | 0.00 | 0.03 |
| 1240 | 313.8 | 13.208 | 0.87 | 0.93 | 0.65 | 0.95 | 0.89 | 0.88 | 0.00 | 0.00 | 0.21 | 0.00 | 0.03 |
| 1280 | 330.4 | 13.285 | 0.85 | 0.94 | 0.68 | 0.93 | 0.87 | 0.86 | 0.01 | 0.00 | 0.32 | 0.01 | 0.03 |
| 1320 | 329.5 | 13.273 | 0.87 | 0.93 | 0.69 | 0.92 | 0.87 | 0.88 | 0.01 | 0.00 | 0.36 | 0.01 | 0.03 |
| 1360 | 353.6 | 13.338 | 0.85 | 0.92 | 0.67 | 0.92 | 0.85 | 0.86 | 0.01 | 0.00 | 0.33 | 0.01 | 0.02 |
| 1400 | 376.8 | 13.404 | 0.83 | 0.90 | 0.58 | 0.89 | 0.80 | 0.83 | 0.01 | 0.00 | 2.78 | 0.08 | 0.11 |
| 1440 | 376.6 | 13.312 | 0.81 | 0.88 | 0.61 | 0.85 | 0.84 | 0.82 | 0.01 | 0.00 | 6.72 | 0.57 | 0.03 |
| 1480 | 380.6 | 13.315 | 0.83 | 0.89 | 0.48 | 0.84 | 0.81 | 0.82 | 0.00 | 0.00 | 1.92 | 0.24 | 0.16 |
| 1520 | 398.4 | 13.461 | 0.83 | 0.90 | 0.43 | 0.85 | 0.75 | 0.81 | 0.00 | 0.00 | 1.18 | 0.02 | 0.23 |
| 1560 | 419.5 | 13.439 | 0.81 | 0.89 | 0.39 | 0.84 | 0.76 | 0.79 | 0.01 | 0.01 | 9.10 | 0.01 | 0.25 |
| 1600 | 434.8 | 13.346 | 0.80 | 0.88 | 0.40 | 0.78 | 0.79 | 0.78 | 0.01 | 0.01 | 7.70 | 0.20 | 0.24 |
| 1640 | 440.4 | 13.557 | 0.78 | 0.87 | 0.34 | 0.76 | 0.80 | 0.77 | 0.02 | 0.01 | 2.75 | 0.36 | 0.20 |
| 1680 | 472.8 | 13.604 | 0.74 | 0.85 | 0.28 | 0.73 | 0.71 | 0.73 | 0.02 | 0.01 | 2.45 | 0.11 | 0.23 |
| 1720 | 510.7 | 13.950 | 0.69 | 0.78 | 0.21 | 0.66 | 0.62 | 0.67 | 0.06 | 0.07 | 1.93 | 0.84 | 0.41 |
| 1760 | 549.1 | 14.876 | 0.30 | 0.39 | 0.17 | 0.44 | 0.41 | 0.33 | 0.96 | 0.86 | 5.43 | 1.32 | 2.44 |
| 1800 | 594.9 | 17.144 | 0.04 | 0.12 | 0.11 | 0.16 | 0.11 | 0.07 | 3.95 | 2.97 | 8.21 | 4.71 | 5.38 |
| 1840 | 619.8 | 18.437 | 0.01 | 0.02 | 0.00 | 0.09 | 0.03 | 0.02 | 6.16 | 4.33 | 12.73 | 5.13 | 8.52 |
| 1880 | 654.6 | 19.497 | 0.01 | 0.05 | 0.00 | 0.04 | 0.02 | 0.02 | 6.28 | 4.49 | 15.41 | 5.58 | 11.40 |
| 1920 | 660.2 | 20.337 | 0.00 | 0.00 | -0.03 | 0.01 | -0.02 | 0.00 | 8.80 | 6.70 | 25.05 | 8.77 | 11.54 |
| 1960 | 643.7 | 20.557 | 0.01 | 0.00 | 0.01 | 0.04 | -0.02 | 0.01 | 8.08 | 5.79 | 19.61 | 7.94 | 18.88 |

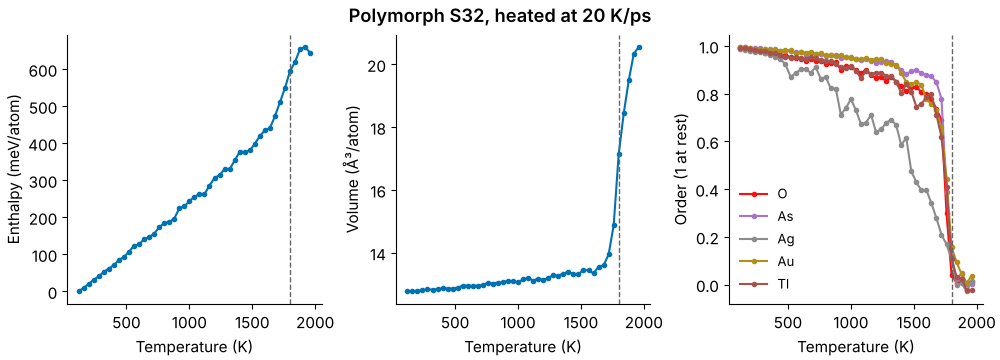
The enthalpy (from the first point), volume and each element's order as polymorph S32 is heated at 20 K/ps in the learned potential. The dashed line, at 1800 K, is where the order's mean over the atoms falls under 0.25 for good.

Heated at 20 K/ps, the crystal lost its order at about 1800 K and flowed from there. A perfect crystal with no surface superheats at this rate, so it would melt below where it flowed.



### The crystal beside its own melt

A second copy of the box was melted, and cooled to 1240 K. That melt and the crystal were each followed there for 8 ps at zero pressure. The enthalpy is from the crystal at rest. Errors are from five blocks, and are doubled, since blocks so short are correlated.

|  | Enthalpy (meV/atom) | V (Å³/atom) |
| --- | --- | --- |
| Crystal | 340.2 ± 8.5 | 13.237 ± 0.032 |
| Melt | 459.3 ± 3.1 | 18.707 ± 0.090 |

So the heat of melting at that temperature is 459.3 − 340.2 = 119 ± 9 meV per atom, and the volume changes by 18.707/13.237 − 1 = 41%. A melt that is thick at that temperature may not have had time to settle, which those errors leave out.

A surface takes away the barrier to melting, so such a melt was stacked on a slab of the crystal 28.9 Å thick, cut across the c axis where that leaves the least dipole. That gave 720 atoms, 50.4 Å long, with two interfaces of 219 Å². Copies settled for 4 ps at each temperature and then ran for 40 ps at zero pressure. Melting takes up heat and freezing gives it out, so the enthalpy shows which side grows. The table has it in meV per atom, from the mean of each run's first three values.

| Time (ps) | 1010 K | 1130 K | 1260 K | 1390 K | 1510 K | 1640 K |
| --- | --- | --- | --- | --- | --- | --- |
| 1 | -2.7 | -3.8 | -0.2 | -2.3 | -9.7 | -15.9 |
| 3 | 3.2 | -0.1 | 3.1 | 2.9 | -2.1 | 1.7 |
| 5 | -0.5 | 3.9 | -2.8 | -0.6 | 11.8 | 14.2 |
| 7 | 1.0 | -0.2 | -0.8 | 7.1 | 17.0 | 23.3 |
| 9 | -1.8 | -1.7 | -2.0 | 13.9 | 19.3 | 23.6 |
| 11 | 3.5 | 3.1 | 9.4 | 9.1 | 16.8 | 18.5 |
| 13 | -0.4 | 6.2 | 7.0 | 19.8 | 12.8 | 36.3 |
| 15 | 3.5 | 9.4 | 13.6 | 23.5 | 29.4 | 27.5 |
| 17 | 5.6 | 7.0 | 12.9 | 15.6 | 16.6 | 33.8 |
| 19 | 4.8 | 5.0 | 24.4 | 27.0 | 27.9 | 27.7 |
| 21 | 4.3 | 6.0 | 23.8 | 31.5 | 28.8 | 20.9 |
| 23 | 6.2 | 4.2 | 27.9 | 50.7 | 21.5 | 18.8 |
| 25 | 1.2 | 9.1 | 24.4 | 47.7 | 15.7 | 20.3 |
| 27 | -0.7 | 10.2 | 22.5 | 49.7 | 20.0 | 21.8 |
| 29 | -2.6 | 4.1 | 24.7 | 42.2 | 26.7 | 17.9 |
| 31 | 7.5 | 6.8 | 25.9 | 31.7 | 24.8 | 19.5 |
| 33 | -2.7 | 3.1 | 30.2 | 41.5 | 29.1 | 25.2 |
| 35 | -3.6 | 8.1 | 35.4 | 40.5 | 18.7 | 16.0 |
| 37 | -0.3 | 2.2 | 35.0 | 46.0 | 22.0 | 19.4 |
| 39 | 4.9 | 5.1 | 29.3 | 36.7 | 18.0 | 26.9 |

The mean of the last three values, over the heat of melting of 119 meV per atom, is the run's rise, which is about the share of the box that melted between those times. It misses what melted sooner, so it can be small in a hot run whose slab has gone. Its error is from the scatter between successive values, taken 1.6 times since they are correlated. The table also gives the share of each element's atoms in the slab that ended within 1.5 Å of where they began, and the share of the melt's atoms within 0.7 Å of the crystal's lattice, carried on beyond its faces, at the start and at the end. A run melts if its rise is over 6% and over twice its error. If instead no element kept 30% of its places, its slab counts as gone, by melting while it settled, provided that a colder run melted. Otherwise it has only left its places, as sliding would do too. It grows if half the melt ends on the lattice, or if the enthalpy fell by 6% and the share on the lattice rose by 10 points, since a cold melt also gives out heat by relaxing.

| T (K) | Rise (%) | O kept (%) | As kept (%) | Ag kept (%) | Au kept (%) | Tl kept (%) | Melt on the lattice (%) | Verdict |
| --- | --- | --- | --- | --- | --- | --- | --- | --- |
| 1010 | 0 ± 4 | 90 | 94 | 69 | 88 | 75 | 5 to 2 | steady |
| 1130 | 4 ± 3 | 84 | 96 | 56 | 81 | 75 | 4 to 6 | steady |
| 1260 | 28 ± 4 | 35 | 42 | 3 | 25 | 9 | 2 to 5 | melts |
| 1390 | 34 ± 6 | 7 | 6 | 0 | 9 | 0 | 4 to 2 | melts |
| 1510 | 16 ± 6 | 6 | 9 | 0 | 9 | 0 | 3 to 4 | melts |
| 1640 | 17 ± 6 | 3 | 3 | 0 | 0 | 6 | 5 to 4 | melts |

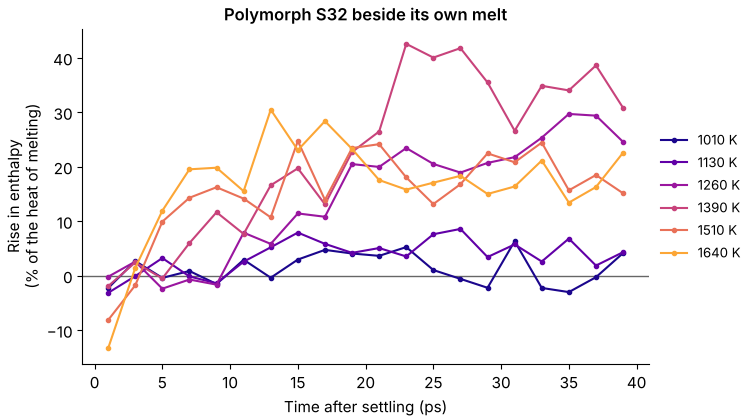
The enthalpy of a box of polymorph S32 and its melt against time, at 6 temperatures, from each run's start and as a share of the heat of melting. A rising line is melting, and a falling one is growth or a relaxing melt. A level line is a slab that neither melts nor grows, or one that has already gone.

Beside its own melt it melted from 1260 K, and at 1130 K did not clearly melt in 40 ps. It was never seen to grow, so the melting point may be well below 1260 K, and below runs in which the slab stood. A complex crystal grows far more slowly than it melts, and a slab this thin can melt a little below the bulk. This is melting to a liquid of the same composition, and a real sample may first split into other compounds, which takes longer than any of these runs.

### Runs at fixed temperatures

Independent runs began from the crystal at rest. Each settled for 10 ps and was measured for 20 ps at zero pressure, and then ran for 20 ps in its mean cell with a weak thermostat, so that the vibrations are undisturbed. The temperatures were chosen from the runs above. The enthalpy is measured from the crystal at rest, and errors are from five blocks.

| T set (K) | T found (K) | Enthalpy (meV/atom) | V (Å³/atom) | a (Å) | b (Å) | c (Å) | α (°) | β (°) | γ (°) |
| --- | --- | --- | --- | --- | --- | --- | --- | --- | --- |
| 300 | 301 | 79.0 ± 1.2 | 12.830 ± 0.004 | 6.400 ± 0.004 | 8.429 ± 0.003 | 8.451 ± 0.002 | 119.86 ± 0.02 | 101.46 ± 0.13 | 89.90 ± 0.13 |
| 500 | 502 | 132.6 ± 0.7 | 12.895 ± 0.008 | 6.413 ± 0.007 | 8.445 ± 0.004 | 8.474 ± 0.006 | 120.00 ± 0.08 | 101.47 ± 0.08 | 89.93 ± 0.15 |
| 725 | 725 | 194.2 ± 0.8 | 13.006 ± 0.003 | 6.423 ± 0.007 | 8.463 ± 0.006 | 8.497 ± 0.007 | 119.86 ± 0.06 | 101.10 ± 0.29 | 90.30 ± 0.34 |
| 950 | 954 | 258.2 ± 5.2 | 13.089 ± 0.010 | 6.442 ± 0.009 | 8.494 ± 0.005 | 8.510 ± 0.008 | 119.86 ± 0.08 | 101.60 ± 0.32 | 90.04 ± 0.21 |
| 1150 | 1161 | 318.6 ± 0.9 | 13.219 ± 0.011 | 6.482 ± 0.011 | 8.528 ± 0.004 | 8.548 ± 0.005 | 120.08 ± 0.05 | 102.08 ± 0.20 | 90.03 ± 0.30 |

A run that is still changing shows a drift. These are successive tenths of each measured stretch, as the enthalpy in meV per atom and V in Å³ per atom.

| Tenth | 300 K | 500 K | 725 K | 950 K | 1150 K |
| --- | --- | --- | --- | --- | --- |
| 1 | 77.1, 12.826 | 134.5, 12.888 | 196.3, 12.951 | 258.8, 13.132 | 324.8, 13.180 |
| 2 | 75.1, 12.827 | 134.2, 12.884 | 195.5, 13.046 | 257.9, 13.099 | 309.4, 13.224 |
| 3 | 76.1, 12.797 | 134.0, 12.873 | 197.9, 12.989 | 264.4, 13.077 | 318.6, 13.229 |
| 4 | 78.4, 12.846 | 133.8, 12.901 | 187.5, 13.023 | 268.4, 13.050 | 321.4, 13.180 |
| 5 | 79.9, 12.833 | 133.2, 12.929 | 197.3, 13.012 | 240.6, 13.102 | 314.9, 13.205 |
| 6 | 81.8, 12.824 | 131.0, 12.895 | 195.7, 12.993 | 236.0, 13.035 | 324.0, 13.187 |
| 7 | 79.0, 12.846 | 136.3, 12.878 | 191.6, 13.014 | 254.1, 13.088 | 324.7, 13.235 |
| 8 | 77.1, 12.843 | 127.9, 12.871 | 194.2, 13.019 | 269.4, 13.107 | 316.5, 13.272 |
| 9 | 81.1, 12.836 | 130.0, 12.946 | 197.7, 13.033 | 269.7, 13.096 | 310.1, 13.237 |
| 10 | 84.1, 12.823 | 131.0, 12.887 | 188.1, 12.976 | 262.4, 13.103 | 321.5, 13.241 |

Straight lines were put through the runs at 300, 500, 725, 950 and 1150 K. They take the two coldest runs, and further ones for as long as the framework stands, no element diffuses and the relaxed frame stays within 3 meV per atom of the coldest's (below). A line's slope is Σ (T − T̄) y / Σ (T − T̄)², where T is the temperature found and Σ (T − T̄)² = 471977 K². With y = ln V, the volume's expansion is 16.206/471977 = 34 ± 2 × 10⁻⁶/K. The same for a, b and c gives 14 ± 2, 13 ± 1 and 12 ± 1 × 10⁻⁶/K. With y the enthalpy in meV, the heat capacity is 131432/471977 = 0.2785 meV/K per atom, or 3.23 ± 0.03 k. The errors are from the blocks' errors, or from the points' scatter about the line where that is larger. These are means over that range with classical nuclei, and a classical harmonic crystal has exactly 3 k.

### Whether it survives

The last frame of each run was relaxed at 0 K, cell and all. A crystal that only vibrated returns to its starting energy, one that gathered defects ends above it, and an end below it is a lower structure or distortion that this box can hold. The framework counts as standing if the order's mean over the atoms is over 0.2 and some element's is over 0.3.

| T (K) | O order | As order | Ag order | Au order | Tl order | Mean order | Relaxed energy (meV/atom) | Relaxed V (Å³/atom) | Atoms off their sites |
| --- | --- | --- | --- | --- | --- | --- | --- | --- | --- |
| 300 | 0.97 | 0.99 | 0.97 | 0.99 | 0.98 | 0.98 | 0.0 | 12.727 | 0 |
| 500 | 0.96 | 0.98 | 0.93 | 0.98 | 0.96 | 0.96 | 0.0 | 12.728 | 0 |
| 725 | 0.93 | 0.96 | 0.86 | 0.96 | 0.94 | 0.93 | 0.0 | 12.727 | 0 |
| 950 | 0.91 | 0.95 | 0.76 | 0.96 | 0.89 | 0.91 | 0.0 | 12.726 | 0 |
| 1150 | 0.89 | 0.94 | 0.70 | 0.94 | 0.89 | 0.89 | 0.0 | 12.728 | 0 |

The framework stood for 50 ps at 300, 500, 725, 950 and 1150 K. Relaxed at 0 K, the last frame from 300, 500, 725, 950 and 1150 K returned to the starting structure. Most Ag atoms were at some time over 1 Å from their first site at 950 and 1150 K, though no D was resolved. Wide swings, groups that turn or tilt, and a few hops can each do that. No element's own diffusion was resolved while the framework stood.

### Thermal motion

The atoms' paths were followed over the last 40 ps of each run.

The mean squared displacement of O, in Å²:

| Time (ps) | 300 K | 500 K | 725 K | 950 K | 1150 K |
| --- | --- | --- | --- | --- | --- |
| 0.05 | 0.023 | 0.039 | 0.060 | 0.080 | 0.103 |
| 0.10 | 0.024 | 0.041 | 0.063 | 0.083 | 0.111 |
| 0.15 | 0.032 | 0.054 | 0.080 | 0.102 | 0.133 |
| 0.25 | 0.030 | 0.052 | 0.081 | 0.099 | 0.136 |
| 0.45 | 0.032 | 0.059 | 0.091 | 0.110 | 0.144 |
| 0.75 | 0.026 | 0.046 | 0.071 | 0.092 | 0.121 |
| 1.35 | 0.027 | 0.052 | 0.082 | 0.100 | 0.137 |
| 2.30 | 0.026 | 0.049 | 0.077 | 0.097 | 0.134 |
| 4.00 | 0.026 | 0.051 | 0.077 | 0.098 | 0.131 |
| 6.00 | 0.027 | 0.048 | 0.079 | 0.093 | 0.130 |
| 8.00 | 0.027 | 0.047 | 0.073 | 0.097 | 0.129 |
| 10.00 | 0.027 | 0.047 | 0.070 | 0.098 | 0.133 |
| 12.00 | 0.026 | 0.048 | 0.076 | 0.092 | 0.131 |
| 14.00 | 0.028 | 0.047 | 0.078 | 0.094 | 0.126 |
| 16.00 | 0.026 | 0.045 | 0.078 | 0.095 | 0.123 |

The mean squared displacement of As, in Å²:

| Time (ps) | 300 K | 500 K | 725 K | 950 K | 1150 K |
| --- | --- | --- | --- | --- | --- |
| 0.05 | 0.012 | 0.021 | 0.032 | 0.040 | 0.052 |
| 0.10 | 0.020 | 0.034 | 0.053 | 0.068 | 0.092 |
| 0.15 | 0.021 | 0.037 | 0.058 | 0.075 | 0.104 |
| 0.25 | 0.022 | 0.039 | 0.061 | 0.073 | 0.104 |
| 0.45 | 0.024 | 0.046 | 0.072 | 0.083 | 0.112 |
| 0.75 | 0.018 | 0.032 | 0.053 | 0.067 | 0.089 |
| 1.35 | 0.019 | 0.038 | 0.062 | 0.072 | 0.104 |
| 2.30 | 0.019 | 0.035 | 0.058 | 0.070 | 0.101 |
| 4.00 | 0.018 | 0.038 | 0.056 | 0.070 | 0.098 |
| 6.00 | 0.019 | 0.035 | 0.058 | 0.067 | 0.098 |
| 8.00 | 0.020 | 0.033 | 0.054 | 0.069 | 0.098 |
| 10.00 | 0.019 | 0.035 | 0.050 | 0.070 | 0.096 |
| 12.00 | 0.019 | 0.035 | 0.055 | 0.064 | 0.097 |
| 14.00 | 0.020 | 0.035 | 0.058 | 0.065 | 0.086 |
| 16.00 | 0.018 | 0.030 | 0.060 | 0.067 | 0.094 |

The mean squared displacement of Ag, in Å²:

| Time (ps) | 300 K | 500 K | 725 K | 950 K | 1150 K |
| --- | --- | --- | --- | --- | --- |
| 0.05 | 0.016 | 0.028 | 0.041 | 0.048 | 0.063 |
| 0.10 | 0.051 | 0.090 | 0.133 | 0.155 | 0.207 |
| 0.15 | 0.085 | 0.155 | 0.234 | 0.273 | 0.370 |
| 0.25 | 0.133 | 0.251 | 0.412 | 0.488 | 0.676 |
| 0.45 | 0.132 | 0.316 | 0.641 | 0.812 | 1.184 |
| 0.75 | 0.058 | 0.191 | 0.548 | 0.840 | 1.357 |
| 1.35 | 0.090 | 0.252 | 0.567 | 0.805 | 1.278 |
| 2.30 | 0.080 | 0.225 | 0.522 | 0.716 | 1.437 |
| 4.00 | 0.098 | 0.239 | 0.515 | 0.741 | 1.604 |
| 6.00 | 0.098 | 0.243 | 0.490 | 0.798 | 1.458 |
| 8.00 | 0.096 | 0.235 | 0.465 | 0.772 | 1.373 |
| 10.00 | 0.100 | 0.213 | 0.506 | 0.764 | 1.590 |
| 12.00 | 0.078 | 0.227 | 0.501 | 0.843 | 1.536 |
| 14.00 | 0.105 | 0.254 | 0.500 | 0.731 | 1.709 |
| 16.00 | 0.107 | 0.254 | 0.520 | 0.784 | 1.632 |

The mean squared displacement of Au, in Å²:

| Time (ps) | 300 K | 500 K | 725 K | 950 K | 1150 K |
| --- | --- | --- | --- | --- | --- |
| 0.05 | 0.009 | 0.015 | 0.022 | 0.026 | 0.035 |
| 0.10 | 0.028 | 0.048 | 0.070 | 0.084 | 0.112 |
| 0.15 | 0.046 | 0.078 | 0.116 | 0.139 | 0.189 |
| 0.25 | 0.054 | 0.089 | 0.145 | 0.175 | 0.250 |
| 0.45 | 0.036 | 0.062 | 0.099 | 0.121 | 0.170 |
| 0.75 | 0.031 | 0.057 | 0.100 | 0.127 | 0.182 |
| 1.35 | 0.032 | 0.061 | 0.104 | 0.131 | 0.181 |
| 2.30 | 0.033 | 0.057 | 0.094 | 0.118 | 0.172 |
| 4.00 | 0.034 | 0.059 | 0.097 | 0.122 | 0.179 |
| 6.00 | 0.044 | 0.061 | 0.095 | 0.118 | 0.178 |
| 8.00 | 0.032 | 0.061 | 0.092 | 0.121 | 0.174 |
| 10.00 | 0.037 | 0.058 | 0.097 | 0.121 | 0.174 |
| 12.00 | 0.038 | 0.060 | 0.103 | 0.125 | 0.186 |
| 14.00 | 0.039 | 0.059 | 0.100 | 0.130 | 0.176 |
| 16.00 | 0.036 | 0.065 | 0.095 | 0.119 | 0.179 |

The mean squared displacement of Tl, in Å²:

| Time (ps) | 300 K | 500 K | 725 K | 950 K | 1150 K |
| --- | --- | --- | --- | --- | --- |
| 0.05 | 0.009 | 0.015 | 0.024 | 0.027 | 0.035 |
| 0.10 | 0.034 | 0.056 | 0.086 | 0.098 | 0.127 |
| 0.15 | 0.068 | 0.109 | 0.170 | 0.194 | 0.248 |
| 0.25 | 0.127 | 0.202 | 0.323 | 0.365 | 0.464 |
| 0.45 | 0.110 | 0.174 | 0.322 | 0.362 | 0.482 |
| 0.75 | 0.054 | 0.098 | 0.177 | 0.230 | 0.371 |
| 1.35 | 0.090 | 0.143 | 0.257 | 0.298 | 0.415 |
| 2.30 | 0.073 | 0.136 | 0.253 | 0.287 | 0.408 |
| 4.00 | 0.076 | 0.126 | 0.221 | 0.271 | 0.421 |
| 6.00 | 0.097 | 0.142 | 0.223 | 0.268 | 0.434 |
| 8.00 | 0.072 | 0.138 | 0.259 | 0.277 | 0.400 |
| 10.00 | 0.099 | 0.139 | 0.239 | 0.280 | 0.375 |
| 12.00 | 0.070 | 0.138 | 0.245 | 0.271 | 0.413 |
| 14.00 | 0.084 | 0.128 | 0.231 | 0.255 | 0.453 |
| 16.00 | 0.075 | 0.133 | 0.229 | 0.236 | 0.405 |

U is the variance of an atom's position along one direction, for the atoms that kept to one site, with their mean position over each picosecond within 1 Å of it, and B = 8π²U is the thermal factor that diffraction would measure. Their errors are from the scatter among copies of one site, and from how far the run was off its temperature, and are doubled, since the copies don't move independently. The counts and the furthest move compare an atom's mean position in the last picosecond with that in the first, so they leave out vibration and fast turning. D is a sixth of the slope of the mean squared displacement, between a tenth and four tenths of the run. It is resolved if it's over three times its error, from resampling the atoms, and ten atoms went beyond 2 Å, or if it's over twice its error and five went beyond 6 Å. The element then diffuses if two went beyond 6 Å, and otherwise D is an upper limit. Short of that, it changes place if any atom went beyond 2 Å, and strays if over a quarter of its atoms didn't keep to one site. Otherwise it vibrates, off its site if half its atoms ended over 0.5 Å from any.

| T (K) | Element | Atoms | Kept one site | Median from a site (Å) | U (Å²) | B (Å²) | Over 2 Å | Over 6 Å | Furthest (Å) | D (cm²/s) | Verdict |
| --- | --- | --- | --- | --- | --- | --- | --- | --- | --- | --- | --- |
| 300 | O | 144 | 144 | 0.01 | 0.0044 ± 0.0001 | 0.35 ± 0.01 | 0 | 0 | 0.0 | not resolved | vibrates |
| 300 | As | 48 | 48 | 0.01 | 0.0031 ± 0.0001 | 0.25 ± 0.01 | 0 | 0 | 0.0 | not resolved | vibrates |
| 300 | Ag | 16 | 16 | 0.03 | 0.0157 ± 0.0012 | 1.24 ± 0.10 | 0 | 0 | 0.1 | not resolved | vibrates |
| 300 | Au | 16 | 16 | 0.01 | 0.0060 ± 0.0003 | 0.47 ± 0.02 | 0 | 0 | 0.0 | not resolved | vibrates |
| 300 | Tl | 16 | 16 | 0.03 | 0.0135 ± 0.0008 | 1.07 ± 0.06 | 0 | 0 | 0.1 | not resolved | vibrates |
| 500 | O | 144 | 144 | 0.02 | 0.0080 ± 0.0001 | 0.63 ± 0.01 | 0 | 0 | 0.1 | not resolved | vibrates |
| 500 | As | 48 | 48 | 0.02 | 0.0057 ± 0.0001 | 0.45 ± 0.01 | 0 | 0 | 0.0 | not resolved | vibrates |
| 500 | Ag | 16 | 14 | 0.05 | 0.0367 ± 0.0048 | 2.90 ± 0.38 | 0 | 0 | 0.4 | not resolved | vibrates |
| 500 | Au | 16 | 16 | 0.02 | 0.0102 ± 0.0003 | 0.80 ± 0.02 | 0 | 0 | 0.1 | not resolved | vibrates |
| 500 | Tl | 16 | 16 | 0.04 | 0.0221 ± 0.0009 | 1.74 ± 0.07 | 0 | 0 | 0.2 | not resolved | vibrates |
| 725 | O | 144 | 144 | 0.03 | 0.0125 ± 0.0001 | 0.99 ± 0.01 | 0 | 0 | 0.1 | not resolved | vibrates |
| 725 | As | 48 | 48 | 0.02 | 0.0091 ± 0.0001 | 0.72 ± 0.01 | 0 | 0 | 0.1 | not resolved | vibrates |
| 725 | Ag | 16 | 8 | 0.08 | 0.0692 ± 0.0120 | 5.46 ± 0.95 | 0 | 0 | 0.5 | not resolved | strays |
| 725 | Au | 16 | 16 | 0.03 | 0.0165 ± 0.0005 | 1.30 ± 0.04 | 0 | 0 | 0.1 | not resolved | vibrates |
| 725 | Tl | 16 | 16 | 0.07 | 0.0387 ± 0.0029 | 3.05 ± 0.23 | 0 | 0 | 0.3 | not resolved | vibrates |
| 950 | O | 144 | 144 | 0.04 | 0.0158 ± 0.0002 | 1.25 ± 0.01 | 0 | 0 | 0.1 | not resolved | vibrates |
| 950 | As | 48 | 48 | 0.03 | 0.0113 ± 0.0002 | 0.89 ± 0.01 | 0 | 0 | 0.1 | not resolved | vibrates |
| 950 | Ag | 16 | 6 | 0.09 | 0.1019 ± 0.0203 | 8.04 ± 1.61 | 0 | 0 | 1.3 | not resolved | strays |
| 950 | Au | 16 | 16 | 0.04 | 0.0201 ± 0.0008 | 1.59 ± 0.07 | 0 | 0 | 0.2 | not resolved | vibrates |
| 950 | Tl | 16 | 16 | 0.09 | 0.0457 ± 0.0032 | 3.61 ± 0.25 | 0 | 0 | 0.6 | not resolved | vibrates |
| 1150 | O | 144 | 144 | 0.04 | 0.0215 ± 0.0004 | 1.70 ± 0.03 | 0 | 0 | 0.1 | not resolved | vibrates |
| 1150 | As | 48 | 48 | 0.03 | 0.0158 ± 0.0004 | 1.25 ± 0.03 | 0 | 0 | 0.1 | not resolved | vibrates |
| 1150 | Ag | 16 | 1 | 0.16 | none | none | 1 | 0 | 2.1 | not resolved | changes place |
| 1150 | Au | 16 | 16 | 0.04 | 0.0289 ± 0.0014 | 2.28 ± 0.11 | 0 | 0 | 0.2 | not resolved | vibrates |
| 1150 | Tl | 16 | 14 | 0.08 | 0.0621 ± 0.0044 | 4.91 ± 0.34 | 0 | 0 | 0.7 | not resolved | vibrates |

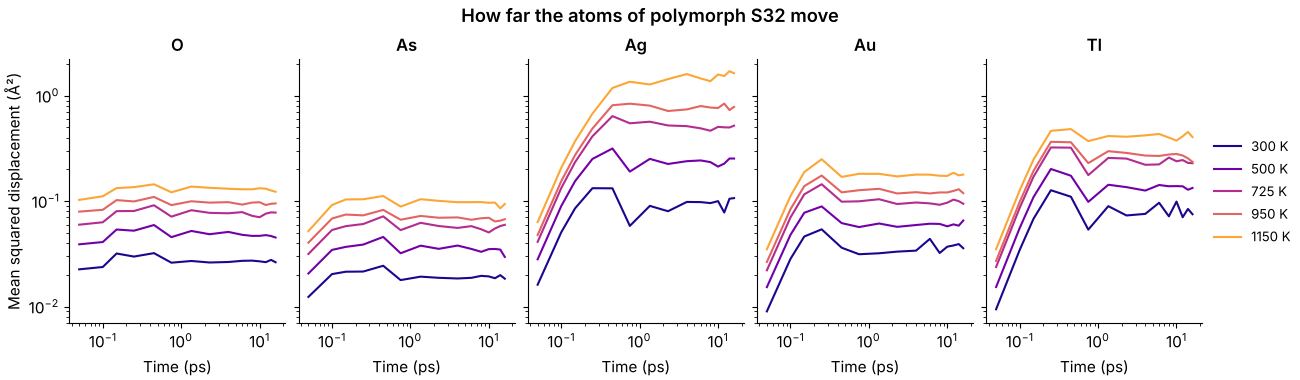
Each element's mean squared displacement against time in polymorph S32, with no defects put in. A level line is bounded motion, such as vibration or a group's turning, and one that keeps rising is hopping, diffusion or the sliding of layers or chains.

### Radial distributions

g(r) is the density of one element's atoms at a distance r from another's, over their mean density. It was gathered in the mean cell in steps of 0.05 Å, and is printed in steps of 0.1 Å from the first that isn't empty.

At 300 K:

| r (Å) | O–O | O–As | O–Ag | O–Au | O–Tl | As–As | As–Ag | As–Au | As–Tl | Ag–Ag | Ag–Au | Ag–Tl | Au–Au | Au–Tl | Tl–Tl |
| --- | --- | --- | --- | --- | --- | --- | --- | --- | --- | --- | --- | --- | --- | --- | --- |
| 1.65 | 0 | 0.02 | 0 | 0 | 0 | 0 | 0 | 0 | 0 | 0 | 0 | 0 | 0 | 0 | 0 |
| 1.75 | 0 | 8.94 | 0 | 0 | 0 | 0 | 0 | 0 | 0 | 0 | 0 | 0 | 0 | 0 | 0 |
| 1.85 | 0 | 18.00 | 0 | 0 | 0 | 0 | 0 | 0 | 0 | 0 | 0 | 0 | 0 | 0 | 0 |
| 1.95 | 0 | 3.28 | 0.01 | 1.95 | 0 | 0 | 0 | 0 | 0 | 0 | 0 | 0 | 0 | 0 | 0 |
| 2.05 | 0 | 0.14 | 1.86 | 5.70 | 0 | 0 | 0 | 0 | 0 | 0 | 0 | 0 | 0 | 0 | 0 |
| 2.15 | 0 | 0 | 4.66 | 0.58 | 0 | 0 | 0 | 0 | 0 | 0 | 0 | 0 | 0 | 0 | 0 |
| 2.25 | 0.42 | 0 | 0.92 | 0 | 0 | 0 | 0 | 0 | 0 | 0 | 0 | 0 | 0 | 0 | 0 |
| 2.35 | 2.24 | 0 | 0 | 0 | 0.05 | 0 | 0 | 0 | 0 | 0 | 0 | 0 | 0 | 0 | 0 |
| 2.45 | 0.64 | 0 | 0 | 0 | 0.62 | 0 | 0 | 0 | 0 | 0 | 0 | 0 | 0 | 0 | 0 |
| 2.55 | 2.89 | 0 | 0 | 0 | 1.66 | 0 | 0 | 0 | 0 | 0 | 0 | 0 | 0 | 0 | 0 |
| 2.65 | 5.95 | 0 | 0 | 0 | 2.81 | 0.39 | 0 | 0 | 0 | 0 | 0.46 | 0.03 | 0 | 0 | 0 |
| 2.75 | 3.69 | 0 | 0 | 0 | 3.02 | 7.19 | 0 | 0 | 0 | 0 | 4.17 | 0.68 | 0 | 0 | 0 |
| 2.85 | 1.28 | 0 | 0 | 0 | 2.74 | 10.65 | 0 | 0 | 0 | 0 | 10.99 | 3.38 | 0.19 | 0.05 | 0 |
| 2.95 | 0.24 | 0 | 0.07 | 0.02 | 1.68 | 1.09 | 0 | 0 | 0 | 0 | 11.44 | 5.56 | 1.35 | 0.66 | 0 |
| 3.05 | 0.33 | 0 | 0.27 | 0.14 | 0.69 | 0 | 0 | 0 | 0 | 0 | 6.55 | 4.51 | 4.28 | 3.63 | 0 |
| 3.15 | 0.96 | 0 | 0.83 | 0.87 | 0.14 | 0 | 0.01 | 0 | 0 | 0 | 1.59 | 2.11 | 4.40 | 7.88 | 0 |
| 3.25 | 1.24 | 0.01 | 1.98 | 1.99 | 0.10 | 0 | 0.07 | 0.16 | 0 | 0 | 0.40 | 0.60 | 3.68 | 8.06 | 0 |
| 3.35 | 0.60 | 0.37 | 3.26 | 2.61 | 0.40 | 0 | 2.03 | 2.42 | 0 | 0 | 0.14 | 0.19 | 1.41 | 5.68 | 0.07 |
| 3.45 | 0.18 | 2.60 | 3.34 | 2.80 | 0.78 | 0 | 6.03 | 6.25 | 0.10 | 0 | 0.02 | 0.03 | 0.16 | 2.58 | 0.42 |
| 3.55 | 0.69 | 3.86 | 2.36 | 2.78 | 1.04 | 0 | 6.26 | 5.91 | 0.62 | 0 | 0.01 | 0.02 | 0 | 0.53 | 1.15 |
| 3.65 | 1.24 | 1.26 | 1.67 | 2.20 | 1.07 | 0 | 1.96 | 1.85 | 2.08 | 0 | 0 | 0.01 | 0 | 0.09 | 2.32 |
| 3.75 | 0.53 | 0.10 | 1.36 | 1.89 | 0.86 | 0 | 0.26 | 0.13 | 2.73 | 0 | 0 | 0.07 | 0 | 0.05 | 2.53 |
| 3.85 | 0.04 | 0 | 0.95 | 1.01 | 0.89 | 0 | 0.01 | 0 | 3.19 | 0 | 0 | 0.45 | 0 | 0 | 2.36 |
| 3.95 | 0.06 | 0 | 0.50 | 0.27 | 0.98 | 0 | 0 | 0 | 4.67 | 0 | 0 | 0.95 | 0 | 0 | 1.38 |
| 4.05 | 0.26 | 0.07 | 0.13 | 0.04 | 0.84 | 0 | 0 | 0 | 5.54 | 0 | 0 | 2.33 | 0 | 0 | 0.49 |
| 4.15 | 0.46 | 1.28 | 0.10 | 0.26 | 0.78 | 0 | 0.05 | 0 | 3.92 | 0 | 0 | 3.28 | 0 | 0 | 0.07 |
| 4.25 | 0.62 | 3.08 | 0.66 | 1.07 | 1.21 | 0 | 0.30 | 0.10 | 2.13 | 0.08 | 0 | 3.20 | 0 | 0 | 0.04 |
| 4.35 | 0.39 | 1.17 | 1.08 | 0.76 | 1.59 | 0 | 1.16 | 0.83 | 1.47 | 0.28 | 0 | 2.85 | 0 | 0 | 0 |
| 4.45 | 0.14 | 0.40 | 1.07 | 1.20 | 1.71 | 0 | 2.38 | 2.19 | 1.54 | 0.35 | 0 | 2.03 | 0 | 0 | 0 |
| 4.55 | 0.34 | 1.29 | 1.27 | 1.47 | 1.58 | 0 | 3.05 | 2.91 | 1.50 | 1.15 | 0 | 1.24 | 0 | 0 | 0 |
| 4.65 | 1.19 | 1.92 | 0.76 | 0.42 | 1.52 | 0.06 | 2.04 | 2.45 | 0.95 | 1.98 | 0 | 0.36 | 0 | 0 | 0 |
| 4.75 | 2.43 | 1.01 | 0.20 | 0.03 | 1.41 | 1.85 | 0.76 | 1.17 | 0.35 | 3.31 | 0 | 0.13 | 0 | 0 | 0 |
| 4.85 | 3.41 | 0.18 | 0.11 | 0.05 | 1.50 | 6.28 | 0.21 | 0.16 | 0.24 | 3.76 | 0 | 0.02 | 0 | 0 | 0 |
| 4.95 | 2.46 | 0.01 | 0.42 | 0.41 | 1.66 | 4.11 | 0.23 | 0.24 | 0.49 | 3.40 | 0 | 0.01 | 0.03 | 0 | 0.02 |
| 5.05 | 1.45 | 0 | 1.29 | 1.31 | 1.58 | 0.57 | 0.93 | 1.05 | 0.83 | 2.69 | 0.02 | 0 | 0.31 | 0 | 0.07 |
| 5.15 | 1.21 | 0.04 | 2.10 | 1.87 | 1.58 | 0.01 | 2.15 | 2.05 | 1.05 | 1.61 | 0.12 | 0 | 1.07 | 0 | 0.19 |
| 5.25 | 0.92 | 0.30 | 2.26 | 2.11 | 1.35 | 0 | 3.44 | 2.64 | 0.82 | 0.56 | 0.46 | 0 | 1.72 | 0.02 | 0.62 |
| 5.35 | 0.46 | 0.74 | 1.93 | 1.85 | 0.87 | 0 | 3.71 | 3.83 | 0.49 | 0.16 | 1.27 | 0 | 1.66 | 0.21 | 1.19 |
| 5.45 | 0.13 | 1.11 | 1.59 | 1.62 | 0.38 | 0.29 | 2.52 | 3.02 | 0.54 | 0.04 | 2.46 | 0 | 0.62 | 0.79 | 2.10 |
| 5.55 | 0.02 | 1.08 | 1.19 | 1.48 | 0.20 | 1.51 | 1.13 | 1.31 | 1.00 | 0.02 | 2.68 | 0.01 | 0.09 | 1.63 | 2.28 |
| 5.65 | 0.12 | 1.37 | 1.10 | 1.08 | 0.49 | 2.04 | 0.30 | 0.26 | 0.96 | 0 | 1.82 | 0.17 | 0 | 2.78 | 1.92 |
| 5.75 | 0.59 | 1.34 | 1.28 | 1.23 | 0.89 | 0.87 | 0.04 | 0.02 | 0.59 | 0 | 0.85 | 0.42 | 0 | 2.56 | 1.00 |
| 5.85 | 1.20 | 0.85 | 1.58 | 1.94 | 1.05 | 0.11 | 0.01 | 0 | 0.11 | 0 | 0.29 | 0.98 | 0 | 1.88 | 0.45 |
| 5.95 | 0.89 | 1.47 | 1.99 | 2.38 | 0.98 | 0 | 0 | 0 | 0.06 | 0 | 0.04 | 1.72 | 0 | 1.91 | 0.16 |

At 500 K:

| r (Å) | O–O | O–As | O–Ag | O–Au | O–Tl | As–As | As–Ag | As–Au | As–Tl | Ag–Ag | Ag–Au | Ag–Tl | Au–Au | Au–Tl | Tl–Tl |
| --- | --- | --- | --- | --- | --- | --- | --- | --- | --- | --- | --- | --- | --- | --- | --- |
| 1.65 | 0 | 0.19 | 0 | 0 | 0 | 0 | 0 | 0 | 0 | 0 | 0 | 0 | 0 | 0 | 0 |
| 1.75 | 0 | 9.32 | 0 | 0 | 0 | 0 | 0 | 0 | 0 | 0 | 0 | 0 | 0 | 0 | 0 |
| 1.85 | 0 | 16.12 | 0 | 0.04 | 0 | 0 | 0 | 0 | 0 | 0 | 0 | 0 | 0 | 0 | 0 |
| 1.95 | 0 | 4.32 | 0.07 | 2.08 | 0 | 0 | 0 | 0 | 0 | 0 | 0 | 0 | 0 | 0 | 0 |
| 2.05 | 0 | 0.44 | 1.83 | 5.09 | 0 | 0 | 0 | 0 | 0 | 0 | 0 | 0 | 0 | 0 | 0 |
| 2.15 | 0.01 | 0.04 | 3.67 | 1.00 | 0 | 0 | 0 | 0 | 0 | 0 | 0 | 0 | 0 | 0 | 0 |
| 2.25 | 0.53 | 0 | 1.53 | 0.03 | 0.01 | 0 | 0 | 0 | 0 | 0 | 0 | 0 | 0 | 0 | 0 |
| 2.35 | 1.96 | 0 | 0.20 | 0 | 0.20 | 0 | 0 | 0 | 0 | 0 | 0 | 0 | 0 | 0 | 0 |
| 2.45 | 1.15 | 0 | 0.07 | 0 | 0.82 | 0 | 0 | 0 | 0 | 0 | 0.03 | 0 | 0 | 0 | 0 |
| 2.55 | 2.90 | 0 | 0.04 | 0 | 1.78 | 0 | 0 | 0 | 0 | 0 | 0.09 | 0.15 | 0 | 0 | 0 |
| 2.65 | 5.11 | 0 | 0.07 | 0 | 2.51 | 0.66 | 0 | 0 | 0 | 0 | 1.68 | 0.49 | 0 | 0.03 | 0 |
| 2.75 | 3.76 | 0 | 0.10 | 0 | 2.66 | 6.65 | 0 | 0 | 0 | 0 | 4.79 | 1.72 | 0.15 | 0.05 | 0 |
| 2.85 | 1.54 | 0 | 0.13 | 0.01 | 2.44 | 9.93 | 0 | 0 | 0 | 0 | 9.64 | 3.19 | 0.70 | 0.40 | 0 |
| 2.95 | 0.47 | 0 | 0.29 | 0.07 | 1.60 | 2.06 | 0 | 0 | 0 | 0 | 7.85 | 4.56 | 1.81 | 1.69 | 0 |
| 3.05 | 0.43 | 0 | 0.58 | 0.34 | 0.94 | 0.04 | 0.03 | 0 | 0 | 0.04 | 5.16 | 3.35 | 3.66 | 4.06 | 0 |
| 3.15 | 0.86 | 0 | 1.09 | 0.92 | 0.46 | 0 | 0.12 | 0.03 | 0 | 0 | 3.06 | 2.14 | 4.31 | 6.74 | 0 |
| 3.25 | 1.01 | 0.05 | 1.73 | 1.68 | 0.25 | 0 | 0.74 | 0.46 | 0 | 0.04 | 1.42 | 1.16 | 2.67 | 6.31 | 0.04 |
| 3.35 | 0.65 | 0.62 | 2.43 | 2.47 | 0.50 | 0 | 2.32 | 2.71 | 0.04 | 0.07 | 0.72 | 0.52 | 1.58 | 4.99 | 0.14 |
| 3.45 | 0.34 | 2.34 | 2.67 | 2.86 | 0.78 | 0 | 4.67 | 5.19 | 0.25 | 0.10 | 0.39 | 0.26 | 0.55 | 2.79 | 0.68 |
| 3.55 | 0.70 | 3.26 | 2.36 | 2.68 | 0.95 | 0 | 4.84 | 5.55 | 0.81 | 0 | 0.14 | 0.17 | 0.12 | 1.49 | 1.62 |
| 3.65 | 1.09 | 1.63 | 1.86 | 2.26 | 0.90 | 0 | 2.59 | 2.31 | 1.72 | 0.06 | 0.10 | 0.27 | 0.03 | 0.55 | 2.03 |
| 3.75 | 0.59 | 0.30 | 1.38 | 1.72 | 0.88 | 0 | 0.93 | 0.47 | 2.76 | 0.08 | 0.05 | 0.44 | 0 | 0.19 | 2.24 |
| 3.85 | 0.12 | 0.02 | 0.90 | 1.08 | 0.89 | 0 | 0.30 | 0.04 | 3.60 | 0.15 | 0.08 | 0.86 | 0 | 0 | 1.85 |
| 3.95 | 0.09 | 0.01 | 0.64 | 0.46 | 0.88 | 0 | 0.11 | 0.01 | 4.64 | 0.17 | 0.05 | 1.33 | 0 | 0 | 1.09 |
| 4.05 | 0.27 | 0.18 | 0.34 | 0.11 | 0.94 | 0 | 0.18 | 0 | 4.67 | 0.26 | 0.04 | 1.91 | 0 | 0 | 0.73 |
| 4.15 | 0.42 | 1.30 | 0.23 | 0.36 | 1.01 | 0 | 0.36 | 0.05 | 3.71 | 0.20 | 0 | 2.46 | 0 | 0 | 0.47 |
| 4.25 | 0.52 | 2.52 | 0.69 | 0.89 | 1.14 | 0 | 0.63 | 0.26 | 2.45 | 0.41 | 0 | 2.48 | 0 | 0 | 0.02 |
| 4.35 | 0.40 | 1.47 | 1.11 | 0.91 | 1.43 | 0 | 1.28 | 0.92 | 1.68 | 0.43 | 0.01 | 2.12 | 0 | 0 | 0.02 |
| 4.45 | 0.25 | 0.67 | 1.07 | 1.07 | 1.60 | 0 | 1.85 | 1.92 | 1.38 | 0.83 | 0.03 | 1.66 | 0 | 0 | 0 |
| 4.55 | 0.47 | 1.17 | 0.98 | 1.17 | 1.56 | 0 | 2.02 | 2.56 | 1.28 | 1.34 | 0.03 | 1.37 | 0 | 0 | 0 |
| 4.65 | 1.20 | 1.61 | 0.84 | 0.64 | 1.56 | 0.19 | 1.73 | 2.38 | 1.06 | 1.69 | 0.04 | 0.78 | 0 | 0 | 0 |
| 4.75 | 2.30 | 1.07 | 0.48 | 0.19 | 1.58 | 2.04 | 1.19 | 1.29 | 0.67 | 2.30 | 0.02 | 0.42 | 0 | 0 | 0 |
| 4.85 | 3.00 | 0.36 | 0.46 | 0.17 | 1.49 | 5.25 | 0.75 | 0.47 | 0.49 | 2.16 | 0.07 | 0.15 | 0.03 | 0 | 0.05 |
| 4.95 | 2.48 | 0.06 | 0.67 | 0.53 | 1.50 | 4.16 | 0.61 | 0.43 | 0.52 | 2.48 | 0.13 | 0.13 | 0.20 | 0 | 0.06 |
| 5.05 | 1.65 | 0.02 | 1.25 | 1.17 | 1.61 | 1.18 | 1.18 | 0.98 | 0.65 | 2.46 | 0.25 | 0.12 | 0.33 | 0.01 | 0.18 |
| 5.15 | 1.20 | 0.08 | 1.68 | 1.69 | 1.45 | 0.08 | 2.08 | 1.88 | 0.79 | 1.54 | 0.37 | 0.03 | 0.90 | 0.02 | 0.55 |
| 5.25 | 0.93 | 0.30 | 1.88 | 1.94 | 1.29 | 0 | 2.89 | 2.86 | 0.76 | 1.06 | 0.74 | 0.05 | 1.41 | 0.13 | 0.57 |
| 5.35 | 0.51 | 0.70 | 1.79 | 1.88 | 0.94 | 0.04 | 2.78 | 3.28 | 0.74 | 0.71 | 1.37 | 0.03 | 1.29 | 0.45 | 1.10 |
| 5.45 | 0.21 | 0.98 | 1.52 | 1.68 | 0.54 | 0.35 | 2.26 | 2.78 | 0.69 | 0.49 | 1.65 | 0.05 | 0.83 | 0.85 | 1.55 |
| 5.55 | 0.08 | 1.13 | 1.40 | 1.45 | 0.40 | 1.32 | 1.46 | 1.52 | 0.87 | 0.21 | 1.86 | 0.17 | 0.34 | 1.55 | 1.80 |
| 5.65 | 0.18 | 1.30 | 1.34 | 1.22 | 0.54 | 1.85 | 0.71 | 0.57 | 0.78 | 0.18 | 1.60 | 0.41 | 0.16 | 1.99 | 1.46 |
| 5.75 | 0.57 | 1.27 | 1.42 | 1.45 | 0.82 | 1.03 | 0.29 | 0.12 | 0.60 | 0.07 | 1.12 | 0.69 | 0 | 2.48 | 1.39 |
| 5.85 | 1.00 | 1.04 | 1.51 | 1.78 | 0.90 | 0.23 | 0.14 | 0.01 | 0.30 | 0 | 0.57 | 1.07 | 0 | 2.20 | 0.73 |
| 5.95 | 0.88 | 1.40 | 1.75 | 2.13 | 0.94 | 0.03 | 0.08 | 0 | 0.21 | 0.03 | 0.21 | 1.34 | 0 | 2.23 | 0.49 |

At 725 K:

| r (Å) | O–O | O–As | O–Ag | O–Au | O–Tl | As–As | As–Ag | As–Au | As–Tl | Ag–Ag | Ag–Au | Ag–Tl | Au–Au | Au–Tl | Tl–Tl |
| --- | --- | --- | --- | --- | --- | --- | --- | --- | --- | --- | --- | --- | --- | --- | --- |
| 1.65 | 0 | 0.52 | 0 | 0 | 0 | 0 | 0 | 0 | 0 | 0 | 0 | 0 | 0 | 0 | 0 |
| 1.75 | 0 | 9.21 | 0 | 0 | 0 | 0 | 0 | 0 | 0 | 0 | 0 | 0 | 0 | 0 | 0 |
| 1.85 | 0 | 14.54 | 0.01 | 0.09 | 0 | 0 | 0 | 0 | 0 | 0 | 0 | 0 | 0 | 0 | 0 |
| 1.95 | 0 | 5.11 | 0.17 | 2.06 | 0 | 0 | 0 | 0 | 0 | 0 | 0 | 0 | 0 | 0 | 0 |
| 2.05 | 0 | 0.95 | 1.62 | 4.46 | 0 | 0 | 0 | 0 | 0 | 0 | 0 | 0 | 0 | 0 | 0 |
| 2.15 | 0.02 | 0.14 | 2.79 | 1.46 | 0 | 0 | 0 | 0 | 0 | 0 | 0 | 0 | 0 | 0 | 0 |
| 2.25 | 0.62 | 0.01 | 1.78 | 0.15 | 0.06 | 0 | 0 | 0 | 0 | 0 | 0 | 0 | 0 | 0 | 0 |
| 2.35 | 1.64 | 0 | 0.63 | 0.01 | 0.36 | 0 | 0 | 0 | 0 | 0 | 0 | 0 | 0 | 0 | 0 |
| 2.45 | 1.60 | 0 | 0.28 | 0 | 0.99 | 0 | 0 | 0 | 0 | 0 | 0 | 0 | 0 | 0 | 0 |
| 2.55 | 2.92 | 0 | 0.19 | 0 | 1.71 | 0.01 | 0 | 0 | 0 | 0 | 0.59 | 0.30 | 0 | 0 | 0 |
| 2.65 | 4.38 | 0 | 0.15 | 0 | 2.31 | 0.93 | 0 | 0 | 0 | 0 | 2.53 | 1.26 | 0.22 | 0.05 | 0 |
| 2.75 | 3.63 | 0 | 0.22 | 0 | 2.41 | 5.87 | 0 | 0 | 0 | 0 | 5.28 | 1.97 | 0.40 | 0.28 | 0 |
| 2.85 | 1.86 | 0 | 0.35 | 0.04 | 2.09 | 9.09 | 0.01 | 0 | 0 | 0.05 | 7.54 | 3.30 | 1.57 | 0.83 | 0 |
| 2.95 | 0.77 | 0 | 0.45 | 0.16 | 1.61 | 3.17 | 0.02 | 0 | 0 | 0.04 | 5.86 | 4.02 | 2.67 | 2.12 | 0 |
| 3.05 | 0.55 | 0 | 0.83 | 0.42 | 1.08 | 0.29 | 0.14 | 0 | 0 | 0.12 | 4.97 | 3.03 | 3.34 | 3.98 | 0 |
| 3.15 | 0.71 | 0.01 | 1.06 | 0.99 | 0.69 | 0.01 | 0.41 | 0.07 | 0 | 0.04 | 3.23 | 1.90 | 3.14 | 4.73 | 0.08 |
| 3.25 | 0.82 | 0.15 | 1.67 | 1.61 | 0.53 | 0 | 1.16 | 0.67 | 0 | 0.11 | 1.89 | 1.38 | 2.10 | 4.64 | 0.11 |
| 3.35 | 0.67 | 0.74 | 1.96 | 2.20 | 0.58 | 0 | 2.38 | 2.49 | 0.08 | 0.07 | 0.97 | 0.87 | 1.21 | 4.57 | 0.21 |
| 3.45 | 0.51 | 2.03 | 2.20 | 2.65 | 0.69 | 0 | 3.77 | 4.66 | 0.35 | 0.19 | 0.74 | 0.62 | 0.85 | 3.39 | 0.52 |
| 3.55 | 0.73 | 2.69 | 1.96 | 2.63 | 0.84 | 0 | 3.82 | 4.89 | 0.81 | 0.28 | 0.29 | 0.46 | 0.46 | 2.18 | 1.38 |
| 3.65 | 0.97 | 1.82 | 1.68 | 2.33 | 0.87 | 0 | 2.52 | 2.75 | 1.71 | 0.12 | 0.35 | 0.58 | 0.06 | 1.24 | 1.86 |
| 3.75 | 0.62 | 0.65 | 1.31 | 1.71 | 0.85 | 0 | 1.34 | 0.98 | 2.71 | 0.33 | 0.22 | 0.59 | 0 | 0.65 | 1.66 |
| 3.85 | 0.24 | 0.13 | 1.01 | 1.08 | 0.86 | 0 | 0.66 | 0.21 | 3.76 | 0.21 | 0.10 | 1.30 | 0 | 0.22 | 1.54 |
| 3.95 | 0.15 | 0.03 | 0.74 | 0.57 | 0.92 | 0 | 0.46 | 0.03 | 4.21 | 0.30 | 0.06 | 1.09 | 0 | 0.10 | 1.09 |
| 4.05 | 0.26 | 0.30 | 0.50 | 0.28 | 0.96 | 0 | 0.46 | 0.04 | 4.22 | 0.45 | 0.13 | 1.55 | 0 | 0.01 | 0.88 |
| 4.15 | 0.39 | 1.22 | 0.52 | 0.36 | 1.08 | 0 | 0.54 | 0.13 | 3.61 | 0.52 | 0.08 | 1.88 | 0 | 0 | 0.74 |
| 4.25 | 0.45 | 2.08 | 0.80 | 0.81 | 1.21 | 0 | 0.80 | 0.45 | 2.73 | 0.43 | 0.04 | 1.80 | 0 | 0 | 0.37 |
| 4.35 | 0.40 | 1.63 | 1.04 | 0.96 | 1.43 | 0 | 1.12 | 0.95 | 1.91 | 0.65 | 0.02 | 1.72 | 0 | 0 | 0.19 |
| 4.45 | 0.37 | 0.95 | 1.08 | 1.06 | 1.48 | 0 | 1.45 | 1.84 | 1.47 | 0.96 | 0.09 | 1.37 | 0 | 0 | 0.08 |
| 4.55 | 0.61 | 1.07 | 1.06 | 1.00 | 1.57 | 0.03 | 1.59 | 2.21 | 1.24 | 1.26 | 0.06 | 1.12 | 0 | 0 | 0.02 |
| 4.65 | 1.18 | 1.29 | 0.78 | 0.73 | 1.53 | 0.35 | 1.59 | 2.02 | 1.03 | 1.36 | 0.08 | 0.90 | 0 | 0.01 | 0.05 |
| 4.75 | 2.03 | 1.06 | 0.74 | 0.38 | 1.48 | 2.02 | 1.29 | 1.42 | 0.94 | 1.46 | 0.12 | 0.63 | 0.05 | 0 | 0.03 |
| 4.85 | 2.66 | 0.58 | 0.71 | 0.32 | 1.52 | 4.19 | 1.06 | 0.76 | 0.68 | 1.60 | 0.18 | 0.36 | 0.05 | 0 | 0.07 |
| 4.95 | 2.47 | 0.19 | 0.88 | 0.58 | 1.50 | 4.10 | 1.07 | 0.63 | 0.56 | 1.83 | 0.22 | 0.26 | 0.13 | 0.03 | 0.24 |
| 5.05 | 1.80 | 0.07 | 1.15 | 1.06 | 1.47 | 1.81 | 1.37 | 1.02 | 0.63 | 1.87 | 0.40 | 0.24 | 0.44 | 0.06 | 0.31 |
| 5.15 | 1.30 | 0.12 | 1.46 | 1.53 | 1.33 | 0.39 | 1.86 | 1.95 | 0.63 | 1.33 | 0.63 | 0.10 | 0.77 | 0.17 | 0.54 |
| 5.25 | 0.93 | 0.34 | 1.59 | 1.78 | 1.19 | 0.03 | 2.17 | 2.60 | 0.69 | 1.06 | 0.82 | 0.15 | 0.83 | 0.35 | 0.96 |
| 5.35 | 0.59 | 0.63 | 1.56 | 1.74 | 1.01 | 0.06 | 2.28 | 2.84 | 0.68 | 0.95 | 0.97 | 0.12 | 1.13 | 0.52 | 1.12 |
| 5.45 | 0.30 | 0.90 | 1.57 | 1.61 | 0.76 | 0.39 | 2.01 | 2.59 | 0.71 | 0.73 | 1.23 | 0.21 | 1.06 | 0.89 | 1.16 |
| 5.55 | 0.17 | 1.09 | 1.42 | 1.52 | 0.63 | 1.13 | 1.55 | 1.66 | 0.72 | 0.50 | 1.40 | 0.25 | 0.52 | 1.56 | 1.32 |
| 5.65 | 0.24 | 1.24 | 1.43 | 1.43 | 0.65 | 1.61 | 0.99 | 0.85 | 0.72 | 0.37 | 1.22 | 0.51 | 0.32 | 1.94 | 1.34 |
| 5.75 | 0.51 | 1.23 | 1.43 | 1.56 | 0.77 | 1.09 | 0.71 | 0.36 | 0.60 | 0.22 | 1.06 | 0.77 | 0.12 | 2.04 | 1.16 |
| 5.85 | 0.83 | 1.20 | 1.54 | 1.76 | 0.86 | 0.45 | 0.38 | 0.08 | 0.47 | 0.16 | 0.71 | 0.89 | 0.03 | 2.20 | 0.93 |
| 5.95 | 0.86 | 1.31 | 1.55 | 1.86 | 0.90 | 0.11 | 0.26 | 0.01 | 0.43 | 0.04 | 0.61 | 1.16 | 0.01 | 2.12 | 0.72 |

At 950 K:

| r (Å) | O–O | O–As | O–Ag | O–Au | O–Tl | As–As | As–Ag | As–Au | As–Tl | Ag–Ag | Ag–Au | Ag–Tl | Au–Au | Au–Tl | Tl–Tl |
| --- | --- | --- | --- | --- | --- | --- | --- | --- | --- | --- | --- | --- | --- | --- | --- |
| 1.65 | 0 | 0.85 | 0 | 0 | 0 | 0 | 0 | 0 | 0 | 0 | 0 | 0 | 0 | 0 | 0 |
| 1.75 | 0 | 9.31 | 0 | 0 | 0 | 0 | 0 | 0 | 0 | 0 | 0 | 0 | 0 | 0 | 0 |
| 1.85 | 0 | 13.25 | 0 | 0.19 | 0 | 0 | 0 | 0 | 0 | 0 | 0 | 0 | 0 | 0 | 0 |
| 1.95 | 0 | 5.54 | 0.21 | 2.39 | 0 | 0 | 0 | 0 | 0 | 0 | 0 | 0 | 0 | 0 | 0 |
| 2.05 | 0 | 1.30 | 1.31 | 3.88 | 0 | 0 | 0 | 0 | 0 | 0 | 0 | 0 | 0 | 0 | 0 |
| 2.15 | 0.05 | 0.27 | 2.45 | 1.56 | 0.03 | 0 | 0 | 0 | 0 | 0 | 0 | 0 | 0 | 0 | 0 |
| 2.25 | 0.63 | 0.05 | 1.94 | 0.26 | 0.10 | 0 | 0 | 0 | 0 | 0 | 0 | 0 | 0 | 0 | 0 |
| 2.35 | 1.61 | 0.01 | 0.79 | 0.02 | 0.43 | 0 | 0 | 0 | 0 | 0 | 0 | 0 | 0 | 0 | 0 |
| 2.45 | 1.80 | 0 | 0.44 | 0 | 1.22 | 0 | 0 | 0 | 0 | 0 | 0.06 | 0.06 | 0 | 0 | 0 |
| 2.55 | 2.83 | 0 | 0.28 | 0 | 1.68 | 0.03 | 0 | 0 | 0 | 0 | 0.81 | 0.30 | 0 | 0 | 0 |
| 2.65 | 4.10 | 0 | 0.27 | 0 | 2.05 | 0.89 | 0 | 0 | 0 | 0 | 2.88 | 1.02 | 0.16 | 0.08 | 0 |
| 2.75 | 3.41 | 0 | 0.33 | 0.01 | 2.15 | 5.86 | 0 | 0 | 0 | 0 | 4.72 | 2.24 | 0.51 | 0.51 | 0 |
| 2.85 | 2.02 | 0 | 0.42 | 0.05 | 2.06 | 8.29 | 0 | 0 | 0 | 0.05 | 6.27 | 3.33 | 1.34 | 0.86 | 0 |
| 2.95 | 0.95 | 0 | 0.53 | 0.14 | 1.47 | 3.68 | 0.03 | 0 | 0 | 0.09 | 5.87 | 3.34 | 2.19 | 2.44 | 0 |
| 3.05 | 0.63 | 0.01 | 0.77 | 0.39 | 1.16 | 0.63 | 0.19 | 0 | 0 | 0.04 | 4.69 | 2.90 | 2.74 | 3.86 | 0 |
| 3.15 | 0.70 | 0.02 | 1.13 | 1.00 | 0.82 | 0.03 | 0.47 | 0.12 | 0 | 0.27 | 3.21 | 2.45 | 3.19 | 4.77 | 0.04 |
| 3.25 | 0.72 | 0.20 | 1.55 | 1.57 | 0.66 | 0 | 1.23 | 0.75 | 0.02 | 0.30 | 2.08 | 1.43 | 2.33 | 4.66 | 0.26 |
| 3.35 | 0.64 | 0.77 | 1.72 | 2.26 | 0.62 | 0 | 2.49 | 2.82 | 0.16 | 0.17 | 1.19 | 1.09 | 1.64 | 4.03 | 0.45 |
| 3.45 | 0.59 | 1.86 | 2.00 | 2.54 | 0.74 | 0 | 3.21 | 4.16 | 0.40 | 0.23 | 0.59 | 0.76 | 1.02 | 3.20 | 0.95 |
| 3.55 | 0.76 | 2.46 | 1.90 | 2.61 | 0.81 | 0 | 3.37 | 4.64 | 0.94 | 0.31 | 0.64 | 0.63 | 0.44 | 2.24 | 1.30 |
| 3.65 | 0.92 | 1.80 | 1.64 | 2.24 | 0.79 | 0 | 2.64 | 2.91 | 1.81 | 0.44 | 0.37 | 0.60 | 0.12 | 1.29 | 1.46 |
| 3.75 | 0.63 | 0.83 | 1.34 | 1.68 | 0.83 | 0 | 1.60 | 1.09 | 2.77 | 0.33 | 0.33 | 0.75 | 0.08 | 0.60 | 1.61 |
| 3.85 | 0.30 | 0.24 | 1.05 | 1.10 | 0.91 | 0 | 0.83 | 0.28 | 3.64 | 0.37 | 0.21 | 0.93 | 0.03 | 0.36 | 1.32 |
| 3.95 | 0.18 | 0.09 | 0.73 | 0.72 | 0.95 | 0 | 0.58 | 0.08 | 4.04 | 0.37 | 0.20 | 1.45 | 0.03 | 0.19 | 1.30 |
| 4.05 | 0.28 | 0.37 | 0.59 | 0.39 | 0.99 | 0 | 0.61 | 0.05 | 3.98 | 0.33 | 0.12 | 1.46 | 0 | 0.04 | 0.79 |
| 4.15 | 0.37 | 1.13 | 0.56 | 0.47 | 1.10 | 0 | 0.70 | 0.09 | 3.29 | 0.32 | 0.14 | 1.46 | 0 | 0.03 | 0.54 |
| 4.25 | 0.40 | 1.88 | 0.80 | 0.77 | 1.24 | 0 | 0.93 | 0.39 | 2.72 | 0.67 | 0.10 | 1.68 | 0 | 0.01 | 0.30 |
| 4.35 | 0.40 | 1.64 | 1.11 | 0.96 | 1.32 | 0 | 1.10 | 0.88 | 2.01 | 0.82 | 0.08 | 1.64 | 0 | 0.02 | 0.23 |
| 4.45 | 0.42 | 1.12 | 1.12 | 0.99 | 1.47 | 0 | 1.28 | 1.81 | 1.54 | 0.75 | 0.14 | 1.16 | 0 | 0.03 | 0.10 |
| 4.55 | 0.65 | 1.06 | 1.04 | 0.96 | 1.46 | 0.04 | 1.41 | 2.13 | 1.35 | 0.88 | 0.16 | 1.06 | 0.02 | 0.02 | 0.15 |
| 4.65 | 1.16 | 1.16 | 0.88 | 0.68 | 1.55 | 0.39 | 1.52 | 2.09 | 0.98 | 1.28 | 0.14 | 0.90 | 0 | 0.01 | 0.07 |
| 4.75 | 1.92 | 1.02 | 0.73 | 0.39 | 1.51 | 1.90 | 1.20 | 1.34 | 0.90 | 1.59 | 0.20 | 0.53 | 0.03 | 0.01 | 0.09 |
| 4.85 | 2.42 | 0.65 | 0.85 | 0.35 | 1.57 | 3.81 | 1.14 | 0.93 | 0.75 | 1.26 | 0.20 | 0.50 | 0.03 | 0.05 | 0.13 |
| 4.95 | 2.41 | 0.28 | 0.93 | 0.61 | 1.41 | 3.85 | 1.16 | 0.82 | 0.62 | 1.39 | 0.25 | 0.33 | 0.27 | 0.06 | 0.19 |
| 5.05 | 1.93 | 0.13 | 1.10 | 1.04 | 1.44 | 2.18 | 1.37 | 1.09 | 0.64 | 1.56 | 0.45 | 0.26 | 0.46 | 0.07 | 0.34 |
| 5.15 | 1.40 | 0.16 | 1.35 | 1.49 | 1.42 | 0.66 | 1.84 | 1.68 | 0.63 | 1.16 | 0.56 | 0.19 | 0.53 | 0.18 | 0.65 |
| 5.25 | 0.97 | 0.33 | 1.49 | 1.77 | 1.21 | 0.11 | 2.06 | 2.35 | 0.65 | 1.09 | 0.71 | 0.20 | 0.96 | 0.28 | 0.62 |
| 5.35 | 0.64 | 0.60 | 1.58 | 1.73 | 0.96 | 0.10 | 2.22 | 2.85 | 0.66 | 0.99 | 0.94 | 0.19 | 1.02 | 0.64 | 1.03 |
| 5.45 | 0.34 | 0.89 | 1.50 | 1.66 | 0.82 | 0.36 | 1.83 | 2.50 | 0.73 | 0.83 | 1.22 | 0.35 | 0.99 | 0.80 | 1.18 |
| 5.55 | 0.22 | 1.08 | 1.40 | 1.52 | 0.72 | 1.05 | 1.54 | 1.81 | 0.86 | 0.61 | 1.22 | 0.44 | 0.61 | 1.32 | 1.38 |
| 5.65 | 0.25 | 1.16 | 1.49 | 1.42 | 0.69 | 1.39 | 1.16 | 0.96 | 0.76 | 0.49 | 1.11 | 0.63 | 0.33 | 1.88 | 1.36 |
| 5.75 | 0.48 | 1.19 | 1.44 | 1.49 | 0.75 | 1.20 | 0.77 | 0.46 | 0.66 | 0.31 | 0.99 | 0.74 | 0.17 | 1.90 | 1.03 |
| 5.85 | 0.73 | 1.19 | 1.47 | 1.69 | 0.82 | 0.53 | 0.43 | 0.16 | 0.49 | 0.26 | 0.86 | 0.72 | 0.03 | 1.82 | 0.81 |
| 5.95 | 0.82 | 1.30 | 1.52 | 1.83 | 0.87 | 0.21 | 0.41 | 0.04 | 0.47 | 0.14 | 0.54 | 1.08 | 0.02 | 2.16 | 1.04 |

At 1150 K:

| r (Å) | O–O | O–As | O–Ag | O–Au | O–Tl | As–As | As–Ag | As–Au | As–Tl | Ag–Ag | Ag–Au | Ag–Tl | Au–Au | Au–Tl | Tl–Tl |
| --- | --- | --- | --- | --- | --- | --- | --- | --- | --- | --- | --- | --- | --- | --- | --- |
| 1.55 | 0 | 0.01 | 0 | 0 | 0 | 0 | 0 | 0 | 0 | 0 | 0 | 0 | 0 | 0 | 0 |
| 1.65 | 0 | 1.34 | 0 | 0 | 0 | 0 | 0 | 0 | 0 | 0 | 0 | 0 | 0 | 0 | 0 |
| 1.75 | 0 | 9.15 | 0 | 0 | 0 | 0 | 0 | 0 | 0 | 0 | 0 | 0 | 0 | 0 | 0 |
| 1.85 | 0 | 11.90 | 0 | 0.26 | 0 | 0 | 0 | 0 | 0 | 0 | 0 | 0 | 0 | 0 | 0 |
| 1.95 | 0 | 5.85 | 0.27 | 2.02 | 0 | 0 | 0 | 0 | 0 | 0 | 0 | 0 | 0 | 0 | 0 |
| 2.05 | 0 | 1.75 | 1.15 | 3.40 | 0 | 0 | 0 | 0 | 0 | 0 | 0 | 0 | 0 | 0 | 0 |
| 2.15 | 0.07 | 0.48 | 2.07 | 1.96 | 0.05 | 0 | 0 | 0 | 0 | 0 | 0 | 0 | 0 | 0 | 0 |
| 2.25 | 0.64 | 0.14 | 1.65 | 0.55 | 0.22 | 0 | 0 | 0 | 0 | 0 | 0 | 0 | 0 | 0 | 0 |
| 2.35 | 1.52 | 0.03 | 1.09 | 0.07 | 0.57 | 0 | 0 | 0 | 0 | 0 | 0 | 0 | 0 | 0 | 0 |
| 2.45 | 1.99 | 0.01 | 0.77 | 0 | 1.12 | 0 | 0 | 0 | 0 | 0 | 0.29 | 0.10 | 0 | 0 | 0 |
| 2.55 | 2.84 | 0.01 | 0.51 | 0 | 1.64 | 0.05 | 0 | 0 | 0 | 0 | 1.15 | 0.64 | 0.06 | 0 | 0 |
| 2.65 | 3.55 | 0 | 0.41 | 0 | 1.98 | 1.19 | 0 | 0 | 0 | 0.28 | 2.57 | 0.87 | 0.22 | 0.28 | 0 |
| 2.75 | 3.37 | 0 | 0.46 | 0.02 | 1.90 | 5.16 | 0 | 0 | 0 | 0.26 | 4.85 | 2.60 | 0.68 | 0.62 | 0 |
| 2.85 | 2.17 | 0 | 0.57 | 0.09 | 1.91 | 7.49 | 0.02 | 0 | 0 | 0.24 | 4.68 | 3.36 | 1.64 | 1.76 | 0 |
| 2.95 | 1.17 | 0 | 0.62 | 0.21 | 1.60 | 4.34 | 0.04 | 0 | 0 | 0.18 | 5.05 | 2.76 | 2.44 | 2.78 | 0 |
| 3.05 | 0.78 | 0.01 | 0.90 | 0.55 | 1.15 | 1.08 | 0.30 | 0.04 | 0 | 0.47 | 4.01 | 2.67 | 2.20 | 3.66 | 0.13 |
| 3.15 | 0.67 | 0.05 | 1.07 | 1.03 | 0.88 | 0.14 | 0.71 | 0.23 | 0.01 | 0.32 | 2.97 | 2.35 | 2.06 | 3.74 | 0.28 |
| 3.25 | 0.67 | 0.32 | 1.22 | 1.58 | 0.81 | 0.01 | 1.41 | 1.05 | 0.06 | 0.19 | 1.85 | 2.15 | 2.28 | 4.28 | 0.52 |
| 3.35 | 0.62 | 0.83 | 1.53 | 2.06 | 0.72 | 0 | 2.23 | 2.43 | 0.22 | 0.56 | 1.58 | 1.32 | 1.72 | 3.85 | 0.63 |
| 3.45 | 0.62 | 1.65 | 1.60 | 2.39 | 0.75 | 0 | 2.51 | 3.99 | 0.52 | 0.33 | 1.44 | 1.06 | 1.43 | 2.74 | 1.06 |
| 3.55 | 0.74 | 2.11 | 1.61 | 2.44 | 0.76 | 0 | 2.88 | 4.08 | 1.13 | 0.31 | 0.89 | 1.14 | 0.56 | 2.13 | 0.97 |
| 3.65 | 0.86 | 1.77 | 1.57 | 2.05 | 0.75 | 0 | 2.43 | 2.82 | 1.99 | 0.68 | 0.62 | 0.86 | 0.30 | 1.42 | 1.30 |
| 3.75 | 0.67 | 1.02 | 1.27 | 1.57 | 0.82 | 0 | 1.80 | 1.56 | 2.70 | 0.45 | 0.38 | 0.74 | 0.08 | 1.03 | 1.21 |
| 3.85 | 0.38 | 0.40 | 1.03 | 1.23 | 0.89 | 0 | 1.24 | 0.55 | 3.36 | 0.48 | 0.33 | 1.11 | 0.13 | 0.44 | 1.33 |
| 3.95 | 0.24 | 0.19 | 0.84 | 0.77 | 0.96 | 0 | 0.96 | 0.14 | 3.86 | 0.58 | 0.20 | 0.97 | 0.02 | 0.28 | 1.11 |
| 4.05 | 0.28 | 0.43 | 0.74 | 0.60 | 1.00 | 0 | 0.83 | 0.13 | 3.61 | 0.48 | 0.28 | 1.14 | 0 | 0.22 | 0.62 |
| 4.15 | 0.33 | 1.08 | 0.79 | 0.59 | 1.16 | 0 | 0.88 | 0.19 | 3.26 | 0.62 | 0.31 | 1.27 | 0 | 0.14 | 0.83 |
| 4.25 | 0.39 | 1.63 | 0.88 | 0.75 | 1.21 | 0 | 1.00 | 0.39 | 2.62 | 0.26 | 0.15 | 1.24 | 0 | 0.05 | 0.26 |
| 4.35 | 0.40 | 1.65 | 1.04 | 0.93 | 1.25 | 0 | 1.21 | 0.90 | 1.88 | 0.58 | 0.23 | 0.94 | 0 | 0.01 | 0.27 |
| 4.45 | 0.46 | 1.25 | 1.17 | 0.92 | 1.38 | 0.01 | 1.19 | 1.41 | 1.55 | 0.68 | 0.21 | 1.08 | 0 | 0.05 | 0.26 |
| 4.55 | 0.73 | 1.08 | 1.10 | 0.86 | 1.46 | 0.14 | 1.26 | 1.87 | 1.37 | 0.78 | 0.19 | 1.03 | 0.04 | 0.02 | 0.13 |
| 4.65 | 1.17 | 1.08 | 1.00 | 0.77 | 1.53 | 0.63 | 1.17 | 1.91 | 1.14 | 0.75 | 0.25 | 0.87 | 0.02 | 0.04 | 0.13 |
| 4.75 | 1.75 | 0.94 | 0.93 | 0.57 | 1.52 | 1.61 | 1.19 | 1.59 | 0.99 | 1.16 | 0.24 | 0.62 | 0.09 | 0.02 | 0.30 |
| 4.85 | 2.20 | 0.68 | 0.96 | 0.43 | 1.53 | 3.12 | 1.23 | 1.10 | 0.78 | 0.92 | 0.31 | 0.47 | 0.13 | 0.07 | 0.27 |
| 4.95 | 2.27 | 0.39 | 1.00 | 0.62 | 1.52 | 3.63 | 1.39 | 1.09 | 0.67 | 1.16 | 0.49 | 0.43 | 0.21 | 0.14 | 0.24 |
| 5.05 | 1.92 | 0.21 | 1.14 | 1.01 | 1.40 | 2.48 | 1.38 | 1.27 | 0.65 | 1.21 | 0.51 | 0.25 | 0.39 | 0.15 | 0.35 |
| 5.15 | 1.47 | 0.21 | 1.20 | 1.38 | 1.34 | 1.04 | 1.52 | 1.62 | 0.60 | 1.03 | 0.64 | 0.32 | 0.64 | 0.23 | 0.46 |
| 5.25 | 1.08 | 0.32 | 1.35 | 1.63 | 1.25 | 0.31 | 1.87 | 2.22 | 0.74 | 1.04 | 0.63 | 0.30 | 1.04 | 0.31 | 0.77 |
| 5.35 | 0.72 | 0.57 | 1.40 | 1.73 | 0.99 | 0.17 | 1.84 | 2.46 | 0.79 | 0.87 | 0.88 | 0.37 | 0.85 | 0.54 | 0.87 |
| 5.45 | 0.47 | 0.82 | 1.40 | 1.68 | 0.91 | 0.44 | 1.75 | 2.17 | 0.82 | 0.78 | 0.84 | 0.41 | 0.60 | 0.85 | 0.90 |
| 5.55 | 0.29 | 1.01 | 1.45 | 1.55 | 0.78 | 0.81 | 1.60 | 1.76 | 0.73 | 0.90 | 1.12 | 0.60 | 0.59 | 1.15 | 1.05 |
| 5.65 | 0.32 | 1.12 | 1.44 | 1.45 | 0.76 | 1.22 | 1.19 | 1.18 | 0.82 | 0.47 | 0.99 | 0.65 | 0.40 | 1.54 | 1.06 |
| 5.75 | 0.44 | 1.17 | 1.41 | 1.50 | 0.75 | 1.11 | 0.91 | 0.72 | 0.67 | 0.45 | 0.85 | 0.67 | 0.28 | 1.79 | 1.21 |
| 5.85 | 0.66 | 1.20 | 1.40 | 1.66 | 0.77 | 0.71 | 0.78 | 0.34 | 0.57 | 0.31 | 0.74 | 0.91 | 0.14 | 2.12 | 1.06 |
| 5.95 | 0.76 | 1.27 | 1.40 | 1.70 | 0.83 | 0.36 | 0.55 | 0.17 | 0.53 | 0.23 | 0.72 | 1.19 | 0.08 | 1.90 | 1.12 |

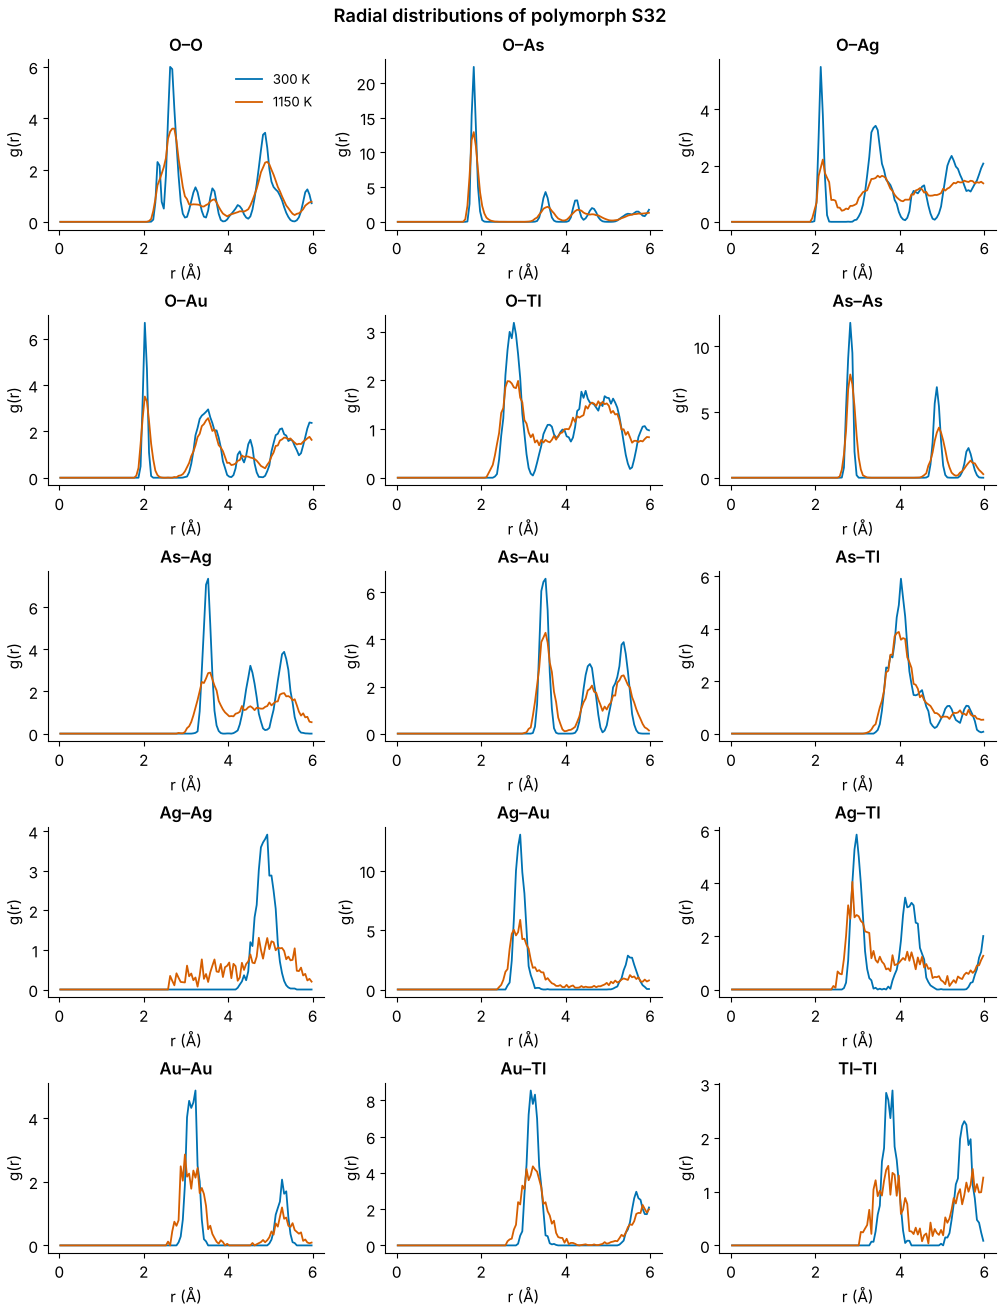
The radial distribution of each pair of elements in polymorph S32, at 300 and 1150 K.

The number of neighbours is the integral of 4πr²ρ g(r) out to the minimum after the first peak, on the finer steps. A peak under 0.8 doesn't count, and a pair is left out unless g(r), smoothed, then falls to under 1 and under 0.6 of the peak within the range gathered.

| T (K) | Pair | Peak (Å) | Height | Minimum (Å) | Of the second round the first | Of the first round the second |
| --- | --- | --- | --- | --- | --- | --- |
| 300 | O–O | 2.62 | 6.0 | 3.00 | 7.01 | 7.01 |
| 500 | O–O | 2.68 | 5.2 | 3.05 | 7.12 | 7.12 |
| 725 | O–O | 2.68 | 4.5 | 3.95 | 11.04 | 11.04 |
| 950 | O–O | 2.68 | 4.2 | 4.00 | 11.14 | 11.14 |
| 1150 | O–O | 2.73 | 3.6 | 4.00 | 11.15 | 11.15 |
| 300 | O–As | 1.83 | 22.3 | 2.30 | 2.00 | 6.00 |
| 500 | O–As | 1.83 | 18.9 | 2.35 | 2.00 | 6.00 |
| 725 | O–As | 1.83 | 16.4 | 2.55 | 2.00 | 6.00 |
| 950 | O–As | 1.83 | 14.7 | 2.55 | 2.00 | 6.00 |
| 1150 | O–As | 1.83 | 12.9 | 2.75 | 2.00 | 6.00 |
| 300 | O–Ag | 2.12 | 5.5 | 2.50 | 0.22 | 2.00 |
| 500 | O–Ag | 2.12 | 4.0 | 2.55 | 0.22 | 2.01 |
| 725 | O–Ag | 2.12 | 2.8 | 2.70 | 0.24 | 2.14 |
| 950 | O–Ag | 2.12 | 2.5 | 2.65 | 0.24 | 2.14 |
| 1150 | O–Ag | 2.18 | 2.2 | 2.70 | 0.26 | 2.32 |
| 300 | O–Au | 2.02 | 6.7 | 2.35 | 0.22 | 2.00 |
| 500 | O–Au | 2.02 | 6.0 | 2.45 | 0.22 | 2.00 |
| 725 | O–Au | 2.02 | 4.7 | 2.55 | 0.22 | 2.00 |
| 950 | O–Au | 2.02 | 4.1 | 2.55 | 0.22 | 2.00 |
| 1150 | O–Au | 2.02 | 3.5 | 2.60 | 0.22 | 2.00 |
| 300 | O–Tl | 2.78 | 3.2 | 3.25 | 0.67 | 6.02 |
| 500 | O–Tl | 2.83 | 2.7 | 3.25 | 0.67 | 6.05 |
| 725 | O–Tl | 2.68 | 2.4 | 3.30 | 0.69 | 6.22 |
| 950 | O–Tl | 2.78 | 2.2 | 3.35 | 0.71 | 6.39 |
| 1150 | O–Tl | 2.62 | 2.0 | 3.40 | 0.73 | 6.60 |
| 300 | As–As | 2.83 | 11.8 | 3.15 | 3.00 | 3.00 |
| 500 | As–As | 2.83 | 10.9 | 3.20 | 3.00 | 3.00 |
| 725 | As–As | 2.83 | 9.8 | 3.30 | 3.00 | 3.00 |
| 950 | As–As | 2.83 | 8.5 | 3.35 | 3.00 | 3.00 |
| 1150 | As–As | 2.83 | 7.9 | 3.45 | 3.00 | 3.00 |
| 300 | As–Ag | 3.53 | 7.3 | 4.00 | 1.33 | 4.00 |
| 500 | As–Ag | 3.48 | 5.2 | 4.00 | 1.34 | 4.01 |
| 725 | As–Ag | 3.48 | 4.1 | 4.05 | 1.36 | 4.07 |
| 950 | As–Ag | 3.48 | 3.6 | 4.00 | 1.33 | 3.98 |
| 1150 | As–Ag | 3.58 | 2.9 | 4.10 | 1.40 | 4.20 |
| 300 | As–Au | 3.53 | 6.6 | 3.95 | 1.33 | 4.00 |
| 500 | As–Au | 3.53 | 5.9 | 4.00 | 1.33 | 4.00 |
| 725 | As–Au | 3.53 | 5.1 | 4.05 | 1.33 | 4.00 |
| 950 | As–Au | 3.53 | 4.9 | 4.05 | 1.34 | 4.01 |
| 1150 | As–Au | 3.53 | 4.3 | 4.05 | 1.34 | 4.01 |
| 300 | As–Tl | 4.03 | 5.9 | 4.85 | 3.34 | 10.03 |
| 300 | Ag–Ag | 4.93 | 3.9 | 5.75 | 3.00 | 3.00 |
| 300 | Ag–Au | 2.93 | 13.0 | 3.75 | 2.00 | 2.00 |
| 500 | Ag–Au | 2.88 | 9.8 | 4.25 | 2.00 | 2.00 |
| 725 | Ag–Au | 2.88 | 7.8 | 4.30 | 2.00 | 2.00 |
| 950 | Ag–Au | 2.98 | 6.7 | 4.35 | 2.00 | 2.00 |
| 1150 | Ag–Au | 2.93 | 5.9 | 4.35 | 1.99 | 1.99 |
| 300 | Ag–Tl | 2.98 | 5.8 | 3.60 | 1.00 | 1.00 |
| 500 | Ag–Tl | 2.93 | 4.9 | 3.60 | 1.03 | 1.03 |
| 725 | Ag–Tl | 2.93 | 4.2 | 3.60 | 1.11 | 1.11 |
| 950 | Ag–Tl | 2.83 | 3.9 | 3.60 | 1.14 | 1.14 |
| 1150 | Ag–Tl | 2.88 | 4.1 | 3.70 | 1.31 | 1.31 |
| 300 | Au–Au | 3.23 | 4.9 | 3.65 | 1.00 | 1.00 |
| 500 | Au–Au | 3.08 | 4.9 | 3.80 | 1.00 | 1.00 |
| 725 | Au–Au | 3.12 | 4.0 | 3.85 | 1.00 | 1.00 |
| 950 | Au–Au | 3.12 | 3.4 | 4.10 | 1.00 | 1.00 |
| 1150 | Au–Au | 2.98 | 2.9 | 4.15 | 1.00 | 1.00 |
| 300 | Au–Tl | 3.18 | 8.5 | 3.95 | 2.00 | 2.00 |
| 500 | Au–Tl | 3.18 | 7.0 | 3.95 | 2.00 | 2.00 |
| 725 | Au–Tl | 3.33 | 5.1 | 4.25 | 2.00 | 2.00 |
| 950 | Au–Tl | 3.18 | 5.5 | 4.70 | 2.01 | 2.01 |
| 1150 | Au–Tl | 3.23 | 4.4 | 4.35 | 2.00 | 2.00 |
| 300 | Tl–Tl | 3.83 | 2.9 | 4.40 | 1.00 | 1.00 |
| 500 | Tl–Tl | 3.78 | 2.4 | 4.55 | 1.00 | 1.00 |
| 725 | Tl–Tl | 3.68 | 2.1 | 4.75 | 1.01 | 1.01 |
| 950 | Tl–Tl | 3.78 | 1.9 | 4.70 | 1.00 | 1.00 |
| 1150 | Tl–Tl | 3.73 | 1.5 | 4.60 | 0.98 | 0.98 |

### Vibrational spectra

Each element's spectrum is the power of the Fourier transform of its velocities, in overlapping windows of 4 ps, with the frequencies corrected for the time step. For comparison the 720 harmonic modes of the same box were found at 0 K by finite displacements, up to 24.2 THz, and none is imaginary beyond 0.3i THz. The difference between the two is from expansion and anharmonic motion.

The spectrum of O in 1/THz, smoothed by a Gaussian of σ = 0.30 THz, up to 27.8 THz and without the empty rows:

| THz | Harmonic | 300 K | 500 K | 725 K | 950 K | 1150 K |
| --- | --- | --- | --- | --- | --- | --- |
| 0.25 | 0.001 | 0.000 | 0.000 | 0.000 | 0.000 | 0.000 |
| 0.75 | 0.001 | 0.001 | 0.002 | 0.002 | 0.002 | 0.002 |
| 1.25 | 0.005 | 0.004 | 0.006 | 0.006 | 0.004 | 0.005 |
| 1.75 | 0.004 | 0.004 | 0.005 | 0.005 | 0.004 | 0.005 |
| 2.25 | 0.005 | 0.006 | 0.006 | 0.006 | 0.006 | 0.008 |
| 2.75 | 0.010 | 0.014 | 0.011 | 0.012 | 0.012 | 0.014 |
| 3.25 | 0.017 | 0.017 | 0.016 | 0.015 | 0.014 | 0.014 |
| 3.75 | 0.010 | 0.008 | 0.009 | 0.008 | 0.008 | 0.009 |
| 4.25 | 0.005 | 0.008 | 0.009 | 0.011 | 0.014 | 0.015 |
| 4.75 | 0.018 | 0.019 | 0.021 | 0.022 | 0.023 | 0.022 |
| 5.25 | 0.024 | 0.022 | 0.022 | 0.020 | 0.018 | 0.019 |
| 5.75 | 0.013 | 0.012 | 0.012 | 0.014 | 0.013 | 0.016 |
| 6.25 | 0.009 | 0.011 | 0.011 | 0.014 | 0.014 | 0.019 |
| 6.75 | 0.012 | 0.016 | 0.018 | 0.023 | 0.024 | 0.033 |
| 7.25 | 0.024 | 0.028 | 0.035 | 0.040 | 0.041 | 0.047 |
| 7.75 | 0.041 | 0.040 | 0.046 | 0.050 | 0.054 | 0.055 |
| 8.25 | 0.051 | 0.050 | 0.058 | 0.063 | 0.064 | 0.061 |
| 8.75 | 0.073 | 0.070 | 0.066 | 0.069 | 0.067 | 0.066 |
| 9.25 | 0.060 | 0.070 | 0.070 | 0.077 | 0.083 | 0.074 |
| 9.75 | 0.085 | 0.088 | 0.088 | 0.082 | 0.078 | 0.060 |
| 10.25 | 0.100 | 0.069 | 0.058 | 0.045 | 0.041 | 0.038 |
| 10.75 | 0.030 | 0.026 | 0.022 | 0.026 | 0.028 | 0.033 |
| 11.25 | 0.015 | 0.027 | 0.024 | 0.029 | 0.031 | 0.033 |
| 11.75 | 0.029 | 0.031 | 0.030 | 0.029 | 0.030 | 0.030 |
| 12.25 | 0.026 | 0.024 | 0.025 | 0.025 | 0.026 | 0.031 |
| 12.75 | 0.018 | 0.020 | 0.023 | 0.026 | 0.029 | 0.038 |
| 13.25 | 0.022 | 0.025 | 0.026 | 0.032 | 0.035 | 0.043 |
| 13.75 | 0.021 | 0.026 | 0.026 | 0.035 | 0.043 | 0.048 |
| 14.25 | 0.019 | 0.034 | 0.036 | 0.045 | 0.050 | 0.050 |
| 14.75 | 0.032 | 0.047 | 0.046 | 0.047 | 0.049 | 0.050 |
| 15.25 | 0.042 | 0.050 | 0.048 | 0.049 | 0.049 | 0.052 |
| 15.75 | 0.053 | 0.051 | 0.050 | 0.055 | 0.054 | 0.056 |
| 16.25 | 0.053 | 0.054 | 0.055 | 0.060 | 0.063 | 0.060 |
| 16.75 | 0.054 | 0.064 | 0.068 | 0.069 | 0.069 | 0.062 |
| 17.25 | 0.075 | 0.076 | 0.080 | 0.073 | 0.064 | 0.059 |
| 17.75 | 0.094 | 0.080 | 0.073 | 0.059 | 0.053 | 0.056 |
| 18.25 | 0.084 | 0.062 | 0.057 | 0.049 | 0.053 | 0.057 |
| 18.75 | 0.043 | 0.047 | 0.054 | 0.055 | 0.058 | 0.056 |
| 19.25 | 0.044 | 0.062 | 0.066 | 0.058 | 0.057 | 0.054 |
| 19.75 | 0.076 | 0.061 | 0.056 | 0.053 | 0.052 | 0.053 |
| 20.25 | 0.053 | 0.047 | 0.046 | 0.049 | 0.053 | 0.055 |
| 20.75 | 0.041 | 0.044 | 0.045 | 0.053 | 0.056 | 0.057 |
| 21.25 | 0.038 | 0.048 | 0.060 | 0.065 | 0.064 | 0.062 |
| 21.75 | 0.051 | 0.073 | 0.080 | 0.076 | 0.074 | 0.071 |
| 22.25 | 0.092 | 0.088 | 0.090 | 0.090 | 0.081 | 0.073 |
| 22.75 | 0.101 | 0.103 | 0.098 | 0.081 | 0.069 | 0.057 |
| 23.25 | 0.122 | 0.090 | 0.070 | 0.050 | 0.043 | 0.033 |
| 23.75 | 0.068 | 0.045 | 0.034 | 0.025 | 0.022 | 0.019 |
| 24.25 | 0.030 | 0.017 | 0.013 | 0.012 | 0.012 | 0.012 |
| 24.75 | 0.004 | 0.006 | 0.007 | 0.007 | 0.008 | 0.008 |
| 25.25 | 0.000 | 0.003 | 0.004 | 0.005 | 0.005 | 0.006 |
| 25.75 | 0.000 | 0.002 | 0.003 | 0.004 | 0.004 | 0.005 |
| 26.25 | 0.000 | 0.001 | 0.002 | 0.003 | 0.004 | 0.004 |
| 26.75 | 0.000 | 0.001 | 0.002 | 0.002 | 0.003 | 0.003 |
| 27.25 | 0.000 | 0.001 | 0.001 | 0.002 | 0.002 | 0.003 |
| 27.75 | 0.000 | 0.001 | 0.001 | 0.002 | 0.002 | 0.002 |

The spectrum of As in 1/THz, smoothed by a Gaussian of σ = 0.30 THz, up to 27.8 THz and without the empty rows:

| THz | Harmonic | 300 K | 500 K | 725 K | 950 K | 1150 K |
| --- | --- | --- | --- | --- | --- | --- |
| 0.25 | 0.005 | 0.000 | 0.001 | 0.001 | 0.001 | 0.001 |
| 0.75 | 0.005 | 0.005 | 0.009 | 0.011 | 0.008 | 0.011 |
| 1.25 | 0.021 | 0.018 | 0.028 | 0.026 | 0.020 | 0.024 |
| 1.75 | 0.019 | 0.019 | 0.024 | 0.021 | 0.020 | 0.025 |
| 2.25 | 0.021 | 0.026 | 0.028 | 0.029 | 0.032 | 0.040 |
| 2.75 | 0.050 | 0.076 | 0.059 | 0.066 | 0.071 | 0.083 |
| 3.25 | 0.097 | 0.098 | 0.092 | 0.088 | 0.084 | 0.082 |
| 3.75 | 0.057 | 0.043 | 0.053 | 0.044 | 0.046 | 0.050 |
| 4.25 | 0.025 | 0.038 | 0.048 | 0.064 | 0.083 | 0.090 |
| 4.75 | 0.099 | 0.107 | 0.120 | 0.129 | 0.135 | 0.141 |
| 5.25 | 0.135 | 0.122 | 0.124 | 0.111 | 0.101 | 0.109 |
| 5.75 | 0.067 | 0.074 | 0.082 | 0.092 | 0.088 | 0.088 |
| 6.25 | 0.092 | 0.092 | 0.092 | 0.091 | 0.080 | 0.076 |
| 6.75 | 0.087 | 0.084 | 0.077 | 0.077 | 0.073 | 0.077 |
| 7.25 | 0.080 | 0.084 | 0.086 | 0.089 | 0.075 | 0.073 |
| 7.75 | 0.081 | 0.067 | 0.064 | 0.065 | 0.058 | 0.057 |
| 8.25 | 0.049 | 0.045 | 0.050 | 0.057 | 0.053 | 0.052 |
| 8.75 | 0.054 | 0.048 | 0.044 | 0.049 | 0.047 | 0.052 |
| 9.25 | 0.031 | 0.040 | 0.043 | 0.056 | 0.062 | 0.064 |
| 9.75 | 0.057 | 0.070 | 0.078 | 0.077 | 0.072 | 0.064 |
| 10.25 | 0.101 | 0.071 | 0.066 | 0.053 | 0.050 | 0.054 |
| 10.75 | 0.035 | 0.034 | 0.035 | 0.045 | 0.057 | 0.064 |
| 11.25 | 0.033 | 0.065 | 0.063 | 0.073 | 0.084 | 0.071 |
| 11.75 | 0.093 | 0.097 | 0.083 | 0.076 | 0.077 | 0.057 |
| 12.25 | 0.089 | 0.073 | 0.063 | 0.055 | 0.054 | 0.043 |
| 12.75 | 0.056 | 0.047 | 0.044 | 0.037 | 0.037 | 0.033 |
| 13.25 | 0.042 | 0.030 | 0.029 | 0.026 | 0.027 | 0.029 |
| 13.75 | 0.016 | 0.020 | 0.019 | 0.026 | 0.030 | 0.029 |
| 14.25 | 0.023 | 0.033 | 0.027 | 0.028 | 0.029 | 0.026 |
| 14.75 | 0.032 | 0.030 | 0.022 | 0.018 | 0.020 | 0.021 |
| 15.25 | 0.015 | 0.016 | 0.015 | 0.015 | 0.017 | 0.019 |
| 15.75 | 0.009 | 0.011 | 0.013 | 0.017 | 0.019 | 0.022 |
| 16.25 | 0.009 | 0.014 | 0.017 | 0.020 | 0.024 | 0.024 |
| 16.75 | 0.015 | 0.020 | 0.024 | 0.026 | 0.029 | 0.028 |
| 17.25 | 0.024 | 0.028 | 0.033 | 0.031 | 0.030 | 0.027 |
| 17.75 | 0.036 | 0.036 | 0.036 | 0.028 | 0.025 | 0.024 |
| 18.25 | 0.043 | 0.034 | 0.030 | 0.021 | 0.021 | 0.022 |
| 18.75 | 0.027 | 0.022 | 0.022 | 0.020 | 0.022 | 0.021 |
| 19.25 | 0.016 | 0.022 | 0.022 | 0.021 | 0.022 | 0.019 |
| 19.75 | 0.022 | 0.024 | 0.021 | 0.020 | 0.021 | 0.018 |
| 20.25 | 0.024 | 0.022 | 0.020 | 0.020 | 0.020 | 0.017 |
| 20.75 | 0.021 | 0.023 | 0.020 | 0.018 | 0.017 | 0.014 |
| 21.25 | 0.022 | 0.019 | 0.019 | 0.017 | 0.014 | 0.011 |
| 21.75 | 0.018 | 0.019 | 0.017 | 0.012 | 0.010 | 0.009 |
| 22.25 | 0.021 | 0.013 | 0.010 | 0.008 | 0.007 | 0.007 |
| 22.75 | 0.011 | 0.007 | 0.007 | 0.006 | 0.006 | 0.006 |
| 23.25 | 0.005 | 0.005 | 0.005 | 0.004 | 0.004 | 0.004 |
| 23.75 | 0.003 | 0.004 | 0.004 | 0.003 | 0.003 | 0.003 |
| 24.25 | 0.003 | 0.002 | 0.002 | 0.002 | 0.002 | 0.002 |
| 24.75 | 0.000 | 0.001 | 0.001 | 0.001 | 0.002 | 0.002 |
| 25.25 | 0.000 | 0.001 | 0.001 | 0.001 | 0.001 | 0.002 |
| 25.75 | 0.000 | 0.000 | 0.001 | 0.001 | 0.001 | 0.001 |
| 26.25 | 0.000 | 0.000 | 0.001 | 0.001 | 0.001 | 0.001 |
| 26.75 | 0.000 | 0.000 | 0.000 | 0.001 | 0.001 | 0.001 |
| 27.25 | 0.000 | 0.000 | 0.000 | 0.001 | 0.001 | 0.001 |
| 27.75 | 0.000 | 0.000 | 0.000 | 0.000 | 0.001 | 0.001 |

The spectrum of Ag in 1/THz, smoothed by a Gaussian of σ = 0.30 THz, up to 27.8 THz and without the empty rows:

| THz | Harmonic | 300 K | 500 K | 725 K | 950 K | 1150 K |
| --- | --- | --- | --- | --- | --- | --- |
| 0.25 | 0.008 | 0.004 | 0.030 | 0.067 | 0.088 | 0.112 |
| 0.75 | 0.031 | 0.078 | 0.169 | 0.265 | 0.255 | 0.296 |
| 1.25 | 0.273 | 0.332 | 0.355 | 0.354 | 0.303 | 0.291 |
| 1.75 | 0.374 | 0.338 | 0.272 | 0.204 | 0.199 | 0.197 |
| 2.25 | 0.225 | 0.206 | 0.175 | 0.160 | 0.163 | 0.169 |
| 2.75 | 0.208 | 0.222 | 0.211 | 0.189 | 0.200 | 0.187 |
| 3.25 | 0.292 | 0.223 | 0.218 | 0.183 | 0.180 | 0.161 |
| 3.75 | 0.092 | 0.084 | 0.107 | 0.118 | 0.131 | 0.139 |
| 4.25 | 0.043 | 0.095 | 0.122 | 0.134 | 0.139 | 0.129 |
| 4.75 | 0.152 | 0.143 | 0.114 | 0.102 | 0.102 | 0.085 |
| 5.25 | 0.094 | 0.069 | 0.054 | 0.049 | 0.055 | 0.053 |
| 5.75 | 0.028 | 0.026 | 0.026 | 0.031 | 0.035 | 0.041 |
| 6.25 | 0.016 | 0.032 | 0.024 | 0.032 | 0.030 | 0.032 |
| 6.75 | 0.027 | 0.034 | 0.026 | 0.028 | 0.024 | 0.022 |
| 7.25 | 0.031 | 0.028 | 0.021 | 0.017 | 0.017 | 0.013 |
| 7.75 | 0.017 | 0.013 | 0.012 | 0.009 | 0.011 | 0.010 |
| 8.25 | 0.013 | 0.009 | 0.009 | 0.007 | 0.009 | 0.008 |
| 8.75 | 0.009 | 0.008 | 0.007 | 0.006 | 0.008 | 0.006 |
| 9.25 | 0.008 | 0.010 | 0.008 | 0.007 | 0.008 | 0.006 |
| 9.75 | 0.011 | 0.010 | 0.009 | 0.006 | 0.007 | 0.004 |
| 10.25 | 0.010 | 0.006 | 0.005 | 0.003 | 0.003 | 0.003 |
| 10.75 | 0.002 | 0.002 | 0.002 | 0.002 | 0.002 | 0.002 |
| 11.25 | 0.000 | 0.001 | 0.001 | 0.002 | 0.002 | 0.002 |
| 11.75 | 0.002 | 0.003 | 0.002 | 0.002 | 0.002 | 0.002 |
| 12.25 | 0.003 | 0.003 | 0.002 | 0.002 | 0.002 | 0.002 |
| 12.75 | 0.002 | 0.002 | 0.002 | 0.001 | 0.001 | 0.002 |
| 13.25 | 0.002 | 0.001 | 0.001 | 0.001 | 0.001 | 0.002 |
| 13.75 | 0.001 | 0.001 | 0.001 | 0.001 | 0.002 | 0.002 |
| 14.25 | 0.001 | 0.002 | 0.002 | 0.002 | 0.001 | 0.001 |
| 14.75 | 0.003 | 0.003 | 0.002 | 0.001 | 0.001 | 0.001 |
| 15.25 | 0.001 | 0.001 | 0.001 | 0.001 | 0.001 | 0.001 |
| 15.75 | 0.000 | 0.000 | 0.000 | 0.000 | 0.001 | 0.001 |
| 16.25 | 0.000 | 0.000 | 0.000 | 0.000 | 0.001 | 0.001 |
| 16.75 | 0.000 | 0.000 | 0.001 | 0.001 | 0.001 | 0.000 |
| 17.25 | 0.000 | 0.001 | 0.001 | 0.001 | 0.001 | 0.000 |
| 17.75 | 0.002 | 0.001 | 0.001 | 0.000 | 0.000 | 0.000 |
| 18.25 | 0.002 | 0.001 | 0.000 | 0.000 | 0.000 | 0.000 |
| 19.25 | 0.000 | 0.001 | 0.000 | 0.000 | 0.000 | 0.000 |
| 19.75 | 0.001 | 0.001 | 0.000 | 0.000 | 0.000 | 0.000 |
| 20.25 | 0.001 | 0.000 | 0.000 | 0.000 | 0.000 | 0.000 |
| 22.75 | 0.000 | 0.000 | 0.000 | 0.001 | 0.001 | 0.001 |
| 23.25 | 0.000 | 0.001 | 0.001 | 0.001 | 0.001 | 0.001 |
| 23.75 | 0.001 | 0.001 | 0.001 | 0.001 | 0.001 | 0.000 |
| 24.25 | 0.003 | 0.001 | 0.000 | 0.000 | 0.000 | 0.000 |

The spectrum of Au in 1/THz, smoothed by a Gaussian of σ = 0.30 THz, up to 27.8 THz and without the empty rows:

| THz | Harmonic | 300 K | 500 K | 725 K | 950 K | 1150 K |
| --- | --- | --- | --- | --- | --- | --- |
| 0.25 | 0.014 | 0.002 | 0.002 | 0.004 | 0.005 | 0.006 |
| 0.75 | 0.017 | 0.033 | 0.034 | 0.044 | 0.046 | 0.049 |
| 1.25 | 0.116 | 0.140 | 0.124 | 0.136 | 0.145 | 0.160 |
| 1.75 | 0.228 | 0.248 | 0.265 | 0.295 | 0.306 | 0.346 |
| 2.25 | 0.390 | 0.411 | 0.417 | 0.453 | 0.409 | 0.450 |
| 2.75 | 0.361 | 0.387 | 0.374 | 0.361 | 0.341 | 0.340 |
| 3.25 | 0.356 | 0.314 | 0.315 | 0.277 | 0.289 | 0.233 |
| 3.75 | 0.220 | 0.155 | 0.173 | 0.130 | 0.135 | 0.104 |
| 4.25 | 0.030 | 0.035 | 0.046 | 0.045 | 0.053 | 0.051 |
| 4.75 | 0.021 | 0.030 | 0.036 | 0.044 | 0.049 | 0.048 |
| 5.25 | 0.046 | 0.055 | 0.051 | 0.053 | 0.052 | 0.048 |
| 5.75 | 0.048 | 0.044 | 0.037 | 0.036 | 0.035 | 0.034 |
| 6.25 | 0.019 | 0.028 | 0.026 | 0.027 | 0.027 | 0.027 |
| 6.75 | 0.032 | 0.028 | 0.021 | 0.018 | 0.018 | 0.017 |
| 7.25 | 0.011 | 0.010 | 0.008 | 0.009 | 0.009 | 0.009 |
| 7.75 | 0.004 | 0.005 | 0.005 | 0.005 | 0.006 | 0.007 |
| 8.25 | 0.004 | 0.004 | 0.005 | 0.005 | 0.006 | 0.007 |
| 8.75 | 0.004 | 0.005 | 0.005 | 0.005 | 0.007 | 0.007 |
| 9.25 | 0.005 | 0.007 | 0.008 | 0.009 | 0.011 | 0.010 |
| 9.75 | 0.012 | 0.014 | 0.013 | 0.010 | 0.011 | 0.007 |
| 10.25 | 0.016 | 0.011 | 0.008 | 0.005 | 0.005 | 0.004 |
| 10.75 | 0.004 | 0.003 | 0.002 | 0.002 | 0.002 | 0.002 |
| 11.25 | 0.000 | 0.001 | 0.001 | 0.002 | 0.002 | 0.002 |
| 11.75 | 0.001 | 0.001 | 0.002 | 0.002 | 0.002 | 0.002 |
| 12.25 | 0.001 | 0.001 | 0.001 | 0.001 | 0.002 | 0.002 |
| 12.75 | 0.001 | 0.001 | 0.001 | 0.001 | 0.001 | 0.002 |
| 13.25 | 0.001 | 0.001 | 0.001 | 0.001 | 0.001 | 0.002 |
| 13.75 | 0.000 | 0.001 | 0.001 | 0.001 | 0.002 | 0.002 |
| 14.25 | 0.001 | 0.002 | 0.001 | 0.002 | 0.002 | 0.002 |
| 14.75 | 0.002 | 0.002 | 0.001 | 0.001 | 0.002 | 0.001 |
| 15.25 | 0.001 | 0.002 | 0.001 | 0.001 | 0.001 | 0.001 |
| 15.75 | 0.001 | 0.001 | 0.001 | 0.001 | 0.001 | 0.001 |
| 16.25 | 0.001 | 0.001 | 0.001 | 0.001 | 0.001 | 0.001 |
| 16.75 | 0.001 | 0.002 | 0.001 | 0.001 | 0.001 | 0.001 |
| 17.25 | 0.002 | 0.002 | 0.001 | 0.001 | 0.001 | 0.001 |
| 17.75 | 0.002 | 0.001 | 0.001 | 0.001 | 0.001 | 0.001 |
| 18.25 | 0.001 | 0.001 | 0.001 | 0.001 | 0.001 | 0.001 |
| 18.75 | 0.000 | 0.001 | 0.000 | 0.000 | 0.001 | 0.000 |
| 19.25 | 0.000 | 0.001 | 0.000 | 0.000 | 0.000 | 0.000 |
| 19.75 | 0.001 | 0.000 | 0.000 | 0.000 | 0.000 | 0.000 |
| 21.25 | 0.000 | 0.000 | 0.000 | 0.000 | 0.000 | 0.001 |
| 21.75 | 0.000 | 0.000 | 0.000 | 0.001 | 0.001 | 0.001 |
| 22.25 | 0.000 | 0.001 | 0.001 | 0.002 | 0.002 | 0.002 |
| 22.75 | 0.001 | 0.002 | 0.003 | 0.002 | 0.002 | 0.002 |
| 23.25 | 0.005 | 0.004 | 0.002 | 0.001 | 0.001 | 0.001 |
| 23.75 | 0.003 | 0.001 | 0.001 | 0.000 | 0.001 | 0.000 |

The spectrum of Tl in 1/THz, smoothed by a Gaussian of σ = 0.30 THz, up to 27.8 THz and without the empty rows:

| THz | Harmonic | 300 K | 500 K | 725 K | 950 K | 1150 K |
| --- | --- | --- | --- | --- | --- | --- |
| 0.25 | 0.016 | 0.007 | 0.010 | 0.019 | 0.025 | 0.033 |
| 0.75 | 0.104 | 0.146 | 0.145 | 0.204 | 0.198 | 0.211 |
| 1.25 | 0.608 | 0.576 | 0.546 | 0.593 | 0.550 | 0.512 |
| 1.75 | 0.728 | 0.721 | 0.716 | 0.645 | 0.646 | 0.627 |
| 2.25 | 0.394 | 0.392 | 0.393 | 0.343 | 0.357 | 0.369 |
| 2.75 | 0.080 | 0.094 | 0.102 | 0.100 | 0.115 | 0.119 |
| 3.25 | 0.027 | 0.027 | 0.039 | 0.039 | 0.042 | 0.046 |
| 3.75 | 0.008 | 0.009 | 0.014 | 0.016 | 0.017 | 0.022 |
| 4.25 | 0.001 | 0.004 | 0.006 | 0.009 | 0.012 | 0.016 |
| 4.75 | 0.004 | 0.006 | 0.008 | 0.010 | 0.012 | 0.014 |
| 5.25 | 0.007 | 0.007 | 0.008 | 0.008 | 0.008 | 0.009 |
| 5.75 | 0.003 | 0.003 | 0.004 | 0.003 | 0.004 | 0.005 |
| 6.25 | 0.001 | 0.001 | 0.001 | 0.002 | 0.002 | 0.003 |
| 6.75 | 0.000 | 0.001 | 0.001 | 0.001 | 0.002 | 0.002 |
| 7.25 | 0.001 | 0.001 | 0.001 | 0.001 | 0.001 | 0.002 |
| 7.75 | 0.001 | 0.001 | 0.001 | 0.001 | 0.001 | 0.001 |
| 8.25 | 0.000 | 0.000 | 0.001 | 0.001 | 0.001 | 0.001 |
| 8.75 | 0.000 | 0.000 | 0.000 | 0.001 | 0.001 | 0.001 |
| 9.25 | 0.000 | 0.000 | 0.000 | 0.000 | 0.001 | 0.001 |
| 9.75 | 0.000 | 0.000 | 0.000 | 0.000 | 0.000 | 0.001 |

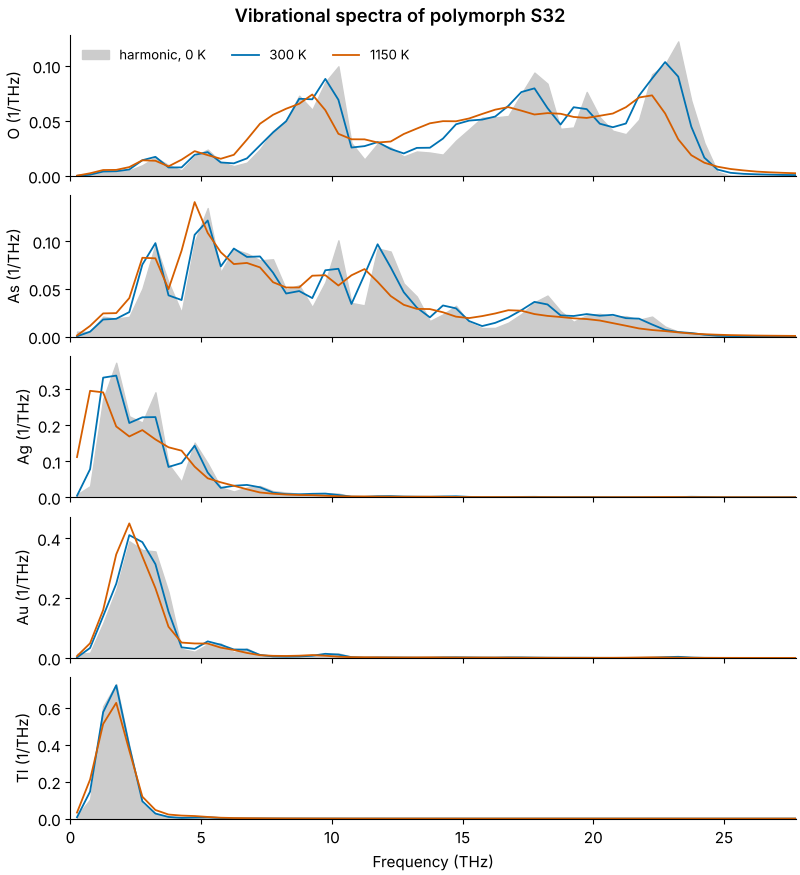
Each element's vibrational spectrum in polymorph S32, from its velocities at 300 and 1150 K, over the harmonic spectrum of the same box at 0 K (grey). Each curve has an area of 1.

Each element's mean frequency is the first moment of its spectrum before smoothing, from 0.2 THz to a quarter above the highest harmonic mode. Broad tails count in it, so it can rise while the peaks fall. The table has it in THz, with the error from the scatter between parts of the run, and its change from the harmonic one.

| Element | Harmonic | 300 K | 500 K | 725 K | 950 K | 1150 K |
| --- | --- | --- | --- | --- | --- | --- |
| O | 15.82 | 15.63 ± 0.17 (−1.2%) | 15.50 ± 0.07 (−2.0%) | 15.21 ± 0.07 (−3.9%) | 15.10 ± 0.07 (−4.5%) | 14.88 ± 0.05 (−6.0%) |
| As | 9.69 | 9.63 ± 0.09 (−0.6%) | 9.43 ± 0.12 (−2.7%) | 9.22 ± 0.12 (−4.8%) | 9.30 ± 0.07 (−3.9%) | 9.00 ± 0.06 (−7.1%) |
| Ag | 3.27 | 3.18 ± 0.06 (−2.9%) | 2.95 ± 0.04 (−9.8%) | 2.82 ± 0.03 (−13.9%) | 2.87 ± 0.08 (−12.2%) | 2.75 ± 0.04 (−16.0%) |
| Au | 3.27 | 3.25 ± 0.03 (−0.6%) | 3.18 ± 0.02 (−2.7%) | 3.10 ± 0.04 (−5.3%) | 3.16 ± 0.03 (−3.2%) | 3.05 ± 0.04 (−6.5%) |
| Tl | 1.74 | 1.76 ± 0.01 (+1.4%) | 1.80 ± 0.01 (+3.4%) | 1.75 ± 0.03 (+0.7%) | 1.79 ± 0.02 (+2.9%) | 1.82 ± 0.02 (+4.7%) |

## NMR shieldings of TlAgAs3AuO9, polymorph S32

A magnetic field drives currents in the electrons, whose own field at a nucleus is −σB. The shielding tensor σ has principal values σ₁₁ ≤ σ₂₂ ≤ σ₃₃. Their mean is the isotropic shielding, which places a line under fast spinning. The span σ₃₃ − σ₁₁ and the skew, 3(mean − σ₂₂)/span, give the shape of a powder's line at rest. A spectrum shows shifts and not shieldings, δ = σ(reference) − σ, so each reference here is calculated too.

VASP finds the currents by linear response with gauge-including projectors (GIPAW), at a cutoff of 600 eV and with scalar relativity. It has that response neither for hybrids nor with the kinetic-energy density, so the functional is r²SCAN-L, the form of r²SCAN that takes the density's Laplacian in its place, on the structures as r²SCAN+rVV10 relaxed them. Its gaps are too narrow, which tends to stretch the differences between sites. The k-meshes are moved off Γ, which makes them converge faster, and each crystal is run on two. Their difference is the error bar, which leaves out the functional's error, vibrations and spin–orbit coupling. That last omission matters at and beside As, Au, Tl.

VASP lists each atom's tensor without and with the field of the sample's own magnetisation. The first is used here, and that field is added for a sphere from the valence electrons' susceptibility, since spherical cores add nothing to another nucleus's isotropic shielding. VASP has two approximations to that susceptibility, and this is the one called vGv, whereas its own second column takes pGv. The tensors are then averaged over the crystal's symmetry, of which VASP may use only a part.

Ordering of polymorph S32: S32, C2/m, 30 atoms, standing for orderings with 100% of the polymorph's weight at 300 K. Taken as metals: Au.

For reference, TlAs2O6, AgAsO3 and Au are relaxed in the same way and put through the same calculation. They made up the lowest mixture of competing phases at 0 K in the learned potential of the structure search. DFT may favour another mixture, so a sample that split could hold other phases, with other spectra.

### TlAgAs3AuO9, polymorph S32

Within 0.02 Å its space group is C2/m, and its cell of 30 atoms has these vectors in Å, which fix x, y and z: a₁ = (1.4349, 0.0000, -6.2496); a₂ = (0.0000, -8.4615, 0.0000); a₃ = (-7.3419, 4.2308, 0.0000). Each atom's number in VASP's tables for this cell (a supercell has its own), its site and its fractional coordinates are:

```
  1 O1    0.34595 0.35919 0.71838
  2 O2    0.32503 0.35744 0.09038
  3 O3    0.33180 0.40679 0.43015
  4 O4    0.66533 0.30653 0.61307
  5 O2    0.67497 0.26706 0.90962
  6 O5    0.65467 0.31098 0.23517
  7 O4    0.33467 0.69347 0.38693
  8 O5    0.34533 0.68902 0.76483
  9 O2    0.32503 0.73294 0.09038
 10 O1    0.65405 0.64081 0.28162
 11 O3    0.66820 0.59321 0.56984
 12 O2    0.67497 0.64256 0.90962
 13 O6    0.33260 0.02307 0.04615
 14 O3    0.33180 0.02336 0.43015
 15 O5    0.34533 0.07581 0.76483
 16 O6    0.66740 0.97693 0.95385
 17 O5    0.65467 0.92419 0.23517
 18 O3    0.66820 0.97664 0.56984
 19 As1   0.50380 0.50086 0.66357
 20 As1   0.50380 0.16271 0.66357
 21 As1   0.49620 0.83729 0.33643
 22 As1   0.49620 0.49914 0.33643
 23 As2   0.50000 0.16359 0.00000
 24 As2   0.50000 0.83641 0.00000
 25 Ag1   0.00577 0.33339 0.66677
 26 Ag1   0.99423 0.66661 0.33323
 27 Au1   0.00000 0.31474 0.00000
 28 Au1   0.00000 0.68526 0.00000
 29 Tl1   0.97660 0.86795 0.73589
 30 Tl1   0.02340 0.13205 0.26411
```

| Site | Atoms in the cell | Neighbours (within 1.2 times either atom's nearest, as they are or scaled by covalent radii, with no atom but hydrogen between; a cation among anions lists only those) |
| --- | --- | --- |
| O1 | 2 | 2 As at 1.85 Å; 1 Ag at 2.13 Å |
| O2 | 4 | 2 As at 1.90 Å; 1 Au at 2.04 Å |
| O3 | 4 | 2 As at 1.82–1.83 Å; 1 Tl at 2.64 Å |
| O4 | 2 | 2 As at 1.85 Å; 1 Ag at 2.13 Å |
| O5 | 4 | 2 As at 1.81 Å; 1 Tl at 2.84 Å |
| O6 | 2 | 2 As at 1.83 Å; 2 Tl at 2.81–2.84 Å |
| As1 | 4 | 6 O at 1.81–1.90 Å |
| As2 | 2 | 6 O at 1.81–1.90 Å |
| Ag1 | 2 | 2 O at 2.13 Å |
| Au1 | 2 | 2 O at 2.04 Å |
| Tl1 | 2 | 6 O at 2.64–2.84 Å |

The main mesh makes the crystal repeat after at least 25.4 Å, with 48 k-points. On it r²SCAN-L's least direct gap is 2.28 eV. VASP's susceptibility, in 10⁻⁶ cm³ per mole of cells, and its tensors, in ppm, are:

```
Approximate magnetic susceptibility, vGv (10^-6 cm^3/mole)
     1       -229.733034          0.000000          0.293075
     2          0.000000       -232.642444          0.000000
     3         -0.626545          0.000000       -245.284367

CSA tensor (J. Mason, Solid State Nucl. Magn. Reson. 2, 285 (1993))
  for chemical shielding  (including the isotropic core contribution)
  BDIR labels direction of applied magnetic field (i.e. B0)
  For BDIR==1, B0 along x-axis, etc.
  Induced field listed along cartesian directions for each BDIR
 ------------------------------------------------------------------------------------------
                 EXCLUDING G=0 CONTRIBUTION              INCLUDING G=0 CONTRIBUTION
 ------------------------------------------------------------------------------------------
  ion  BDIR            X           Y           Z                X           Y           Z
          (   iso_shield        span        skew ) (   iso_shield        span        skew )
 ------------------------------------------------------------------------------------------
    1     1    -123.7219      0.0000    -89.4110        -111.4035      0.0000    -89.4846
          2       0.0000    112.9840      0.0000           0.0000    125.3651      0.0000
          3     -93.3456      0.0000    -76.8013         -93.3305      0.0000    -63.5469
          (     -29.1797    307.5874     -0.2269 ) (     -16.5285    307.3280     -0.2298 )
    2     1     113.4431    113.5122     55.9907         125.7615    113.5122     55.9171
          2     115.3563    -38.5795    -93.9839         115.3563    -26.1983    -93.9839
          3      21.4722    -71.1220    -72.0596          21.4873    -71.1220    -58.8052
          (       0.9347    353.0702     -0.0433 ) (      13.5860    352.6482     -0.0452 )
    3     1     -33.0431    -96.2062     51.1430         -20.7247    -96.2062     51.0694
          2     -91.0975   -108.7025     91.7805         -91.0975    -96.3213     91.7805
          3      58.7577     97.6454    -62.3636          58.7728     97.6454    -49.1093
          (     -68.0364    271.0607     -0.7927 ) (     -55.3851    270.8308     -0.7966 )
    4     1    -118.0944     -0.0000   -113.4140        -105.7761     -0.0000   -113.4877
          2       0.0000    141.6785      0.0000           0.0000    154.0596      0.0000
          3     -92.3304      0.0000    -71.2015         -92.3154      0.0000    -57.9471
          (     -15.8725    341.8368     -0.2346 ) (      -3.2212    341.5651     -0.2372 )
    5     1     113.4431   -113.5122     55.9907         125.7615   -113.5122     55.9171
          2    -115.3563    -38.5795     93.9839        -115.3563    -26.1983     93.9839
          3      21.4722     71.1220    -72.0596          21.4873     71.1220    -58.8052
          (       0.9347    353.0702     -0.0433 ) (      13.5860    352.6482     -0.0452 )
    6     1     -31.6326     66.4375     47.5524         -19.3143     66.4375     47.4788
          2      60.1571   -116.4276    -66.2201          60.1571   -104.0464    -66.2201
          3      51.6022    -79.3383    -70.0859          51.6173    -79.3383    -56.8315
          (     -72.7154    212.1034     -0.7862 ) (     -60.0641    211.8756     -0.7906 )
    7     1    -118.0944     -0.0000   -113.4140        -105.7761     -0.0000   -113.4877
          2       0.0000    141.6785      0.0000           0.0000    154.0596      0.0000
          3     -92.3304      0.0000    -71.2015         -92.3154      0.0000    -57.9471
          (     -15.8725    341.8368     -0.2346 ) (      -3.2212    341.5651     -0.2372 )
    8     1     -31.6326     66.4375     47.5524         -19.3143     66.4375     47.4788
          2      60.1571   -116.4276    -66.2201          60.1571   -104.0464    -66.2201
          3      51.6022    -79.3383    -70.0859          51.6173    -79.3383    -56.8315
          (     -72.7154    212.1034     -0.7862 ) (     -60.0641    211.8756     -0.7906 )
    9     1     113.4431   -113.5122     55.9907         125.7615   -113.5122     55.9171
          2    -115.3563    -38.5795     93.9839        -115.3563    -26.1983     93.9839
          3      21.4722     71.1220    -72.0596          21.4873     71.1220    -58.8052
          (       0.9347    353.0702     -0.0433 ) (      13.5860    352.6482     -0.0452 )
   10     1    -123.7219      0.0000    -89.4110        -111.4035      0.0000    -89.4846
          2       0.0000    112.9840      0.0000           0.0000    125.3651      0.0000
          3     -93.3456      0.0000    -76.8013         -93.3305      0.0000    -63.5469
          (     -29.1797    307.5874     -0.2269 ) (     -16.5285    307.3280     -0.2298 )
   11     1     -33.0431    -96.2062     51.1430         -20.7247    -96.2062     51.0694
          2     -91.0975   -108.7025     91.7805         -91.0975    -96.3213     91.7805
          3      58.7577     97.6454    -62.3636          58.7728     97.6454    -49.1093
          (     -68.0364    271.0607     -0.7927 ) (     -55.3851    270.8308     -0.7966 )
   12     1     113.4431    113.5122     55.9907         125.7615    113.5122     55.9171
          2     115.3563    -38.5795    -93.9839         115.3563    -26.1983    -93.9839
          3      21.4722    -71.1220    -72.0596          21.4873    -71.1220    -58.8052
          (       0.9347    353.0702     -0.0433 ) (      13.5860    352.6482     -0.0452 )
   13     1    -183.6974      0.0000    -95.6024        -171.3790      0.0000    -95.6760
          2       0.0000      6.2153      0.0000           0.0000     18.5965      0.0000
          3     -97.4831      0.0000    -68.2625         -97.4680      0.0000    -55.0082
          (     -81.9149    244.6755     -0.8388 ) (     -69.2636    244.5363     -0.8442 )
   14     1     -33.0431     96.2062     51.1430         -20.7247     96.2062     51.0694
          2      91.0975   -108.7025    -91.7805          91.0975    -96.3213    -91.7805
          3      58.7577    -97.6454    -62.3636          58.7728    -97.6454    -49.1093
          (     -68.0364    271.0607     -0.7927 ) (     -55.3851    270.8308     -0.7966 )
   15     1     -31.6326    -66.4375     47.5524         -19.3143    -66.4375     47.4788
          2     -60.1571   -116.4276     66.2201         -60.1571   -104.0464     66.2201
          3      51.6022     79.3383    -70.0859          51.6173     79.3383    -56.8315
          (     -72.7154    212.1034     -0.7862 ) (     -60.0641    211.8756     -0.7906 )
   16     1    -183.6974      0.0000    -95.6024        -171.3790      0.0000    -95.6760
          2       0.0000      6.2153      0.0000           0.0000     18.5965      0.0000
          3     -97.4831      0.0000    -68.2625         -97.4680      0.0000    -55.0082
          (     -81.9149    244.6755     -0.8388 ) (     -69.2636    244.5363     -0.8442 )
   17     1     -31.6326    -66.4375     47.5524         -19.3143    -66.4375     47.4788
          2     -60.1571   -116.4276     66.2201         -60.1571   -104.0464     66.2201
          3      51.6022     79.3383    -70.0859          51.6173     79.3383    -56.8315
          (     -72.7154    212.1034     -0.7862 ) (     -60.0641    211.8756     -0.7906 )
   18     1     -33.0431     96.2062     51.1430         -20.7247     96.2062     51.0694
          2      91.0975   -108.7025    -91.7805          91.0975    -96.3213    -91.7805
          3      58.7577    -97.6454    -62.3636          58.7728    -97.6454    -49.1093
          (     -68.0364    271.0607     -0.7927 ) (     -55.3851    270.8308     -0.7966 )
   19     1    1282.1375      8.7302    -28.2190        1294.4558      8.7302    -28.2926
          2      -6.7792   1281.8101    -10.6458          -6.7792   1294.1912    -10.6458
          3       4.8113     -0.1870   1164.9076           4.8264     -0.1870   1178.1619
          (    1242.9517    120.7837     -0.9461 ) (    1255.6030    119.8995     -0.9459 )
   20     1    1282.1375     -8.7302    -28.2190        1294.4558     -8.7302    -28.2926
          2       6.7792   1281.8101     10.6458           6.7792   1294.1912     10.6458
          3       4.8113      0.1870   1164.9076           4.8264      0.1870   1178.1619
          (    1242.9517    120.7837     -0.9461 ) (    1255.6030    119.8995     -0.9459 )
   21     1    1282.1375     -8.7302    -28.2190        1294.4558     -8.7302    -28.2926
          2       6.7792   1281.8101     10.6458           6.7792   1294.1912     10.6458
          3       4.8113      0.1870   1164.9076           4.8264      0.1870   1178.1619
          (    1242.9517    120.7837     -0.9461 ) (    1255.6030    119.8995     -0.9459 )
   22     1    1282.1375      8.7302    -28.2190        1294.4558      8.7302    -28.2926
          2      -6.7792   1281.8101    -10.6458          -6.7792   1294.1912    -10.6458
          3       4.8113     -0.1870   1164.9076           4.8264     -0.1870   1178.1619
          (    1242.9517    120.7837     -0.9461 ) (    1255.6030    119.8995     -0.9459 )
   23     1    1288.0194     -0.0000     60.4437        1300.3378     -0.0000     60.3701
          2       0.0000   1257.7031      0.0000           0.0000   1270.0843      0.0000
          3      19.2266      0.0000   1156.4153          19.2416      0.0000   1169.6697
          (    1234.0459    153.8408     -0.4613 ) (    1246.6972    153.0104     -0.4585 )
   24     1    1288.0194     -0.0000     60.4437        1300.3378     -0.0000     60.3701
          2       0.0000   1257.7031      0.0000           0.0000   1270.0843      0.0000
          3      19.2266      0.0000   1156.4153          19.2416      0.0000   1169.6697
          (    1234.0459    153.8408     -0.4613 ) (    1246.6972    153.0104     -0.4585 )
   25     1    3042.3029      0.0000   -100.7884        3054.6212      0.0000   -100.8620
          2       0.0000   2517.5410      0.0000           0.0000   2529.9222      0.0000
          3     -58.4159      0.0000   3880.1676         -58.4009      0.0000   3893.4220
          (    3146.6705   1370.1222      0.2449 ) (    3159.3218   1370.9927      0.2455 )
   26     1    3042.3029      0.0000   -100.7884        3054.6212      0.0000   -100.8620
          2       0.0000   2517.5410      0.0000           0.0000   2529.9222      0.0000
          3     -58.4159      0.0000   3880.1676         -58.4009      0.0000   3893.4220
          (    3146.6705   1370.1222      0.2449 ) (    3159.3218   1370.9927      0.2455 )
   27     1    4706.2921      0.0000    496.7700        4718.6105      0.0000    496.6964
          2       0.0000   4780.5254     -0.0000           0.0000   4792.9065     -0.0000
          3     455.7798      0.0000   8539.1225         455.7948      0.0000   8552.3769
          (    6008.6467   3949.4227      0.9329 ) (    6021.2980   3950.3170      0.9329 )
   28     1    4706.2921      0.0000    496.7700        4718.6105      0.0000    496.6964
          2       0.0000   4780.5254     -0.0000           0.0000   4792.9065     -0.0000
          3     455.7798      0.0000   8539.1225         455.7948      0.0000   8552.3769
          (    6008.6467   3949.4227      0.9329 ) (    6021.2980   3950.3170      0.9329 )
   29     1    9589.1798     -0.0000     18.0665        9601.4982     -0.0000     17.9929
          2       0.0000   9426.5709      0.0000           0.0000   9438.9521      0.0000
          3      61.2645     -0.0000   9441.1649          61.2795     -0.0000   9454.4192
          (    9485.6385    172.5684      0.9463 ) (    9498.2898    172.5475      0.9366 )
   30     1    9589.1798     -0.0000     18.0665        9601.4982     -0.0000     17.9929
          2       0.0000   9426.5709      0.0000           0.0000   9438.9521      0.0000
          3      61.2645     -0.0000   9441.1649          61.2795     -0.0000   9454.4192
          (    9485.6385    172.5684      0.9463 ) (    9498.2898    172.5475      0.9366 )
```

The susceptibility's mean is -235.9. For a cell of 388.2 Å³ that is -1.009×10⁻⁶ by volume, so the sample's own field adds −(8π/3) × (-1.009) = 8.45 ppm. Atom 1's tensor without that term has the diagonal -123.72, 112.98, -76.80, whose mean is -29.18. With the term, and averaged over like atoms, O1 has -20.73 ppm. Like atoms differ by at most 0.00 ppm before they are averaged.

| Site | σ₁₁ | σ₂₂ | σ₃₃ | Isotropic |
| --- | --- | --- | --- | --- |
| O1 | -186.2 | 2.7 | 121.3 | -20.7 |
| O2 | -169.6 | 14.6 | 183.2 | 9.4 |
| O3 | -230.9 | 12.2 | 40.0 | -59.6 |
| O4 | -191.7 | 19.4 | 150.0 | -7.4 |
| O5 | -198.1 | -8.5 | 13.9 | -64.3 |
| O6 | -230.1 | -4.9 | 14.6 | -73.5 |
| As1 | 1172.3 | 1289.3 | 1292.6 | 1251.4 |
| As2 | 1154.0 | 1266.0 | 1307.4 | 1242.5 |
| Ag1 | 2525.9 | 3043.0 | 3896.4 | 3155.1 |
| Au1 | 4656.2 | 4788.9 | 8606.2 | 6017.1 |
| Tl1 | 9434.9 | 9440.0 | 9607.4 | 9494.1 |

The coarser mesh makes the crystal repeat after at least 19.2 Å, with 36 k-points. On it r²SCAN-L's least direct gap is 2.30 eV. VASP's susceptibility, in 10⁻⁶ cm³ per mole of cells, and its tensors, in ppm, are:

```
Approximate magnetic susceptibility, vGv (10^-6 cm^3/mole)
     1       -228.584247          0.000000          1.251137
     2          0.000000       -226.541654          0.000000
     3          1.142981          0.000000       -246.079596

CSA tensor (J. Mason, Solid State Nucl. Magn. Reson. 2, 285 (1993))
  for chemical shielding  (including the isotropic core contribution)
  BDIR labels direction of applied magnetic field (i.e. B0)
  For BDIR==1, B0 along x-axis, etc.
  Induced field listed along cartesian directions for each BDIR
 ------------------------------------------------------------------------------------------
                 EXCLUDING G=0 CONTRIBUTION              INCLUDING G=0 CONTRIBUTION
 ------------------------------------------------------------------------------------------
  ion  BDIR            X           Y           Z                X           Y           Z
          (   iso_shield        span        skew ) (   iso_shield        span        skew )
 ------------------------------------------------------------------------------------------
    1     1    -124.1995      0.0000    -89.6346        -111.9384      0.0000    -89.7539
          2       0.0000    112.5408      0.0000           0.0000    124.7073      0.0000
          3     -93.0244      0.0000    -76.6708         -93.0711      0.0000    -63.4280
          (     -29.4431    307.3467     -0.2282 ) (     -16.8864    306.9662     -0.2324 )
    2     1     117.3582    113.1597     56.4625         129.6193    113.1597     56.3432
          2     114.9498    -35.8119    -94.4037         114.9498    -23.6454    -94.4037
          3      22.7787    -70.4784    -71.9390          22.7320    -70.4784    -58.6962
          (       3.2025    354.7294     -0.0397 ) (      15.7592    354.2913     -0.0413 )
    3     1     -32.6555    -97.7583     51.9736         -20.3944    -97.7583     51.8544
          2     -91.7150   -107.2986     91.5116         -91.7150    -95.1321     91.5116
          3      58.6953     97.2146    -62.1556          58.6486     97.2146    -48.9128
          (     -67.3699    272.4685     -0.7832 ) (     -54.8131    272.2294     -0.7872 )
    4     1    -118.1624     -0.0000   -114.0281        -105.9014     -0.0000   -114.1474
          2      -0.0000    142.3089     -0.0000          -0.0000    154.4754     -0.0000
          3     -92.1646      0.0000    -71.2248         -92.2112      0.0000    -57.9820
          (     -15.6928    342.7363     -0.2340 ) (      -3.1360    342.3417     -0.2376 )
    5     1     117.3582   -113.1597     56.4625         129.6193   -113.1597     56.3432
          2    -114.9498    -35.8119     94.4037        -114.9498    -23.6454     94.4037
          3      22.7787     70.4784    -71.9390          22.7320     70.4784    -58.6962
          (       3.2025    354.7294     -0.0397 ) (      15.7592    354.2913     -0.0413 )
    6     1     -31.3853     65.1896     46.7546         -19.1242     65.1896     46.6353
          2      59.4399   -115.4726    -65.3503          59.4399   -103.3062    -65.3503
          3      51.4539    -79.5118    -70.0385          51.4072    -79.5118    -56.7957
          (     -72.2988    210.0279     -0.7883 ) (     -59.7420    209.8071     -0.7928 )
    7     1    -118.1624     -0.0000   -114.0281        -105.9014     -0.0000   -114.1474
          2      -0.0000    142.3089     -0.0000          -0.0000    154.4754     -0.0000
          3     -92.1646      0.0000    -71.2248         -92.2112      0.0000    -57.9820
          (     -15.6928    342.7363     -0.2340 ) (      -3.1360    342.3417     -0.2376 )
    8     1     -31.3853     65.1896     46.7546         -19.1242     65.1896     46.6353
          2      59.4399   -115.4726    -65.3503          59.4399   -103.3062    -65.3503
          3      51.4539    -79.5118    -70.0385          51.4072    -79.5118    -56.7957
          (     -72.2988    210.0279     -0.7883 ) (     -59.7420    209.8071     -0.7928 )
    9     1     117.3582   -113.1597     56.4625         129.6193   -113.1597     56.3432
          2    -114.9498    -35.8119     94.4037        -114.9498    -23.6454     94.4037
          3      22.7787     70.4784    -71.9390          22.7320     70.4784    -58.6962
          (       3.2025    354.7294     -0.0397 ) (      15.7592    354.2913     -0.0413 )
   10     1    -124.1995      0.0000    -89.6346        -111.9384      0.0000    -89.7539
          2       0.0000    112.5408      0.0000           0.0000    124.7073      0.0000
          3     -93.0244      0.0000    -76.6708         -93.0711      0.0000    -63.4280
          (     -29.4431    307.3467     -0.2282 ) (     -16.8864    306.9662     -0.2324 )
   11     1     -32.6555    -97.7583     51.9736         -20.3944    -97.7583     51.8544
          2     -91.7150   -107.2986     91.5116         -91.7150    -95.1321     91.5116
          3      58.6953     97.2146    -62.1556          58.6486     97.2146    -48.9128
          (     -67.3699    272.4685     -0.7832 ) (     -54.8131    272.2294     -0.7872 )
   12     1     117.3582    113.1597     56.4625         129.6193    113.1597     56.3432
          2     114.9498    -35.8119    -94.4037         114.9498    -23.6454    -94.4037
          3      22.7787    -70.4784    -71.9390          22.7320    -70.4784    -58.6962
          (       3.2025    354.7294     -0.0397 ) (      15.7592    354.2913     -0.0413 )
   13     1    -183.4729      0.0000    -94.9821        -171.2118      0.0000    -95.1014
          2       0.0000      7.0464      0.0000           0.0000     19.2129      0.0000
          3     -97.5715      0.0000    -67.9508         -97.6182      0.0000    -54.7080
          (     -81.4591    245.0328     -0.8328 ) (     -68.9023    244.7716     -0.8401 )
   14     1     -32.6555     97.7583     51.9736         -20.3944     97.7583     51.8544
          2      91.7150   -107.2986    -91.5116          91.7150    -95.1321    -91.5116
          3      58.6953    -97.2146    -62.1556          58.6486    -97.2146    -48.9128
          (     -67.3699    272.4685     -0.7832 ) (     -54.8131    272.2294     -0.7872 )
   15     1     -31.3853    -65.1896     46.7546         -19.1242    -65.1896     46.6353
          2     -59.4399   -115.4726     65.3503         -59.4399   -103.3062     65.3503
          3      51.4539     79.5118    -70.0385          51.4072     79.5118    -56.7957
          (     -72.2988    210.0279     -0.7883 ) (     -59.7420    209.8071     -0.7928 )
   16     1    -183.4729      0.0000    -94.9821        -171.2118      0.0000    -95.1014
          2       0.0000      7.0464      0.0000           0.0000     19.2129      0.0000
          3     -97.5715      0.0000    -67.9508         -97.6182      0.0000    -54.7080
          (     -81.4591    245.0328     -0.8328 ) (     -68.9023    244.7716     -0.8401 )
   17     1     -31.3853    -65.1896     46.7546         -19.1242    -65.1896     46.6353
          2     -59.4399   -115.4726     65.3503         -59.4399   -103.3062     65.3503
          3      51.4539     79.5118    -70.0385          51.4072     79.5118    -56.7957
          (     -72.2988    210.0279     -0.7883 ) (     -59.7420    209.8071     -0.7928 )
   18     1     -32.6555     97.7583     51.9736         -20.3944     97.7583     51.8544
          2      91.7150   -107.2986    -91.5116          91.7150    -95.1321    -91.5116
          3      58.6953    -97.2146    -62.1556          58.6486    -97.2146    -48.9128
          (     -67.3699    272.4685     -0.7832 ) (     -54.8131    272.2294     -0.7872 )
   19     1    1281.8548      8.4838    -28.9428        1294.1159      8.4838    -29.0621
          2      -6.9368   1281.8737    -10.0173          -6.9368   1294.0402    -10.0173
          3       4.8824     -0.5489   1164.6810           4.8358     -0.5489   1177.9238
          (    1242.8032    120.7469     -0.9539 ) (    1255.3600    119.7905     -0.9526 )
   20     1    1281.8548     -8.4838    -28.9428        1294.1159     -8.4838    -29.0621
          2       6.9368   1281.8737     10.0173           6.9368   1294.0402     10.0173
          3       4.8824      0.5489   1164.6810           4.8358      0.5489   1177.9238
          (    1242.8032    120.7469     -0.9539 ) (    1255.3600    119.7905     -0.9526 )
   21     1    1281.8548     -8.4838    -28.9428        1294.1159     -8.4838    -29.0621
          2       6.9368   1281.8737     10.0173           6.9368   1294.0402     10.0173
          3       4.8824      0.5489   1164.6810           4.8358      0.5489   1177.9238
          (    1242.8032    120.7469     -0.9539 ) (    1255.3600    119.7905     -0.9526 )
   22     1    1281.8548      8.4838    -28.9428        1294.1159      8.4838    -29.0621
          2      -6.9368   1281.8737    -10.0173          -6.9368   1294.0402    -10.0173
          3       4.8824     -0.5489   1164.6810           4.8358     -0.5489   1177.9238
          (    1242.8032    120.7469     -0.9539 ) (    1255.3600    119.7905     -0.9526 )
   23     1    1288.8444      0.0000     60.4633        1301.1055      0.0000     60.3441
          2       0.0000   1259.0544      0.0000           0.0000   1271.2209      0.0000
          3      19.2506     -0.0000   1156.8230          19.2040     -0.0000   1170.0658
          (    1234.9073    154.2206     -0.4697 ) (    1247.4641    153.2948     -0.4649 )
   24     1    1288.8444      0.0000     60.4633        1301.1055      0.0000     60.3441
          2       0.0000   1259.0544      0.0000           0.0000   1271.2209      0.0000
          3      19.2506     -0.0000   1156.8230          19.2040     -0.0000   1170.0658
          (    1234.9073    154.2206     -0.4697 ) (    1247.4641    153.2948     -0.4649 )
   25     1    3044.2346      0.0000   -100.0403        3056.4957      0.0000   -100.1596
          2       0.0000   2521.3685      0.0000           0.0000   2533.5350      0.0000
          3     -57.9877      0.0000   3879.8263         -58.0343      0.0000   3893.0690
          (    3148.4765   1365.8637      0.2452 ) (    3161.0332   1366.9469      0.2457 )
   26     1    3044.2346      0.0000   -100.0403        3056.4957      0.0000   -100.1596
          2       0.0000   2521.3685      0.0000           0.0000   2533.5350      0.0000
          3     -57.9877      0.0000   3879.8263         -58.0343      0.0000   3893.0690
          (    3148.4765   1365.8637      0.2452 ) (    3161.0332   1366.9469      0.2457 )
   27     1    4710.9117      0.0000    494.0778        4723.1728      0.0000    493.9585
          2       0.0000   4785.7356      0.0000           0.0000   4797.9021      0.0000
          3     453.4638      0.0000   8538.2856         453.4171      0.0000   8551.5283
          (    6011.6443   3942.9209      0.9327 ) (    6024.2011   3943.8340      0.9328 )
   28     1    4710.9117      0.0000    494.0778        4723.1728      0.0000    493.9585
          2       0.0000   4785.7356      0.0000           0.0000   4797.9021      0.0000
          3     453.4638      0.0000   8538.2856         453.4171      0.0000   8551.5283
          (    6011.6443   3942.9209      0.9327 ) (    6024.2011   3943.8340      0.9328 )
   29     1    9584.4380      0.0000     13.6920        9596.6990      0.0000     13.5727
          2       0.0000   9428.8773     -0.0000           0.0000   9441.0438     -0.0000
          3      60.4781      0.0000   9442.8785          60.4314      0.0000   9456.1213
          (    9485.3979    164.6876      0.9408 ) (    9497.9547    164.7999      0.9280 )
   30     1    9584.4380      0.0000     13.6920        9596.6990      0.0000     13.5727
          2       0.0000   9428.8773     -0.0000           0.0000   9441.0438     -0.0000
          3      60.4781      0.0000   9442.8785          60.4314      0.0000   9456.1213
          (    9485.3979    164.6876      0.9408 ) (    9497.9547    164.7999      0.9280 )
```

The susceptibility's mean is -233.7. For a cell of 388.2 Å³ that is -1.000×10⁻⁶ by volume, so the sample's own field adds −(8π/3) × (-1.000) = 8.38 ppm. Atom 1's tensor without that term has the diagonal -124.20, 112.54, -76.67, whose mean is -29.44. With the term, and averaged over like atoms, O1 has -21.07 ppm. Like atoms differ by at most 0.00 ppm before they are averaged.

| Site | σ₁₁ | σ₂₂ | σ₃₃ | Isotropic |
| --- | --- | --- | --- | --- |
| O1 | -186.4 | 2.6 | 120.7 | -21.1 |
| O2 | -168.1 | 16.4 | 186.4 | 11.6 |
| O3 | -230.8 | 12.3 | 41.5 | -59.0 |
| O4 | -192.0 | 19.7 | 150.4 | -7.3 |
| O5 | -196.6 | -8.6 | 13.4 | -63.9 |
| O6 | -229.7 | -4.7 | 15.2 | -73.1 |
| As1 | 1172.0 | 1289.3 | 1292.2 | 1251.2 |
| As2 | 1154.5 | 1267.2 | 1308.2 | 1243.3 |
| Ag1 | 2529.5 | 3045.0 | 3896.1 | 3156.9 |
| Au1 | 4661.3 | 4793.9 | 8604.9 | 6020.0 |
| Tl1 | 9437.0 | 9442.6 | 9601.8 | 9493.8 |

| Site | Atoms | Isotropic shielding (ppm) | Span (ppm) | Skew |
| --- | --- | --- | --- | --- |
| O1 | 2 | -20.7 ± 0.3 | 307.5 ± 0.4 | -0.23 |
| O2 | 4 | 9.4 ± 2.2 | 352.8 ± 1.6 | -0.04 |
| O3 | 4 | -59.6 ± 0.6 | 270.9 ± 1.4 | -0.80 |
| O4 | 2 | -7.4 ± 0.1 | 341.7 ± 0.7 | -0.24 |
| O5 | 4 | -64.3 ± 0.3 | 212.0 ± 2.1 | -0.79 |
| O6 | 2 | -73.5 ± 0.4 | 244.6 ± 0.2 | -0.84 |
| As1 | 4 | 1251.4 ± 0.2 | 120.3 ± 0.1 | -0.95 |
| As2 | 2 | 1242.5 ± 0.8 | 153.4 ± 0.3 | -0.46 |
| Ag1 | 2 | 3155.1 ± 1.7 | 1370.6 ± 4.0 | +0.25 |
| Au1 | 2 | 6017.1 ± 2.9 | 3950.0 ± 6.5 | +0.93 |
| Tl1 | 2 | 9494.1 ± 0.3 | 172.5 ± 7.7 | +0.94 |

### TlAs2O6, a competing phase

Within 0.02 Å its space group is P-31m, and its cell of 18 atoms has these vectors in Å, which fix x, y and z: a₁ = (4.8626, 0.0000, 0.0000); a₂ = (-2.4313, 4.2111, 0.0000); a₃ = (0.0000, 0.0000, 11.0554). Each atom's number in VASP's tables for this cell (a supercell has its own), its site and its fractional coordinates are:

```
  1 O1    0.00000 0.62451 0.12250
  2 O1    0.37549 0.37549 0.12250
  3 O1    0.62451 0.00000 0.12250
  4 O2    0.00000 0.37970 0.30831
  5 O2    0.37970 0.00000 0.30831
  6 O2    0.62029 0.62030 0.30831
  7 O2    0.00000 0.62030 0.69168
  8 O2    0.37970 0.37970 0.69168
  9 O2    0.62029 0.00000 0.69168
 10 O1    0.00000 0.37549 0.87750
 11 O1    0.37549 0.00000 0.87750
 12 O1    0.62451 0.62451 0.87750
 13 As1   0.33333 0.66667 0.22100
 14 As1   0.66667 0.33333 0.22100
 15 As1   0.33333 0.66667 0.77900
 16 As1   0.66667 0.33333 0.77900
 17 Tl1   0.00000 0.00000 0.00000
 18 Tl2   0.00000 0.00000 0.50000
```

| Site | Atoms in the cell | Neighbours (within 1.2 times either atom's nearest, as they are or scaled by covalent radii, with no atom but hydrogen between; a cation among anions lists only those) |
| --- | --- | --- |
| O1 | 6 | 2 As at 1.88 Å; 1 Tl at 2.27 Å |
| O2 | 6 | 2 As at 1.80 Å; 1 Tl at 2.81 Å |
| As1 | 4 | 6 O at 1.80–1.88 Å |
| Tl1 | 1 | 6 O at 2.27 Å |
| Tl2 | 1 | 6 O at 2.81 Å |

The main mesh makes the crystal repeat after at least 33.2 Å, with 147 k-points. On it r²SCAN-L's least direct gap is 1.70 eV. VASP's susceptibility, in 10⁻⁶ cm³ per mole of cells, and its tensors, in ppm, are:

```
Approximate magnetic susceptibility, vGv (10^-6 cm^3/mole)
     1       -127.272856          0.000000         -0.535747
     2          0.000000       -128.151319          0.000000
     3         -0.266773          0.000000       -130.356411

CSA tensor (J. Mason, Solid State Nucl. Magn. Reson. 2, 285 (1993))
  for chemical shielding  (including the isotropic core contribution)
  BDIR labels direction of applied magnetic field (i.e. B0)
  For BDIR==1, B0 along x-axis, etc.
  Induced field listed along cartesian directions for each BDIR
 ------------------------------------------------------------------------------------------
                 EXCLUDING G=0 CONTRIBUTION              INCLUDING G=0 CONTRIBUTION
 ------------------------------------------------------------------------------------------
  ion  BDIR            X           Y           Z                X           Y           Z
          (   iso_shield        span        skew ) (   iso_shield        span        skew )
 ------------------------------------------------------------------------------------------
    1     1     -45.1006     75.0581     38.9522         -33.3197     75.0581     38.8736
          2      75.0504   -132.1913    -67.5005          75.0504   -120.3184    -67.5005
          3      54.8505    -95.0018    -73.6299          54.8298    -95.0018    -61.7448
          (     -83.6406    229.3817     -0.8612 ) (     -71.7943    229.3043     -0.8616 )
    2     1     -45.1006    -75.0581     38.9522         -33.3197    -75.0581     38.8736
          2     -75.0504   -132.1913     67.5005         -75.0504   -120.3184     67.5005
          3      54.8505     95.0018    -73.6299          54.8298     95.0018    -61.7448
          (     -83.6406    229.3817     -0.8612 ) (     -71.7943    229.3043     -0.8616 )
    3     1    -175.1074      0.0000    -77.9088        -163.3265      0.0000    -77.9874
          2       0.0000     -2.1378     -0.0000           0.0000      9.7351     -0.0000
          3    -109.6578      0.0000    -73.6371        -109.6785      0.0000    -61.7521
          (     -83.6275    228.8617     -0.8636 ) (     -71.7812    228.9700     -0.8639 )
    4     1     -28.9691     64.9975     44.4278         -17.1882     64.9975     44.3492
          2      65.0215   -104.1087    -76.9623          65.0215    -92.2358    -76.9623
          3      41.3692    -71.7393    -46.3169          41.3485    -71.7393    -34.4319
          (     -59.7983    200.6954     -0.9568 ) (     -47.9520    200.6196     -0.9572 )
    5     1    -141.5625      0.0000    -88.8899        -129.7815      0.0000    -88.9685
          2       0.0000      8.3361      0.0000           0.0000     20.2090      0.0000
          3     -82.8416     -0.0000    -46.3526         -82.8623     -0.0000    -34.4676
          (     -59.8596    200.4729     -0.9590 ) (     -48.0133    200.5815     -0.9593 )
    6     1     -28.9691    -64.9975     44.4278         -17.1882    -64.9975     44.3492
          2     -65.0215   -104.1087     76.9623         -65.0215    -92.2358     76.9623
          3      41.3692     71.7393    -46.3169          41.3485     71.7393    -34.4319
          (     -59.7983    200.6954     -0.9568 ) (     -47.9520    200.6196     -0.9572 )
    7     1     -28.9691     64.9975     44.4278         -17.1882     64.9975     44.3492
          2      65.0215   -104.1087    -76.9623          65.0215    -92.2358    -76.9623
          3      41.3692    -71.7393    -46.3169          41.3485    -71.7393    -34.4319
          (     -59.7983    200.6954     -0.9568 ) (     -47.9520    200.6196     -0.9572 )
    8     1     -28.9691    -64.9975     44.4278         -17.1882    -64.9975     44.3492
          2     -65.0215   -104.1087     76.9623         -65.0215    -92.2358     76.9623
          3      41.3692     71.7393    -46.3169          41.3485     71.7393    -34.4319
          (     -59.7983    200.6954     -0.9568 ) (     -47.9520    200.6196     -0.9572 )
    9     1    -141.5625      0.0000    -88.8899        -129.7815      0.0000    -88.9685
          2       0.0000      8.3361      0.0000           0.0000     20.2090      0.0000
          3     -82.8416     -0.0000    -46.3526         -82.8623     -0.0000    -34.4676
          (     -59.8596    200.4729     -0.9590 ) (     -48.0133    200.5815     -0.9593 )
   10     1     -45.1006     75.0581     38.9522         -33.3197     75.0581     38.8736
          2      75.0504   -132.1913    -67.5005          75.0504   -120.3184    -67.5005
          3      54.8505    -95.0018    -73.6299          54.8298    -95.0018    -61.7448
          (     -83.6406    229.3817     -0.8612 ) (     -71.7943    229.3043     -0.8616 )
   11     1    -175.1074      0.0000    -77.9088        -163.3265      0.0000    -77.9874
          2       0.0000     -2.1378     -0.0000           0.0000      9.7351     -0.0000
          3    -109.6578      0.0000    -73.6371        -109.6785      0.0000    -61.7521
          (     -83.6275    228.8617     -0.8636 ) (     -71.7812    228.9700     -0.8639 )
   12     1     -45.1006    -75.0581     38.9522         -33.3197    -75.0581     38.8736
          2     -75.0504   -132.1913     67.5005         -75.0504   -120.3184     67.5005
          3      54.8505     95.0018    -73.6299          54.8298     95.0018    -61.7448
          (     -83.6406    229.3817     -0.8612 ) (     -71.7943    229.3043     -0.8616 )
   13     1    1280.1490     31.9304     -0.0022        1291.9299     31.9304     -0.0808
          2     -31.9594   1280.0914     -0.0130         -31.9594   1291.9643     -0.0130
          3       0.0076      0.0093   1192.2916          -0.0131      0.0093   1204.1766
          (    1250.8440     87.8608     -0.9985 ) (    1262.6903     87.7930     -0.9990 )
   14     1    1280.1490    -31.9304     -0.0022        1291.9299    -31.9304     -0.0808
          2      31.9594   1280.0914      0.0130          31.9594   1291.9643      0.0130
          3       0.0076     -0.0093   1192.2916          -0.0131     -0.0093   1204.1766
          (    1250.8440     87.8608     -0.9985 ) (    1262.6903     87.7930     -0.9990 )
   15     1    1280.1490    -31.9304     -0.0022        1291.9299    -31.9304     -0.0808
          2      31.9594   1280.0914      0.0130          31.9594   1291.9643      0.0130
          3       0.0076     -0.0093   1192.2916          -0.0131     -0.0093   1204.1766
          (    1250.8440     87.8608     -0.9985 ) (    1262.6903     87.7930     -0.9990 )
   16     1    1280.1490     31.9304     -0.0022        1291.9299     31.9304     -0.0808
          2     -31.9594   1280.0914     -0.0130         -31.9594   1291.9643     -0.0130
          3       0.0076      0.0093   1192.2916          -0.0131      0.0093   1204.1766
          (    1250.8440     87.8608     -0.9985 ) (    1262.6903     87.7930     -0.9990 )
   17     1    8427.3416      0.0000      0.0173        8439.1225      0.0000     -0.0613
          2       0.0000   8426.8212      0.0000           0.0000   8438.6941      0.0000
          3      -0.1034      0.0000   8540.9821          -0.1241      0.0000   8552.8671
          (    8465.0483    114.1609      0.9909 ) (    8476.8946    114.1731      0.9925 )
   18     1   10137.5450      0.0000     -0.0044       10149.3260      0.0000     -0.0830
          2       0.0000  10137.5329      0.0000           0.0000  10149.4057      0.0000
          3      -0.0539      0.0000  10427.5699          -0.0746      0.0000  10439.4549
          (   10234.2159    290.0371      0.9999 ) (   10246.0622    290.1290      0.9994 )
```

The susceptibility's mean is -128.6. For a cell of 226.4 Å³ that is -0.943×10⁻⁶ by volume, so the sample's own field adds −(8π/3) × (-0.943) = 7.90 ppm. Atom 1's tensor without that term has the diagonal -45.10, -132.19, -73.63, whose mean is -83.64. With the term, and averaged over like atoms, O1 has -75.73 ppm. Like atoms differ by at most 0.06 ppm before they are averaged.

| Site | σ₁₁ | σ₂₂ | σ₃₃ | Isotropic |
| --- | --- | --- | --- | --- |
| O1 | -223.3 | -9.8 | 5.9 | -75.7 |
| O2 | -184.3 | 12.2 | 16.3 | -51.9 |
| As1 | 1200.3 | 1288.0 | 1288.0 | 1258.7 |
| Tl1 | 8434.9 | 8434.9 | 8549.0 | 8473.0 |
| Tl2 | 10145.4 | 10145.4 | 10435.6 | 10242.1 |

The coarser mesh makes the crystal repeat after at least 24.3 Å, with 75 k-points. On it r²SCAN-L's least direct gap is 1.78 eV. VASP's susceptibility, in 10⁻⁶ cm³ per mole of cells, and its tensors, in ppm, are:

```
Approximate magnetic susceptibility, vGv (10^-6 cm^3/mole)
     1       -122.004802          0.000000         -0.288942
     2          0.000000       -129.376644          0.000000
     3         -0.502201          0.000000       -127.283381

CSA tensor (J. Mason, Solid State Nucl. Magn. Reson. 2, 285 (1993))
  for chemical shielding  (including the isotropic core contribution)
  BDIR labels direction of applied magnetic field (i.e. B0)
  For BDIR==1, B0 along x-axis, etc.
  Induced field listed along cartesian directions for each BDIR
 ------------------------------------------------------------------------------------------
                 EXCLUDING G=0 CONTRIBUTION              INCLUDING G=0 CONTRIBUTION
 ------------------------------------------------------------------------------------------
  ion  BDIR            X           Y           Z                X           Y           Z
          (   iso_shield        span        skew ) (   iso_shield        span        skew )
 ------------------------------------------------------------------------------------------
    1     1     -42.5854     75.0672     38.8178         -31.2636     75.0672     38.7176
          2      74.9473   -133.0597    -67.5662          74.9473   -121.0749    -67.5662
          3      55.0608    -95.0275    -72.2906          55.0496    -95.0275    -60.6688
          (     -82.6452    230.7608     -0.8562 ) (     -71.0025    230.4340     -0.8577 )
    2     1     -42.5854    -75.0672     38.8178         -31.2636    -75.0672     38.7176
          2     -74.9473   -133.0597     67.5662         -74.9473   -121.0749     67.5662
          3      55.0608     95.0275    -72.2906          55.0496     95.0275    -60.6688
          (     -82.6452    230.7608     -0.8562 ) (     -71.0025    230.4340     -0.8577 )
    3     1    -172.6185      0.0000    -77.5630        -161.2967      0.0000    -77.6631
          2       0.0000     -2.8666      0.0000           0.0000      9.1182      0.0000
          3    -109.3513      0.0000    -72.4459        -109.3625      0.0000    -60.8241
          (     -82.6436    225.6979     -0.8792 ) (     -71.0009    226.3310     -0.8761 )
    4     1     -27.8950     65.1907     44.3237         -16.5732     65.1907     44.2236
          2      65.3559   -104.0628    -76.9717          65.3559    -92.0781    -76.9717
          3      41.0170    -71.8022    -45.5653          41.0058    -71.8022    -33.9436
          (     -59.1744    201.4224     -0.9516 ) (     -47.5316    201.1256     -0.9529 )
    5     1    -140.8122      0.0000    -88.8919        -129.4905      0.0000    -88.9921
          2       0.0000      7.7472     -0.0000           0.0000     19.7320     -0.0000
          3     -82.7971     -0.0000    -45.7452         -82.8084     -0.0000    -34.1234
          (     -59.6034    199.1519     -0.9709 ) (     -47.9606    199.7864     -0.9671 )
    6     1     -27.8950    -65.1907     44.3237         -16.5732    -65.1907     44.2236
          2     -65.3559   -104.0628     76.9717         -65.3559    -92.0781     76.9717
          3      41.0170     71.8022    -45.5653          41.0058     71.8022    -33.9436
          (     -59.1744    201.4224     -0.9516 ) (     -47.5316    201.1256     -0.9529 )
    7     1     -27.8950     65.1907     44.3237         -16.5732     65.1907     44.2236
          2      65.3559   -104.0628    -76.9717          65.3559    -92.0781    -76.9717
          3      41.0170    -71.8022    -45.5653          41.0058    -71.8022    -33.9436
          (     -59.1744    201.4224     -0.9516 ) (     -47.5316    201.1256     -0.9529 )
    8     1     -27.8950    -65.1907     44.3237         -16.5732    -65.1907     44.2236
          2     -65.3559   -104.0628     76.9717         -65.3559    -92.0781     76.9717
          3      41.0170     71.8022    -45.5653          41.0058     71.8022    -33.9436
          (     -59.1744    201.4224     -0.9516 ) (     -47.5316    201.1256     -0.9529 )
    9     1    -140.8122      0.0000    -88.8919        -129.4905      0.0000    -88.9921
          2       0.0000      7.7472     -0.0000           0.0000     19.7320     -0.0000
          3     -82.7971     -0.0000    -45.7452         -82.8084     -0.0000    -34.1234
          (     -59.6034    199.1519     -0.9709 ) (     -47.9606    199.7864     -0.9671 )
   10     1     -42.5854     75.0672     38.8178         -31.2636     75.0672     38.7176
          2      74.9473   -133.0597    -67.5662          74.9473   -121.0749    -67.5662
          3      55.0608    -95.0275    -72.2906          55.0496    -95.0275    -60.6688
          (     -82.6452    230.7608     -0.8562 ) (     -71.0025    230.4340     -0.8577 )
   11     1    -172.6185      0.0000    -77.5630        -161.2967      0.0000    -77.6631
          2       0.0000     -2.8666      0.0000           0.0000      9.1182      0.0000
          3    -109.3513      0.0000    -72.4459        -109.3625      0.0000    -60.8241
          (     -82.6436    225.6979     -0.8792 ) (     -71.0009    226.3310     -0.8761 )
   12     1     -42.5854    -75.0672     38.8178         -31.2636    -75.0672     38.7176
          2     -74.9473   -133.0597     67.5662         -74.9473   -121.0749     67.5662
          3      55.0608     95.0275    -72.2906          55.0496     95.0275    -60.6688
          (     -82.6452    230.7608     -0.8562 ) (     -71.0025    230.4340     -0.8577 )
   13     1    1280.7173     31.7462     -0.0385        1292.0390     31.7462     -0.1387
          2     -32.0163   1280.0254     -0.1017         -32.0163   1292.0102     -0.1017
          3       0.2854      0.1305   1192.7616           0.2742      0.1305   1204.3833
          (    1251.1681     87.9815     -0.9831 ) (    1262.8109     87.7772     -0.9938 )
   14     1    1280.7173    -31.7462     -0.0385        1292.0390    -31.7462     -0.1387
          2      32.0163   1280.0254      0.1017          32.0163   1292.0102      0.1017
          3       0.2854     -0.1305   1192.7616           0.2742     -0.1305   1204.3833
          (    1251.1681     87.9815     -0.9831 ) (    1262.8109     87.7772     -0.9938 )
   15     1    1280.7173    -31.7462     -0.0385        1292.0390    -31.7462     -0.1387
          2      32.0163   1280.0254      0.1017          32.0163   1292.0102      0.1017
          3       0.2854     -0.1305   1192.7616           0.2742     -0.1305   1204.3833
          (    1251.1681     87.9815     -0.9831 ) (    1262.8109     87.7772     -0.9938 )
   16     1    1280.7173     31.7462     -0.0385        1292.0390     31.7462     -0.1387
          2     -32.0163   1280.0254     -0.1017         -32.0163   1292.0102     -0.1017
          3       0.2854      0.1305   1192.7616           0.2742      0.1305   1204.3833
          (    1251.1681     87.9815     -0.9831 ) (    1262.8109     87.7772     -0.9938 )
   17     1    8430.6884      0.0000      0.5527        8442.0101      0.0000      0.4526
          2       0.0000   8425.7701      0.0000           0.0000   8437.7548      0.0000
          3      -1.1568      0.0000   8541.6750          -1.1680      0.0000   8553.2968
          (    8466.0445    115.9058      0.9151 ) (    8477.6872    115.5431      0.9264 )
   18     1   10137.8615      0.0000     -0.0551       10149.1832      0.0000     -0.1553
          2       0.0000  10137.5780      0.0000           0.0000  10149.5628      0.0000
          3      -0.5979      0.0000  10427.7332          -0.6091      0.0000  10439.3550
          (   10234.3909    290.1556      0.9980 ) (   10246.0337    290.1728      0.9974 )
```

The susceptibility's mean is -126.2. For a cell of 226.4 Å³ that is -0.926×10⁻⁶ by volume, so the sample's own field adds −(8π/3) × (-0.926) = 7.76 ppm. Atom 1's tensor without that term has the diagonal -42.59, -133.06, -72.29, whose mean is -82.65. With the term, and averaged over like atoms, O1 has -74.89 ppm. Like atoms differ by at most 0.43 ppm before they are averaged.

| Site | σ₁₁ | σ₂₂ | σ₃₃ | Isotropic |
| --- | --- | --- | --- | --- |
| O1 | -222.4 | -8.9 | 6.6 | -74.9 |
| O2 | -183.9 | 12.6 | 16.7 | -51.6 |
| As1 | 1200.6 | 1288.1 | 1288.1 | 1258.9 |
| Tl1 | 8436.0 | 8436.0 | 8549.5 | 8473.8 |
| Tl2 | 10145.4 | 10145.4 | 10435.6 | 10242.1 |

| Site | Atoms | Isotropic shielding (ppm) | Span (ppm) | Skew |
| --- | --- | --- | --- | --- |
| O1 | 6 | -75.7 ± 0.8 | 229.2 ± 0.2 | -0.86 |
| O2 | 6 | -51.9 ± 0.4 | 200.6 ± 0.1 | -0.96 |
| As1 | 4 | 1258.7 ± 0.2 | 87.7 ± 0.2 | -1.00 |
| Tl1 | 1 | 8473.0 ± 0.9 | 114.1 ± 0.5 | +1.00 |
| Tl2 | 1 | 10242.1 ± <0.1 | 290.2 ± 0.1 | +1.00 |

### AgAsO3, a competing phase

It has no shieldings, since its least direct gap is under 1 eV, where the response converges too slowly with the k-mesh to be trusted.

### Au, a competing phase

It has no shieldings, since it has next to no gap in r²SCAN.

### Shifts

O's mean shielding in TlAs2O6 is -63.8 ppm, so O1 has a shift of -63.8 − (-20.7) = -43.1 ppm. The others follow in the same way.

| Element | Reference | Its mean shielding (ppm) |
| --- | --- | --- |
| O | TlAs2O6 | -63.8 |
| As | TlAs2O6 | 1258.7 |
| Tl | TlAs2O6 | 9357.5 |

| Phase | Site | Reference | Shift (ppm) |
| --- | --- | --- | --- |
| S32 | O1 | TlAs2O6 | -43.1 ± 0.9 |
| S32 | O2 | TlAs2O6 | -73.2 ± 1.6 |
| S32 | O3 | TlAs2O6 | -4.2 ± <0.1 |
| S32 | O4 | TlAs2O6 | -56.4 ± 0.5 |
| S32 | O5 | TlAs2O6 | +0.4 ± 0.3 |
| S32 | O6 | TlAs2O6 | +9.6 ± 0.2 |
| TlAs2O6 | O1 | TlAs2O6 | +11.9 ± 0.2 |
| TlAs2O6 | O2 | TlAs2O6 | -11.9 ± 0.2 |
| S32 | As1 | TlAs2O6 | +7.3 ± 0.4 |
| S32 | As2 | TlAs2O6 | +16.2 ± 0.6 |
| S32 | Tl1 | TlAs2O6 | -136.6 ± 0.8 |
| TlAs2O6 | Tl1 | TlAs2O6 | +884.6 ± 0.4 |
| TlAs2O6 | Tl2 | TlAs2O6 | -884.6 ± 0.4 |

### Pictures

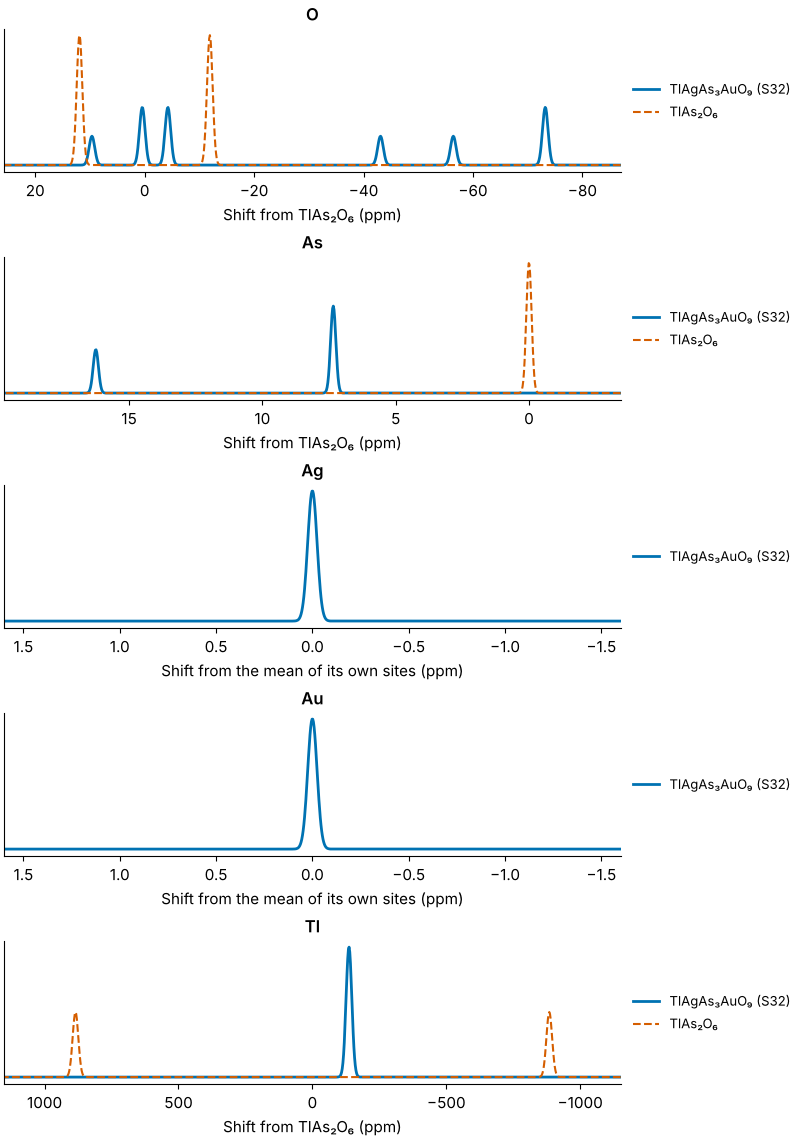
The isotropic NMR lines of TlAgAs3AuO9 (S32) and of its competing phases, as fast spinning would leave them, in r²SCAN-L. Areas follow the numbers of atoms. The widths are only for drawing, and quadrupolar shifts and broadening are left out.

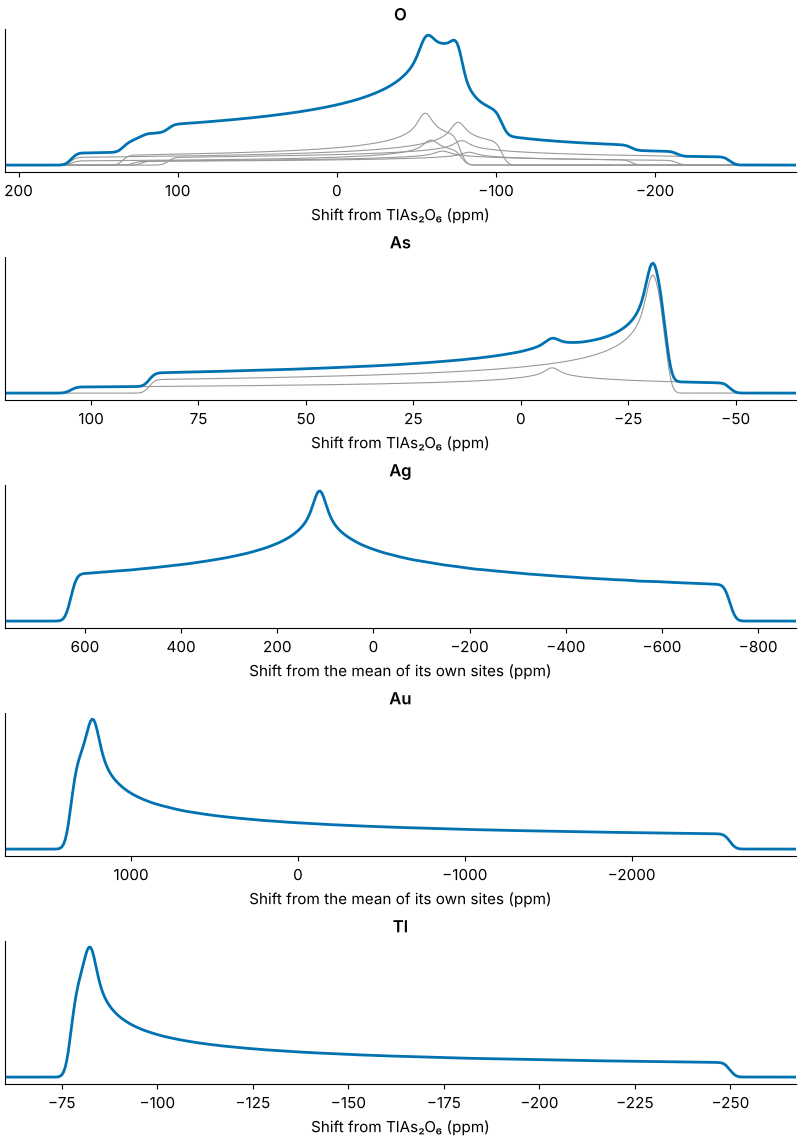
The lines of a powder of TlAgAs3AuO9 (S32) at rest, from the shieldings' anisotropy alone. Thick lines are the sums, and thin ones single sites. Quadrupolar and dipolar broadening are left out.


Each is the whole time from the start to the converged result. Like runs can differ several times over from one machine to another.

```
```

## Core-level photoemission of TlAgAs3AuO9, polymorph S32

A core electron's binding energy is the cost of taking it out, and has two parts. The first is the depth of its level in the ground state, which follows the electrostatic potential at the atom. The second is the energy that the other electrons gain as they screen the hole. The second's change between crystals can outweigh the first's, so both are calculated. What the hole adds to the depth is E(hole) − E(ground) + the level in that supercell + the images' correction, or in a metal less the Fermi level in place of that correction. Softer PAW files move the zero of all levels, so a supercell's level differs from that in the crystal's own cell.

The depths come from the crystal's own cell, in r²SCAN at a cutoff of 500 eV, on the structure that r²SCAN+rVV10 relaxed. They are repeated in LAK, a meta-GGA of another design, for an error bar. A level includes exchange and correlation, and feels the potential over its own shell, so its shifts differ from shell to shell, and from those of the electrostatic potential at the core. The holes are made one at a time in supercells, in the same functional at 450 eV with the atoms held, and with softer PAW files for the atoms that only screen. They are made on sites that are picked to differ in depth and in neighbours, and each other site takes the screening of the one that is most like it in both.

Every energy with a hole holds a constant of that atom's PAW file, so the sums below aren't binding energies, and only their differences between crystals or sites have meaning. Each crystal's energies are counted from its own valence top, or from its Fermi level if it has no gap. A spectrometer counts from the Fermi level, whose place in a gap depends on the sample, so a measurement would shift all of one insulator's lines together, and their spacings are the safer test. Spin–orbit partners, multiplets and satellites aren't calculated.

Ordering of polymorph S32: S32, C2/m, 30 atoms, standing for orderings with 100% of the polymorph's weight at 300 K. Taken as metals: Au.

For reference, TlAs2O6, AgAsO3 and Au are relaxed in the same way and put through the same calculation. They made up the lowest mixture of competing phases at 0 K in the learned potential of the structure search. DFT may favour another mixture, so a sample that split could hold other phases, with other spectra.

### TlAgAs3AuO9, polymorph S32

Within 0.02 Å its space group is C2/m, and its cell of 30 atoms has these vectors in Å, which fix x, y and z: a₁ = (1.4555, 0.0000, -6.2448); a₂ = (0.0000, -8.4615, 0.0000); a₃ = (-7.3418, 4.2308, -0.0242). Each atom's number in VASP's tables for this cell (a supercell has its own), its site and its fractional coordinates are:

(This output is printed above, under “NMR shieldings of TlAgAs3AuO9, polymorph S32”.)

(This table is printed above, under “NMR shieldings of TlAgAs3AuO9, polymorph S32”.)

The ground state in r²SCAN, on a 4×3×3 mesh, where the highest filled level is at 4.2255 and the lowest empty one at 5.8847 eV. Its core levels, by atom, are:

```
       N       E                     dE             d eps       ncg     rms          rms(c)
DAV:   9    -0.472430949819E+03   -0.41954E-05   -0.63478E-06  3304   0.286E-02
   1 F= -.47243095E+03 E0= -.47243095E+03  d E =-.317507E-15

the core state eigenenergies are
   1-  1s   -514.8921
   2-  1s   -515.2035
   3-  1s   -514.4396
   4-  1s   -514.8945
   5-  1s   -515.2035
   6-  1s   -514.5028
   7-  1s   -514.8945
   8-  1s   -514.5028
   9-  1s   -515.2035
  10-  1s   -514.8921
  11-  1s   -514.4396
  12-  1s   -515.2035
  13-  1s   -514.4545
  14-  1s   -514.4396
  15-  1s   -514.5028
  16-  1s   -514.4545
  17-  1s   -514.5028
  18-  1s   -514.4396
  19-  1s -11782.7514  2s  -1503.0534  2p  -1321.3781  3s   -193.1198  3p   -135.7025
       3d    -40.6163
  20-  1s -11782.7514  2s  -1503.0534  2p  -1321.3781  3s   -193.1198  3p   -135.7025
       3d    -40.6163
  21-  1s -11782.7514  2s  -1503.0534  2p  -1321.3781  3s   -193.1198  3p   -135.7025
       3d    -40.6163
  22-  1s -11782.7514  2s  -1503.0534  2p  -1321.3781  3s   -193.1198  3p   -135.7025
       3d    -40.6163
  23-  1s -11782.7270  2s  -1503.0321  2p  -1321.3565  3s   -193.0992  3p   -135.6821
       3d    -40.5967
  24-  1s -11782.7270  2s  -1503.0321  2p  -1321.3565  3s   -193.0992  3p   -135.6821
       3d    -40.5967
  25-  1s -25426.6085  2s  -3760.0400  2p  -3377.7092  3s   -692.7796  3p   -565.9477
       3d   -365.8861
  26-  1s -25426.6085  2s  -3760.0400  2p  -3377.7092  3s   -692.7796  3p   -565.9477
       3d   -365.8861
  27-  1s -80955.3299  2s -14321.3767  2p -12388.1929  3s  -3395.2777  3p  -2832.9798
       3d  -2234.2283  4s   -743.7319  4p   -558.3029  4d   -335.4123  4f    -87.6553
  28-  1s -80955.3299  2s -14321.3767  2p -12388.1929  3s  -3395.2777  3p  -2832.9798
       3d  -2234.2283  4s   -743.7319  4p   -558.3029  4d   -335.4123  4f    -87.6553
  29-  1s -85805.3411  2s -15313.6536  2p -13177.5752  3s  -3668.6669  3p  -3052.2484
       3d  -2415.7374  4s   -823.8588  4p   -620.7356  4d   -382.4696  4f   -118.7006
       5p    -72.3562
  30-  1s -85805.3411  2s -15313.6536  2p -13177.5752  3s  -3668.6669  3p  -3052.2484
       3d  -2415.7374  4s   -823.8588  4p   -620.7356  4d   -382.4696  4f   -118.7006
       5p    -72.3562
```

The ground state in LAK, on a 4×3×3 mesh, where the highest filled level is at 4.4058 and the lowest empty one at 6.2957 eV. Its core levels, by atom, are:

```
       N       E                     dE             d eps       ncg     rms          rms(c)
DAV:  11     0.242798277609E+03    0.10362E-06   -0.97622E-06  3544   0.203E-02
   1 F= 0.24279828E+03 E0= 0.24279828E+03  d E =-.782434E-33

the core state eigenenergies are
   1-  1s   -515.3150
   2-  1s   -515.6398
   3-  1s   -514.9198
   4-  1s   -515.3196
   5-  1s   -515.6399
   6-  1s   -514.9830
   7-  1s   -515.3196
   8-  1s   -514.9830
   9-  1s   -515.6399
  10-  1s   -515.3150
  11-  1s   -514.9198
  12-  1s   -515.6398
  13-  1s   -514.9309
  14-  1s   -514.9197
  15-  1s   -514.9830
  16-  1s   -514.9309
  17-  1s   -514.9830
  18-  1s   -514.9197
  19-  1s -11796.5151  2s  -1510.0352  2p  -1329.1584  3s   -196.4980  3p   -138.7564
       3d    -42.8165
  20-  1s -11796.5151  2s  -1510.0352  2p  -1329.1584  3s   -196.4980  3p   -138.7564
       3d    -42.8165
  21-  1s -11796.5151  2s  -1510.0352  2p  -1329.1584  3s   -196.4980  3p   -138.7564
       3d    -42.8165
  22-  1s -11796.5151  2s  -1510.0352  2p  -1329.1584  3s   -196.4980  3p   -138.7564
       3d    -42.8165
  23-  1s -11796.4964  2s  -1510.0198  2p  -1329.1427  3s   -196.4844  3p   -138.7431
       3d    -42.8041
  24-  1s -11796.4964  2s  -1510.0198  2p  -1329.1427  3s   -196.4844  3p   -138.7431
       3d    -42.8041
  25-  1s -25447.7305  2s  -3771.5365  2p  -3390.2602  3s   -697.2788  3p   -570.4606
       3d   -370.6533
  26-  1s -25447.7305  2s  -3771.5365  2p  -3390.2602  3s   -697.2788  3p   -570.4606
       3d   -370.6533
  27-  1s -80989.2264  2s -14342.7348  2p -12411.6336  3s  -3404.7432  3p  -2842.9925
       3d  -2245.5646  4s   -748.1439  4p   -562.6560  4d   -339.8086  4f    -91.4103
  28-  1s -80989.2264  2s -14342.7348  2p -12411.6336  3s  -3404.7432  3p  -2842.9925
       3d  -2245.5646  4s   -748.1439  4p   -562.6560  4d   -339.8086  4f    -91.4103
  29-  1s -85840.0342  2s -15335.7363  2p -13201.9873  3s  -3678.5734  3p  -3062.7640
       3d  -2427.5827  4s   -828.4961  4p   -625.3124  4d   -387.1185  4f   -122.7951
       5p    -73.6686
  30-  1s -85840.0342  2s -15335.7363  2p -13201.9873  3s  -3678.5734  3p  -3062.7640
       3d  -2427.5827  4s   -828.4961  4p   -625.3124  4d   -387.1185  4f   -122.7951
       5p    -73.6686
```

A level's depth is the highest filled level less its own energy:

| Site | Shell | Depth in r²SCAN (eV) | Depth in LAK (eV) |
| --- | --- | --- | --- |
| O1 | 1s | 519.118 | 519.721 |
| O2 | 1s | 519.429 | 520.046 |
| O3 | 1s | 518.665 | 519.326 |
| O4 | 1s | 519.120 | 519.725 |
| O5 | 1s | 518.728 | 519.389 |
| O6 | 1s | 518.680 | 519.337 |
| As1 | 3d | 44.842 | 47.222 |
| As2 | 3d | 44.822 | 47.210 |
| Ag1 | 3d | 370.112 | 375.059 |
| Au1 | 4f | 91.881 | 95.816 |
| Tl1 | 4f | 122.926 | 127.201 |

Its holes are made in a supercell of 60 atoms, in which a hole's images lie at least 8.5 Å away. The electron leaves the cell, whose charge a uniform background cancels.

The charge's images are screened by the electrons' permittivity, which r²SCAN gives, for independent particles and at zero frequency, as:

```
  frequency dependent      REAL DIELECTRIC FUNCTION (independent particle, no local field effects) density-density
     E(ev)        X           Y           Z          XY          YZ          ZX
  --------------------------------------------------------------------------------------------------------------
    0.000000    5.324856    5.072119    4.949643    0.000000    0.000000    0.041783
```

With it, Ewald's sum for a point charge in this supercell gives 0.432 eV, which the images have taken off the hole's energy and is added back.

A hole in O1's 1s shell, on a 3×3×2 mesh. The settings with the hole are below, and then the last cycles without it and with it.

```
ENCUT = 450
LREAL = Auto
NBANDS = 197
ISMEAR = 0
SIGMA = 0.03
METAGGA = R2SCAN
ICORELEVEL = 2
CLNT = 1
CLN = 1
CLL = 0
CLZ = 1
NELECT = 376.0

       N       E                     dE             d eps       ncg     rms          rms(c)
DAV:   7    -0.956184613764E+03   -0.24519E-05   -0.21724E-03  4648   0.145E-01    0.673E-02
DAV:   8    -0.956184584954E+03    0.28809E-04   -0.26485E-04  3456   0.665E-02
   1 F= -.95618458E+03 E0= -.95618458E+03  d E =-.788918E-19
the core state eigenenergies are
   1-  1s   -515.2068

       N       E                     dE             d eps       ncg     rms          rms(c)
DAV:  14    -0.108661810004E+04    0.25661E-04   -0.86273E-04  4792   0.109E-01    0.437E-02
DAV:  15    -0.108661811871E+04   -0.18668E-04   -0.18243E-04  3112   0.716E-02
   1 F= -.10866181E+04 E0= -.10866181E+04  d E =-.482006E-18
```

VASP's list of core levels for the supercell without the hole has it at -515.2068 eV. So the hole adds (-1086.618) − (-956.185) + (-515.207) + 0.432 = -645.208 eV to the level's depth.

A hole in O2's 1s shell, on a 3×3×2 mesh. The settings with the hole are below, and then the last cycles without it and with it.

```
ENCUT = 450
LREAL = Auto
NBANDS = 197
ISMEAR = 0
SIGMA = 0.03
METAGGA = R2SCAN
ICORELEVEL = 2
CLNT = 1
CLN = 1
CLL = 0
CLZ = 1
NELECT = 376.0

       N       E                     dE             d eps       ncg     rms          rms(c)
DAV:   7    -0.956176437977E+03   -0.37224E-04   -0.14140E-03  4624   0.114E-01    0.648E-02
DAV:   8    -0.956176420780E+03    0.17197E-04   -0.17290E-04  2792   0.589E-02
   1 F= -.95617642E+03 E0= -.95617642E+03  d E =-.134101E-20
the core state eigenenergies are
   1-  1s   -515.5164

       N       E                     dE             d eps       ncg     rms          rms(c)
DAV:  14    -0.108643515597E+04    0.76726E-04   -0.14134E-03  5720   0.157E-01    0.505E-02
DAV:  15    -0.108643514932E+04    0.66522E-05   -0.24556E-04  2960   0.742E-02
   1 F= -.10864351E+04 E0= -.10864351E+04  d E =-.208359E-16
```

VASP's list of core levels for the supercell without the hole has it at -515.5164 eV. So the hole adds (-1086.435) − (-956.176) + (-515.516) + 0.432 = -645.343 eV to the level's depth.

A hole in O3's 1s shell, on a 3×3×2 mesh. The settings with the hole are below, and then the last cycles without it and with it.

```
ENCUT = 450
LREAL = Auto
NBANDS = 197
ISMEAR = 0
SIGMA = 0.03
METAGGA = R2SCAN
ICORELEVEL = 2
CLNT = 1
CLN = 1
CLL = 0
CLZ = 1
NELECT = 376.0

       N       E                     dE             d eps       ncg     rms          rms(c)
DAV:   7    -0.956193355149E+03    0.81000E-05   -0.22813E-03  4624   0.150E-01    0.680E-02
DAV:   8    -0.956193326447E+03    0.28702E-04   -0.28315E-04  3544   0.680E-02
   1 F= -.95619333E+03 E0= -.95619333E+03  d E =-.165144E-19
the core state eigenenergies are
   1-  1s   -514.7280

       N       E                     dE             d eps       ncg     rms          rms(c)
DAV:  16    -0.108696078700E+04    0.10600E-03   -0.25941E-04  3096   0.803E-02    0.702E-02
DAV:  17    -0.108696076076E+04    0.26236E-04   -0.17811E-04  3216   0.426E-02
   1 F= -.10869608E+04 E0= -.10869608E+04  d E =-.167029E-13
```

VASP's list of core levels for the supercell without the hole has it at -514.7280 eV. So the hole adds (-1086.961) − (-956.193) + (-514.728) + 0.432 = -645.063 eV to the level's depth.

A hole in As2's 3d shell, on a 3×3×2 mesh. The settings with the hole are below, and then the last cycles without it and with it.

```
ENCUT = 450
LREAL = Auto
NBANDS = 197
ISMEAR = 0
SIGMA = 0.03
METAGGA = R2SCAN
ICORELEVEL = 2
CLNT = 2
CLN = 3
CLL = 2
CLZ = 1
NELECT = 376.0

       N       E                     dE             d eps       ncg     rms          rms(c)
DAV:   7    -0.956206115933E+03    0.46212E-04   -0.32356E-03  4248   0.172E-01    0.744E-02
DAV:   8    -0.956206086020E+03    0.29914E-04   -0.36173E-04  3880   0.710E-02
   1 F= -.95620609E+03 E0= -.95620609E+03  d E =-.603089E-14
the core state eigenenergies are
  37-  1s -11782.9130  2s  -1503.2194  2p  -1321.5436  3s   -193.2897  3p   -135.8728
       3d    -40.7880

       N       E                     dE             d eps       ncg     rms          rms(c)
DAV:  13    -0.985746347844E+03   -0.26295E-04   -0.64674E-04  4264   0.864E-02    0.572E-02
DAV:  14    -0.985746301983E+03    0.45862E-04   -0.12445E-04  2592   0.511E-02
   1 F= -.98574630E+03 E0= -.98574630E+03  d E =-.177331E-12
```

VASP's list of core levels for the supercell without the hole has it at -40.7880 eV. So the hole adds (-985.746) − (-956.206) + (-40.788) + 0.432 = -69.896 eV to the level's depth.

A hole in Ag1's 3d shell, on a 3×3×2 mesh. The settings with the hole are below, and then the last cycles without it and with it.

```
ENCUT = 450
LREAL = Auto
NBANDS = 201
ISMEAR = 0
SIGMA = 0.03
NELECT = 384.0
METAGGA = R2SCAN
ICORELEVEL = 2
CLNT = 3
CLN = 3
CLL = 2
CLZ = 1

       N       E                     dE             d eps       ncg     rms          rms(c)
DAV:   6    -0.954078702417E+03    0.29629E-04   -0.11813E-03  6016   0.154E-01    0.752E-02
DAV:   7    -0.954078723311E+03   -0.20894E-04   -0.25965E-04  3272   0.812E-02
   1 F= -.95407872E+03 E0= -.95407872E+03  d E =-.698506E-18
the core state eigenenergies are
  49-  1s -25426.6607  2s  -3760.1240  2p  -3377.7884  3s   -692.9199  3p   -566.0878
       3d   -366.0219

       N       E                     dE             d eps       ncg     rms          rms(c)
DAV:  14    -0.138222821046E+04   -0.30403E-04   -0.61911E-04  4920   0.774E-02    0.343E-02
DAV:  15    -0.138222819801E+04    0.12454E-04   -0.67958E-05  2336   0.374E-02
   1 F= -.13822282E+04 E0= -.13822282E+04  d E =-.922146E-82
```

VASP's list of core levels for the supercell without the hole has it at -366.0219 eV. So the hole adds (-1382.228) − (-954.079) + (-366.022) + 0.432 = -793.739 eV to the level's depth.

A hole in Au1's 4f shell, on a 3×3×2 mesh. The settings with the hole are below, and then the last cycles without it and with it.

```
ENCUT = 450
LREAL = Auto
NBANDS = 201
ISMEAR = 0
SIGMA = 0.03
NELECT = 384.0
METAGGA = R2SCAN
ICORELEVEL = 2
CLNT = 4
CLN = 4
CLL = 3
CLZ = 1

       N       E                     dE             d eps       ncg     rms          rms(c)
DAV:   7    -0.955480245455E+03   -0.40212E-04   -0.31482E-03  6632   0.281E-01    0.793E-02
DAV:   8    -0.955480198996E+03    0.46459E-04   -0.21955E-04  2822   0.950E-02
   1 F= -.95548020E+03 E0= -.95548020E+03  d E =-.215098E-73
the core state eigenenergies are
  53-  1s -80955.5581  2s -14321.6057  2p -12388.4220  3s  -3395.5036  3p  -2833.2056
       3d  -2234.4547  4s   -743.9524  4p   -558.5229  4d   -335.6318  4f    -87.8737

       N       E                     dE             d eps       ncg     rms          rms(c)
DAV:  12    -0.132491213743E+04   -0.74810E-04   -0.19931E-03  5448   0.166E-01    0.126E-01
DAV:  13    -0.132491214118E+04   -0.37585E-05   -0.30630E-04  3656   0.729E-02
   1 F= -.13249121E+04 E0= -.13249121E+04  d E =-.467790E-14
```

VASP's list of core levels for the supercell without the hole has it at -87.8737 eV. So the hole adds (-1324.912) − (-955.480) + (-87.874) + 0.432 = -456.874 eV to the level's depth.

A hole in Tl1's 4f shell, on a 3×3×2 mesh. The settings with the hole are below, and then the last cycles without it and with it.

```
ENCUT = 450
LREAL = Auto
NBANDS = 203
ISMEAR = 0
SIGMA = 0.03
NELECT = 388.0
METAGGA = R2SCAN
ICORELEVEL = 2
CLNT = 5
CLN = 4
CLL = 3
CLZ = 1

       N       E                     dE             d eps       ncg     rms          rms(c)
DAV:   8    -0.955921765931E+03    0.79712E-04   -0.58964E-04  5152   0.101E-01    0.278E-02
DAV:   9    -0.955921791934E+03   -0.26003E-04   -0.20831E-04  3256   0.458E-02
   1 F= -.95592179E+03 E0= -.95592179E+03  d E =-.101277E-33
the core state eigenenergies are
  57-  1s -85805.5289  2s -15313.8440  2p -13177.7654  3s  -3668.8612  3p  -3052.4428
       3d  -2415.9313  4s   -824.0588  4p   -620.9363  4d   -382.6708  4f   -118.9023
       5p    -72.5658

       N       E                     dE             d eps       ncg     rms          rms(c)
DAV:  12    -0.120551938887E+04   -0.54545E-04   -0.73644E-04  4856   0.882E-02    0.698E-02
DAV:  13    -0.120551933990E+04    0.48963E-04   -0.14723E-04  2648   0.505E-02
   1 F= -.12055193E+04 E0= -.12055193E+04  d E =-.465247E-24
```

VASP's list of core levels for the supercell without the hole has it at -118.9023 eV. So the hole adds (-1205.519) − (-955.922) + (-118.902) + 0.432 = -368.068 eV to the level's depth.

| Site | Depth (eV) | Hole taken from | What it adds (eV) | Sum (eV) |
| --- | --- | --- | --- | --- |
| O1 | 519.118 | O1 | -645.208 | -126.091 |
| O2 | 519.429 | O2 | -645.343 | -125.914 |
| O3 | 518.665 | O3 | -645.063 | -126.398 |
| O4 | 519.120 | O1 | -645.208 | -126.088 |
| O5 | 518.728 | O3 | -645.063 | -126.335 |
| O6 | 518.680 | O3 | -645.063 | -126.383 |
| As1 | 44.842 | As2 | -69.896 | -25.054 |
| As2 | 44.822 | As2 | -69.896 | -25.074 |
| Ag1 | 370.112 | Ag1 | -793.739 | -423.628 |
| Au1 | 91.881 | Au1 | -456.874 | -364.993 |
| Tl1 | 122.926 | Tl1 | -368.068 | -245.142 |

### TlAs2O6, a competing phase

Within 0.02 Å its space group is P-31m, and its cell of 18 atoms has these vectors in Å, which fix x, y and z: a₁ = (4.8626, 0.0000, 0.0000); a₂ = (-2.4313, 4.2111, 0.0000); a₃ = (0.0000, 0.0000, 11.0554). Each atom's number in VASP's tables for this cell (a supercell has its own), its site and its fractional coordinates are:

(This output is printed above, under “NMR shieldings of TlAgAs3AuO9, polymorph S32”.)

(This table is printed above, under “NMR shieldings of TlAgAs3AuO9, polymorph S32”.)

The ground state in r²SCAN, on a 6×6×2 mesh, where the highest filled level is at 2.7472 and the lowest empty one at 4.1500 eV. Its core levels, by atom, are:

```
       N       E                     dE             d eps       ncg     rms          rms(c)
DAV:   7    -0.259654824458E+03   -0.13340E-05   -0.79942E-06  2000   0.458E-02
   1 F= -.25965482E+03 E0= -.25965482E+03  d E =-.301098E-17

the core state eigenenergies are
   1-  1s   -515.4135
   2-  1s   -515.4135
   3-  1s   -515.4135
   4-  1s   -514.9454
   5-  1s   -514.9454
   6-  1s   -514.9454
   7-  1s   -514.9454
   8-  1s   -514.9454
   9-  1s   -514.9454
  10-  1s   -515.4135
  11-  1s   -515.4135
  12-  1s   -515.4135
  13-  1s -11783.2345  2s  -1503.5393  2p  -1321.8630  3s   -193.6285  3p   -136.2119
       3d    -41.1274
  14-  1s -11783.2345  2s  -1503.5393  2p  -1321.8630  3s   -193.6285  3p   -136.2119
       3d    -41.1274
  15-  1s -11783.2345  2s  -1503.5393  2p  -1321.8630  3s   -193.6285  3p   -136.2119
       3d    -41.1274
  16-  1s -11783.2345  2s  -1503.5393  2p  -1321.8630  3s   -193.6285  3p   -136.2119
       3d    -41.1274
  17-  1s -85806.7630  2s -15315.0087  2p -13178.9273  3s  -3670.0730  3p  -3053.6554
       3d  -2417.1341  4s   -825.3298  4p   -622.2095  4d   -383.9441  4f   -120.1836
       5p    -73.9992
  18-  1s -85805.4871  2s -15313.7970  2p -13177.7190  3s  -3668.8062  3p  -3052.3877
       3d  -2415.8769  4s   -823.9937  4p   -620.8702  4d   -382.6039  4f   -118.8343
       5p    -72.4888
```

The ground state in LAK, on a 6×6×2 mesh, where the highest filled level is at 2.8844 and the lowest empty one at 4.4731 eV. Its core levels, by atom, are:

```
       N       E                     dE             d eps       ncg     rms          rms(c)
DAV:  10     0.840027105018E+02    0.64915E-06   -0.31934E-06  1888   0.225E-02
   1 F= 0.84002711E+02 E0= 0.84002711E+02  d E =-.151019E-76

the core state eigenenergies are
   1-  1s   -515.9273
   2-  1s   -515.9273
   3-  1s   -515.9273
   4-  1s   -515.4791
   5-  1s   -515.4791
   6-  1s   -515.4791
   7-  1s   -515.4791
   8-  1s   -515.4791
   9-  1s   -515.4791
  10-  1s   -515.9273
  11-  1s   -515.9273
  12-  1s   -515.9273
  13-  1s -11797.0455  2s  -1510.5687  2p  -1329.6908  3s   -197.0533  3p   -139.3122
       3d    -43.3736
  14-  1s -11797.0455  2s  -1510.5687  2p  -1329.6908  3s   -197.0533  3p   -139.3122
       3d    -43.3736
  15-  1s -11797.0455  2s  -1510.5687  2p  -1329.6908  3s   -197.0533  3p   -139.3122
       3d    -43.3736
  16-  1s -11797.0455  2s  -1510.5687  2p  -1329.6908  3s   -197.0533  3p   -139.3122
       3d    -43.3736
  17-  1s -85841.4774  2s -15337.1123  2p -13203.3598  3s  -3680.0152  3p  -3064.2073
       3d  -2429.0142  4s   -830.0247  4p   -626.8421  4d   -388.6479  4f   -124.3407
       5p    -75.4990
  18-  1s -85840.2054  2s -15335.8989  2p -13202.1506  3s  -3678.7289  3p  -3062.9194
       3d  -2427.7387  4s   -828.6416  4p   -625.4568  4d   -387.2617  4f   -122.9369
       5p    -73.7838
```

A level's depth is the highest filled level less its own energy:

| Site | Shell | Depth in r²SCAN (eV) | Depth in LAK (eV) |
| --- | --- | --- | --- |
| O1 | 1s | 518.161 | 518.812 |
| O2 | 1s | 517.693 | 518.364 |
| As1 | 3d | 43.875 | 46.258 |
| Tl1 | 4f | 122.931 | 127.225 |
| Tl2 | 4f | 121.582 | 125.821 |

Its holes are made in a supercell of 54 atoms, in which a hole's images lie at least 8.4 Å away. The electron leaves the cell, whose charge a uniform background cancels.

The charge's images are screened by the electrons' permittivity, which r²SCAN gives, for independent particles and at zero frequency, as:

```
  frequency dependent      REAL DIELECTRIC FUNCTION (independent particle, no local field effects) density-density
     E(ev)        X           Y           Z          XY          YZ          ZX
  --------------------------------------------------------------------------------------------------------------
    0.000000    4.234955    4.234955    4.582974   -0.000000   -0.000000   -0.000000
```

With it, Ewald's sum for a point charge in this supercell gives 0.522 eV, which the images have taken off the hole's energy and is added back.

A hole in O1's 1s shell, on a 3×3×2 mesh. The settings with the hole are below, and then the last cycles without it and with it.

```
ENCUT = 450
LREAL = Auto
NBANDS = 156
ISMEAR = 0
SIGMA = 0.03
METAGGA = R2SCAN
ICORELEVEL = 2
CLNT = 1
CLN = 1
CLL = 0
CLZ = 1
NELECT = 294.0

       N       E                     dE             d eps       ncg     rms          rms(c)
DAV:   7    -0.778391693377E+03    0.16952E-03   -0.10137E-03  4296   0.156E-01    0.718E-02
DAV:   8    -0.778391710299E+03   -0.16922E-04   -0.23557E-04  2568   0.441E-02
   1 F= -.77839171E+03 E0= -.77839171E+03  d E =-.527632E-15
the core state eigenenergies are
   1-  1s   -515.7700

       N       E                     dE             d eps       ncg     rms          rms(c)
DAV:  14    -0.908342117397E+03   -0.72902E-04   -0.46496E-04  3816   0.122E-01    0.116E-01
DAV:  15    -0.908342076626E+03    0.40772E-04   -0.22782E-04  2760   0.651E-02
   1 F= -.90834208E+03 E0= -.90834208E+03  d E =-.119328E-17
```

VASP's list of core levels for the supercell without the hole has it at -515.7700 eV. So the hole adds (-908.342) − (-778.392) + (-515.770) + 0.522 = -645.199 eV to the level's depth.

A hole in O2's 1s shell, on a 3×3×2 mesh. The settings with the hole are below, and then the last cycles without it and with it.

```
ENCUT = 450
LREAL = Auto
NBANDS = 156
ISMEAR = 0
SIGMA = 0.03
METAGGA = R2SCAN
ICORELEVEL = 2
CLNT = 1
CLN = 1
CLL = 0
CLZ = 1
NELECT = 294.0

       N       E                     dE             d eps       ncg     rms          rms(c)
DAV:   7    -0.778408436876E+03    0.19209E-03   -0.14342E-03  4608   0.195E-01    0.779E-02
DAV:   8    -0.778408457928E+03   -0.21052E-04   -0.30104E-04  3096   0.502E-02
   1 F= -.77840846E+03 E0= -.77840846E+03  d E =-.346746E-19
the core state eigenenergies are
   1-  1s   -515.3275

       N       E                     dE             d eps       ncg     rms          rms(c)
DAV:  14    -0.908462260760E+03    0.17436E-03   -0.17063E-03  4272   0.206E-01    0.360E-02
DAV:  15    -0.908462261204E+03   -0.44424E-06   -0.38597E-04  2760   0.813E-02
   1 F= -.90846226E+03 E0= -.90846226E+03  d E =-.296724E-11
```

VASP's list of core levels for the supercell without the hole has it at -515.3275 eV. So the hole adds (-908.462) − (-778.408) + (-515.327) + 0.522 = -644.860 eV to the level's depth.

A hole in As1's 3d shell, on a 3×3×2 mesh. The settings with the hole are below, and then the last cycles without it and with it.

```
ENCUT = 450
LREAL = Auto
NBANDS = 156
ISMEAR = 0
SIGMA = 0.03
METAGGA = R2SCAN
ICORELEVEL = 2
CLNT = 2
CLN = 3
CLL = 2
CLZ = 1
NELECT = 294.0

       N       E                     dE             d eps       ncg     rms          rms(c)
DAV:   7    -0.778416734781E+03    0.96781E-04   -0.74638E-04  3200   0.125E-01    0.746E-02
DAV:   8    -0.778416752456E+03   -0.17675E-04   -0.32729E-04  2384   0.486E-02
   1 F= -.77841675E+03 E0= -.77841675E+03  d E =-.109138E-14
the core state eigenenergies are
  37-  1s -11783.5052  2s  -1503.8120  2p  -1322.1354  3s   -193.9059  3p   -136.4895
       3d    -41.4058

       N       E                     dE             d eps       ncg     rms          rms(c)
DAV:  12    -0.807254376360E+03    0.24349E-03   -0.16207E-03  3272   0.176E-01    0.491E-02
DAV:  13    -0.807254351297E+03    0.25063E-04   -0.43908E-04  2664   0.752E-02
   1 F= -.80725435E+03 E0= -.80725435E+03  d E =-.100077E-11
```

VASP's list of core levels for the supercell without the hole has it at -41.4058 eV. So the hole adds (-807.254) − (-778.417) + (-41.406) + 0.522 = -69.722 eV to the level's depth.

A hole in Tl1's 4f shell, on a 3×3×2 mesh. The settings with the hole are below, and then the last cycles without it and with it.

```
ENCUT = 450
LREAL = Auto
NBANDS = 162
ISMEAR = 0
SIGMA = 0.03
NELECT = 306.0
METAGGA = R2SCAN
ICORELEVEL = 2
CLNT = 3
CLN = 4
CLL = 3
CLZ = 1

       N       E                     dE             d eps       ncg     rms          rms(c)
DAV:   7    -0.778495557325E+03    0.70892E-04   -0.48343E-04  2456   0.873E-02    0.445E-02
DAV:   8    -0.778495574722E+03   -0.17397E-04   -0.23409E-04  2336   0.690E-02
   1 F= -.77849557E+03 E0= -.77849557E+03  d E =-.788461E-84
the core state eigenenergies are
  49-  1s -85807.0552  2s -15315.3039  2p -13179.2223  3s  -3670.3724  3p  -3053.9547
       3d  -2417.4329  4s   -825.6353  4p   -622.5157  4d   -384.2509  4f   -120.4909
       5p    -74.3147

       N       E                     dE             d eps       ncg     rms          rms(c)
DAV:  10    -0.102676732791E+04   -0.25544E-03   -0.13750E-03  3704   0.141E-01    0.666E-02
DAV:  11    -0.102676736899E+04   -0.41080E-04   -0.26723E-04  2320   0.771E-02
   1 F= -.10267674E+04 E0= -.10267674E+04  d E =-.430618E-21
```

VASP's list of core levels for the supercell without the hole has it at -120.4909 eV. So the hole adds (-1026.767) − (-778.496) + (-120.491) + 0.522 = -368.241 eV to the level's depth.

A hole in Tl2's 4f shell, on a 3×3×2 mesh. The settings with the hole are below, and then the last cycles without it and with it.

```
ENCUT = 450
LREAL = Auto
NBANDS = 162
ISMEAR = 0
SIGMA = 0.03
NELECT = 306.0
METAGGA = R2SCAN
ICORELEVEL = 2
CLNT = 3
CLN = 4
CLL = 3
CLZ = 1

       N       E                     dE             d eps       ncg     rms          rms(c)
DAV:   7    -0.778164591577E+03    0.96517E-04   -0.50190E-04  3176   0.118E-01    0.656E-02
DAV:   8    -0.778164613516E+03   -0.21939E-04   -0.37390E-04  2760   0.663E-02
   1 F= -.77816461E+03 E0= -.77816461E+03  d E =-.155874E-89
the core state eigenenergies are
  49-  1s -85805.7701  2s -15314.0826  2p -13178.0044  3s  -3669.0960  3p  -3052.6775
       3d  -2416.1662  4s   -824.2898  4p   -621.1670  4d   -382.9012  4f   -119.1322
       5p    -72.7959

       N       E                     dE             d eps       ncg     rms          rms(c)
DAV:  13    -0.102708563954E+04   -0.30850E-04   -0.61964E-04  3428   0.884E-02    0.616E-02
DAV:  14    -0.102708559175E+04    0.47792E-04   -0.25987E-04  2504   0.727E-02
   1 F= -.10270856E+04 E0= -.10270856E+04  d E =-.195936E-26
```

VASP's list of core levels for the supercell without the hole has it at -119.1322 eV. So the hole adds (-1027.086) − (-778.165) + (-119.132) + 0.522 = -367.532 eV to the level's depth.

| Site | Depth (eV) | Hole taken from | What it adds (eV) | Sum (eV) |
| --- | --- | --- | --- | --- |
| O1 | 518.161 | O1 | -645.199 | -127.038 |
| O2 | 517.693 | O2 | -644.860 | -127.167 |
| As1 | 43.875 | As1 | -69.722 | -25.847 |
| Tl1 | 122.931 | Tl1 | -368.241 | -245.310 |
| Tl2 | 121.582 | Tl2 | -367.532 | -245.950 |

### AgAsO3, a competing phase

Within 0.02 Å its space group is R-3, and its cell of 10 atoms has these vectors in Å, which fix x, y and z: a₁ = (-2.4458, 4.2362, 0.0000); a₂ = (2.4458, 4.2362, 0.0000); a₃ = (-2.4458, -1.4121, -5.6920). Each atom's number in VASP's tables for this cell (a supercell has its own), its site and its fractional coordinates are:

```
  1 O1    0.44581 0.87474 0.81743
  2 O1    0.32055 0.73676 0.18257
  3 O1    0.94269 0.50312 0.18257
  4 O1    0.05731 0.49688 0.81743
  5 O1    0.67945 0.26324 0.81743
  6 O1    0.55419 0.12526 0.18257
  7 As1   0.33571 0.32857 0.99286
  8 As1   0.66428 0.67143 0.00714
  9 Ag1   0.14561 0.70877 0.56316
 10 Ag1   0.85439 0.29123 0.43684
```

| Site | Atoms in the cell | Neighbours (within 1.2 times either atom's nearest, as they are or scaled by covalent radii, with no atom but hydrogen between; a cation among anions lists only those) |
| --- | --- | --- |
| O1 | 6 | 2 As at 1.83–1.86 Å; 2 Ag at 2.37–2.64 Å |
| As1 | 2 | 6 O at 1.83–1.86 Å |
| Ag1 | 2 | 6 O at 2.37–2.64 Å |

The ground state in r²SCAN, on a 6×6×4 mesh, where the highest filled level is at 4.5272 and the lowest empty one at 5.5486 eV. Its core levels, by atom, are:

```
       N       E                     dE             d eps       ncg     rms          rms(c)
DAV:   9    -0.113991508604E+03   -0.89481E-06   -0.39766E-06  5032   0.170E-02
   1 F= -.11399151E+03 E0= -.11399151E+03  d E =-.184649E-23

the core state eigenenergies are
   1-  1s   -513.9672
   2-  1s   -513.9674
   3-  1s   -513.9674
   4-  1s   -513.9672
   5-  1s   -513.9672
   6-  1s   -513.9674
   7-  1s -11782.0087  2s  -1502.3112  2p  -1320.6360  3s   -192.3708  3p   -134.9534
       3d    -39.8672
   8-  1s -11782.0088  2s  -1502.3113  2p  -1320.6361  3s   -192.3709  3p   -134.9535
       3d    -39.8673
   9-  1s -25424.9253  2s  -3758.2988  2p  -3375.9698  3s   -691.0571  3p   -564.2247
       3d   -364.1585
  10-  1s -25424.9253  2s  -3758.2987  2p  -3375.9697  3s   -691.0571  3p   -564.2247
       3d   -364.1585
```

The ground state in LAK, on a 6×6×4 mesh, where the highest filled level is at 4.6749 and the lowest empty one at 5.9911 eV. Its core levels, by atom, are:

```
       N       E                     dE             d eps       ncg     rms          rms(c)
DAV:  10     0.453816075077E+02    0.12963E-05   -0.79806E-07  4400   0.123E-02
   1 F= 0.45381608E+02 E0= 0.45381608E+02  d E =-.198188E-12

the core state eigenenergies are
   1-  1s   -514.4100
   2-  1s   -514.4093
   3-  1s   -514.4124
   4-  1s   -514.4123
   5-  1s   -514.4092
   6-  1s   -514.4102
   7-  1s -11795.7751  2s  -1509.2958  2p  -1328.4192  3s   -195.7529  3p   -138.0114
       3d    -42.0718
   8-  1s -11795.7752  2s  -1509.2959  2p  -1328.4193  3s   -195.7531  3p   -138.0115
       3d    -42.0719
   9-  1s -25446.0625  2s  -3769.8131  2p  -3388.5375  3s   -695.5675  3p   -568.7489
       3d   -368.9389
  10-  1s -25446.0625  2s  -3769.8130  2p  -3388.5375  3s   -695.5674  3p   -568.7489
       3d   -368.9388
```

A level's depth is the highest filled level less its own energy:

| Site | Shell | Depth in r²SCAN (eV) | Depth in LAK (eV) |
| --- | --- | --- | --- |
| O1 | 1s | 518.495 | 519.085 |
| As1 | 3d | 44.394 | 46.747 |
| Ag1 | 3d | 368.686 | 373.614 |

Its holes are made in a supercell of 60 atoms, in which a hole's images lie at least 9.4 Å away. The electron leaves the cell, whose charge a uniform background cancels.

The charge's images are screened by the electrons' permittivity, which r²SCAN gives, for independent particles and at zero frequency, as:

```
  frequency dependent      REAL DIELECTRIC FUNCTION (independent particle, no local field effects) density-density
     E(ev)        X           Y           Z          XY          YZ          ZX
  --------------------------------------------------------------------------------------------------------------
    0.000000    4.450081    4.450081    4.612174   -0.004945    0.000000   -0.000000
```

With it, Ewald's sum for a point charge in this supercell gives 0.515 eV, which the images have taken off the hole's energy and is added back.

A hole in O1's 1s shell, on a 3×3×3 mesh. The settings with the hole are below, and then the last cycles without it and with it.

```
ENCUT = 450
LREAL = Auto
NBANDS = 213
ISMEAR = 0
SIGMA = 0.03
METAGGA = R2SCAN
ICORELEVEL = 2
CLNT = 1
CLN = 1
CLL = 0
CLZ = 1
NELECT = 408.0

       N       E                     dE             d eps       ncg     rms          rms(c)
DAV:   7    -0.708106700161E+03    0.95381E-04   -0.82264E-04  6408   0.834E-02    0.496E-02
DAV:   8    -0.708106724753E+03   -0.24592E-04   -0.10356E-04  3512   0.312E-02
   1 F= -.70810672E+03 E0= -.70810672E+03  d E =-.274704E-20
the core state eigenenergies are
   1-  1s   -514.3277

       N       E                     dE             d eps       ncg     rms          rms(c)
DAV:  14    -0.839451211066E+03    0.34731E-05   -0.12066E-03  6840   0.113E-01    0.468E-02
DAV:  15    -0.839451216928E+03   -0.58619E-05   -0.14056E-04  4016   0.383E-02
   1 F= -.83945122E+03 E0= -.83945122E+03  d E =-.968778E-25
```

VASP's list of core levels for the supercell without the hole has it at -514.3277 eV. So the hole adds (-839.451) − (-708.107) + (-514.328) + 0.515 = -645.157 eV to the level's depth.

A hole in As1's 3d shell, on a 3×3×3 mesh. The settings with the hole are below, and then the last cycles without it and with it.

```
ENCUT = 450
LREAL = Auto
NBANDS = 213
ISMEAR = 0
SIGMA = 0.03
METAGGA = R2SCAN
ICORELEVEL = 2
CLNT = 2
CLN = 3
CLL = 2
CLZ = 1
NELECT = 408.0

       N       E                     dE             d eps       ncg     rms          rms(c)
DAV:   6    -0.708123399851E+03    0.48423E-04   -0.10491E-03  6320   0.758E-02    0.488E-02
DAV:   7    -0.708123367169E+03    0.32683E-04   -0.13198E-04  3584   0.362E-02
   1 F= -.70812337E+03 E0= -.70812337E+03  d E =-.413585E-25
the core state eigenenergies are
  37-  1s -11782.2673  2s  -1502.5711  2p  -1320.8957  3s   -192.6342  3p   -135.2170
       3d    -40.1315

       N       E                     dE             d eps       ncg     rms          rms(c)
DAV:  13    -0.738380119936E+03    0.71626E-04   -0.53086E-04  6192   0.810E-02    0.413E-02
DAV:  14    -0.738380107011E+03    0.12925E-04   -0.16092E-04  3984   0.402E-02
   1 F= -.73838011E+03 E0= -.73838011E+03  d E =-.788077E-19
```

VASP's list of core levels for the supercell without the hole has it at -40.1315 eV. So the hole adds (-738.380) − (-708.123) + (-40.132) + 0.515 = -69.873 eV to the level's depth.

A hole in Ag1's 3d shell, on a 3×3×3 mesh. The settings with the hole are below, and then the last cycles without it and with it.

```
ENCUT = 450
LREAL = Auto
NBANDS = 217
ISMEAR = 0
SIGMA = 0.03
NELECT = 416.0
METAGGA = R2SCAN
ICORELEVEL = 2
CLNT = 3
CLN = 3
CLL = 2
CLZ = 1

       N       E                     dE             d eps       ncg     rms          rms(c)
DAV:   7    -0.706003124792E+03   -0.24126E-04   -0.82526E-04  8212   0.979E-02    0.441E-02
DAV:   8    -0.706003118491E+03    0.63006E-05   -0.85387E-05  3416   0.473E-02
   1 F= -.70600312E+03 E0= -.70600312E+03  d E =-.659991E-74
the core state eigenenergies are
  49-  1s -25425.0216  2s  -3758.4276  2p  -3376.0938  3s   -691.2430  3p   -564.4105
       3d   -364.3399

       N       E                     dE             d eps       ncg     rms          rms(c)
DAV:  10    -0.113548047602E+04   -0.27730E-03   -0.70801E-03  6328   0.263E-01    0.198E-01
DAV:  11    -0.113548041826E+04    0.57753E-04   -0.59947E-04  7192   0.987E-02
   1 F= -.11354804E+04 E0= -.11354804E+04  d E =-.149727E-15
```

VASP's list of core levels for the supercell without the hole has it at -364.3399 eV. So the hole adds (-1135.480) − (-706.003) + (-364.340) + 0.515 = -793.302 eV to the level's depth.

| Site | Depth (eV) | Hole taken from | What it adds (eV) | Sum (eV) |
| --- | --- | --- | --- | --- |
| O1 | 518.495 | O1 | -645.157 | -126.663 |
| As1 | 44.394 | As1 | -69.873 | -25.479 |
| Ag1 | 368.686 | Ag1 | -793.302 | -424.617 |

### Au, a competing phase

Within 0.02 Å its space group is Fm-3m, and its cell of 1 atom has these vectors in Å, which fix x, y and z: a₁ = (0.0000, 2.0514, 2.0514); a₂ = (2.0514, 0.0000, 2.0514); a₃ = (2.0514, 2.0514, 0.0000). Each atom's number in VASP's tables for this cell (a supercell has its own), its site and its fractional coordinates are:

```
  1 Au1   0.00000 0.00000 0.00000
```

| Site | Atoms in the cell | Neighbours (within 1.2 times either atom's nearest, as they are or scaled by covalent radii, with no atom but hydrogen between; a cation among anions lists only those) |
| --- | --- | --- |
| Au1 | 1 | 12 Au at 2.90 Å |

The ground state in r²SCAN, on a 14×14×14 mesh, where the Fermi level is at 8.3817 eV. Its core levels, by atom, are:

```
       N       E                     dE             d eps       ncg     rms          rms(c)
DAV:   7    -0.498839659577E+02   -0.66982E-07   -0.11227E-08  2381   0.259E-03
   1 F= -.49883966E+02 E0= -.49883359E+02  d E =-.121470E-02

the core state eigenenergies are
   1-  1s -80951.9610  2s -14318.0118  2p -12384.8276  3s  -3391.9137  3p  -2829.6157
       3d  -2230.8646  4s   -740.3646  4p   -554.9352  4d   -332.0445  4f    -84.2882
```

The ground state in LAK, on a 14×14×14 mesh, where the Fermi level is at 8.8516 eV. Its core levels, by atom, are:

```
       N       E                     dE             d eps       ncg     rms          rms(c)
DAV:   7     0.565352377715E+02    0.11544E-06   -0.29683E-07  4276   0.189E-02
   1 F= 0.56535238E+02 E0= 0.56536059E+02  d E =-.164322E-02

the core state eigenenergies are
   1-  1s -80985.6348  2s -14339.1474  2p -12408.0455  3s  -3401.1644  3p  -2839.4137
       3d  -2241.9850  4s   -744.5748  4p   -559.0876  4d   -336.2407  4f    -87.8443
```

A level's depth is the Fermi level less its own energy:

| Site | Shell | Depth in r²SCAN (eV) | Depth in LAK (eV) |
| --- | --- | --- | --- |
| Au1 | 4f | 92.670 | 96.696 |

Its holes are made in a supercell of 27 atoms, in which a hole's images lie at least 8.7 Å away. It has no gap, so the electron stays in the cell, at the Fermi level.

A hole in Au1's 4f shell, on a 5×5×5 mesh. The settings with the hole are below, and then the last cycles without it and with it.

```
ENCUT = 450
LREAL = Auto
NBANDS = 165
ISMEAR = 0
SIGMA = 0.1
NELECT = 306.0
METAGGA = R2SCAN
ICORELEVEL = 2
CLNT = 1
CLN = 4
CLL = 3
CLZ = 1

       N       E                     dE             d eps       ncg     rms          rms(c)
DAV:   8    -0.136531378367E+04    0.32066E-04   -0.32675E-04  7665   0.185E-01    0.283E-02
DAV:   9    -0.136531380817E+04   -0.24503E-04   -0.23123E-04  6007   0.398E-02
   1 F= -.13653138E+04 E0= -.13652997E+04  d E =-.281264E-01
the core state eigenenergies are
   1-  1s -80951.3501  2s -14317.4018  2p -12384.2178  3s  -3391.3008  3p  -2829.0028
       3d  -2230.2523  4s   -739.7470  4p   -554.3171  4d   -331.4259  4f    -83.6685

       N       E                     dE             d eps       ncg     rms          rms(c)
DAV:   9    -0.173013749393E+04   -0.49475E-04   -0.13483E-03 10762   0.208E-01    0.510E-01
DAV:  10    -0.173013749863E+04   -0.47039E-05   -0.13297E-04  5232   0.896E-02
   1 F= -.17301375E+04 E0= -.17301057E+04  d E =-.635655E-01
```

VASP's list of core levels for the supercell without the hole has it at -83.6685 eV, and that run has its Fermi level at 9.2103 eV. So the hole adds (-1730.106) − (-1365.300) + (-83.668) − (9.210) = -457.685 eV to the level's depth.

| Site | Depth (eV) | Hole taken from | What it adds (eV) | Sum (eV) |
| --- | --- | --- | --- | --- |
| Au1 | 92.670 | Au1 | -457.685 | -365.015 |

### Shifts

The mean of O's sums in TlAs2O6, weighted by atoms, is -127.103 eV. So O1's line lies at -126.091 − (-127.103) = +1.01 eV from it. The column without the hole is the same difference of the depths alone, and the error bar is how much that changes in LAK.

| Element | Reference | Mean of its sums (eV) |
| --- | --- | --- |
| O | TlAs2O6 | -127.103 |
| As | TlAs2O6 | -25.847 |
| Ag | AgAsO3 | -424.617 |
| Au | Au | -365.015 |
| Tl | TlAs2O6 | -245.630 |

| Line | Phase | Site | Atoms | Reference | Shift (eV) | That shell's level, without the hole (eV) | Own hole |
| --- | --- | --- | --- | --- | --- | --- | --- |
| O 1s | S32 | O1 | 2 | TlAs2O6 | +1.01 ± 0.06 | +1.19 | yes |
| O 1s | S32 | O2 | 4 | TlAs2O6 | +1.19 ± 0.04 | +1.50 | yes |
| O 1s | S32 | O3 | 4 | TlAs2O6 | +0.70 ± <0.01 | +0.74 | yes |
| O 1s | S32 | O4 | 2 | TlAs2O6 | +1.01 ± 0.06 | +1.19 | no |
| O 1s | S32 | O5 | 4 | TlAs2O6 | +0.77 ± <0.01 | +0.80 | no |
| O 1s | S32 | O6 | 2 | TlAs2O6 | +0.72 ± <0.01 | +0.75 | no |
| O 1s | TlAs2O6 | O1 | 6 | TlAs2O6 | +0.06 ± 0.01 | +0.23 | yes |
| O 1s | TlAs2O6 | O2 | 6 | TlAs2O6 | -0.06 ± 0.01 | -0.23 | yes |
| O 1s | AgAsO3 | O1 | 6 | TlAs2O6 | +0.44 ± 0.07 | +0.57 | yes |
| As 3d | S32 | As1 | 4 | TlAs2O6 | +0.79 ± <0.01 | +0.97 | no |
| As 3d | S32 | As2 | 2 | TlAs2O6 | +0.77 ± <0.01 | +0.95 | yes |
| As 3d | AgAsO3 | As1 | 2 | TlAs2O6 | +0.37 ± 0.03 | +0.52 | yes |
| Ag 3d | S32 | Ag1 | 2 | AgAsO3 | +0.99 ± 0.02 | +1.43 | yes |
| Au 4f | S32 | Au1 | 2 | Au | +0.02 ± 0.09 | -0.79 | yes |
| Tl 4f | S32 | Tl1 | 2 | TlAs2O6 | +0.49 ± 0.01 | +0.67 | yes |
| Tl 4f | TlAs2O6 | Tl1 | 1 | TlAs2O6 | +0.32 ± 0.03 | +0.67 | yes |
| Tl 4f | TlAs2O6 | Tl2 | 1 | TlAs2O6 | -0.32 ± 0.03 | -0.67 | yes |

The spacing of two elements' lines needs no valence top, and no correction for images while both holes stay compact, so its change from a competing phase is the surer mark. Its error bar is how much the same change, taken from the depths alone, differs in LAK.

| Lines | Phase | Competing phase | Difference of the mean sums (eV) | The same in the competing phase (eV) | Change (eV) |
| --- | --- | --- | --- | --- | --- |
| As 3d − O 1s | S32 | TlAs2O6 | 101.145 | 101.255 | -0.11 ± 0.02 |
| As 3d − O 1s | S32 | AgAsO3 | 101.145 | 101.184 | -0.04 ± 0.02 |
| Ag 3d − O 1s | S32 | AgAsO3 | -297.421 | -297.954 | +0.53 ± 0.03 |
| Tl 4f − O 1s | S32 | TlAs2O6 | -118.935 | -118.528 | -0.41 ± 0.03 |
| Ag 3d − As 3d | S32 | AgAsO3 | -398.567 | -399.138 | +0.57 ± 0.01 |
| Tl 4f − As 3d | S32 | TlAs2O6 | -220.081 | -219.783 | -0.30 ± 0.01 |

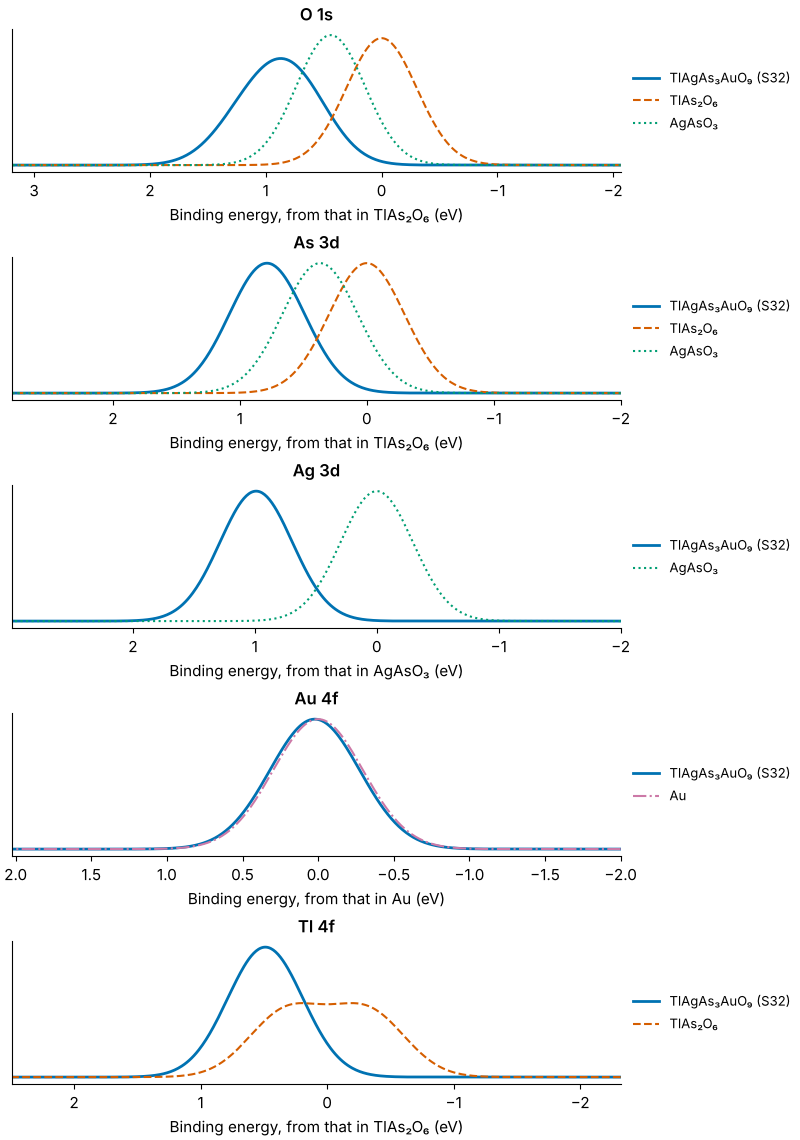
The core-level photoemission lines of TlAgAs3AuO9 (S32) and of its competing phases, with a core hole, in r²SCAN. Each crystal's energies are counted from its own valence top, or Fermi level if it has no gap, so unless both are metals, an offset between two crystals' lines includes the difference between those zeros. Each panel's zero is the mean line of the phase that its axis names. Lines are drawn 0.7 eV wide, without spin–orbit partners or satellites.


Each is the whole time from the start to the converged result. Like runs can differ several times over from one machine to another.

```
```

## Valence photoemission of TlAgAs3AuO9, polymorph S32

An X-ray ejects a valence electron from close to a nucleus, where its orbital is much as in the free atom. So the spectrum is the density of filled states, with each element's s, p, d and f parts weighted by that atomic shell's cross-section: I(E) = Σ (σ/s) × D(E), with s the share that is explained below. The weights fall at different rates as the photons harden, so two photon energies tell the orbitals apart.

The states are from r²SCAN, at a cutoff of 500 eV, on the structure that r²SCAN+rVV10 relaxed, and are repeated in LAK, a meta-GGA of another design, for an error bar. Their energies are Kohn–Sham levels, which put localised bands at too small a binding energy. Spin–orbit splitting, satellites, lifetimes and the angle of emission are left out. Spectra are broadened to 0.6 eV at half height.

A cross-section is for a whole electron, while D(E) counts only the part of each state that lies inside the atoms' spheres. So each cross-section is divided by the share of the free atom's orbital that lies inside the same sphere. That is rough where the share is small, as for a cation's empty outer shells.

Nothing bound by more than 34 eV is shown.

Ordering of polymorph S32: S32, C2/m, 30 atoms, standing for orderings with 100% of the polymorph's weight at 300 K. Taken as metals: Au.

For reference, TlAs2O6, AgAsO3 and Au are relaxed in the same way and put through the same calculation. They made up the lowest mixture of competing phases at 0 K in the learned potential of the structure search. DFT may favour another mixture, so a sample that split could hold other phases, with other spectra.

The cross-sections are calculated for free atoms in their ground configurations, in the Hartree–Fock–Slater model, without relativity. For each electron of a shell l they are σ = (4π²αω/3)[l R(l − 1)² + (l + 1) R(l + 1)²]/(2l + 1), with R the radial dipole integral to the continuum. Each orbital is given the cross-section of the element's outermost shell of that kind. Where the filled s or p shell beneath is in the valence too, states within 6 eV of that deep band's peak are given the deep shell's cross-section instead. A d or f part with no such shell in the valence is mostly the neighbours' tails, and gets no weight.

| Shell | Level in the free atom (eV) | Barns per electron at 1.5 keV | Barns per electron at 6 keV | Radius set for the sphere (Å) | Share inside it |
| --- | --- | --- | --- | --- | --- |
| O 2s | -29.2 | 934 | 18.3 | 0.85 | 0.85 |
| O 2p | -14.2 | 63.5 | 0.31 | 0.85 | 0.778 |
| As 4s | -17.4 | 904 | 52.7 | 1.19 | 0.734 |
| As 4p | -7.9 | 534 | 13.2 | 1.19 | 0.496 |
| Ag 5s | -6.4 | 271 | 18.3 | 1.45 | 0.375 |
| Ag 5p | -3.3 | 85 | 3.48 | 1.45 | 0.101 |
| Ag 4d | -12.7 | 2100 | 24.3 | 1.45 | 0.969 |
| Au 6s | -6.5 | 273 | 21.2 | 1.36 | 0.304 |
| Au 5d | -12.6 | 2590 | 94.9 | 1.36 | 0.938 |
| Tl 6s | -10.0 | 470 | 36.6 | 1.45 | 0.576 |
| Tl 5d | -24.0 | 3410 | 132 | 1.45 | 0.985 |
| Tl 6p | -4.6 | 237 | 17.1 | 1.45 | 0.273 |
| Au 6p | -3.3 | 84.4 | 5.98 | 1.36 | 0.0732 |

### TlAgAs3AuO9, polymorph S32

In r²SCAN, on a 5×4×4 mesh, the highest filled level is at 3.6324 eV. The settings and the last cycles are below, and then, as a sample of VASP's projections, those of the highest filled band at the first k-point. The atoms are 18 O, 6 As, 2 Ag, 2 Au, 2 Tl, in that order.

```
ENCUT = 500
ISMEAR = 0
SIGMA = 0.03
METAGGA = R2SCAN
LORBIT = 1
RWIGS = 0.85 1.19 1.45 1.36 1.45

       N       E                     dE             d eps       ncg     rms          rms(c)
DAV:   8    -0.472211924400E+03   -0.37619E-04   -0.29458E-04  7996   0.976E-02    0.889E-03
DAV:   9    -0.472211930742E+03   -0.63418E-05   -0.53631E-05  8500   0.746E-02
   1 F= -.47221193E+03 E0= -.47221193E+03  d E =-.466812-117

band   152 # energy    2.85384719 # occ.  2.00000000
ion      s     py     pz     px    dxy    dyz    dz2    dxz  x2-y2  fy3x2   fxyz   fyz2    fz3   fxz2   fzx2    fx3    tot
    1  0.000  0.000  0.003  0.005  0.000  0.000  0.000  0.000  0.000  0.000  0.000  0.000  0.000  0.000  0.000  0.000  0.009
    2  0.000  0.004  0.001  0.003  0.000  0.000  0.000  0.000  0.000  0.000  0.000  0.000  0.000  0.000  0.000  0.000  0.007
    3  0.002  0.011  0.032  0.005  0.000  0.000  0.000  0.000  0.000  0.000  0.000  0.000  0.000  0.000  0.000  0.000  0.050
    4  0.000  0.000  0.001  0.000  0.000  0.000  0.000  0.000  0.000  0.000  0.000  0.000  0.000  0.000  0.000  0.000  0.002
    5  0.000  0.004  0.001  0.003  0.000  0.000  0.000  0.000  0.000  0.000  0.000  0.000  0.000  0.000  0.000  0.000  0.007
    6  0.001  0.001  0.019  0.000  0.000  0.000  0.000  0.000  0.000  0.000  0.000  0.000  0.000  0.000  0.000  0.000  0.020
    7  0.000  0.000  0.001  0.000  0.000  0.000  0.000  0.000  0.000  0.000  0.000  0.000  0.000  0.000  0.000  0.000  0.002
    8  0.001  0.001  0.019  0.000  0.000  0.000  0.000  0.000  0.000  0.000  0.000  0.000  0.000  0.000  0.000  0.000  0.020
    9  0.000  0.004  0.001  0.003  0.000  0.000  0.000  0.000  0.000  0.000  0.000  0.000  0.000  0.000  0.000  0.000  0.007
   10  0.000  0.000  0.003  0.005  0.000  0.000  0.000  0.000  0.000  0.000  0.000  0.000  0.000  0.000  0.000  0.000  0.009
   11  0.002  0.011  0.032  0.005  0.000  0.000  0.000  0.000  0.000  0.000  0.000  0.000  0.000  0.000  0.000  0.000  0.050
   12  0.000  0.004  0.001  0.003  0.000  0.000  0.000  0.000  0.000  0.000  0.000  0.000  0.000  0.000  0.000  0.000  0.007
   13  0.000  0.000  0.000  0.025  0.000  0.000  0.000  0.000  0.000  0.000  0.000  0.000  0.000  0.000  0.000  0.000  0.026
   14  0.002  0.011  0.032  0.005  0.000  0.000  0.000  0.000  0.000  0.000  0.000  0.000  0.000  0.000  0.000  0.000  0.050
   15  0.001  0.001  0.019  0.000  0.000  0.000  0.000  0.000  0.000  0.000  0.000  0.000  0.000  0.000  0.000  0.000  0.020
   16  0.000  0.000  0.000  0.025  0.000  0.000  0.000  0.000  0.000  0.000  0.000  0.000  0.000  0.000  0.000  0.000  0.026
   17  0.001  0.001  0.019  0.000  0.000  0.000  0.000  0.000  0.000  0.000  0.000  0.000  0.000  0.000  0.000  0.000  0.020
   18  0.002  0.011  0.032  0.005  0.000  0.000  0.000  0.000  0.000  0.000  0.000  0.000  0.000  0.000  0.000  0.000  0.050
   19  0.000  0.001  0.001  0.000  0.000  0.000  0.000  0.002  0.000  0.000  0.001  0.000  0.000  0.000  0.000  0.000  0.005
   20  0.000  0.001  0.001  0.000  0.000  0.000  0.000  0.002  0.000  0.000  0.001  0.000  0.000  0.000  0.000  0.000  0.005
   21  0.000  0.001  0.001  0.000  0.000  0.000  0.000  0.002  0.000  0.000  0.001  0.000  0.000  0.000  0.000  0.000  0.005
   22  0.000  0.001  0.001  0.000  0.000  0.000  0.000  0.002  0.000  0.000  0.001  0.000  0.000  0.000  0.000  0.000  0.005
   23  0.000  0.000  0.000  0.000  0.001  0.001  0.000  0.000  0.000  0.000  0.000  0.000  0.000  0.000  0.001  0.000  0.003
   24  0.000  0.000  0.000  0.000  0.001  0.001  0.000  0.000  0.000  0.000  0.000  0.000  0.000  0.000  0.001  0.000  0.003
   25  0.000  0.000  0.000  0.003  0.000  0.000  0.018  0.004  0.006  0.000  0.000  0.000  0.000  0.000  0.000  0.000  0.032
   26  0.000  0.000  0.000  0.003  0.000  0.000  0.018  0.004  0.006  0.000  0.000  0.000  0.000  0.000  0.000  0.000  0.032
   27  0.000  0.000  0.000  0.002  0.002  0.004  0.000  0.000  0.000  0.000  0.000  0.000  0.000  0.000  0.000  0.000  0.008
   28  0.000  0.000  0.000  0.002  0.002  0.004  0.000  0.000  0.000  0.000  0.000  0.000  0.000  0.000  0.000  0.000  0.008
   29  0.155  0.000  0.001  0.000  0.000  0.000  0.002  0.000  0.000  0.000  0.000  0.000  0.000  0.000  0.000  0.000  0.158
   30  0.155  0.000  0.001  0.000  0.000  0.000  0.002  0.000  0.000  0.000  0.000  0.000  0.000  0.000  0.000  0.000  0.158
tot    0.320  0.069  0.218  0.104  0.004  0.010  0.040  0.014  0.014  0.000  0.003  0.001  0.001  0.001  0.002  0.001  0.804
```

In LAK, on a 5×4×4 mesh, the highest filled level is at 3.8036 eV. The settings and the last cycles are below, and then, as a sample of VASP's projections, those of the highest filled band at the first k-point. The atoms are 18 O, 6 As, 2 Ag, 2 Au, 2 Tl, in that order.

```
ENCUT = 500
ISMEAR = 0
SIGMA = 0.03
METAGGA = LAK
LORBIT = 1
RWIGS = 0.85 1.19 1.45 1.36 1.45

       N       E                     dE             d eps       ncg     rms          rms(c)
DAV:  19     0.242556877846E+03   -0.34288E-04   -0.20299E-04 11668   0.132E-01    0.844E-03
DAV:  20     0.242556870883E+03   -0.69625E-05   -0.91792E-05  7988   0.670E-02
   1 F= 0.24255687E+03 E0= 0.24255687E+03  d E =-.154889E-14

band   152 # energy    3.01866201 # occ.  2.00000000
ion      s     py     pz     px    dxy    dyz    dz2    dxz  x2-y2  fy3x2   fxyz   fyz2    fz3   fxz2   fzx2    fx3    tot
    1  0.000  0.000  0.003  0.005  0.000  0.000  0.000  0.000  0.000  0.000  0.000  0.000  0.000  0.000  0.000  0.000  0.009
    2  0.000  0.004  0.001  0.003  0.000  0.000  0.000  0.000  0.000  0.000  0.000  0.000  0.000  0.000  0.000  0.000  0.007
    3  0.002  0.011  0.031  0.005  0.000  0.000  0.000  0.000  0.000  0.000  0.000  0.000  0.000  0.000  0.000  0.000  0.049
    4  0.000  0.000  0.001  0.000  0.000  0.000  0.000  0.000  0.000  0.000  0.000  0.000  0.000  0.000  0.000  0.000  0.002
    5  0.000  0.004  0.001  0.003  0.000  0.000  0.000  0.000  0.000  0.000  0.000  0.000  0.000  0.000  0.000  0.000  0.007
    6  0.001  0.001  0.018  0.000  0.000  0.000  0.000  0.000  0.000  0.000  0.000  0.000  0.000  0.000  0.000  0.000  0.020
    7  0.000  0.000  0.001  0.000  0.000  0.000  0.000  0.000  0.000  0.000  0.000  0.000  0.000  0.000  0.000  0.000  0.002
    8  0.001  0.001  0.018  0.000  0.000  0.000  0.000  0.000  0.000  0.000  0.000  0.000  0.000  0.000  0.000  0.000  0.020
    9  0.000  0.004  0.001  0.003  0.000  0.000  0.000  0.000  0.000  0.000  0.000  0.000  0.000  0.000  0.000  0.000  0.007
   10  0.000  0.000  0.003  0.005  0.000  0.000  0.000  0.000  0.000  0.000  0.000  0.000  0.000  0.000  0.000  0.000  0.009
   11  0.002  0.011  0.031  0.005  0.000  0.000  0.000  0.000  0.000  0.000  0.000  0.000  0.000  0.000  0.000  0.000  0.049
   12  0.000  0.004  0.001  0.003  0.000  0.000  0.000  0.000  0.000  0.000  0.000  0.000  0.000  0.000  0.000  0.000  0.007
   13  0.000  0.000  0.000  0.025  0.000  0.000  0.000  0.000  0.000  0.000  0.000  0.000  0.000  0.000  0.000  0.000  0.026
   14  0.002  0.011  0.031  0.005  0.000  0.000  0.000  0.000  0.000  0.000  0.000  0.000  0.000  0.000  0.000  0.000  0.049
   15  0.001  0.001  0.018  0.000  0.000  0.000  0.000  0.000  0.000  0.000  0.000  0.000  0.000  0.000  0.000  0.000  0.020
   16  0.000  0.000  0.000  0.025  0.000  0.000  0.000  0.000  0.000  0.000  0.000  0.000  0.000  0.000  0.000  0.000  0.026
   17  0.001  0.001  0.018  0.000  0.000  0.000  0.000  0.000  0.000  0.000  0.000  0.000  0.000  0.000  0.000  0.000  0.020
   18  0.002  0.011  0.031  0.005  0.000  0.000  0.000  0.000  0.000  0.000  0.000  0.000  0.000  0.000  0.000  0.000  0.049
   19  0.000  0.001  0.001  0.000  0.000  0.000  0.000  0.002  0.000  0.000  0.001  0.000  0.000  0.000  0.000  0.000  0.005
   20  0.000  0.001  0.001  0.000  0.000  0.000  0.000  0.002  0.000  0.000  0.001  0.000  0.000  0.000  0.000  0.000  0.005
   21  0.000  0.001  0.001  0.000  0.000  0.000  0.000  0.002  0.000  0.000  0.001  0.000  0.000  0.000  0.000  0.000  0.005
   22  0.000  0.001  0.001  0.000  0.000  0.000  0.000  0.002  0.000  0.000  0.001  0.000  0.000  0.000  0.000  0.000  0.005
   23  0.000  0.000  0.000  0.000  0.000  0.001  0.000  0.000  0.000  0.000  0.000  0.000  0.000  0.000  0.001  0.000  0.003
   24  0.000  0.000  0.000  0.000  0.000  0.001  0.000  0.000  0.000  0.000  0.000  0.000  0.000  0.000  0.001  0.000  0.003
   25  0.000  0.000  0.000  0.002  0.000  0.000  0.020  0.004  0.006  0.000  0.000  0.000  0.000  0.000  0.000  0.000  0.033
   26  0.000  0.000  0.000  0.002  0.000  0.000  0.020  0.004  0.006  0.000  0.000  0.000  0.000  0.000  0.000  0.000  0.033
   27  0.000  0.000  0.000  0.002  0.002  0.003  0.000  0.000  0.000  0.000  0.000  0.000  0.000  0.000  0.000  0.000  0.007
   28  0.000  0.000  0.000  0.002  0.002  0.003  0.000  0.000  0.000  0.000  0.000  0.000  0.000  0.000  0.000  0.000  0.007
   29  0.158  0.000  0.001  0.000  0.000  0.000  0.002  0.000  0.000  0.000  0.000  0.000  0.000  0.000  0.000  0.000  0.162
   30  0.158  0.000  0.001  0.000  0.000  0.000  0.002  0.000  0.000  0.000  0.000  0.000  0.000  0.000  0.000  0.000  0.162
tot    0.327  0.068  0.213  0.103  0.004  0.010  0.043  0.015  0.013  0.000  0.003  0.001  0.001  0.001  0.002  0.001  0.805
```

The filled states of r²SCAN, per eV and atom, summed from VASP's projections with a Gaussian of standard deviation 0.15 eV, and the two spectra in barns per eV and atom, are below. Rows with next to no filled states are left out.

| Binding energy (eV) | O s | O p | As s | As p | As d | As f | Ag s | Ag p | Ag d | Au s | Au d | Tl s | Tl d | At 1.5 keV | At 6 keV |
| --- | --- | --- | --- | --- | --- | --- | --- | --- | --- | --- | --- | --- | --- | --- | --- |
| -0.2 | 0.000 | 0.002 | 0.000 | 0.000 | 0.000 | 0.000 | 0.000 | 0.000 | 0.002 | 0.000 | 0.001 | 0.001 | 0.000 | 23.4 | 0.735 |
| 0.0 | 0.000 | 0.010 | 0.000 | 0.000 | 0.000 | 0.000 | 0.000 | 0.000 | 0.010 | 0.001 | 0.007 | 0.007 | 0.000 | 59.6 | 1.88 |
| 0.2 | 0.001 | 0.021 | 0.000 | 0.001 | 0.001 | 0.000 | 0.001 | 0.000 | 0.021 | 0.003 | 0.015 | 0.016 | 0.000 | 110 | 3.45 |
| 0.4 | 0.002 | 0.035 | 0.001 | 0.001 | 0.001 | 0.001 | 0.002 | 0.001 | 0.035 | 0.004 | 0.023 | 0.026 | 0.000 | 157 | 4.9 |
| 0.6 | 0.002 | 0.042 | 0.001 | 0.001 | 0.001 | 0.001 | 0.002 | 0.001 | 0.042 | 0.004 | 0.025 | 0.030 | 0.000 | 187 | 5.74 |
| 0.8 | 0.002 | 0.039 | 0.001 | 0.001 | 0.001 | 0.000 | 0.002 | 0.001 | 0.038 | 0.005 | 0.024 | 0.021 | 0.000 | 211 | 6.42 |
| 1.0 | 0.002 | 0.056 | 0.001 | 0.001 | 0.002 | 0.001 | 0.004 | 0.001 | 0.042 | 0.010 | 0.038 | 0.015 | 0.001 | 266 | 8.11 |
| 1.2 | 0.002 | 0.115 | 0.000 | 0.002 | 0.003 | 0.001 | 0.007 | 0.001 | 0.056 | 0.012 | 0.064 | 0.018 | 0.001 | 367 | 11.2 |
| 1.4 | 0.003 | 0.214 | 0.001 | 0.003 | 0.006 | 0.002 | 0.006 | 0.001 | 0.067 | 0.007 | 0.110 | 0.019 | 0.001 | 486 | 14.5 |
| 1.6 | 0.003 | 0.301 | 0.001 | 0.004 | 0.008 | 0.004 | 0.004 | 0.001 | 0.084 | 0.003 | 0.138 | 0.018 | 0.001 | 573 | 16.6 |
| 1.8 | 0.003 | 0.427 | 0.001 | 0.004 | 0.010 | 0.005 | 0.003 | 0.001 | 0.090 | 0.003 | 0.122 | 0.012 | 0.001 | 631 | 17.5 |
| 2.0 | 0.003 | 0.521 | 0.001 | 0.005 | 0.012 | 0.007 | 0.002 | 0.001 | 0.100 | 0.003 | 0.128 | 0.006 | 0.002 | 741 | 19.5 |
| 2.2 | 0.003 | 0.498 | 0.001 | 0.006 | 0.014 | 0.007 | 0.001 | 0.002 | 0.174 | 0.002 | 0.188 | 0.004 | 0.002 | 927 | 23.2 |
| 2.4 | 0.004 | 0.526 | 0.002 | 0.009 | 0.018 | 0.007 | 0.002 | 0.002 | 0.260 | 0.003 | 0.197 | 0.004 | 0.003 | 1070 | 25.1 |
| 2.6 | 0.004 | 0.504 | 0.002 | 0.011 | 0.018 | 0.007 | 0.003 | 0.002 | 0.311 | 0.003 | 0.136 | 0.004 | 0.003 | 1070 | 23.2 |
| 2.8 | 0.004 | 0.411 | 0.002 | 0.010 | 0.016 | 0.005 | 0.003 | 0.002 | 0.303 | 0.002 | 0.097 | 0.004 | 0.003 | 943 | 19.6 |
| 3.0 | 0.004 | 0.376 | 0.002 | 0.010 | 0.016 | 0.004 | 0.002 | 0.003 | 0.176 | 0.002 | 0.082 | 0.004 | 0.002 | 791 | 17.1 |
| 3.2 | 0.004 | 0.370 | 0.002 | 0.011 | 0.018 | 0.004 | 0.003 | 0.003 | 0.138 | 0.002 | 0.095 | 0.004 | 0.002 | 770 | 18 |
| 3.4 | 0.004 | 0.368 | 0.002 | 0.013 | 0.020 | 0.004 | 0.003 | 0.004 | 0.196 | 0.004 | 0.153 | 0.005 | 0.002 | 901 | 22.3 |
| 3.6 | 0.005 | 0.362 | 0.002 | 0.014 | 0.020 | 0.004 | 0.004 | 0.004 | 0.221 | 0.006 | 0.210 | 0.005 | 0.002 | 1020 | 26.4 |
| 3.8 | 0.005 | 0.314 | 0.002 | 0.014 | 0.017 | 0.003 | 0.005 | 0.004 | 0.192 | 0.010 | 0.217 | 0.005 | 0.002 | 994 | 26.6 |
| 4.0 | 0.006 | 0.270 | 0.002 | 0.013 | 0.014 | 0.003 | 0.004 | 0.004 | 0.131 | 0.009 | 0.171 | 0.005 | 0.002 | 823 | 22.7 |
| 4.2 | 0.006 | 0.246 | 0.002 | 0.012 | 0.013 | 0.003 | 0.004 | 0.003 | 0.078 | 0.008 | 0.118 | 0.006 | 0.001 | 616 | 17.6 |
| 4.4 | 0.007 | 0.231 | 0.002 | 0.013 | 0.013 | 0.002 | 0.003 | 0.002 | 0.054 | 0.007 | 0.090 | 0.010 | 0.001 | 456 | 13.4 |
| 4.6 | 0.008 | 0.207 | 0.002 | 0.015 | 0.012 | 0.002 | 0.002 | 0.002 | 0.039 | 0.004 | 0.061 | 0.015 | 0.001 | 352 | 10.4 |
| 4.8 | 0.009 | 0.204 | 0.002 | 0.017 | 0.011 | 0.002 | 0.002 | 0.001 | 0.037 | 0.002 | 0.045 | 0.018 | 0.001 | 289 | 8.52 |
| 5.0 | 0.009 | 0.213 | 0.002 | 0.022 | 0.012 | 0.002 | 0.003 | 0.001 | 0.036 | 0.002 | 0.035 | 0.019 | 0.001 | 244 | 7.25 |
| 5.2 | 0.008 | 0.182 | 0.002 | 0.021 | 0.010 | 0.002 | 0.002 | 0.001 | 0.024 | 0.002 | 0.027 | 0.025 | 0.001 | 195 | 6.01 |
| 5.4 | 0.005 | 0.117 | 0.001 | 0.015 | 0.006 | 0.001 | 0.002 | 0.001 | 0.011 | 0.002 | 0.016 | 0.023 | 0.001 | 142 | 4.59 |
| 5.6 | 0.004 | 0.102 | 0.001 | 0.020 | 0.005 | 0.001 | 0.001 | 0.000 | 0.006 | 0.002 | 0.008 | 0.014 | 0.001 | 106 | 3.37 |
| 5.8 | 0.004 | 0.121 | 0.000 | 0.032 | 0.005 | 0.002 | 0.001 | 0.000 | 0.005 | 0.001 | 0.007 | 0.006 | 0.001 | 92.9 | 2.72 |
| 6.0 | 0.005 | 0.130 | 0.000 | 0.036 | 0.005 | 0.002 | 0.000 | 0.000 | 0.005 | 0.001 | 0.006 | 0.004 | 0.001 | 95.1 | 2.59 |
| 6.2 | 0.006 | 0.136 | 0.001 | 0.038 | 0.006 | 0.001 | 0.000 | 0.001 | 0.005 | 0.001 | 0.007 | 0.003 | 0.002 | 106 | 2.84 |
| 6.4 | 0.009 | 0.164 | 0.001 | 0.046 | 0.006 | 0.001 | 0.001 | 0.001 | 0.005 | 0.000 | 0.009 | 0.003 | 0.003 | 125 | 3.34 |
| 6.6 | 0.013 | 0.200 | 0.001 | 0.058 | 0.007 | 0.001 | 0.001 | 0.001 | 0.005 | 0.001 | 0.008 | 0.004 | 0.003 | 146 | 3.91 |
| 6.8 | 0.016 | 0.234 | 0.001 | 0.070 | 0.008 | 0.002 | 0.001 | 0.002 | 0.006 | 0.001 | 0.008 | 0.005 | 0.003 | 165 | 4.39 |
| 7.0 | 0.018 | 0.237 | 0.002 | 0.073 | 0.007 | 0.002 | 0.001 | 0.002 | 0.008 | 0.001 | 0.007 | 0.007 | 0.004 | 172 | 4.59 |
| 7.2 | 0.016 | 0.197 | 0.002 | 0.062 | 0.005 | 0.001 | 0.002 | 0.001 | 0.011 | 0.001 | 0.007 | 0.007 | 0.003 | 167 | 4.48 |
| 7.4 | 0.012 | 0.153 | 0.002 | 0.049 | 0.004 | 0.001 | 0.002 | 0.001 | 0.008 | 0.002 | 0.011 | 0.004 | 0.002 | 159 | 4.4 |
| 7.6 | 0.011 | 0.155 | 0.003 | 0.050 | 0.004 | 0.001 | 0.001 | 0.001 | 0.006 | 0.004 | 0.019 | 0.003 | 0.002 | 158 | 4.52 |
| 7.8 | 0.009 | 0.144 | 0.002 | 0.050 | 0.003 | 0.001 | 0.001 | 0.000 | 0.005 | 0.004 | 0.018 | 0.002 | 0.002 | 160 | 4.54 |
| 8.0 | 0.010 | 0.177 | 0.001 | 0.072 | 0.003 | 0.001 | 0.001 | 0.000 | 0.005 | 0.003 | 0.015 | 0.001 | 0.003 | 152 | 4.21 |
| 8.2 | 0.006 | 0.159 | 0.001 | 0.072 | 0.002 | 0.001 | 0.000 | 0.000 | 0.003 | 0.001 | 0.010 | 0.000 | 0.003 | 119 | 3.19 |
| 8.4 | 0.001 | 0.051 | 0.000 | 0.024 | 0.000 | 0.000 | 0.000 | 0.000 | 0.001 | 0.000 | 0.002 | 0.000 | 0.001 | 64.9 | 1.73 |
| 8.6 | 0.000 | 0.004 | 0.000 | 0.002 | 0.000 | 0.000 | 0.000 | 0.000 | 0.000 | 0.000 | 0.000 | 0.000 | 0.000 | 27.1 | 0.788 |
| 8.8 | 0.003 | 0.005 | 0.004 | 0.000 | 0.000 | 0.000 | 0.000 | 0.000 | 0.000 | 0.000 | 0.000 | 0.000 | 0.000 | 23.4 | 0.891 |
| 9.0 | 0.009 | 0.017 | 0.013 | 0.001 | 0.000 | 0.000 | 0.000 | 0.000 | 0.000 | 0.000 | 0.001 | 0.000 | 0.002 | 49.6 | 2.01 |
| 9.2 | 0.015 | 0.028 | 0.022 | 0.002 | 0.001 | 0.000 | 0.000 | 0.001 | 0.001 | 0.001 | 0.001 | 0.000 | 0.007 | 119 | 4.78 |
| 9.4 | 0.024 | 0.048 | 0.039 | 0.003 | 0.001 | 0.001 | 0.001 | 0.001 | 0.002 | 0.002 | 0.003 | 0.001 | 0.022 | 332 | 13.1 |
| 9.6 | 0.031 | 0.062 | 0.052 | 0.005 | 0.001 | 0.001 | 0.001 | 0.000 | 0.002 | 0.002 | 0.005 | 0.001 | 0.086 | 967 | 37.8 |
| 9.8 | 0.025 | 0.051 | 0.044 | 0.005 | 0.001 | 0.001 | 0.001 | 0.000 | 0.002 | 0.002 | 0.005 | 0.001 | 0.520 | 2170 | 84.6 |
| 10.0 | 0.017 | 0.040 | 0.032 | 0.004 | 0.000 | 0.000 | 0.001 | 0.000 | 0.002 | 0.001 | 0.003 | 0.000 | 1.318 | 3130 | 121 |
| 10.2 | 0.015 | 0.034 | 0.030 | 0.003 | 0.000 | 0.000 | 0.000 | 0.000 | 0.002 | 0.001 | 0.002 | 0.000 | 0.940 | 2700 | 105 |
| 10.4 | 0.007 | 0.015 | 0.015 | 0.001 | 0.000 | 0.000 | 0.000 | 0.000 | 0.001 | 0.000 | 0.001 | 0.000 | 0.201 | 1390 | 54 |
| 10.6 | 0.005 | 0.010 | 0.012 | 0.001 | 0.000 | 0.000 | 0.000 | 0.000 | 0.000 | 0.000 | 0.000 | 0.000 | 0.015 | 435 | 17 |
| 10.8 | 0.004 | 0.008 | 0.010 | 0.001 | 0.000 | 0.000 | 0.000 | 0.000 | 0.000 | 0.000 | 0.000 | 0.000 | 0.002 | 98.3 | 3.94 |
| 11.0 | 0.002 | 0.005 | 0.007 | 0.001 | 0.000 | 0.000 | 0.000 | 0.000 | 0.000 | 0.000 | 0.000 | 0.000 | 0.001 | 40.3 | 1.78 |
| 11.2 | 0.009 | 0.020 | 0.028 | 0.002 | 0.000 | 0.000 | 0.000 | 0.000 | 0.000 | 0.000 | 0.000 | 0.000 | 0.001 | 54 | 2.5 |
| 11.4 | 0.014 | 0.035 | 0.049 | 0.004 | 0.001 | 0.000 | 0.000 | 0.000 | 0.000 | 0.000 | 0.001 | 0.000 | 0.002 | 75.7 | 3.54 |
| 11.6 | 0.013 | 0.033 | 0.048 | 0.003 | 0.001 | 0.000 | 0.000 | 0.000 | 0.000 | 0.000 | 0.000 | 0.000 | 0.001 | 83.7 | 3.97 |
| 11.8 | 0.013 | 0.035 | 0.054 | 0.003 | 0.001 | 0.000 | 0.000 | 0.000 | 0.000 | 0.000 | 0.000 | 0.000 | 0.001 | 75.8 | 3.63 |
| 12.0 | 0.006 | 0.018 | 0.027 | 0.002 | 0.000 | 0.000 | 0.000 | 0.000 | 0.000 | 0.000 | 0.000 | 0.000 | 0.000 | 59.3 | 2.89 |
| 12.2 | 0.004 | 0.015 | 0.026 | 0.001 | 0.000 | 0.000 | 0.000 | 0.000 | 0.000 | 0.000 | 0.000 | 0.000 | 0.000 | 51 | 2.56 |
| 12.4 | 0.006 | 0.025 | 0.043 | 0.002 | 0.000 | 0.000 | 0.000 | 0.000 | 0.000 | 0.000 | 0.000 | 0.000 | 0.000 | 51.2 | 2.61 |
| 12.6 | 0.004 | 0.018 | 0.032 | 0.001 | 0.000 | 0.000 | 0.000 | 0.000 | 0.000 | 0.000 | 0.000 | 0.000 | 0.000 | 45.2 | 2.34 |
| 12.8 | 0.001 | 0.009 | 0.017 | 0.000 | 0.000 | 0.000 | 0.000 | 0.000 | 0.000 | 0.000 | 0.000 | 0.000 | 0.000 | 37 | 1.96 |
| 13.0 | 0.002 | 0.017 | 0.032 | 0.000 | 0.000 | 0.000 | 0.000 | 0.000 | 0.000 | 0.000 | 0.000 | 0.000 | 0.000 | 32.9 | 1.78 |
| 13.2 | 0.001 | 0.010 | 0.020 | 0.000 | 0.000 | 0.000 | 0.000 | 0.000 | 0.000 | 0.000 | 0.000 | 0.000 | 0.000 | 24.8 | 1.36 |
| 13.4 | 0.000 | 0.003 | 0.006 | 0.000 | 0.000 | 0.000 | 0.000 | 0.000 | 0.000 | 0.000 | 0.000 | 0.000 | 0.000 | 12.6 | 0.692 |
| 13.6 | 0.000 | 0.000 | 0.001 | 0.000 | 0.000 | 0.000 | 0.000 | 0.000 | 0.000 | 0.000 | 0.000 | 0.000 | 0.000 | 4.16 | 0.231 |
| 18.6 | 0.019 | 0.000 | 0.000 | 0.000 | 0.001 | 0.000 | 0.000 | 0.000 | 0.000 | 0.000 | 0.000 | 0.000 | 0.000 | 98.5 | 1.97 |
| 18.8 | 0.202 | 0.001 | 0.000 | 0.003 | 0.011 | 0.001 | 0.000 | 0.000 | 0.000 | 0.000 | 0.000 | 0.000 | 0.000 | 253 | 5.08 |
| 19.0 | 0.480 | 0.003 | 0.001 | 0.008 | 0.025 | 0.002 | 0.000 | 0.001 | 0.001 | 0.001 | 0.001 | 0.000 | 0.000 | 390 | 7.84 |
| 19.2 | 0.372 | 0.003 | 0.001 | 0.010 | 0.018 | 0.002 | 0.000 | 0.000 | 0.001 | 0.001 | 0.001 | 0.000 | 0.000 | 394 | 7.94 |
| 19.4 | 0.252 | 0.002 | 0.001 | 0.010 | 0.010 | 0.002 | 0.000 | 0.000 | 0.001 | 0.000 | 0.001 | 0.000 | 0.000 | 305 | 6.15 |
| 19.6 | 0.147 | 0.002 | 0.001 | 0.007 | 0.005 | 0.001 | 0.000 | 0.000 | 0.000 | 0.000 | 0.000 | 0.000 | 0.000 | 228 | 4.61 |
| 19.8 | 0.145 | 0.002 | 0.000 | 0.010 | 0.003 | 0.001 | 0.000 | 0.000 | 0.000 | 0.000 | 0.000 | 0.000 | 0.000 | 219 | 4.45 |
| 20.0 | 0.245 | 0.003 | 0.000 | 0.020 | 0.004 | 0.003 | 0.000 | 0.001 | 0.001 | 0.000 | 0.001 | 0.000 | 0.000 | 259 | 5.26 |
| 20.2 | 0.223 | 0.003 | 0.000 | 0.020 | 0.003 | 0.002 | 0.000 | 0.000 | 0.001 | 0.000 | 0.001 | 0.000 | 0.000 | 305 | 6.23 |
| 20.4 | 0.287 | 0.006 | 0.001 | 0.032 | 0.003 | 0.003 | 0.000 | 0.000 | 0.001 | 0.001 | 0.001 | 0.000 | 0.000 | 355 | 7.29 |
| 20.6 | 0.387 | 0.009 | 0.002 | 0.047 | 0.004 | 0.003 | 0.000 | 0.000 | 0.001 | 0.001 | 0.002 | 0.000 | 0.000 | 358 | 7.4 |
| 20.8 | 0.190 | 0.005 | 0.003 | 0.023 | 0.002 | 0.002 | 0.000 | 0.000 | 0.000 | 0.000 | 0.001 | 0.000 | 0.000 | 266 | 5.6 |
| 21.0 | 0.082 | 0.003 | 0.006 | 0.009 | 0.001 | 0.000 | 0.000 | 0.000 | 0.000 | 0.000 | 0.000 | 0.000 | 0.000 | 159 | 3.5 |
| 21.2 | 0.064 | 0.003 | 0.007 | 0.006 | 0.001 | 0.000 | 0.000 | 0.000 | 0.000 | 0.000 | 0.000 | 0.000 | 0.000 | 110 | 2.62 |
| 21.4 | 0.069 | 0.003 | 0.011 | 0.006 | 0.001 | 0.000 | 0.000 | 0.000 | 0.000 | 0.000 | 0.000 | 0.000 | 0.000 | 113 | 2.85 |
| 21.6 | 0.110 | 0.005 | 0.019 | 0.009 | 0.001 | 0.001 | 0.000 | 0.000 | 0.000 | 0.000 | 0.000 | 0.000 | 0.000 | 130 | 3.37 |
| 21.8 | 0.102 | 0.005 | 0.020 | 0.008 | 0.001 | 0.000 | 0.000 | 0.000 | 0.000 | 0.000 | 0.000 | 0.000 | 0.000 | 124 | 3.25 |
| 22.0 | 0.056 | 0.003 | 0.012 | 0.004 | 0.000 | 0.000 | 0.000 | 0.000 | 0.000 | 0.000 | 0.000 | 0.000 | 0.000 | 94 | 2.53 |
| 22.2 | 0.033 | 0.002 | 0.009 | 0.002 | 0.000 | 0.000 | 0.000 | 0.000 | 0.000 | 0.000 | 0.000 | 0.000 | 0.000 | 76.6 | 2.15 |
| 22.4 | 0.048 | 0.002 | 0.014 | 0.002 | 0.000 | 0.000 | 0.000 | 0.000 | 0.000 | 0.000 | 0.000 | 0.000 | 0.000 | 96.2 | 2.81 |
| 22.6 | 0.102 | 0.005 | 0.032 | 0.003 | 0.001 | 0.000 | 0.000 | 0.000 | 0.000 | 0.000 | 0.000 | 0.000 | 0.000 | 136 | 4.05 |
| 22.8 | 0.118 | 0.006 | 0.039 | 0.003 | 0.001 | 0.000 | 0.000 | 0.000 | 0.000 | 0.000 | 0.000 | 0.000 | 0.000 | 158 | 4.74 |
| 23.0 | 0.094 | 0.004 | 0.033 | 0.002 | 0.000 | 0.000 | 0.000 | 0.000 | 0.000 | 0.000 | 0.000 | 0.000 | 0.000 | 149 | 4.52 |
| 23.2 | 0.084 | 0.004 | 0.031 | 0.001 | 0.000 | 0.000 | 0.000 | 0.000 | 0.000 | 0.000 | 0.000 | 0.000 | 0.000 | 121 | 3.73 |
| 23.4 | 0.054 | 0.002 | 0.021 | 0.000 | 0.000 | 0.000 | 0.000 | 0.000 | 0.000 | 0.000 | 0.000 | 0.000 | 0.000 | 80.8 | 2.51 |
| 23.6 | 0.014 | 0.001 | 0.006 | 0.000 | 0.000 | 0.000 | 0.000 | 0.000 | 0.000 | 0.000 | 0.000 | 0.000 | 0.000 | 38.7 | 1.21 |
| 23.8 | 0.001 | 0.000 | 0.000 | 0.000 | 0.000 | 0.000 | 0.000 | 0.000 | 0.000 | 0.000 | 0.000 | 0.000 | 0.000 | 12 | 0.374 |

The peaks at 1.5 keV are below. A peak's place in LAK is the energy that has the same share of the electrons above it.

| Phase | Binding energy (eV) | In LAK (eV) | Height (b/eV per atom) | Made of |
| --- | --- | --- | --- | --- |
| S32 | 2.5 ± <0.1 | 2.5 | 1090 | Ag d 53%, Au d 40% |
| S32 | 3.7 ± <0.1 | 3.7 | 1030 | Au d 52%, Ag d 40% |
| S32 | 7.0 ± <0.1 | 7.0 | 172 | As p 42%, Au d 12%, O s 11%, O p 10%, Ag d 10% |
| S32 | 10.0 ± 0.1 | 10.1 | 3130 | Tl d 97% |
| S32 | 19.1 ± 0.5 | 19.6 | 410 | O s 96% |
| S32 | 20.5 ± 0.5 | 21.0 | 368 | O s 88% |
| S32 | 22.8 ± 0.4 | 23.2 | 158 | O s 71%, As s 26% |

### TlAs2O6, a competing phase

In r²SCAN, on a 7×7×3 mesh, the highest filled level is at 2.0871 eV. The settings and the last cycles are below, and then, as a sample of VASP's projections, those of the highest filled band at the first k-point. The atoms are 12 O, 4 As, 2 Tl, in that order.

```
ENCUT = 500
ISMEAR = 0
SIGMA = 0.03
METAGGA = R2SCAN
LORBIT = 1
RWIGS = 0.85 1.19 1.45

       N       E                     dE             d eps       ncg     rms          rms(c)
DAV:   6    -0.259508487336E+03    0.32437E-04   -0.29652E-04  5128   0.159E-01    0.265E-02
DAV:   7    -0.259508504024E+03   -0.16688E-04   -0.12068E-04  4624   0.101E-01
   1 F= -.25950850E+03 E0= -.25950850E+03  d E =-.123931E-14

band    81 # energy    1.03708013 # occ.  2.00000000
ion      s     py     pz     px    dxy    dyz    dz2    dxz  x2-y2  fy3x2   fxyz   fyz2    fz3   fxz2   fzx2    fx3    tot
    1  0.000  0.013  0.009  0.000  0.000  0.000  0.000  0.000  0.000  0.000  0.000  0.000  0.000  0.000  0.000  0.000  0.022
    2  0.000  0.032  0.035  0.011  0.000  0.000  0.000  0.000  0.000  0.000  0.000  0.000  0.000  0.000  0.000  0.000  0.079
    3  0.000  0.003  0.009  0.011  0.000  0.000  0.000  0.000  0.000  0.000  0.000  0.000  0.000  0.000  0.000  0.000  0.022
    4  0.000  0.045  0.004  0.000  0.000  0.000  0.000  0.000  0.000  0.000  0.000  0.000  0.000  0.000  0.000  0.000  0.049
    5  0.000  0.014  0.004  0.031  0.000  0.000  0.000  0.000  0.000  0.000  0.000  0.000  0.000  0.000  0.000  0.000  0.049
    6  0.000  0.092  0.015  0.031  0.000  0.000  0.000  0.000  0.000  0.000  0.000  0.000  0.000  0.000  0.000  0.000  0.138
    7  0.000  0.045  0.004  0.000  0.000  0.000  0.000  0.000  0.000  0.000  0.000  0.000  0.000  0.000  0.000  0.000  0.049
    8  0.000  0.092  0.015  0.031  0.000  0.000  0.000  0.000  0.000  0.000  0.000  0.000  0.000  0.000  0.000  0.000  0.138
    9  0.000  0.014  0.004  0.031  0.000  0.000  0.000  0.000  0.000  0.000  0.000  0.000  0.000  0.000  0.000  0.000  0.049
   10  0.000  0.013  0.009  0.000  0.000  0.000  0.000  0.000  0.000  0.000  0.000  0.000  0.000  0.000  0.000  0.000  0.022
   11  0.000  0.003  0.009  0.011  0.000  0.000  0.000  0.000  0.000  0.000  0.000  0.000  0.000  0.000  0.000  0.000  0.022
   12  0.000  0.032  0.035  0.011  0.000  0.000  0.000  0.000  0.000  0.000  0.000  0.000  0.000  0.000  0.000  0.000  0.079
   13  0.000  0.001  0.000  0.000  0.003  0.000  0.000  0.000  0.000  0.000  0.001  0.000  0.000  0.001  0.000  0.000  0.007
   14  0.000  0.000  0.000  0.002  0.001  0.000  0.000  0.000  0.001  0.000  0.000  0.000  0.000  0.000  0.002  0.000  0.007
   15  0.000  0.000  0.000  0.002  0.001  0.000  0.000  0.000  0.001  0.000  0.000  0.000  0.000  0.000  0.002  0.000  0.007
   16  0.000  0.001  0.000  0.000  0.003  0.000  0.000  0.000  0.000  0.000  0.001  0.000  0.000  0.001  0.000  0.000  0.007
   17  0.000  0.000  0.000  0.000  0.000  0.000  0.000  0.000  0.000  0.000  0.000  0.001  0.000  0.000  0.000  0.000  0.001
   18  0.000  0.001  0.000  0.000  0.000  0.000  0.000  0.000  0.000  0.000  0.000  0.000  0.000  0.000  0.000  0.000  0.001
tot    0.001  0.401  0.153  0.170  0.008  0.001  0.000  0.001  0.003  0.000  0.003  0.002  0.000  0.002  0.004  0.000  0.749
```

In LAK, on a 7×7×3 mesh, the highest filled level is at 2.2161 eV. The settings and the last cycles are below, and then, as a sample of VASP's projections, those of the highest filled band at the first k-point. The atoms are 12 O, 4 As, 2 Tl, in that order.

```
ENCUT = 500
ISMEAR = 0
SIGMA = 0.03
METAGGA = LAK
LORBIT = 1
RWIGS = 0.85 1.19 1.45

       N       E                     dE             d eps       ncg     rms          rms(c)
DAV:   8     0.838335661354E+02    0.28769E-04   -0.25657E-05  3072   0.507E-02    0.725E-03
DAV:   9     0.838335487237E+02   -0.17412E-04   -0.14024E-05  2768   0.364E-02
   1 F= 0.83833549E+02 E0= 0.83833549E+02  d E =-.144835E-81

band    81 # energy    1.14358259 # occ.  2.00000000
ion      s     py     pz     px    dxy    dyz    dz2    dxz  x2-y2  fy3x2   fxyz   fyz2    fz3   fxz2   fzx2    fx3    tot
    1  0.000  0.013  0.009  0.000  0.000  0.000  0.000  0.000  0.000  0.000  0.000  0.000  0.000  0.000  0.000  0.000  0.022
    2  0.000  0.031  0.034  0.010  0.000  0.000  0.000  0.000  0.000  0.000  0.000  0.000  0.000  0.000  0.000  0.000  0.076
    3  0.000  0.002  0.009  0.010  0.000  0.000  0.000  0.000  0.000  0.000  0.000  0.000  0.000  0.000  0.000  0.000  0.022
    4  0.000  0.045  0.004  0.000  0.000  0.000  0.000  0.000  0.000  0.000  0.000  0.000  0.000  0.000  0.000  0.000  0.050
    5  0.000  0.015  0.004  0.031  0.000  0.000  0.000  0.000  0.000  0.000  0.000  0.000  0.000  0.000  0.000  0.000  0.050
    6  0.000  0.093  0.016  0.031  0.000  0.000  0.000  0.000  0.000  0.000  0.000  0.000  0.000  0.000  0.000  0.000  0.140
    7  0.000  0.045  0.004  0.000  0.000  0.000  0.000  0.000  0.000  0.000  0.000  0.000  0.000  0.000  0.000  0.000  0.050
    8  0.000  0.093  0.016  0.031  0.000  0.000  0.000  0.000  0.000  0.000  0.000  0.000  0.000  0.000  0.000  0.000  0.140
    9  0.000  0.015  0.004  0.031  0.000  0.000  0.000  0.000  0.000  0.000  0.000  0.000  0.000  0.000  0.000  0.000  0.050
   10  0.000  0.013  0.009  0.000  0.000  0.000  0.000  0.000  0.000  0.000  0.000  0.000  0.000  0.000  0.000  0.000  0.022
   11  0.000  0.002  0.009  0.010  0.000  0.000  0.000  0.000  0.000  0.000  0.000  0.000  0.000  0.000  0.000  0.000  0.022
   12  0.000  0.031  0.034  0.010  0.000  0.000  0.000  0.000  0.000  0.000  0.000  0.000  0.000  0.000  0.000  0.000  0.076
   13  0.000  0.001  0.000  0.000  0.003  0.000  0.000  0.000  0.000  0.000  0.001  0.000  0.000  0.001  0.000  0.000  0.007
   14  0.000  0.000  0.000  0.002  0.001  0.000  0.000  0.000  0.001  0.000  0.000  0.000  0.000  0.000  0.002  0.000  0.007
   15  0.000  0.000  0.000  0.002  0.001  0.000  0.000  0.000  0.001  0.000  0.000  0.000  0.000  0.000  0.002  0.000  0.007
   16  0.000  0.001  0.000  0.000  0.003  0.000  0.000  0.000  0.000  0.000  0.001  0.000  0.000  0.001  0.000  0.000  0.007
   17  0.000  0.000  0.000  0.000  0.000  0.000  0.000  0.000  0.000  0.000  0.000  0.001  0.000  0.000  0.000  0.000  0.001
   18  0.000  0.001  0.000  0.000  0.000  0.000  0.000  0.000  0.000  0.000  0.000  0.000  0.000  0.000  0.000  0.000  0.001
tot    0.001  0.400  0.151  0.170  0.008  0.001  0.000  0.001  0.003  0.000  0.003  0.002  0.000  0.002  0.004  0.000  0.747
```

The filled states of r²SCAN, per eV and atom, summed from VASP's projections with a Gaussian of standard deviation 0.15 eV, and the two spectra in barns per eV and atom, are below. Rows with next to no filled states are left out.

| Binding energy (eV) | O s | O p | As s | As p | As d | As f | Tl s | Tl p | Tl d | At 1.5 keV | At 6 keV |
| --- | --- | --- | --- | --- | --- | --- | --- | --- | --- | --- | --- |
| -0.4 | 0.000 | 0.000 | 0.000 | 0.000 | 0.000 | 0.000 | 0.000 | 0.000 | 0.000 | 7.09 | 0.447 |
| -0.2 | 0.001 | 0.011 | 0.000 | 0.000 | 0.000 | 0.000 | 0.010 | 0.000 | 0.000 | 25.2 | 1.59 |
| 0.0 | 0.003 | 0.063 | 0.000 | 0.002 | 0.002 | 0.001 | 0.057 | 0.001 | 0.002 | 50.9 | 3.21 |
| 0.2 | 0.005 | 0.084 | 0.001 | 0.003 | 0.003 | 0.001 | 0.077 | 0.001 | 0.002 | 60.2 | 3.78 |
| 0.4 | 0.002 | 0.036 | 0.001 | 0.001 | 0.001 | 0.001 | 0.033 | 0.000 | 0.001 | 46.2 | 2.73 |
| 0.6 | 0.001 | 0.039 | 0.001 | 0.001 | 0.001 | 0.001 | 0.009 | 0.000 | 0.000 | 38.1 | 1.54 |
| 0.8 | 0.001 | 0.331 | 0.001 | 0.002 | 0.006 | 0.004 | 0.004 | 0.000 | 0.003 | 59 | 1.36 |
| 1.0 | 0.003 | 0.844 | 0.001 | 0.006 | 0.016 | 0.011 | 0.003 | 0.001 | 0.008 | 97.6 | 2.01 |
| 1.2 | 0.004 | 0.841 | 0.001 | 0.008 | 0.020 | 0.011 | 0.005 | 0.002 | 0.015 | 128 | 2.87 |
| 1.4 | 0.004 | 0.745 | 0.001 | 0.009 | 0.021 | 0.010 | 0.006 | 0.003 | 0.020 | 136 | 3.32 |
| 1.6 | 0.004 | 0.598 | 0.001 | 0.009 | 0.019 | 0.008 | 0.006 | 0.003 | 0.015 | 123 | 3.11 |
| 1.8 | 0.003 | 0.556 | 0.001 | 0.009 | 0.020 | 0.008 | 0.006 | 0.005 | 0.008 | 107 | 2.66 |
| 2.0 | 0.004 | 0.613 | 0.002 | 0.011 | 0.025 | 0.008 | 0.006 | 0.009 | 0.006 | 98.5 | 2.39 |
| 2.2 | 0.004 | 0.608 | 0.002 | 0.011 | 0.030 | 0.007 | 0.005 | 0.010 | 0.005 | 91.9 | 2.22 |
| 2.4 | 0.003 | 0.515 | 0.002 | 0.008 | 0.035 | 0.005 | 0.004 | 0.007 | 0.004 | 80.5 | 1.95 |
| 2.6 | 0.003 | 0.393 | 0.001 | 0.007 | 0.030 | 0.004 | 0.004 | 0.006 | 0.003 | 68.4 | 1.76 |
| 2.8 | 0.003 | 0.291 | 0.001 | 0.008 | 0.021 | 0.003 | 0.007 | 0.006 | 0.003 | 61.6 | 1.84 |
| 3.0 | 0.004 | 0.201 | 0.001 | 0.009 | 0.013 | 0.002 | 0.016 | 0.004 | 0.003 | 61.7 | 2.21 |
| 3.2 | 0.005 | 0.155 | 0.001 | 0.010 | 0.008 | 0.002 | 0.027 | 0.004 | 0.003 | 66.7 | 2.65 |
| 3.4 | 0.006 | 0.168 | 0.001 | 0.016 | 0.009 | 0.002 | 0.027 | 0.004 | 0.003 | 73.2 | 2.86 |
| 3.6 | 0.008 | 0.196 | 0.002 | 0.022 | 0.012 | 0.002 | 0.019 | 0.003 | 0.003 | 78.1 | 2.83 |
| 3.8 | 0.010 | 0.191 | 0.003 | 0.022 | 0.011 | 0.002 | 0.014 | 0.004 | 0.003 | 82.5 | 2.85 |
| 4.0 | 0.014 | 0.220 | 0.003 | 0.024 | 0.013 | 0.003 | 0.021 | 0.004 | 0.003 | 85.1 | 2.93 |
| 4.2 | 0.012 | 0.170 | 0.003 | 0.021 | 0.009 | 0.002 | 0.021 | 0.002 | 0.003 | 79.9 | 2.75 |
| 4.4 | 0.007 | 0.106 | 0.001 | 0.018 | 0.005 | 0.001 | 0.012 | 0.001 | 0.003 | 75 | 2.42 |
| 4.6 | 0.008 | 0.143 | 0.001 | 0.035 | 0.006 | 0.002 | 0.007 | 0.001 | 0.004 | 84 | 2.43 |
| 4.8 | 0.011 | 0.198 | 0.001 | 0.053 | 0.009 | 0.002 | 0.004 | 0.002 | 0.006 | 100 | 2.73 |
| 5.0 | 0.010 | 0.159 | 0.001 | 0.047 | 0.006 | 0.002 | 0.003 | 0.001 | 0.007 | 115 | 3.14 |
| 5.2 | 0.014 | 0.179 | 0.001 | 0.055 | 0.007 | 0.002 | 0.002 | 0.002 | 0.012 | 137 | 3.79 |
| 5.4 | 0.018 | 0.226 | 0.001 | 0.068 | 0.008 | 0.002 | 0.003 | 0.003 | 0.015 | 161 | 4.48 |
| 5.6 | 0.021 | 0.261 | 0.001 | 0.080 | 0.009 | 0.002 | 0.006 | 0.004 | 0.013 | 171 | 4.75 |
| 5.8 | 0.019 | 0.255 | 0.001 | 0.081 | 0.008 | 0.002 | 0.006 | 0.006 | 0.010 | 159 | 4.38 |
| 6.0 | 0.012 | 0.164 | 0.001 | 0.056 | 0.005 | 0.001 | 0.002 | 0.004 | 0.007 | 138 | 3.76 |
| 6.2 | 0.014 | 0.172 | 0.001 | 0.062 | 0.005 | 0.001 | 0.003 | 0.004 | 0.007 | 124 | 3.42 |
| 6.4 | 0.014 | 0.161 | 0.001 | 0.058 | 0.005 | 0.001 | 0.005 | 0.004 | 0.006 | 116 | 3.26 |
| 6.6 | 0.011 | 0.121 | 0.002 | 0.045 | 0.003 | 0.001 | 0.006 | 0.002 | 0.005 | 111 | 3.17 |
| 6.8 | 0.011 | 0.141 | 0.003 | 0.057 | 0.003 | 0.001 | 0.007 | 0.002 | 0.006 | 113 | 3.26 |
| 7.0 | 0.008 | 0.150 | 0.002 | 0.067 | 0.002 | 0.001 | 0.006 | 0.001 | 0.005 | 114 | 3.36 |
| 7.2 | 0.007 | 0.141 | 0.003 | 0.061 | 0.002 | 0.001 | 0.016 | 0.001 | 0.005 | 101 | 3.18 |
| 7.4 | 0.005 | 0.068 | 0.002 | 0.025 | 0.001 | 0.000 | 0.017 | 0.000 | 0.003 | 77.8 | 2.73 |
| 7.6 | 0.007 | 0.032 | 0.008 | 0.008 | 0.001 | 0.000 | 0.008 | 0.001 | 0.003 | 69.8 | 2.71 |
| 7.8 | 0.016 | 0.031 | 0.022 | 0.003 | 0.001 | 0.000 | 0.002 | 0.001 | 0.008 | 102 | 4.07 |
| 8.0 | 0.020 | 0.035 | 0.030 | 0.004 | 0.001 | 0.001 | 0.001 | 0.001 | 0.019 | 234 | 9.25 |
| 8.2 | 0.018 | 0.034 | 0.030 | 0.005 | 0.001 | 0.001 | 0.001 | 0.001 | 0.052 | 704 | 27.5 |
| 8.4 | 0.016 | 0.033 | 0.028 | 0.005 | 0.001 | 0.001 | 0.003 | 0.000 | 0.363 | 1740 | 67.6 |
| 8.6 | 0.021 | 0.048 | 0.036 | 0.006 | 0.001 | 0.001 | 0.008 | 0.001 | 1.135 | 2690 | 105 |
| 8.8 | 0.029 | 0.062 | 0.050 | 0.006 | 0.001 | 0.001 | 0.011 | 0.001 | 0.883 | 2460 | 95.8 |
| 9.0 | 0.022 | 0.043 | 0.040 | 0.003 | 0.001 | 0.001 | 0.006 | 0.001 | 0.186 | 1320 | 51.6 |
| 9.2 | 0.009 | 0.017 | 0.019 | 0.002 | 0.000 | 0.000 | 0.001 | 0.000 | 0.021 | 446 | 17.6 |
| 9.4 | 0.004 | 0.009 | 0.010 | 0.001 | 0.000 | 0.000 | 0.000 | 0.000 | 0.010 | 145 | 5.79 |
| 9.6 | 0.004 | 0.010 | 0.012 | 0.002 | 0.000 | 0.000 | 0.000 | 0.000 | 0.019 | 162 | 6.46 |
| 9.8 | 0.006 | 0.014 | 0.017 | 0.003 | 0.000 | 0.000 | 0.000 | 0.000 | 0.043 | 451 | 17.7 |
| 10.0 | 0.009 | 0.025 | 0.028 | 0.004 | 0.001 | 0.000 | 0.000 | 0.000 | 0.214 | 1130 | 44.2 |
| 10.2 | 0.009 | 0.031 | 0.026 | 0.005 | 0.001 | 0.000 | 0.000 | 0.000 | 0.727 | 1900 | 73.8 |
| 10.4 | 0.010 | 0.038 | 0.026 | 0.006 | 0.001 | 0.000 | 0.000 | 0.000 | 0.732 | 2010 | 78.3 |
| 10.6 | 0.013 | 0.043 | 0.035 | 0.005 | 0.001 | 0.000 | 0.000 | 0.000 | 0.335 | 1460 | 57.2 |
| 10.8 | 0.015 | 0.046 | 0.048 | 0.004 | 0.001 | 0.000 | 0.000 | 0.000 | 0.194 | 880 | 34.7 |
| 11.0 | 0.013 | 0.040 | 0.049 | 0.003 | 0.001 | 0.000 | 0.000 | 0.000 | 0.109 | 509 | 20.4 |
| 11.2 | 0.009 | 0.028 | 0.041 | 0.002 | 0.000 | 0.000 | 0.000 | 0.000 | 0.046 | 283 | 11.7 |
| 11.4 | 0.007 | 0.027 | 0.045 | 0.002 | 0.000 | 0.000 | 0.000 | 0.000 | 0.014 | 154 | 6.76 |
| 11.6 | 0.006 | 0.026 | 0.045 | 0.001 | 0.000 | 0.000 | 0.000 | 0.000 | 0.007 | 91.5 | 4.29 |
| 11.8 | 0.002 | 0.013 | 0.024 | 0.001 | 0.000 | 0.000 | 0.000 | 0.000 | 0.003 | 60 | 2.98 |
| 12.0 | 0.002 | 0.018 | 0.034 | 0.000 | 0.000 | 0.000 | 0.000 | 0.000 | 0.001 | 44.4 | 2.32 |
| 12.2 | 0.001 | 0.014 | 0.026 | 0.000 | 0.000 | 0.000 | 0.000 | 0.000 | 0.000 | 31.6 | 1.7 |
| 12.4 | 0.000 | 0.004 | 0.008 | 0.000 | 0.000 | 0.000 | 0.000 | 0.000 | 0.000 | 16.4 | 0.897 |
| 12.6 | 0.000 | 0.001 | 0.001 | 0.000 | 0.000 | 0.000 | 0.000 | 0.000 | 0.000 | 5.63 | 0.311 |
| 17.6 | 0.005 | 0.000 | 0.000 | 0.000 | 0.000 | 0.000 | 0.000 | 0.000 | 0.000 | 64.3 | 1.3 |
| 17.8 | 0.103 | 0.001 | 0.000 | 0.001 | 0.006 | 0.000 | 0.000 | 0.000 | 0.000 | 209 | 4.22 |
| 18.0 | 0.454 | 0.004 | 0.001 | 0.007 | 0.026 | 0.002 | 0.001 | 0.001 | 0.002 | 395 | 8.01 |
| 18.2 | 0.507 | 0.004 | 0.001 | 0.011 | 0.026 | 0.003 | 0.001 | 0.001 | 0.003 | 468 | 9.52 |
| 18.4 | 0.326 | 0.003 | 0.001 | 0.011 | 0.014 | 0.002 | 0.001 | 0.001 | 0.003 | 394 | 8.05 |
| 18.6 | 0.205 | 0.002 | 0.001 | 0.009 | 0.007 | 0.002 | 0.000 | 0.000 | 0.002 | 295 | 6.05 |
| 18.8 | 0.170 | 0.002 | 0.001 | 0.012 | 0.004 | 0.002 | 0.000 | 0.000 | 0.002 | 262 | 5.38 |
| 19.0 | 0.264 | 0.003 | 0.001 | 0.021 | 0.004 | 0.003 | 0.000 | 0.001 | 0.002 | 283 | 5.82 |
| 19.2 | 0.242 | 0.003 | 0.001 | 0.021 | 0.003 | 0.003 | 0.001 | 0.001 | 0.001 | 313 | 6.42 |
| 19.4 | 0.250 | 0.005 | 0.001 | 0.027 | 0.003 | 0.002 | 0.001 | 0.001 | 0.001 | 358 | 7.38 |
| 19.6 | 0.408 | 0.010 | 0.002 | 0.051 | 0.004 | 0.004 | 0.001 | 0.001 | 0.002 | 392 | 8.1 |
| 19.8 | 0.290 | 0.008 | 0.002 | 0.037 | 0.003 | 0.003 | 0.001 | 0.001 | 0.001 | 327 | 6.85 |
| 20.0 | 0.104 | 0.003 | 0.006 | 0.012 | 0.001 | 0.001 | 0.000 | 0.000 | 0.000 | 205 | 4.44 |
| 20.2 | 0.076 | 0.003 | 0.008 | 0.008 | 0.001 | 0.000 | 0.000 | 0.000 | 0.000 | 129 | 3 |
| 20.4 | 0.064 | 0.003 | 0.009 | 0.006 | 0.001 | 0.000 | 0.000 | 0.000 | 0.000 | 117 | 2.93 |
| 20.6 | 0.110 | 0.005 | 0.019 | 0.010 | 0.001 | 0.001 | 0.000 | 0.000 | 0.000 | 135 | 3.49 |
| 20.8 | 0.108 | 0.005 | 0.020 | 0.009 | 0.001 | 0.001 | 0.000 | 0.000 | 0.000 | 141 | 3.71 |
| 21.0 | 0.094 | 0.005 | 0.020 | 0.007 | 0.001 | 0.000 | 0.000 | 0.000 | 0.000 | 119 | 3.18 |
| 21.2 | 0.040 | 0.002 | 0.009 | 0.003 | 0.000 | 0.000 | 0.000 | 0.000 | 0.000 | 87.4 | 2.41 |
| 21.4 | 0.032 | 0.002 | 0.010 | 0.001 | 0.000 | 0.000 | 0.000 | 0.000 | 0.000 | 88 | 2.55 |
| 21.6 | 0.089 | 0.005 | 0.028 | 0.003 | 0.001 | 0.000 | 0.000 | 0.000 | 0.000 | 127 | 3.78 |
| 21.8 | 0.122 | 0.006 | 0.041 | 0.004 | 0.001 | 0.000 | 0.000 | 0.000 | 0.000 | 164 | 4.94 |
| 22.0 | 0.117 | 0.006 | 0.041 | 0.003 | 0.001 | 0.000 | 0.000 | 0.000 | 0.000 | 170 | 5.16 |
| 22.2 | 0.095 | 0.005 | 0.035 | 0.002 | 0.000 | 0.000 | 0.000 | 0.000 | 0.000 | 150 | 4.61 |
| 22.4 | 0.081 | 0.004 | 0.031 | 0.001 | 0.000 | 0.000 | 0.000 | 0.000 | 0.000 | 115 | 3.57 |
| 22.6 | 0.041 | 0.002 | 0.016 | 0.000 | 0.000 | 0.000 | 0.000 | 0.000 | 0.000 | 69.2 | 2.17 |
| 22.8 | 0.007 | 0.000 | 0.003 | 0.000 | 0.000 | 0.000 | 0.000 | 0.000 | 0.000 | 28.9 | 0.91 |

The peaks at 1.5 keV are below. A peak's place in LAK is the energy that has the same share of the electrons above it.

| Phase | Binding energy (eV) | In LAK (eV) | Height (b/eV per atom) | Made of |
| --- | --- | --- | --- | --- |
| TlAs2O6 | 0.2 ± <0.1 | 0.2 | 60.2 | Tl s 72% |
| TlAs2O6 | 1.4 ± <0.1 | 1.4 | 136 | O p 44%, Tl d 41% |
| TlAs2O6 | 5.6 ± <0.1 | 5.6 | 171 | As p 47%, Tl d 25%, O s 12%, O p 11% |
| TlAs2O6 | 8.7 ± <0.1 | 8.7 | 2750 | Tl d 97% |
| TlAs2O6 | 10.3 ± 0.1 | 10.4 | 2060 | Tl d 97% |
| TlAs2O6 | 18.2 ± 0.5 | 18.7 | 468 | O s 95% |
| TlAs2O6 | 19.6 ± 0.5 | 20.1 | 392 | O s 87%, As p 10% |
| TlAs2O6 | 20.7 ± 0.4 | 21.1 | 141 | O s 77%, As s 15% |
| TlAs2O6 | 21.9 ± 0.4 | 22.3 | 171 | O s 70%, As s 27% |

### AgAsO3, a competing phase

In r²SCAN, on a 7×7×5 mesh, the highest filled level is at 3.9174 eV. The settings and the last cycles are below, and then, as a sample of VASP's projections, those of the highest filled band at the first k-point. The atoms are 6 O, 2 As, 2 Ag, in that order.

```
ENCUT = 500
ISMEAR = 0
SIGMA = 0.03
METAGGA = R2SCAN
LORBIT = 1
RWIGS = 0.85 1.19 1.45

       N       E                     dE             d eps       ncg     rms          rms(c)
DAV:   6    -0.113917463091E+03   -0.13663E-04   -0.10223E-04 17096   0.104E-01    0.228E-02
DAV:   7    -0.113917463128E+03   -0.37071E-07   -0.14102E-05  9368   0.604E-02
   1 F= -.11391746E+03 E0= -.11391746E+03  d E =-.272040E-28

band    52 # energy    3.91740362 # occ.  2.00000000
ion      s     py     pz     px    dxy    dyz    dz2    dxz  x2-y2  fy3x2   fxyz   fyz2    fz3   fxz2   fzx2    fx3    tot
    1  0.002  0.013  0.059  0.007  0.000  0.000  0.000  0.000  0.000  0.000  0.000  0.000  0.000  0.000  0.000  0.000  0.081
    2  0.001  0.001  0.043  0.027  0.000  0.000  0.000  0.000  0.000  0.000  0.000  0.000  0.000  0.000  0.000  0.000  0.073
    3  0.000  0.001  0.001  0.000  0.000  0.000  0.000  0.000  0.000  0.000  0.000  0.000  0.000  0.000  0.000  0.000  0.002
    4  0.000  0.001  0.001  0.000  0.000  0.000  0.000  0.000  0.000  0.000  0.000  0.000  0.000  0.000  0.000  0.000  0.002
    5  0.001  0.001  0.043  0.027  0.000  0.000  0.000  0.000  0.000  0.000  0.000  0.000  0.000  0.000  0.000  0.000  0.073
    6  0.002  0.013  0.059  0.007  0.000  0.000  0.000  0.000  0.000  0.000  0.000  0.000  0.000  0.000  0.000  0.000  0.081
    7  0.000  0.001  0.000  0.000  0.000  0.003  0.000  0.001  0.001  0.000  0.000  0.000  0.000  0.000  0.001  0.000  0.008
    8  0.000  0.001  0.000  0.000  0.000  0.003  0.000  0.001  0.001  0.000  0.000  0.000  0.000  0.000  0.001  0.000  0.008
    9  0.000  0.000  0.000  0.001  0.000  0.032  0.000  0.167  0.097  0.000  0.000  0.000  0.000  0.000  0.000  0.000  0.298
   10 -0.000  0.000  0.000  0.001  0.000  0.032  0.000  0.167  0.097  0.000  0.000  0.000  0.000  0.000  0.000  0.000  0.298
tot    0.007  0.030  0.208  0.071  0.001  0.071  0.000  0.338  0.195  0.000  0.001  0.001  0.000  0.000  0.003  0.000  0.925
```

In LAK, on a 7×7×5 mesh, the highest filled level is at 4.0533 eV. The settings and the last cycles are below, and then, as a sample of VASP's projections, those of the highest filled band at the first k-point. The atoms are 6 O, 2 As, 2 Ag, in that order.

```
ENCUT = 500
ISMEAR = 0
SIGMA = 0.03
METAGGA = LAK
LORBIT = 1
RWIGS = 0.85 1.19 1.45

       N       E                     dE             d eps       ncg     rms          rms(c)
DAV:   8     0.453034380276E+02    0.42665E-04   -0.11123E-05  8840   0.362E-02    0.263E-03
DAV:   9     0.453034351223E+02   -0.29054E-05   -0.37436E-06  8275   0.337E-02
   1 F= 0.45303435E+02 E0= 0.45303435E+02  d E =-.609032E-21

band    52 # energy    4.05330863 # occ.  2.00000000
ion      s     py     pz     px    dxy    dyz    dz2    dxz  x2-y2  fy3x2   fxyz   fyz2    fz3   fxz2   fzx2    fx3    tot
    1  0.002  0.016  0.067  0.009  0.000  0.000  0.000  0.000  0.000  0.000  0.000  0.000  0.000  0.000  0.000  0.000  0.094
    2  0.001  0.001  0.029  0.022  0.000  0.000  0.000  0.000  0.000  0.000  0.000  0.000  0.000  0.000  0.000  0.000  0.053
    3  0.000  0.000  0.008  0.000  0.000  0.000  0.000  0.000  0.000  0.000  0.000  0.000  0.000  0.000  0.000  0.000  0.008
    4  0.000  0.000  0.008  0.000  0.000  0.000  0.000  0.000  0.000  0.000  0.000  0.000  0.000  0.000  0.000  0.000  0.008
    5  0.001  0.001  0.029  0.022  0.000  0.000  0.000  0.000  0.000  0.000  0.000  0.000  0.000  0.000  0.000  0.000  0.053
    6  0.002  0.016  0.067  0.009  0.000  0.000  0.000  0.000  0.000  0.000  0.000  0.000  0.000  0.000  0.000  0.000  0.094
    7  0.000  0.001  0.000  0.000  0.000  0.002  0.000  0.002  0.001  0.000  0.000  0.000  0.000  0.000  0.001  0.000  0.009
    8  0.000  0.001  0.000  0.000  0.000  0.002  0.000  0.002  0.001  0.000  0.000  0.000  0.000  0.000  0.001  0.000  0.009
    9  0.000  0.000  0.000  0.001  0.003  0.067  0.000  0.134  0.093  0.000  0.000  0.000  0.000  0.000  0.000  0.000  0.298
   10  0.000  0.000  0.000  0.001  0.003  0.067  0.000  0.134  0.093  0.000  0.000  0.000  0.000  0.000  0.000  0.000  0.298
tot    0.007  0.036  0.206  0.065  0.007  0.139  0.000  0.272  0.187  0.000  0.001  0.001  0.000  0.000  0.003  0.000  0.924
```

The filled states of r²SCAN, per eV and atom, summed from VASP's projections with a Gaussian of standard deviation 0.15 eV, and the two spectra in barns per eV and atom, are below. Rows with next to no filled states are left out.

| Binding energy (eV) | O s | O p | As s | As p | As d | As f | Ag s | Ag p | Ag d | At 1.5 keV | At 6 keV |
| --- | --- | --- | --- | --- | --- | --- | --- | --- | --- | --- | --- |
| -0.4 | 0.000 | 0.000 | 0.000 | 0.000 | 0.000 | 0.000 | 0.000 | 0.000 | 0.001 | 36.4 | 0.426 |
| -0.2 | 0.000 | 0.011 | 0.000 | 0.000 | 0.000 | 0.000 | 0.000 | 0.000 | 0.022 | 150 | 1.76 |
| 0.0 | 0.002 | 0.073 | 0.000 | 0.001 | 0.002 | 0.001 | 0.000 | 0.001 | 0.147 | 396 | 4.65 |
| 0.2 | 0.006 | 0.163 | 0.001 | 0.003 | 0.005 | 0.002 | 0.001 | 0.002 | 0.337 | 745 | 8.77 |
| 0.4 | 0.007 | 0.216 | 0.001 | 0.005 | 0.006 | 0.002 | 0.001 | 0.004 | 0.485 | 1140 | 13.4 |
| 0.6 | 0.009 | 0.276 | 0.002 | 0.007 | 0.007 | 0.003 | 0.002 | 0.004 | 0.729 | 1500 | 17.6 |
| 0.8 | 0.009 | 0.263 | 0.002 | 0.007 | 0.006 | 0.003 | 0.001 | 0.003 | 0.843 | 1710 | 20 |
| 1.0 | 0.006 | 0.185 | 0.002 | 0.004 | 0.004 | 0.002 | 0.001 | 0.002 | 0.764 | 1710 | 20 |
| 1.2 | 0.004 | 0.140 | 0.002 | 0.004 | 0.004 | 0.002 | 0.001 | 0.002 | 0.806 | 1540 | 18 |
| 1.4 | 0.003 | 0.092 | 0.001 | 0.003 | 0.003 | 0.001 | 0.001 | 0.002 | 0.526 | 1220 | 14.2 |
| 1.6 | 0.001 | 0.136 | 0.000 | 0.002 | 0.004 | 0.002 | 0.001 | 0.001 | 0.302 | 995 | 11.6 |
| 1.8 | 0.002 | 0.272 | 0.001 | 0.003 | 0.008 | 0.003 | 0.003 | 0.003 | 0.461 | 1080 | 12.7 |
| 2.0 | 0.002 | 0.354 | 0.001 | 0.006 | 0.012 | 0.004 | 0.004 | 0.005 | 0.632 | 1320 | 15.5 |
| 2.2 | 0.003 | 0.442 | 0.002 | 0.008 | 0.017 | 0.005 | 0.003 | 0.008 | 0.712 | 1410 | 16.7 |
| 2.4 | 0.003 | 0.466 | 0.002 | 0.010 | 0.016 | 0.005 | 0.004 | 0.010 | 0.599 | 1250 | 14.8 |
| 2.6 | 0.003 | 0.474 | 0.002 | 0.011 | 0.015 | 0.006 | 0.004 | 0.009 | 0.374 | 930 | 11.2 |
| 2.8 | 0.004 | 0.451 | 0.002 | 0.011 | 0.016 | 0.005 | 0.003 | 0.008 | 0.216 | 648 | 7.91 |
| 3.0 | 0.003 | 0.429 | 0.002 | 0.009 | 0.018 | 0.005 | 0.004 | 0.008 | 0.177 | 522 | 6.5 |
| 3.2 | 0.002 | 0.488 | 0.002 | 0.010 | 0.023 | 0.007 | 0.008 | 0.012 | 0.203 | 523 | 6.65 |
| 3.4 | 0.003 | 0.519 | 0.002 | 0.010 | 0.028 | 0.007 | 0.011 | 0.013 | 0.233 | 558 | 7.21 |
| 3.6 | 0.003 | 0.504 | 0.002 | 0.009 | 0.029 | 0.007 | 0.017 | 0.009 | 0.259 | 532 | 7.04 |
| 3.8 | 0.002 | 0.349 | 0.001 | 0.008 | 0.018 | 0.006 | 0.022 | 0.006 | 0.166 | 400 | 5.56 |
| 4.0 | 0.003 | 0.190 | 0.001 | 0.009 | 0.009 | 0.003 | 0.018 | 0.003 | 0.054 | 235 | 3.58 |
| 4.2 | 0.004 | 0.165 | 0.001 | 0.013 | 0.008 | 0.002 | 0.011 | 0.002 | 0.024 | 134 | 2.26 |
| 4.4 | 0.005 | 0.181 | 0.001 | 0.018 | 0.011 | 0.002 | 0.005 | 0.002 | 0.023 | 99.5 | 1.72 |
| 4.6 | 0.005 | 0.185 | 0.001 | 0.022 | 0.012 | 0.002 | 0.003 | 0.002 | 0.022 | 84.9 | 1.43 |
| 4.8 | 0.003 | 0.124 | 0.000 | 0.019 | 0.008 | 0.001 | 0.001 | 0.001 | 0.013 | 64.8 | 1.09 |
| 5.0 | 0.001 | 0.058 | 0.000 | 0.013 | 0.003 | 0.001 | 0.000 | 0.000 | 0.005 | 48.7 | 0.859 |
| 5.2 | 0.001 | 0.073 | 0.000 | 0.021 | 0.003 | 0.001 | 0.000 | 0.001 | 0.004 | 52.4 | 0.973 |
| 5.4 | 0.004 | 0.144 | 0.000 | 0.039 | 0.007 | 0.002 | 0.001 | 0.001 | 0.010 | 68.7 | 1.29 |
| 5.6 | 0.005 | 0.139 | 0.000 | 0.039 | 0.006 | 0.001 | 0.001 | 0.001 | 0.010 | 79.7 | 1.5 |
| 5.8 | 0.006 | 0.130 | 0.000 | 0.036 | 0.006 | 0.001 | 0.001 | 0.002 | 0.010 | 87.5 | 1.66 |
| 6.0 | 0.006 | 0.152 | 0.000 | 0.044 | 0.006 | 0.001 | 0.001 | 0.002 | 0.011 | 107 | 2.08 |
| 6.2 | 0.012 | 0.209 | 0.000 | 0.063 | 0.007 | 0.002 | 0.003 | 0.003 | 0.013 | 145 | 2.87 |
| 6.4 | 0.024 | 0.337 | 0.000 | 0.101 | 0.010 | 0.002 | 0.007 | 0.005 | 0.023 | 180 | 3.61 |
| 6.6 | 0.022 | 0.260 | 0.000 | 0.080 | 0.007 | 0.001 | 0.006 | 0.004 | 0.020 | 186 | 3.73 |
| 6.8 | 0.023 | 0.249 | 0.000 | 0.082 | 0.006 | 0.001 | 0.004 | 0.004 | 0.020 | 165 | 3.32 |
| 7.0 | 0.017 | 0.185 | 0.000 | 0.063 | 0.005 | 0.001 | 0.004 | 0.003 | 0.013 | 125 | 2.53 |
| 7.2 | 0.006 | 0.065 | 0.000 | 0.024 | 0.002 | 0.000 | 0.001 | 0.001 | 0.004 | 84.3 | 1.74 |
| 7.4 | 0.006 | 0.081 | 0.000 | 0.034 | 0.002 | 0.000 | 0.001 | 0.001 | 0.003 | 74.5 | 1.58 |
| 7.6 | 0.008 | 0.142 | 0.000 | 0.064 | 0.002 | 0.001 | 0.002 | 0.001 | 0.005 | 83.7 | 1.8 |
| 7.8 | 0.005 | 0.138 | 0.000 | 0.066 | 0.002 | 0.001 | 0.001 | 0.001 | 0.004 | 76 | 1.65 |
| 8.0 | 0.001 | 0.051 | 0.000 | 0.025 | 0.000 | 0.000 | 0.000 | 0.000 | 0.001 | 47.5 | 1.09 |
| 8.2 | 0.001 | 0.007 | 0.002 | 0.002 | 0.000 | 0.000 | 0.000 | 0.000 | 0.000 | 27 | 0.795 |
| 8.4 | 0.007 | 0.012 | 0.009 | 0.000 | 0.000 | 0.000 | 0.001 | 0.000 | 0.000 | 32.1 | 1.26 |
| 8.6 | 0.017 | 0.030 | 0.025 | 0.001 | 0.001 | 0.000 | 0.002 | 0.001 | 0.001 | 54.7 | 2.26 |
| 8.8 | 0.025 | 0.044 | 0.039 | 0.001 | 0.001 | 0.000 | 0.003 | 0.001 | 0.001 | 78.8 | 3.28 |
| 9.0 | 0.026 | 0.043 | 0.043 | 0.002 | 0.001 | 0.001 | 0.002 | 0.001 | 0.002 | 96.3 | 4.02 |
| 9.2 | 0.034 | 0.056 | 0.060 | 0.004 | 0.001 | 0.001 | 0.001 | 0.001 | 0.002 | 101 | 4.24 |
| 9.4 | 0.023 | 0.037 | 0.041 | 0.003 | 0.000 | 0.001 | 0.000 | 0.001 | 0.002 | 87.8 | 3.69 |
| 9.6 | 0.015 | 0.026 | 0.031 | 0.003 | 0.000 | 0.001 | 0.000 | 0.000 | 0.001 | 64.7 | 2.74 |
| 9.8 | 0.011 | 0.019 | 0.023 | 0.002 | 0.000 | 0.000 | 0.000 | 0.000 | 0.001 | 41.5 | 1.77 |
| 10.0 | 0.003 | 0.005 | 0.006 | 0.001 | 0.000 | 0.000 | 0.000 | 0.000 | 0.000 | 20.8 | 0.895 |
| 10.2 | 0.000 | 0.000 | 0.001 | 0.000 | 0.000 | 0.000 | 0.000 | 0.000 | 0.000 | 11.8 | 0.524 |
| 10.4 | 0.002 | 0.004 | 0.006 | 0.001 | 0.000 | 0.000 | 0.000 | 0.000 | 0.000 | 20.1 | 0.917 |
| 10.6 | 0.008 | 0.018 | 0.025 | 0.002 | 0.000 | 0.000 | 0.000 | 0.000 | 0.000 | 38.1 | 1.76 |
| 10.8 | 0.011 | 0.024 | 0.033 | 0.003 | 0.000 | 0.000 | 0.000 | 0.000 | 0.001 | 53.2 | 2.47 |
| 11.0 | 0.009 | 0.022 | 0.031 | 0.002 | 0.000 | 0.000 | 0.000 | 0.000 | 0.000 | 65.3 | 3.08 |
| 11.2 | 0.014 | 0.035 | 0.053 | 0.003 | 0.001 | 0.000 | 0.000 | 0.000 | 0.001 | 77.6 | 3.71 |
| 11.4 | 0.015 | 0.040 | 0.062 | 0.004 | 0.001 | 0.001 | 0.000 | 0.000 | 0.001 | 74.6 | 3.6 |
| 11.6 | 0.005 | 0.013 | 0.020 | 0.001 | 0.000 | 0.000 | 0.000 | 0.000 | 0.000 | 55.5 | 2.72 |
| 11.8 | 0.004 | 0.014 | 0.023 | 0.001 | 0.000 | 0.000 | 0.000 | 0.000 | 0.000 | 47 | 2.36 |
| 12.0 | 0.006 | 0.025 | 0.044 | 0.002 | 0.000 | 0.000 | 0.000 | 0.000 | 0.000 | 49.4 | 2.53 |
| 12.2 | 0.004 | 0.018 | 0.031 | 0.001 | 0.000 | 0.000 | 0.000 | 0.000 | 0.000 | 44.2 | 2.29 |
| 12.4 | 0.001 | 0.009 | 0.016 | 0.000 | 0.000 | 0.000 | 0.000 | 0.000 | 0.000 | 35.8 | 1.9 |
| 12.6 | 0.001 | 0.016 | 0.032 | 0.000 | 0.000 | 0.000 | 0.000 | 0.000 | 0.000 | 31.9 | 1.73 |
| 12.8 | 0.001 | 0.010 | 0.020 | 0.000 | 0.000 | 0.000 | 0.000 | 0.000 | 0.000 | 24.1 | 1.32 |
| 13.0 | 0.000 | 0.003 | 0.006 | 0.000 | 0.000 | 0.000 | 0.000 | 0.000 | 0.000 | 12.3 | 0.676 |
| 13.2 | 0.000 | 0.000 | 0.001 | 0.000 | 0.000 | 0.000 | 0.000 | 0.000 | 0.000 | 4.06 | 0.226 |
| 18.0 | 0.001 | 0.000 | 0.000 | 0.000 | 0.000 | 0.000 | 0.000 | 0.000 | 0.000 | 33.2 | 0.655 |
| 18.2 | 0.037 | 0.000 | 0.000 | 0.000 | 0.002 | 0.000 | 0.000 | 0.000 | 0.000 | 132 | 2.6 |
| 18.4 | 0.296 | 0.002 | 0.001 | 0.003 | 0.016 | 0.001 | 0.001 | 0.001 | 0.001 | 297 | 5.87 |
| 18.6 | 0.494 | 0.003 | 0.001 | 0.007 | 0.025 | 0.002 | 0.001 | 0.001 | 0.001 | 405 | 7.99 |
| 18.8 | 0.324 | 0.002 | 0.001 | 0.009 | 0.014 | 0.002 | 0.000 | 0.001 | 0.001 | 372 | 7.36 |
| 19.0 | 0.228 | 0.002 | 0.000 | 0.009 | 0.008 | 0.002 | 0.000 | 0.001 | 0.001 | 278 | 5.52 |
| 19.2 | 0.132 | 0.001 | 0.000 | 0.007 | 0.004 | 0.001 | 0.000 | 0.000 | 0.000 | 220 | 4.37 |
| 19.4 | 0.181 | 0.002 | 0.000 | 0.014 | 0.003 | 0.002 | 0.000 | 0.001 | 0.001 | 229 | 4.57 |
| 19.6 | 0.246 | 0.002 | 0.000 | 0.020 | 0.003 | 0.003 | 0.001 | 0.001 | 0.001 | 272 | 5.45 |
| 19.8 | 0.227 | 0.003 | 0.000 | 0.022 | 0.003 | 0.002 | 0.001 | 0.001 | 0.000 | 322 | 6.47 |
| 20.0 | 0.343 | 0.008 | 0.001 | 0.041 | 0.004 | 0.003 | 0.001 | 0.001 | 0.001 | 366 | 7.4 |
| 20.2 | 0.349 | 0.009 | 0.002 | 0.044 | 0.003 | 0.003 | 0.000 | 0.001 | 0.001 | 333 | 6.81 |
| 20.4 | 0.120 | 0.004 | 0.003 | 0.015 | 0.001 | 0.001 | 0.000 | 0.000 | 0.000 | 221 | 4.62 |
| 20.6 | 0.074 | 0.003 | 0.007 | 0.008 | 0.001 | 0.000 | 0.000 | 0.000 | 0.000 | 130 | 2.89 |
| 20.8 | 0.057 | 0.002 | 0.007 | 0.005 | 0.001 | 0.000 | 0.000 | 0.000 | 0.000 | 103 | 2.49 |
| 21.0 | 0.084 | 0.004 | 0.014 | 0.007 | 0.001 | 0.000 | 0.000 | 0.000 | 0.000 | 115 | 2.92 |
| 21.2 | 0.106 | 0.005 | 0.019 | 0.009 | 0.001 | 0.001 | 0.000 | 0.000 | 0.000 | 128 | 3.33 |
| 21.4 | 0.092 | 0.004 | 0.019 | 0.007 | 0.001 | 0.000 | 0.000 | 0.000 | 0.000 | 117 | 3.08 |
| 21.6 | 0.055 | 0.003 | 0.012 | 0.004 | 0.000 | 0.000 | 0.000 | 0.000 | 0.000 | 87.1 | 2.35 |
| 21.8 | 0.021 | 0.001 | 0.006 | 0.001 | 0.000 | 0.000 | 0.000 | 0.000 | 0.000 | 74.5 | 2.1 |
| 22.0 | 0.063 | 0.003 | 0.019 | 0.002 | 0.000 | 0.000 | 0.000 | 0.000 | 0.000 | 101 | 2.96 |
| 22.2 | 0.105 | 0.005 | 0.034 | 0.003 | 0.001 | 0.000 | 0.000 | 0.000 | 0.000 | 141 | 4.19 |
| 22.4 | 0.116 | 0.006 | 0.039 | 0.003 | 0.001 | 0.000 | 0.000 | 0.000 | 0.000 | 157 | 4.71 |
| 22.6 | 0.091 | 0.004 | 0.032 | 0.002 | 0.000 | 0.000 | 0.000 | 0.000 | 0.000 | 144 | 4.38 |
| 22.8 | 0.080 | 0.004 | 0.030 | 0.001 | 0.000 | 0.000 | 0.000 | 0.000 | 0.000 | 114 | 3.52 |
| 23.0 | 0.047 | 0.002 | 0.018 | 0.000 | 0.000 | 0.000 | 0.000 | 0.000 | 0.000 | 73.2 | 2.27 |
| 23.2 | 0.010 | 0.000 | 0.004 | 0.000 | 0.000 | 0.000 | 0.000 | 0.000 | 0.000 | 33 | 1.03 |
| 23.4 | 0.001 | 0.000 | 0.000 | 0.000 | 0.000 | 0.000 | 0.000 | 0.000 | 0.000 | 9.51 | 0.298 |

The peaks at 1.5 keV are below. A peak's place in LAK is the energy that has the same share of the electrons above it.

| Phase | Binding energy (eV) | In LAK (eV) | Height (b/eV per atom) | Made of |
| --- | --- | --- | --- | --- |
| AgAsO3 | 0.9 ± <0.1 | 0.9 | 1730 | Ag d 98% |
| AgAsO3 | 2.2 ± <0.1 | 2.2 | 1410 | Ag d 96% |
| AgAsO3 | 6.5 ± <0.1 | 6.5 | 187 | As p 49%, Ag d 23%, O s 12%, O p 12% |
| AgAsO3 | 18.6 ± 0.5 | 19.1 | 405 | O s 97% |
| AgAsO3 | 20.0 ± 0.5 | 20.5 | 366 | O s 89%, As p 10% |

### Au, a competing phase

In r²SCAN, on a 16×16×16 mesh, the Fermi level is at 8.4047 eV. The settings and the last cycles are below, and then, as a sample of VASP's projections, those of the highest filled band at the first k-point. The atoms are 1 Au, in that order.

```
ENCUT = 500
ISMEAR = 0
SIGMA = 0.1
METAGGA = R2SCAN
LORBIT = 1
RWIGS = 1.36

       N       E                     dE             d eps       ncg     rms          rms(c)
DAV:   6    -0.498871971854E+02   -0.29804E-05   -0.64011E-07  5946   0.197E-02    0.153E-03
DAV:   7    -0.498871972837E+02   -0.98318E-07   -0.12760E-07  3398   0.582E-03
   1 F= -.49887197E+02 E0= -.49886600E+02  d E =-.119536E-02

band    10 # energy    5.03746334 # occ.  2.00000000
ion      s     py     pz     px    dxy    dyz    dz2    dxz  x2-y2  fy3x2   fxyz   fyz2    fz3   fxz2   fzx2    fx3    tot
    1  0.000  0.000  0.000  0.000  0.000  0.000  0.000  0.000  0.933  0.000  0.000  0.000  0.000  0.000  0.000  0.000  0.933
```

In LAK, on a 16×16×16 mesh, the Fermi level is at 8.8358 eV. The settings and the last cycles are below, and then, as a sample of VASP's projections, those of the highest filled band at the first k-point. The atoms are 1 Au, in that order.

```
ENCUT = 500
ISMEAR = 0
SIGMA = 0.1
METAGGA = LAK
LORBIT = 1
RWIGS = 1.36

       N       E                     dE             d eps       ncg     rms          rms(c)
DAV:   6     0.565319689829E+02   -0.15733E-04   -0.30050E-05  7846   0.782E-02    0.436E-03
DAV:   7     0.565319690933E+02    0.11040E-06   -0.21239E-07  3816   0.165E-02
   1 F= 0.56531969E+02 E0= 0.56532593E+02  d E =-.124794E-02

band    10 # energy    5.32889078 # occ.  2.00000000
ion      s     py     pz     px    dxy    dyz    dz2    dxz  x2-y2  fy3x2   fxyz   fyz2    fz3   fxz2   fzx2    fx3    tot
    1  0.000  0.000  0.000  0.000  0.000  0.000  0.845  0.000  0.089  0.000  0.000  0.000  0.000  0.000  0.000  0.000  0.934
```

The filled states of r²SCAN, per eV and atom, summed from VASP's projections with a Gaussian of standard deviation 0.15 eV, and the two spectra in barns per eV and atom, are below. Rows with next to no filled states are left out.

| Binding energy (eV) | Au s | Au p | Au d | Au f | At 1.5 keV | At 6 keV |
| --- | --- | --- | --- | --- | --- | --- |
| -0.4 | 0.000 | 0.000 | 0.001 | 0.000 | 30.7 | 1.31 |
| -0.2 | 0.004 | 0.003 | 0.014 | 0.000 | 118 | 5.04 |
| 0.0 | 0.022 | 0.018 | 0.077 | 0.000 | 286 | 12.2 |
| 0.2 | 0.049 | 0.044 | 0.183 | 0.001 | 437 | 18.7 |
| 0.4 | 0.044 | 0.042 | 0.156 | 0.001 | 435 | 18.6 |
| 0.6 | 0.021 | 0.024 | 0.072 | 0.001 | 339 | 14.5 |
| 0.8 | 0.014 | 0.013 | 0.058 | 0.000 | 346 | 14.4 |
| 1.0 | 0.032 | 0.022 | 0.167 | 0.001 | 511 | 20.7 |
| 1.2 | 0.046 | 0.028 | 0.290 | 0.001 | 647 | 25.9 |
| 1.4 | 0.027 | 0.021 | 0.193 | 0.000 | 672 | 26.4 |
| 1.6 | 0.009 | 0.010 | 0.121 | 0.000 | 1010 | 38.3 |
| 1.8 | 0.011 | 0.009 | 0.552 | 0.001 | 2240 | 83.3 |
| 2.0 | 0.028 | 0.019 | 1.650 | 0.003 | 4070 | 151 |
| 2.2 | 0.022 | 0.017 | 2.299 | 0.004 | 5300 | 195 |
| 2.4 | 0.009 | 0.013 | 1.968 | 0.005 | 5320 | 196 |
| 2.6 | 0.008 | 0.017 | 1.671 | 0.005 | 4750 | 175 |
| 2.8 | 0.011 | 0.020 | 1.398 | 0.005 | 4360 | 161 |
| 3.0 | 0.017 | 0.028 | 1.611 | 0.007 | 4360 | 161 |
| 3.2 | 0.017 | 0.032 | 1.552 | 0.006 | 4540 | 168 |
| 3.4 | 0.021 | 0.039 | 1.767 | 0.008 | 4740 | 176 |
| 3.6 | 0.019 | 0.038 | 1.814 | 0.008 | 4700 | 174 |
| 3.8 | 0.014 | 0.038 | 1.477 | 0.006 | 4400 | 164 |
| 4.0 | 0.023 | 0.050 | 1.419 | 0.006 | 4310 | 161 |
| 4.2 | 0.036 | 0.058 | 1.544 | 0.006 | 4730 | 177 |
| 4.4 | 0.033 | 0.064 | 2.048 | 0.007 | 5460 | 203 |
| 4.6 | 0.031 | 0.062 | 2.290 | 0.007 | 5820 | 217 |
| 4.8 | 0.038 | 0.060 | 1.992 | 0.006 | 5520 | 206 |
| 5.0 | 0.033 | 0.050 | 1.682 | 0.006 | 4950 | 184 |
| 5.2 | 0.022 | 0.045 | 1.590 | 0.006 | 4490 | 167 |
| 5.4 | 0.016 | 0.048 | 1.501 | 0.005 | 4070 | 152 |
| 5.6 | 0.015 | 0.046 | 1.261 | 0.004 | 3600 | 134 |
| 5.8 | 0.022 | 0.039 | 1.060 | 0.003 | 3230 | 121 |
| 6.0 | 0.039 | 0.034 | 1.058 | 0.003 | 3160 | 119 |
| 6.2 | 0.070 | 0.033 | 1.172 | 0.003 | 3310 | 125 |
| 6.4 | 0.112 | 0.035 | 1.261 | 0.003 | 3420 | 131 |
| 6.6 | 0.145 | 0.033 | 1.204 | 0.003 | 3220 | 124 |
| 6.8 | 0.166 | 0.031 | 0.939 | 0.002 | 2640 | 103 |
| 7.0 | 0.162 | 0.025 | 0.560 | 0.001 | 1860 | 74.8 |
| 7.2 | 0.150 | 0.020 | 0.331 | 0.001 | 1170 | 48.9 |
| 7.4 | 0.112 | 0.013 | 0.168 | 0.000 | 677 | 29.7 |
| 7.6 | 0.096 | 0.012 | 0.063 | 0.000 | 363 | 17.3 |
| 7.8 | 0.080 | 0.010 | 0.026 | 0.000 | 193 | 10.3 |
| 8.0 | 0.052 | 0.006 | 0.010 | 0.000 | 114 | 6.82 |
| 8.2 | 0.060 | 0.006 | 0.008 | 0.000 | 83.1 | 5.41 |
| 8.4 | 0.058 | 0.005 | 0.005 | 0.000 | 67.5 | 4.6 |
| 8.6 | 0.040 | 0.003 | 0.002 | 0.000 | 53.8 | 3.8 |
| 8.8 | 0.042 | 0.003 | 0.001 | 0.000 | 44.6 | 3.25 |
| 9.0 | 0.040 | 0.002 | 0.001 | 0.000 | 37.7 | 2.8 |
| 9.2 | 0.028 | 0.001 | 0.000 | 0.000 | 30.3 | 2.29 |
| 9.4 | 0.027 | 0.001 | 0.000 | 0.000 | 23.4 | 1.78 |
| 9.6 | 0.017 | 0.000 | 0.000 | 0.000 | 16.1 | 1.24 |

The peaks at 1.5 keV are below. A peak's place in LAK is the energy that has the same share of the electrons above it.

| Phase | Binding energy (eV) | In LAK (eV) | Height (b/eV per atom) | Made of |
| --- | --- | --- | --- | --- |
| Au | 2.3 ± 0.1 | 2.4 | 5440 | Au d 99% |
| Au | 3.5 ± 0.1 | 3.6 | 4770 | Au d 99% |
| Au | 4.6 ± 0.1 | 4.7 | 5820 | Au d 98% |

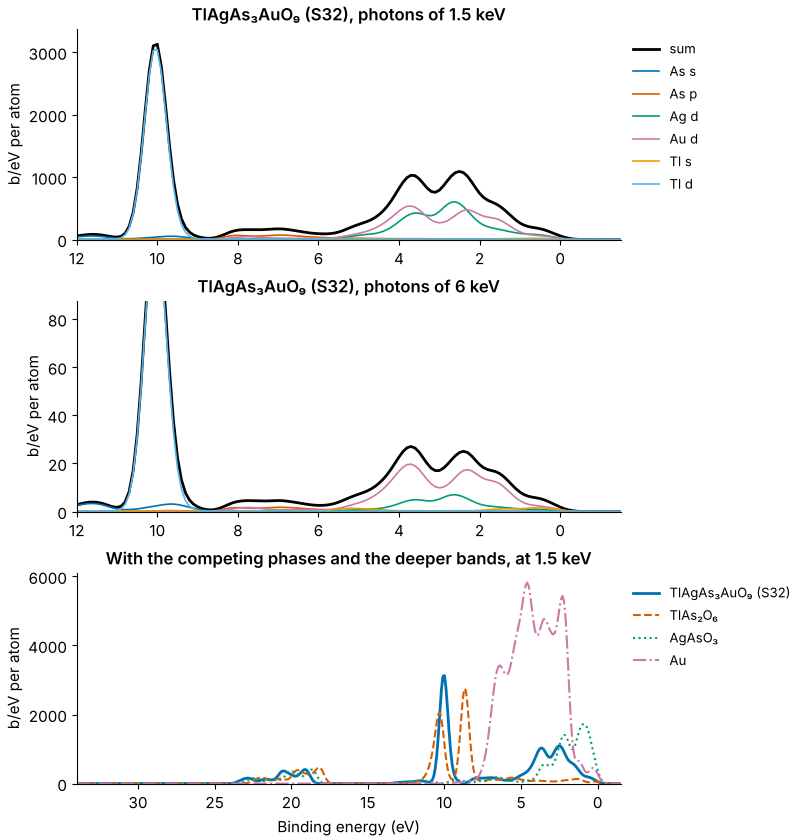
The valence photoemission of TlAgAs3AuO9 (S32) in r²SCAN without spin–orbit coupling, by orbital at two photon energies, and beside its competing phases. Each crystal's energies are counted from its own valence top, or Fermi level if it has no gap, and lines are drawn 0.6 eV wide. The first two panels are scaled to the upper band, so a deeper peak may run off them.


Each is the whole time from the start to the converged result. Like runs can differ several times over from one machine to another.

```
```

## X-ray absorption at the K edges of TlAgAs3AuO9, polymorph S32

At a K edge an X-ray lifts a 1s electron into the empty states that have p character at the same atom. The edge's place follows the atom's charge, and its shape the neighbours' arrangement, so it is a fingerprint of the site that needs no long-range order. An electron-loss spectrum at small angles has the same shape.

The hole pulls those states down, so it is put in. For each absorbing site a supercell is converged in r²SCAN at a cutoff of 450 eV, with the atoms held and one electron taken from that atom's 1s shell. With that density held, many more bands are found on a mesh at least as fine, and VASP sums the dipole transitions into the imaginary permittivity ε₂. It prints that multiplied by the factor CH_AMPLIFICATION, and the cross-section is σ = ωε₂V/c, with V the supercell's volume.

A transition's energy is the cost of making the hole, plus the empty level's own energy, which in a metal is counted from the Fermi level. That holds a constant of the absorber's PAW file, so only differences between crystals have meaning. The absorbing atom can have a fuller PAW file than the others, with its hole or without, so one supercell's energy and count of electrons can differ from one absorbing element to the next. The holes are made on sites that are picked to differ in the ground state's core levels and in neighbours, and each stands for the sites that are most like it in both. Quadrupole transitions, spin–orbit coupling, vibrations, multiplets and the hole's lifetime are left out.

Ordering of polymorph S32: S32, C2/m, 30 atoms, standing for orderings with 100% of the polymorph's weight at 300 K. Taken as metals: Au.

For reference, TlAs2O6, AgAsO3 and Au are relaxed in the same way and put through the same calculation. They made up the lowest mixture of competing phases at 0 K in the learned potential of the structure search. DFT may favour another mixture, so a sample that split could hold other phases, with other spectra.

### TlAgAs3AuO9, polymorph S32

Within 0.02 Å its space group is C2/m, and its cell of 30 atoms has these vectors in Å, which fix x, y and z: a₁ = (1.4555, 0.0000, -6.2448); a₂ = (0.0000, -8.4615, 0.0000); a₃ = (-7.3418, 4.2308, -0.0242). Each atom's number in VASP's tables for this cell (a supercell has its own), its site and its fractional coordinates are:

(This output is printed above, under “NMR shieldings of TlAgAs3AuO9, polymorph S32”.)

(This table is printed above, under “NMR shieldings of TlAgAs3AuO9, polymorph S32”.)

Its holes are made in a supercell of 60 atoms, in which a hole's images lie at least 8.5 Å away. The electron leaves the cell, whose charge a uniform background cancels.

With this electronic permittivity, from r²SCAN for independent particles, the images' energy is 0.432 eV.

(This output is printed above, under “Core-level photoemission of TlAgAs3AuO9, polymorph S32”.)

A hole in O1's 1s shell, on a 3×3×2 mesh. The settings with the hole are below, and then the last cycles without it and with it.

(This output is printed above, under “Core-level photoemission of TlAgAs3AuO9, polymorph S32”.)

The transitions use 640 bands on a 4×3×3 mesh, and are amplified 10000 times. These are VASP's rows round the strongest, with the energy in eV on its own scale and ε₂ along xx, yy and zz, cut of the off-diagonal columns, which aren't used:

```
    521.120740057312      0.261628824069      3.376326328723      0.808905941648
    521.141843657140      0.275129390415      3.696063685157      0.810648886228
    521.162947256968      0.253700238743      4.215132576379      0.981243442358
    521.184050856796      0.212726563775      4.817336727235      1.333919426908
    521.205154456625      0.193333614912      5.285982435458      1.779522514697
    521.226258056453      0.211668223541      5.404278841029      2.135000190723
    521.247361656281      0.244982226757      5.217520765791      2.296756800319
    521.268465256109      0.256032584843      4.891466424164      2.279912379710
    521.289568855938      0.224418874460      4.368886143930      2.076771806102
    521.310672455766      0.166552264394      3.611980203079      1.699052334246
    521.331776055594      0.123119266653      2.984700702379      1.333166622972
    521.352879655422      0.121969180884      2.886907467763      1.210122055343
    521.373983255251      0.156750198797      3.191018729151      1.347618294540
```

In the strongest row the mean of xx, yy and zz is 2.59, so before any further broadening σ = 521.2 eV × (2.59/10000) × 776 Å³/(ħc = 1973.3 eV Å) = 5.31 Mb, as 1 Å² is 100 Mb. The table's scale differs from the bands' by a constant, and on theirs that row is at 6.54 eV.

With the PAW file's arbitrary constant, the hole changes the energy by (-1086.618) − (-956.185) = -130.434 eV, and the lowest empty level is at 5.559 eV. So on the scale with that constant, which isn't the photon's energy, the transitions begin at -124.875 eV. This site stands for O1, O4.

A hole in O2's 1s shell, on a 3×3×2 mesh. The settings with the hole are below, and then the last cycles without it and with it.

(This output is printed above, under “Core-level photoemission of TlAgAs3AuO9, polymorph S32”.)

The transitions use 640 bands on a 4×3×3 mesh, and are amplified 10000 times. These are VASP's rows round the strongest, with the energy in eV on its own scale and ε₂ along xx, yy and zz, cut of the off-diagonal columns, which aren't used:

```
    521.230102847047      3.241534189234      0.850110138923      0.815853605605
    521.251154221682      3.164701034760      0.901720271995      0.786212458056
    521.272205596316      3.025908129602      0.999809895731      0.807576301023
    521.293256970951      3.072903574384      1.173467734422      0.967041296376
    521.314308345586      3.437230794687      1.385554140008      1.366539079230
    521.335359720221      3.832568390189      1.522157175931      1.955109339096
    521.356411094855      3.782661982822      1.485581388521      2.455711988510
    521.377462469490      3.152829245733      1.285684022256      2.599405176776
    521.398513844125      2.304320803015      1.032375053849      2.435538601651
    521.419565218759      1.682361799973      0.839851666155      2.285074100383
    521.440616593394      1.405356772674      0.745992707699      2.351133140546
    521.461667968029      1.287253136262      0.706115229594      2.464504059493
    521.482719342664      1.132545526293      0.656673814057      2.351703090421
```

In the strongest row the mean of xx, yy and zz is 2.57, so before any further broadening σ = 521.4 eV × (2.57/10000) × 776 Å³/(ħc = 1973.3 eV Å) = 5.28 Mb, as 1 Å² is 100 Mb. The table's scale differs from the bands' by a constant, and on theirs that row is at 6.65 eV.

With the PAW file's arbitrary constant, the hole changes the energy by (-1086.435) − (-956.176) = -130.259 eV, and the lowest empty level is at 5.546 eV. So on the scale with that constant, which isn't the photon's energy, the transitions begin at -124.712 eV. This site stands for O2.

A hole in O3's 1s shell, on a 3×3×2 mesh. The settings with the hole are below, and then the last cycles without it and with it.

(This output is printed above, under “Core-level photoemission of TlAgAs3AuO9, polymorph S32”.)

The transitions use 640 bands on a 4×3×3 mesh, and are amplified 10000 times. These are VASP's rows round the strongest, with the energy in eV on its own scale and ε₂ along xx, yy and zz, cut of the off-diagonal columns, which aren't used:

```
    520.968749723006      1.085783374085      0.536419596118      0.498778113113
    520.989867200693      1.315380832997      0.625419076488      0.465711762842
    521.010984678379      1.468003094490      0.671455136511      0.404738364661
    521.032102156065      1.589704574847      0.705853992842      0.368958831608
    521.053219633752      1.832777126710      0.793994453283      0.401899584034
    521.074337111438      2.268663475983      0.957547102620      0.496088904009
    521.095454589125      2.651667481334      1.095445993184      0.575428168393
    521.116572066811      2.546131015541      1.037101702344      0.541885299258
    521.137689544497      1.876584441995      0.753537560369      0.385171223592
    521.158807022184      1.079094828147      0.418413975842      0.200902729467
    521.179924499870      0.579217857984      0.206968521513      0.078760444251
    521.201041977556      0.448928706755      0.160088556668      0.033172133446
    521.222159455243      0.588767989237      0.246196014509      0.037417664678
```

In the strongest row the mean of xx, yy and zz is 1.44, so before any further broadening σ = 521.1 eV × (1.44/10000) × 776 Å³/(ħc = 1973.3 eV Å) = 2.95 Mb, as 1 Å² is 100 Mb. The table's scale differs from the bands' by a constant, and on theirs that row is at 6.39 eV.

With the PAW file's arbitrary constant, the hole changes the energy by (-1086.961) − (-956.193) = -130.767 eV, and the lowest empty level is at 5.625 eV. So on the scale with that constant, which isn't the photon's energy, the transitions begin at -125.143 eV. This site stands for O3, O5, O6.

A hole in As2's 1s shell, on a 3×3×2 mesh. The settings with the hole are below, and then the last cycles without it and with it.

```
ENCUT = 450
LREAL = Auto
NBANDS = 197
ISMEAR = 0
SIGMA = 0.03
METAGGA = R2SCAN
ICORELEVEL = 2
CLNT = 2
CLN = 1
CLL = 0
CLZ = 1
NELECT = 376.0

       N       E                     dE             d eps       ncg     rms          rms(c)
DAV:   7    -0.956206115934E+03    0.46211E-04   -0.32356E-03  4248   0.172E-01    0.744E-02
DAV:   8    -0.956206086020E+03    0.29914E-04   -0.36173E-04  3880   0.710E-02
   1 F= -.95620609E+03 E0= -.95620609E+03  d E =-.603089E-14
the core state eigenenergies are
  37-  1s -11782.9130  2s  -1503.2194  2p  -1321.5436  3s   -193.2897  3p   -135.8728
       3d    -40.7880

       N       E                     dE             d eps       ncg     rms          rms(c)
DAV:  12    -0.640126933269E+03    0.75590E-04   -0.78604E-04  4240   0.847E-02    0.589E-02
DAV:  13    -0.640126885275E+03    0.47994E-04   -0.21634E-04  3216   0.550E-02
   1 F= -.64012689E+03 E0= -.64012689E+03  d E =-.552612E-15
```

The transitions use 640 bands on a 4×3×3 mesh, and are amplified 5e+06 times. These are VASP's rows round the strongest, with the energy in eV on its own scale and ε₂ along xx, yy and zz, cut of the off-diagonal columns, which aren't used:

```
  11728.028244365611      2.729932401982      3.371024204653      0.209159749651
  11728.052589690014      3.830506593185      2.096017778279      0.382517938665
  11728.076935014420      6.816767560452      1.820623928808      0.873205516736
  11728.101280338826     11.926182632340      2.018641055667      1.635261438861
  11728.125625663231     18.657966884302      2.289211488471      2.462231281048
  11728.149970987637     25.713543902512      2.479405640495      3.194958919942
  11728.174316312041     30.049746259322      2.644054045737      3.619767047698
  11728.198661636447     27.849834924058      2.764135932137      3.370711676693
  11728.223006960852     19.721679461220      2.543898102063      2.453782373338
  11728.247352285258     10.975552663500      1.887546813426      1.402917003699
  11728.271697609664      5.306748739311      1.170600224891      0.671209217042
  11728.296042934069      2.655608885483      0.732553458731      0.340661995144
  11728.320388258473      1.846461258383      0.531834261532      0.306529985098
```

In the strongest row the mean of xx, yy and zz is 12.1, so before any further broadening σ = 11728.2 eV × (12.1/5e+06) × 776 Å³/(ħc = 1973.3 eV Å) = 1.12 Mb, as 1 Å² is 100 Mb. The table's scale differs from the bands' by a constant, and on theirs that row is at 10.08 eV.

With the PAW file's arbitrary constant, the hole changes the energy by (-640.127) − (-956.206) = 316.079 eV, and the lowest empty level is at 4.781 eV. So on the scale with that constant, which isn't the photon's energy, the transitions begin at 320.860 eV. This site stands for As1, As2.

A hole in Ag1's 1s shell, on a 3×3×2 mesh. The settings with the hole are below, and then the last cycles without it and with it.

```
ENCUT = 450
LREAL = Auto
NBANDS = 201
ISMEAR = 0
SIGMA = 0.03
NELECT = 384.0
METAGGA = R2SCAN
ICORELEVEL = 2
CLNT = 3
CLN = 1
CLL = 0
CLZ = 1

       N       E                     dE             d eps       ncg     rms          rms(c)
DAV:   6    -0.954078702417E+03    0.29629E-04   -0.11813E-03  6016   0.154E-01    0.752E-02
DAV:   7    -0.954078723311E+03   -0.20894E-04   -0.25965E-04  3272   0.812E-02
   1 F= -.95407872E+03 E0= -.95407872E+03  d E =-.698506E-18
the core state eigenenergies are
  49-  1s -25426.6607  2s  -3760.1240  2p  -3377.7884  3s   -692.9199  3p   -566.0878
       3d   -366.0219

       N       E                     dE             d eps       ncg     rms          rms(c)
DAV:  11    -0.944449690094E+03   -0.19820E-03   -0.32165E-03  6528   0.192E-01    0.783E-02
DAV:  12    -0.944449731333E+03   -0.41239E-04   -0.21305E-04  3168   0.551E-02
   1 F= -.94444973E+03 E0= -.94444973E+03  d E =-.116620E-67
```

The transitions use 640 bands on a 4×3×3 mesh, and are amplified 2e+07 times. These are VASP's rows round the strongest, with the energy in eV on its own scale and ε₂ along xx, yy and zz, cut of the off-diagonal columns, which aren't used:

```
  25343.704623800277      0.361872396784      0.376001261983      0.522438787375
  25343.730175071418      0.352243729711      0.372886097722      0.460840829127
  25343.755726342562      0.312152072958      0.398870827001      0.399627063067
  25343.781277613707      0.253321238759      0.477884438224      0.389654927704
  25343.806828884852      0.208285484408      0.577353247601      0.448294863511
  25343.832380155993      0.194984016245      0.638864385628      0.545285665035
  25343.857931427137      0.196469686424      0.627928222352      0.590969466976
  25343.883482698282      0.192911309711      0.550855993137      0.515415316534
  25343.909033969427      0.188115492854      0.466309757127      0.381737457576
  25343.934585240568      0.195290230328      0.421948622264      0.291031680501
  25343.960136511712      0.222731561581      0.440734146702      0.267550813752
  25343.985687782857      0.261920918399      0.532826342049      0.280358248796
  25344.011239054002      0.281948999552      0.620968305444      0.277579781253
```

In the strongest row the mean of xx, yy and zz is 0.472, so before any further broadening σ = 25343.9 eV × (0.472/2e+07) × 776 Å³/(ħc = 1973.3 eV Å) = 0.0235 Mb, as 1 Å² is 100 Mb. The table's scale differs from the bands' by a constant, and on theirs that row is at 22.14 eV.

With the PAW file's arbitrary constant, the hole changes the energy by (-944.450) − (-954.079) = 9.629 eV, and the lowest empty level is at 5.229 eV. So on the scale with that constant, which isn't the photon's energy, the transitions begin at 14.858 eV. This site stands for Ag1.

### TlAs2O6, a competing phase

Within 0.02 Å its space group is P-31m, and its cell of 18 atoms has these vectors in Å, which fix x, y and z: a₁ = (4.8626, 0.0000, 0.0000); a₂ = (-2.4313, 4.2111, 0.0000); a₃ = (0.0000, 0.0000, 11.0554). Each atom's number in VASP's tables for this cell (a supercell has its own), its site and its fractional coordinates are:

(This output is printed above, under “NMR shieldings of TlAgAs3AuO9, polymorph S32”.)

(This table is printed above, under “NMR shieldings of TlAgAs3AuO9, polymorph S32”.)

Its holes are made in a supercell of 54 atoms, in which a hole's images lie at least 8.4 Å away. The electron leaves the cell, whose charge a uniform background cancels.

With this electronic permittivity, from r²SCAN for independent particles, the images' energy is 0.522 eV.

(This output is printed above, under “Core-level photoemission of TlAgAs3AuO9, polymorph S32”.)

A hole in O1's 1s shell, on a 3×3×2 mesh. The settings with the hole are below, and then the last cycles without it and with it.

(This output is printed above, under “Core-level photoemission of TlAgAs3AuO9, polymorph S32”.)

The transitions use 544 bands on a 4×4×3 mesh, and are amplified 10000 times. These are VASP's rows round the strongest, with the energy in eV on its own scale and ε₂ along xx, yy and zz, cut of the off-diagonal columns, which aren't used:

```
    520.763907528918      1.517286739176      0.735757102221      1.231517899888
    520.784873396921      3.479106000371      1.467076988133      1.629748248008
    520.805839264924      6.580125820596      2.534994931490      1.765837960029
    520.826805132927     10.317479585071      3.796053303148      1.763902278116
    520.847771000930     13.625882472644      4.947888734041      1.907331332407
    520.868736868933     15.365273818252      5.677306112678      2.520535520909
    520.889702736936     14.701350235280      5.761387629458      3.835819132169
    520.910668604940     11.634261000194      5.136294808665      5.544765045382
    520.931634472943      7.442507961252      3.985418217434      6.577348518860
    520.952600340946      3.843931846570      2.656519289762      5.976110737109
    520.973566208949      1.635757393992      1.477852341801      4.036256027455
    520.994532076952      0.584415725295      0.657247201569      1.996550758395
    521.015497944955      0.173497829123      0.224098425377      0.717035620173
```

In the strongest row the mean of xx, yy and zz is 8.1, so before any further broadening σ = 520.9 eV × (8.1/10000) × 679 Å³/(ħc = 1973.3 eV Å) = 14.5 Mb, as 1 Å² is 100 Mb. The table's scale differs from the bands' by a constant, and on theirs that row is at 6.19 eV.

With the PAW file's arbitrary constant, the hole changes the energy by (-908.342) − (-778.392) = -129.950 eV, and the lowest empty level is at 3.755 eV. So on the scale with that constant, which isn't the photon's energy, the transitions begin at -126.196 eV. This site stands for O1.

A hole in O2's 1s shell, on a 3×3×2 mesh. The settings with the hole are below, and then the last cycles without it and with it.

(This output is printed above, under “Core-level photoemission of TlAgAs3AuO9, polymorph S32”.)

The transitions use 544 bands on a 4×4×3 mesh, and are amplified 10000 times. These are VASP's rows round the strongest, with the energy in eV on its own scale and ε₂ along xx, yy and zz, cut of the off-diagonal columns, which aren't used:

```
    520.717381765937      0.855472724674      0.327365907340      0.167762242821
    520.738438108808      2.150230973547      0.809586135189      0.369321308558
    520.759494451679      4.641608767760      1.702842204547      0.616986662584
    520.780550794550      8.716975094540      3.110263142302      0.801701703465
    520.801607137421     13.838154757453      4.842203847100      0.876362160886
    520.822663480292     17.782848383976      6.181820192342      0.937124310110
    520.843719823163     17.899532599525      6.266121471452      1.082583845951
    520.864776166034     13.872288101829      4.972791235481      1.266836908628
    520.885832508905      8.246082817585      3.131750357116      1.419678287680
    520.906888851776      3.826341072827      1.709137222706      1.638541180156
    520.927945194646      1.552333520184      1.079789967359      2.137817801050
    520.949001537517      0.827941329761      1.055741648678      2.957001044389
    520.970057880388      0.740262852244      1.220154866164      3.683071280027
```

In the strongest row the mean of xx, yy and zz is 8.42, so before any further broadening σ = 520.8 eV × (8.42/10000) × 679 Å³/(ħc = 1973.3 eV Å) = 15.1 Mb, as 1 Å² is 100 Mb. The table's scale differs from the bands' by a constant, and on theirs that row is at 6.14 eV.

With the PAW file's arbitrary constant, the hole changes the energy by (-908.462) − (-778.408) = -130.054 eV, and the lowest empty level is at 3.882 eV. So on the scale with that constant, which isn't the photon's energy, the transitions begin at -126.171 eV. This site stands for O2.

A hole in As1's 1s shell, on a 3×3×2 mesh. The settings with the hole are below, and then the last cycles without it and with it.

```
ENCUT = 450
LREAL = Auto
NBANDS = 156
ISMEAR = 0
SIGMA = 0.03
METAGGA = R2SCAN
ICORELEVEL = 2
CLNT = 2
CLN = 1
CLL = 0
CLZ = 1
NELECT = 294.0

       N       E                     dE             d eps       ncg     rms          rms(c)
DAV:   7    -0.778416734781E+03    0.96781E-04   -0.74638E-04  3200   0.125E-01    0.746E-02
DAV:   8    -0.778416752456E+03   -0.17675E-04   -0.32729E-04  2384   0.486E-02
   1 F= -.77841675E+03 E0= -.77841675E+03  d E =-.109138E-14
the core state eigenenergies are
  37-  1s -11783.5052  2s  -1503.8120  2p  -1322.1354  3s   -193.9059  3p   -136.4895
       3d    -41.4058

       N       E                     dE             d eps       ncg     rms          rms(c)
DAV:  12    -0.461633217844E+03    0.35797E-04   -0.89600E-04  3224   0.115E-01    0.588E-02
DAV:  13    -0.461633179814E+03    0.38030E-04   -0.22745E-04  2312   0.482E-02
   1 F= -.46163318E+03 E0= -.46163318E+03  d E =-.325368E-13
```

The transitions use 544 bands on a 4×4×3 mesh, and are amplified 5e+06 times. These are VASP's rows round the strongest, with the energy in eV on its own scale and ε₂ along xx, yy and zz, cut of the off-diagonal columns, which aren't used:

```
  11726.862597031726      5.691689626655      5.691689626623      6.529161696287
  11726.886935891756      2.788111676483      2.788111676467      2.809372575627
  11726.911274751787      2.279126652375      2.279126652362      1.214084633763
  11726.935613611817      5.051997249719      5.051997249690      1.045135310830
  11726.959952471847     10.932384156189     10.932384156128      1.722403973295
  11726.984291331877     17.887495435886     17.887495435785      2.450867574871
  11727.008630191907     22.071417582685     22.071417582560      2.459227989665
  11727.032969051937     20.418902537872     20.418902537756      1.690904170741
  11727.057307911968     14.052618481740     14.052618481660      0.791346690061
  11727.081646771998      7.822467707851      7.822467707807      0.270309101429
  11727.105985632028      5.808608454477      5.808608454444      0.139854027744
  11727.130324492058      8.674082323944      8.674082323895      0.227264630640
  11727.154663352088     13.856196241859     13.856196241780      0.394033999427
```

In the strongest row the mean of xx, yy and zz is 15.5, so before any further broadening σ = 11727.0 eV × (15.5/5e+06) × 679 Å³/(ħc = 1973.3 eV Å) = 1.25 Mb, as 1 Å² is 100 Mb. The table's scale differs from the bands' by a constant, and on theirs that row is at 8.92 eV.

With the PAW file's arbitrary constant, the hole changes the energy by (-461.633) − (-778.417) = 316.784 eV, and the lowest empty level is at 3.493 eV. So on the scale with that constant, which isn't the photon's energy, the transitions begin at 320.276 eV. This site stands for As1.

### AgAsO3, a competing phase

Within 0.02 Å its space group is R-3, and its cell of 10 atoms has these vectors in Å, which fix x, y and z: a₁ = (-2.4458, 4.2362, 0.0000); a₂ = (2.4458, 4.2362, 0.0000); a₃ = (-2.4458, -1.4121, -5.6920). Each atom's number in VASP's tables for this cell (a supercell has its own), its site and its fractional coordinates are:

(This output is printed above, under “Core-level photoemission of TlAgAs3AuO9, polymorph S32”.)

(This table is printed above, under “Core-level photoemission of TlAgAs3AuO9, polymorph S32”.)

Its holes are made in a supercell of 60 atoms, in which a hole's images lie at least 9.4 Å away. The electron leaves the cell, whose charge a uniform background cancels.

With this electronic permittivity, from r²SCAN for independent particles, the images' energy is 0.515 eV.

(This output is printed above, under “Core-level photoemission of TlAgAs3AuO9, polymorph S32”.)

A hole in O1's 1s shell, on a 3×3×3 mesh. The settings with the hole are below, and then the last cycles without it and with it.

(This output is printed above, under “Core-level photoemission of TlAgAs3AuO9, polymorph S32”.)

The transitions use 608 bands on a 3×3×3 mesh, and are amplified 10000 times. These are VASP's rows round the strongest, with the energy in eV on its own scale and ε₂ along xx, yy and zz, cut of the off-diagonal columns, which aren't used:

```
    522.040314932715      1.543753239367      0.642456090336      0.345855937233
    522.061453232213      1.605697203345      0.728495107281      0.520491881149
    522.082591531712      1.741130178723      0.861027153775      0.721583802130
    522.103729831210      2.197348453287      1.073789055928      0.817567528404
    522.124868130708      3.105240790057      1.353467667483      0.752254068231
    522.146006430207      4.124926176727      1.593935969501      0.605882576229
    522.167144729705      4.552173236143      1.644759153248      0.488053406601
    522.188283029203      4.237244561121      1.532937920241      0.450224335093
    522.209421328702      3.860392965822      1.469367159090      0.474499820895
    522.230559628200      3.782865376555      1.493490308713      0.489666460345
    522.251697927698      3.476863946227      1.378670036814      0.433806877320
    522.272836227197      2.574367818615      1.018478521932      0.321509150548
    522.293974526695      1.543863559259      0.606159469777      0.220026200761
```

In the strongest row the mean of xx, yy and zz is 2.23, so before any further broadening σ = 522.2 eV × (2.23/10000) × 708 Å³/(ħc = 1973.3 eV Å) = 4.17 Mb, as 1 Å² is 100 Mb. The table's scale differs from the bands' by a constant, and on theirs that row is at 7.46 eV.

With the PAW file's arbitrary constant, the hole changes the energy by (-839.451) − (-708.107) = -131.344 eV, and the lowest empty level is at 5.230 eV. So on the scale with that constant, which isn't the photon's energy, the transitions begin at -126.114 eV. This site stands for O1.

A hole in As1's 1s shell, on a 3×3×3 mesh. The settings with the hole are below, and then the last cycles without it and with it.

```
ENCUT = 450
LREAL = Auto
NBANDS = 213
ISMEAR = 0
SIGMA = 0.03
METAGGA = R2SCAN
ICORELEVEL = 2
CLNT = 2
CLN = 1
CLL = 0
CLZ = 1
NELECT = 408.0

       N       E                     dE             d eps       ncg     rms          rms(c)
DAV:   6    -0.708123399855E+03    0.48423E-04   -0.10491E-03  6320   0.758E-02    0.488E-02
DAV:   7    -0.708123367173E+03    0.32682E-04   -0.13198E-04  3584   0.362E-02
   1 F= -.70812337E+03 E0= -.70812337E+03  d E =-.413585E-25
the core state eigenenergies are
  37-  1s -11782.2673  2s  -1502.5711  2p  -1320.8957  3s   -192.6342  3p   -135.2170
       3d    -40.1315

       N       E                     dE             d eps       ncg     rms          rms(c)
DAV:  11    -0.392770122741E+03    0.15718E-04   -0.86866E-04  6264   0.867E-02    0.664E-02
DAV:  12    -0.392770151016E+03   -0.28276E-04   -0.23049E-04  4616   0.465E-02
   1 F= -.39277015E+03 E0= -.39277015E+03  d E =-.335433E-15
```

The transitions use 608 bands on a 3×3×3 mesh, and are amplified 5e+06 times. These are VASP's rows round the strongest, with the energy in eV on its own scale and ε₂ along xx, yy and zz, cut of the off-diagonal columns, which aren't used:

```
  11728.090764817925      4.770279044512      2.990598015143     10.041058327385
  11728.115117450629      4.550702874739      3.566992078101     11.586306806848
  11728.139470083330      4.145931017214      3.956746424382     12.248162987698
  11728.163822716033      3.635091467453      4.330395421633     14.374344885529
  11728.188175348734      3.029092485039      4.679171005831     19.706721273748
  11728.212527981437      2.362812463277      4.908658816630     25.826280002487
  11728.236880614140      1.871813532855      5.426101002619     28.878158141247
  11728.261233246842      1.692380872860      6.441981209659     27.324644504879
  11728.285585879545      1.607533557150      7.151494502896     21.432370169727
  11728.309938512246      1.506910323409      6.708042954686     13.561714665424
  11728.334291144949      1.678773502306      5.194082560292      7.362595243586
  11728.358643777652      2.217000491524      3.312246128235      4.169836615239
  11728.382996410353      2.586465622486      1.838225065567      2.884284787930
```

In the strongest row the mean of xx, yy and zz is 12.1, so before any further broadening σ = 11728.2 eV × (12.1/5e+06) × 708 Å³/(ħc = 1973.3 eV Å) = 1.01 Mb, as 1 Å² is 100 Mb. The table's scale differs from the bands' by a constant, and on theirs that row is at 10.15 eV.

With the PAW file's arbitrary constant, the hole changes the energy by (-392.770) − (-708.123) = 315.353 eV, and the lowest empty level is at 4.940 eV. So on the scale with that constant, which isn't the photon's energy, the transitions begin at 320.294 eV. This site stands for As1.

A hole in Ag1's 1s shell, on a 3×3×3 mesh. The settings with the hole are below, and then the last cycles without it and with it.

```
ENCUT = 450
LREAL = Auto
NBANDS = 217
ISMEAR = 0
SIGMA = 0.03
NELECT = 416.0
METAGGA = R2SCAN
ICORELEVEL = 2
CLNT = 3
CLN = 1
CLL = 0
CLZ = 1

       N       E                     dE             d eps       ncg     rms          rms(c)
DAV:   7    -0.706003124799E+03   -0.24126E-04   -0.82526E-04  8212   0.979E-02    0.441E-02
DAV:   8    -0.706003118498E+03    0.63008E-05   -0.85387E-05  3416   0.473E-02
   1 F= -.70600312E+03 E0= -.70600312E+03  d E =-.659991E-74
the core state eigenenergies are
  49-  1s -25425.0216  2s  -3758.4276  2p  -3376.0938  3s   -691.2430  3p   -564.4105
       3d   -364.3399

       N       E                     dE             d eps       ncg     rms          rms(c)
DAV:  11    -0.697665588280E+03   -0.16902E-03   -0.41777E-03  6592   0.228E-01    0.104E-01
DAV:  12    -0.697665553465E+03    0.34816E-04   -0.31506E-04  5400   0.111E-01
   1 F= -.69766555E+03 E0= -.69766555E+03  d E =-.298275E-18
```

The transitions use 608 bands on a 3×3×3 mesh, and are amplified 2e+07 times. These are VASP's rows round the strongest, with the energy in eV on its own scale and ε₂ along xx, yy and zz, cut of the off-diagonal columns, which aren't used:

```
  25334.728205446689      0.224940289412      0.192987941021      0.408387489657
  25334.753758690542      0.231195762312      0.251239193114      0.558033199586
  25334.779311934399      0.223717710788      0.321617686061      0.735932319905
  25334.804865178252      0.193515522220      0.359554301969      0.872059642680
  25334.830418422109      0.188391627246      0.389046973181      0.996129884002
  25334.855971665962      0.232348609697      0.446676616002      1.128319972982
  25334.881524909819      0.276473530903      0.485743099988      1.154330296357
  25334.907078153676      0.281850463340      0.432879216829      1.023932714239
  25334.932631397529      0.276609105310      0.305451846150      0.881549847262
  25334.958184641386      0.294163398074      0.207387803426      0.829283841487
  25334.983737885239      0.316595431781      0.192345072251      0.843012732653
  25335.009291129096      0.307473168957      0.218019600614      0.877485363957
  25335.034844372953      0.268259802061      0.230916448508      0.846046660241
```

In the strongest row the mean of xx, yy and zz is 0.639, so before any further broadening σ = 25334.9 eV × (0.639/2e+07) × 708 Å³/(ħc = 1973.3 eV Å) = 0.029 Mb, as 1 Å² is 100 Mb. The table's scale differs from the bands' by a constant, and on theirs that row is at 13.16 eV.

With the PAW file's arbitrary constant, the hole changes the energy by (-697.666) − (-706.003) = 8.338 eV, and the lowest empty level is at 5.133 eV. So on the scale with that constant, which isn't the photon's energy, the transitions begin at 13.471 eV. This site stands for Ag1.

### Au, a competing phase

Within 0.02 Å its space group is Fm-3m, and its cell of 1 atom has these vectors in Å, which fix x, y and z: a₁ = (0.0000, 2.0514, 2.0514); a₂ = (2.0514, 0.0000, 2.0514); a₃ = (2.0514, 2.0514, 0.0000). Each atom's number in VASP's tables for this cell (a supercell has its own), its site and its fractional coordinates are:

```
  1 Au1   0.00000 0.00000 0.00000
```

| Site | Atoms in the cell | Neighbours (within 1.2 times either atom's nearest, as they are or scaled by covalent radii, with no atom but hydrogen between; a cation among anions lists only those) |
| --- | --- | --- |
| Au1 | 1 | 12 Au at 2.90 Å |

Its holes are made in a supercell of 27 atoms, in which a hole's images lie at least 8.7 Å away. It has no gap, so the electron stays in the cell, at the Fermi level.

### The spectra

Each is the mean over directions and sites, broadened by a Gaussian of 0.7 eV and a Lorentzian of 0.4 eV. Energies are counted from where the reference's curve first reaches half its greatest height. Two crystals' maxima need not be the same features. So the reference's whole curve is moved, in steps of 0.01 eV up to 4 either way, and scaled, until it fits the other best by least squares, leaving out the last 4 eV. The misfit is the root mean square of what is left, as a share of the curve's own, and the shift is given only where that is under 15%. Transitions are kept up to 20 eV above the lowest empty level, or until bands run out, so an edge with weak low states ends soon after its main peak. A charged cell's images would raise a tightly bound final state by their energy and lower a free one by as much, so they aren't corrected for. The error bar is the largest of the difference between two crystals' image energies, the fit's own uncertainty, taken as half the range of shifts whose misfit is within a tenth of the best, and the spectra's step of 0.05 eV. Au's edge in TlAgAs3AuO9 wasn't calculated. Tl's edge in TlAgAs3AuO9 wasn't calculated. In S32 these sites' edges stand in for their element's other sites: O1, O2 and O3 (of 6 sites); As2 (of 2 sites).

#### O

The curves' zero, the half height of TlAs2O6's, lies at -124.33 eV on the scale with the file's constant. The cross-sections are in Mb per atom.

| Energy (eV) | TlAgAs3AuO9 (S32) | TlAs2O6 | AgAsO3 |
| --- | --- | --- | --- |
| -4.85 | 0.00546 | 0.0067 | 0.00546 |
| -4.60 | 0.0065 | 0.00756 | 0.0065 |
| -4.35 | 0.00757 | 0.00855 | 0.00756 |
| -4.10 | 0.00874 | 0.00974 | 0.00866 |
| -3.85 | 0.01 | 0.0112 | 0.00993 |
| -3.60 | 0.0115 | 0.013 | 0.0114 |
| -3.35 | 0.0132 | 0.0152 | 0.0133 |
| -3.10 | 0.0153 | 0.018 | 0.0158 |
| -2.85 | 0.0179 | 0.0219 | 0.019 |
| -2.60 | 0.0213 | 0.0278 | 0.0227 |
| -2.35 | 0.0258 | 0.0376 | 0.0271 |
| -2.10 | 0.032 | 0.0557 | 0.0335 |
| -1.85 | 0.0412 | 0.0889 | 0.0442 |
| -1.60 | 0.0563 | 0.143 | 0.0627 |
| -1.35 | 0.0848 | 0.218 | 0.0936 |
| -1.10 | 0.143 | 0.301 | 0.139 |
| -0.85 | 0.256 | 0.379 | 0.207 |
| -0.60 | 0.436 | 0.445 | 0.325 |
| -0.35 | 0.668 | 0.545 | 0.545 |
| -0.10 | 0.928 | 0.815 | 0.894 |
| +0.15 | 1.2 | 1.33 | 1.29 |
| +0.40 | 1.4 | 1.78 | 1.53 |
| +0.65 | 1.43 | 1.69 | 1.52 |
| +0.90 | 1.26 | 1.14 | 1.3 |
| +1.15 | 1.01 | 0.641 | 1.01 |
| +1.40 | 0.786 | 0.39 | 0.759 |
| +1.65 | 0.614 | 0.299 | 0.571 |
| +1.90 | 0.477 | 0.258 | 0.442 |
| +2.15 | 0.368 | 0.22 | 0.353 |
| +2.40 | 0.288 | 0.183 | 0.288 |
| +2.65 | 0.236 | 0.153 | 0.238 |
| +2.90 | 0.208 | 0.135 | 0.205 |
| +3.15 | 0.199 | 0.135 | 0.189 |
| +3.40 | 0.209 | 0.157 | 0.193 |
| +3.65 | 0.247 | 0.207 | 0.225 |
| +3.90 | 0.327 | 0.296 | 0.289 |
| +4.15 | 0.45 | 0.426 | 0.385 |
| +4.40 | 0.595 | 0.596 | 0.506 |
| +4.65 | 0.73 | 0.785 | 0.657 |
| +4.90 | 0.841 | 0.965 | 0.855 |
| +5.15 | 0.932 | 1.11 | 1.09 |
| +5.40 | 1.02 | 1.23 | 1.28 |
| +5.65 | 1.11 | 1.33 | 1.37 |
| +5.90 | 1.21 | 1.38 | 1.37 |
| +6.15 | 1.27 | 1.35 | 1.34 |
| +6.40 | 1.26 | 1.27 | 1.3 |
| +6.65 | 1.19 | 1.21 | 1.22 |
| +6.90 | 1.09 | 1.18 | 1.09 |
| +7.15 | 0.994 | 1.13 | 0.967 |
| +7.40 | 0.901 | 1.03 | 0.882 |
| +7.65 | 0.823 | 0.932 | 0.835 |
| +7.90 | 0.765 | 0.837 | 0.791 |
| +8.15 | 0.718 | 0.75 | 0.726 |
| +8.40 | 0.673 | 0.685 | 0.651 |
| +8.65 | 0.641 | 0.644 | 0.601 |
| +8.90 | 0.629 | 0.62 | 0.597 |
| +9.15 | 0.633 | 0.601 | 0.627 |
| +9.40 | 0.643 | 0.596 | 0.659 |
| +9.65 | 0.659 | 0.625 | 0.669 |
| +9.90 | 0.683 | 0.667 | 0.662 |
| +10.15 | 0.708 | 0.667 | 0.651 |
| +10.40 | 0.719 | 0.62 | 0.635 |
| +10.65 | 0.711 | 0.578 | 0.588 |
| +10.90 | 0.684 | 0.563 | 0.502 |
| +11.15 | 0.634 | 0.547 | 0.409 |
| +11.40 | 0.567 | 0.512 | 0.354 |
| +11.65 | 0.497 | 0.474 | 0.346 |
| +11.90 | 0.436 | 0.444 | 0.361 |
| +12.15 | 0.391 | 0.419 | 0.368 |
| +12.40 | 0.36 | 0.39 | 0.357 |
| +12.65 | 0.333 | 0.349 | 0.336 |
| +12.90 | 0.306 | 0.301 | 0.326 |
| +13.15 | 0.282 | 0.262 | 0.333 |
| +13.40 | 0.264 | 0.243 | 0.347 |
| +13.65 | 0.257 | 0.244 | 0.353 |
| +13.90 | 0.26 | 0.254 | 0.343 |
| +14.15 | 0.267 | 0.263 | 0.324 |
| +14.40 | 0.273 | 0.268 | 0.303 |
| +14.65 | 0.275 | 0.269 | 0.283 |
| +14.90 | 0.274 | 0.271 | 0.269 |
| +15.15 | 0.273 | 0.274 | 0.261 |
| +15.40 | 0.276 | 0.278 | 0.257 |
| +15.65 | 0.282 | 0.283 | 0.254 |
| +15.90 | 0.29 | 0.291 | 0.256 |
| +16.15 | 0.294 | 0.302 | 0.268 |
| +16.40 | 0.295 | 0.313 | 0.284 |
| +16.65 | 0.293 | 0.314 | 0.296 |
| +16.90 | 0.292 | 0.296 | 0.309 |
| +17.15 | 0.291 |  |  |
| +17.40 | 0.289 |  |  |
| +17.65 | 0.283 |  |  |
| +17.90 | 0.276 |  |  |

#### As

The curves' zero, the half height of TlAs2O6's, lies at 324.91 eV on the scale with the file's constant. The cross-sections are in Mb per atom.

| Energy (eV) | TlAgAs3AuO9 (S32) | TlAs2O6 | AgAsO3 |
| --- | --- | --- | --- |
| -7.65 | 0 | 0 | 0 |
| -7.40 | 0 | 0 | 0 |
| -7.15 | 0 | 0 | 0 |
| -6.90 | 0 | 0 | 0 |
| -6.65 | 0 | 0 | 0 |
| -6.40 | 0 | 0 | 0 |
| -6.15 | 0 | 0 | 0 |
| -5.90 | 0.000312 | 0 | 0 |
| -5.65 | 0.000588 | 0.000492 | 0.000367 |
| -5.40 | 0.00084 | 0.000926 | 0.000623 |
| -5.15 | 0.00115 | 0.00157 | 0.000912 |
| -4.90 | 0.0016 | 0.0026 | 0.00126 |
| -4.65 | 0.00235 | 0.00405 | 0.00157 |
| -4.40 | 0.00334 | 0.00575 | 0.00186 |
| -4.15 | 0.0044 | 0.00669 | 0.00218 |
| -3.90 | 0.00485 | 0.00633 | 0.00253 |
| -3.65 | 0.00465 | 0.00568 | 0.00299 |
| -3.40 | 0.00463 | 0.0059 | 0.00364 |
| -3.15 | 0.00539 | 0.0069 | 0.00452 |
| -2.90 | 0.00704 | 0.00769 | 0.00564 |
| -2.65 | 0.00961 | 0.00767 | 0.00708 |
| -2.40 | 0.0134 | 0.00742 | 0.00894 |
| -2.15 | 0.0188 | 0.00796 | 0.0114 |
| -1.90 | 0.0254 | 0.00983 | 0.0152 |
| -1.65 | 0.0324 | 0.0133 | 0.0214 |
| -1.40 | 0.0395 | 0.0191 | 0.0312 |
| -1.15 | 0.0464 | 0.028 | 0.0452 |
| -0.90 | 0.0547 | 0.0415 | 0.0632 |
| -0.65 | 0.0697 | 0.0619 | 0.0845 |
| -0.40 | 0.1 | 0.0949 | 0.11 |
| -0.15 | 0.155 | 0.152 | 0.146 |
| +0.10 | 0.22 | 0.239 | 0.204 |
| +0.35 | 0.266 | 0.337 | 0.28 |
| +0.60 | 0.285 | 0.398 | 0.336 |
| +0.85 | 0.295 | 0.379 | 0.337 |
| +1.10 | 0.289 | 0.288 | 0.286 |
| +1.35 | 0.242 | 0.182 | 0.211 |
| +1.60 | 0.168 | 0.107 | 0.145 |
| +1.85 | 0.108 | 0.0686 | 0.102 |
| +2.10 | 0.0742 | 0.053 | 0.0769 |
| +2.35 | 0.0568 | 0.0497 | 0.0619 |
| +2.60 | 0.0474 | 0.0508 | 0.0514 |
| +2.85 | 0.0431 | 0.0501 | 0.0438 |
| +3.10 | 0.0413 | 0.0462 | 0.0391 |
| +3.35 | 0.0401 | 0.0416 | 0.0365 |
| +3.60 | 0.0391 | 0.0385 | 0.0355 |
| +3.85 | 0.0379 | 0.0373 | 0.036 |
| +4.10 | 0.0367 | 0.0372 | 0.0374 |
| +4.35 | 0.0354 | 0.0371 | 0.0381 |
| +4.60 | 0.0337 | 0.0369 | 0.0368 |
| +4.85 | 0.0311 | 0.0358 | 0.0332 |
| +5.10 | 0.0276 | 0.0321 | 0.028 |
| +5.35 | 0.0234 | 0.0261 | 0.0232 |
| +5.60 | 0.0193 | 0.021 | 0.0199 |
| +5.85 | 0.017 | 0.0191 | 0.0184 |
| +6.10 | 0.0166 | 0.02 | 0.0193 |
| +6.35 | 0.0177 | 0.022 | 0.0233 |
| +6.60 | 0.0205 | 0.0242 | 0.0286 |
| +6.85 | 0.0243 | 0.0251 | 0.0309 |
| +7.10 | 0.0271 | 0.0233 | 0.0268 |
| +7.35 | 0.0261 | 0.019 | 0.0194 |
| +7.60 | 0.0215 | 0.0147 | 0.0134 |
| +7.85 | 0.0158 | 0.012 | 0.0101 |
| +8.10 | 0.0118 | 0.0108 | 0.00868 |
| +8.35 | 0.00972 | 0.0105 | 0.00808 |
| +8.60 | 0.00897 | 0.0106 | 0.00784 |
| +8.85 | 0.00883 | 0.0108 | 0.00763 |
| +9.10 | 0.00882 | 0.0106 | 0.0073 |
| +9.35 | 0.00882 | 0.0103 | 0.00708 |
| +9.60 | 0.00899 | 0.00985 | 0.00731 |
| +9.85 | 0.0094 | 0.00937 | 0.00799 |
| +10.10 | 0.0099 | 0.00927 | 0.0089 |
| +10.35 | 0.0102 | 0.00979 | 0.0101 |
| +10.60 | 0.0102 | 0.0108 | 0.0115 |
| +10.85 | 0.00992 | 0.012 | 0.0131 |
| +11.10 | 0.00973 | 0.0133 | 0.0145 |
| +11.35 | 0.00989 | 0.0148 | 0.0155 |
| +11.60 | 0.0104 | 0.016 | 0.0159 |
| +11.85 | 0.0108 | 0.0165 | 0.0157 |
| +12.10 | 0.0112 | 0.0162 | 0.0153 |
| +12.35 | 0.0117 | 0.0153 | 0.0153 |
| +12.60 | 0.0125 | 0.0139 | 0.0153 |
| +12.85 | 0.0138 | 0.0122 | 0.015 |
| +13.10 | 0.0152 | 0.0106 | 0.014 |
| +13.35 | 0.0164 | 0.00929 | 0.0125 |
| +13.60 | 0.0169 | 0.00862 | 0.0109 |
| +13.85 | 0.0166 | 0.00837 | 0.00974 |
| +14.10 | 0.0155 | 0.0082 | 0.00883 |
| +14.35 | 0.0145 |  |  |
| +14.60 | 0.0138 |  |  |

#### Ag

The curves' zero, the half height of AgAsO3's, lies at 18.86 eV on the scale with the file's constant. The cross-sections are in Mb per atom.

| Energy (eV) | TlAgAs3AuO9 (S32) | AgAsO3 |
| --- | --- | --- |
| -8.40 | 0 | 0 |
| -8.15 | 0.0000187 | 0 |
| -7.90 | 0.0000267 | 0 |
| -7.65 | 0.0000375 | 0.0000223 |
| -7.40 | 0.0000475 | 0.0000283 |
| -7.15 | 0.0000566 | 0.0000345 |
| -6.90 | 0.000066 | 0.0000415 |
| -6.65 | 0.0000775 | 0.0000512 |
| -6.40 | 0.0000901 | 0.0000629 |
| -6.15 | 0.000105 | 0.0000761 |
| -5.90 | 0.000124 | 0.0000916 |
| -5.65 | 0.000146 | 0.000114 |
| -5.40 | 0.000173 | 0.000154 |
| -5.15 | 0.000206 | 0.000219 |
| -4.90 | 0.000249 | 0.00032 |
| -4.65 | 0.000313 | 0.000453 |
| -4.40 | 0.000411 | 0.000597 |
| -4.15 | 0.00057 | 0.00075 |
| -3.90 | 0.000823 | 0.000977 |
| -3.65 | 0.00125 | 0.00134 |
| -3.40 | 0.00208 | 0.00177 |
| -3.15 | 0.00365 | 0.00219 |
| -2.90 | 0.00604 | 0.00274 |
| -2.65 | 0.00878 | 0.0037 |
| -2.40 | 0.011 | 0.00505 |
| -2.15 | 0.012 | 0.00636 |
| -1.90 | 0.0121 | 0.00708 |
| -1.65 | 0.0111 | 0.00697 |
| -1.40 | 0.00952 | 0.00643 |
| -1.15 | 0.00811 | 0.00613 |
| -0.90 | 0.00736 | 0.00624 |
| -0.65 | 0.00709 | 0.00644 |
| -0.40 | 0.00705 | 0.00666 |
| -0.15 | 0.00702 | 0.00723 |
| +0.10 | 0.00668 | 0.00853 |
| +0.35 | 0.00596 | 0.0101 |
| +0.60 | 0.0053 | 0.0111 |
| +0.85 | 0.00525 | 0.0115 |
| +1.10 | 0.00594 | 0.0117 |
| +1.35 | 0.00692 | 0.0121 |
| +1.60 | 0.00766 | 0.0128 |
| +1.85 | 0.00812 | 0.0139 |
| +2.10 | 0.00855 | 0.0149 |
| +2.35 | 0.00897 | 0.0156 |
| +2.60 | 0.00927 | 0.0159 |
| +2.85 | 0.00944 | 0.0154 |
| +3.10 | 0.00956 | 0.0146 |
| +3.35 | 0.00958 | 0.0142 |
| +3.60 | 0.00949 | 0.0144 |
| +3.85 | 0.00942 | 0.0148 |
| +4.10 | 0.00936 | 0.0147 |
| +4.35 | 0.00916 | 0.014 |
| +4.60 | 0.00885 | 0.013 |
| +4.85 | 0.00853 | 0.012 |
| +5.10 | 0.00831 | 0.0117 |
| +5.35 | 0.00828 | 0.0124 |
| +5.60 | 0.00857 | 0.014 |
| +5.85 | 0.00926 | 0.0154 |
| +6.10 | 0.0101 | 0.0158 |
| +6.35 | 0.0108 | 0.0148 |
| +6.60 | 0.0111 | 0.0131 |
| +6.85 | 0.0111 | 0.0114 |
| +7.10 | 0.0111 | 0.01 |
| +7.35 | 0.011 | 0.00896 |
| +7.60 | 0.0104 | 0.00822 |
| +7.85 | 0.00936 | 0.0081 |
| +8.10 | 0.00842 | 0.00879 |
| +8.35 | 0.00794 | 0.00991 |
| +8.60 | 0.00792 | 0.0109 |
| +8.85 | 0.00832 | 0.0115 |
| +9.10 | 0.00913 | 0.0117 |
| +9.35 | 0.0101 | 0.012 |
| +9.60 | 0.011 | 0.0124 |
| +9.85 | 0.0113 | 0.0127 |
| +10.10 | 0.0112 | 0.0124 |
| +10.35 | 0.011 | 0.0115 |
| +10.60 | 0.0108 | 0.0103 |
| +10.85 | 0.0111 | 0.00905 |
| +11.10 | 0.0119 | 0.00811 |
| +11.35 | 0.0129 | 0.00768 |
| +11.60 | 0.0142 | 0.00776 |
| +11.85 | 0.0155 | 0.00795 |
| +12.10 | 0.0166 | 0.00791 |
| +12.35 | 0.0172 | 0.00776 |
| +12.60 | 0.0174 | 0.00778 |
| +12.85 | 0.0171 | 0.00788 |
| +13.10 | 0.0163 | 0.00782 |
| +13.35 | 0.0153 | 0.00763 |
| +13.60 | 0.0146 |  |
| +13.85 | 0.0141 |  |
| +14.10 | 0.0134 |  |
| +14.35 | 0.0124 |  |
| +14.60 | 0.0114 |  |
| +14.85 | 0.0107 |  |

| Element | Phase | Fitted shift (eV) | The fit's uncertainty (eV) | Difference of image energies (eV) |
| --- | --- | --- | --- | --- |
| O | AgAsO3 | +0.08 | 0.09 | 0.01 |
| As | AgAsO3 | +0.07 | 0.05 | 0.01 |

| Element | Phase | Reference | Up to five most prominent maxima, in eV (height in Mb) | Misfit to the reference (%) | Shift that aligns them (eV) |
| --- | --- | --- | --- | --- | --- |
| O | TlAgAs3AuO9 (S32) | TlAs2O6 | +0.5 (1.44), +6.2 (1.27), +10.4 (0.719) | 16.0 | shapes differ |
| O | TlAs2O6 | TlAs2O6 | +0.5 (1.82), +5.9 (1.38), +10.0 (0.674) | the reference |  |
| O | AgAsO3 | TlAs2O6 | +0.5 (1.56), +5.7 (1.37), +9.6 (0.669) | 14.1 | +0.08 ± 0.09 |
| As | TlAgAs3AuO9 (S32) | TlAs2O6 | +0.9 (0.296), +7.1 (0.0273) | 19.4 | shapes differ |
| As | TlAs2O6 | TlAs2O6 | +0.6 (0.401) | the reference |  |
| As | AgAsO3 | TlAs2O6 | +0.8 (0.344), +6.8 (0.0309) | 12.5 | +0.07 ± 0.05 |
| Ag | TlAgAs3AuO9 (S32) | AgAsO3 | -2.0 (0.0122), +3.2 (0.0096), +7.1 (0.0111), +12.6 (0.0174) | 33.8 | shapes differ |
| Ag | AgAsO3 | AgAsO3 | -1.8 (0.00713), +2.5 (0.0159), +3.9 (0.0148), +6.0 (0.0158), +9.8 (0.0127) | the reference |  |

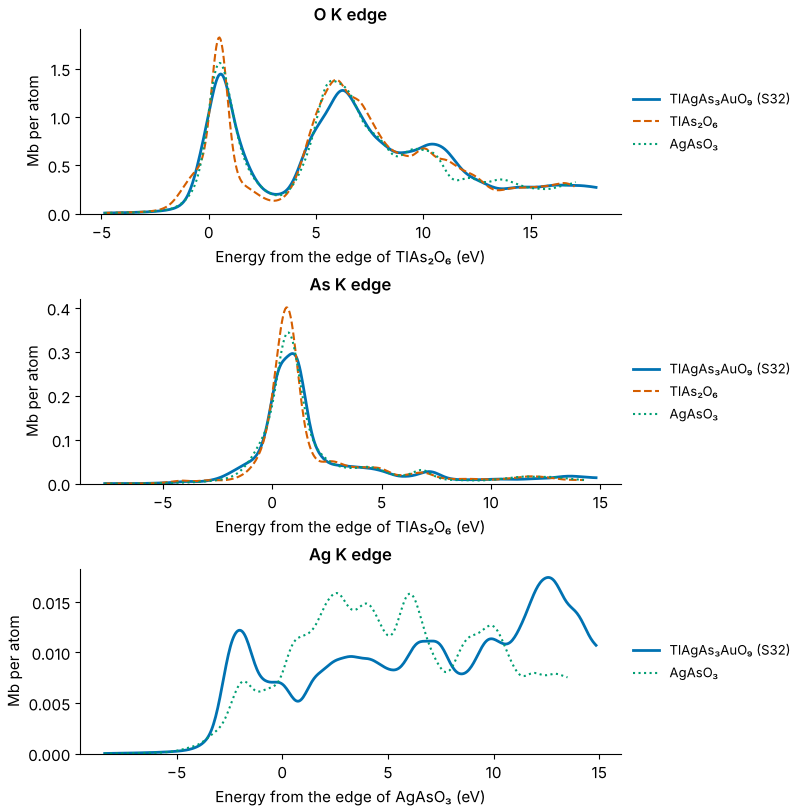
The K edges of a powder of TlAgAs3AuO9 (S32) and of its competing phases, with a whole core hole, in r²SCAN. Lines are broadened by a Gaussian of 0.7 eV and a Lorentzian of 0.4 eV. The hole's lifetime isn't included, and would blur a heavy element's edge much more.

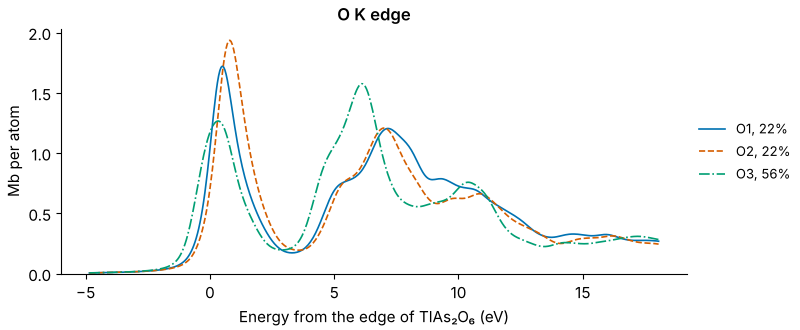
The K edges of single sites of TlAgAs3AuO9 (S32), each with the share of the element's atoms that it stands for.


Each is the whole time from the start to the converged result. Like runs can differ several times over from one machine to another.

```
```

## Surface energies, cleavage and equilibrium shape of TlAgAs₃AuO₉, polymorph S32

### Set-up

The slabs are cut from polymorph S32, as DFT relaxed it. Miller indices refer to the conventional C2/m cell with a = 14.684, b = 8.462 and c = 6.412 Å, α = 90.0°, β = 102.9° and γ = 90.0°.

A face's energy γ is what it costs to make a unit of its area, found from a slab with two faces: γ = (E_slab − N e_crystal)/2A, where the slab has N atoms and A is the area of one side. It sets which faces a crystal shows, where it cleaves, and how much small particles or thin films pay for their surface.

The many faces and cuts are ranked first in PET-MAD, an open machine-learned potential trained on r²SCAN, with the D3 dispersion correction added. The faces tried are the lattice's densest planes and those whose planes of atoms lie furthest apart. Each is cut between every two planes of atoms, through a plane whose atoms can be shared between the two sides, and along the path that breaks the weakest bonds, which needn't be flat. Every slab has the crystal's own composition. The lowest cuts are relaxed with their middle held, first in their own symmetry and then after a random shake of 0.1 Å.

### The ranking in PET-MAD

| Face | Spacing of lattice planes (Å) | Widest empty space between planes of atoms (Å) | Faces of its kind, with their opposites |
| --- | --- | --- | --- |
| (110) | 7.28 | 0.75 | 4 |
| (100) | 7.16 | 1.04 | 2 |
| (001) | 6.25 | 1.89 | 2 |
| (2 0 −1) | 5.34 | 0.43 | 2 |
| (1 1 −1) | 5.04 | 0.93 | 4 |
| (111) | 4.50 | 0.71 | 4 |
| (201) | 4.26 | 0.36 | 2 |
| (010) | 4.23 | 1.38 | 2 |
| (310) | 4.16 | 0.57 | 4 |
| (3 1 −1) | 3.82 | 0.50 | 4 |
| (301) | 1.72 | 1.04 | 2 |

For the cuts that were relaxed the program returned the following, with energies in J/m². Each relaxation has at most 90 steps, and a shake is kept only if it gains over 0.02 J/m² and 4%. A result is rejected if an atom moves over 3 Å, atoms come too close, the slab swells by 2.4 Å or its surface energy falls below −0.03 J/m², which may also drop a real reconstruction. Broken bonds are counted for one surface cell, whose area is given. A bond's cutoff is put in the widest gap among that pair's distances in the crystal, between 1.15 and 1.4 times the shortest, which gives 2.71 Å for Ag–O, 3.80 Å for Ag–Tl, 2.30 Å for As–O, 2.60 Å for Au–O and 3.27 Å for Tl–O.

| Face | Atoms | Area (Å²) | Like sides | Broken bonds | Largest move (Å) | As cut | Relaxed | Shaken |
| --- | --- | --- | --- | --- | --- | --- | --- | --- |
| (1 1 −1) | 60 | 77.1 | yes | 2 Ag–O, 6 As–O, 4 Tl–O | 2.20 | 1.659 | 0.710 | 0.710 |
| (100) | 60 | 54.3 | yes | 4 As–O, 2 Ag–Tl | 0.89 | 1.516 | 0.723 | 0.723 |
| (3 1 −1) | 90 | 101.6 | yes | 2 Ag–O, 2 Ag–Tl, 2 Tl–O, 6 As–O | 1.53 | 1.349 | 0.760 | 0.760 |
| (3 1 −1) | 90 | 101.6 | yes | 2 Ag–O, 2 Tl–O, 6 As–O | 2.13 | 1.427 | 0.769 | 0.769 |
| (201) | 90 | 91.2 | no | 2 Ag–O, 2 Ag–Tl, 6 Tl–O, 4 As–O, 2 Au–O | 2.04 | 1.580 | 0.782 | 0.782 |
| (100) | 60 | 54.3 | no | 4 As–O, 2 Tl–O | 0.88 | 1.524 | 0.788 | 0.787 |
| (3 1 −1) | 90 | 101.6 | no | 2 Ag–O, 1 Ag–Tl, 2 Tl–O, 6 As–O | 2.79 | 1.425 | 0.790 | 0.790 |
| (2 0 −1) | 60 | 72.8 | no | 2 Ag–O, 4 As–O, 2 Ag–Tl, 4 Tl–O | 2.94 | 1.366 | 0.807 | 0.807 |
| (201) | 90 | 91.2 | no | 2 Ag–O, 1 Ag–Tl, 4 As–O, 6 Tl–O, 2 Au–O | 1.94 | 1.502 | 0.812 | 0.812 |
| (110) | 60 | 53.3 | yes | 4 As–O, 6 Tl–O | 1.69 | 1.767 | 0.816 | 0.816 |
| (1 1 −1) | 60 | 77.1 | no | 5 Tl–O, 1 Ag–Tl, 4 As–O, 1 Au–O, 1 Ag–O | 1.05 | 1.375 | 0.817 | 0.817 |
| (110) | 60 | 53.3 | yes | 4 Tl–O, 4 As–O | 1.24 | 1.706 | 0.817 | 0.817 |
| (201) | 180 | 182.3 | yes | 4 Au–O, 4 Ag–O, 8 As–O, 12 Tl–O | 2.83 | 1.592 | 0.821 (cut to 40 steps, as more were rejected) | rejected |
| (1 1 −1) | 120 | 154.2 | no | 10 Tl–O, 1 Ag–Tl, 8 As–O, 2 Au–O, 2 Ag–O | 1.41 | 1.438 | 0.823 | 0.823 |
| (201) | 180 | 182.3 | no | 4 Ag–O, 3 Ag–Tl, 12 Tl–O, 8 As–O, 4 Au–O | 2.00 | 1.583 | 0.833 | 0.833 |
| (301) | 180 | 225.8 | yes | 12 Tl–O, 12 As–O, 4 Ag–O, 2 Ag–Tl, 4 Au–O | 1.84 | 1.499 | 0.835 | 0.832 |
| (310) | 90 | 93.4 | yes | 6 As–O, 4 Tl–O, 2 Ag–Tl | 1.15 | 1.433 | 0.837 | 0.837 |
| (001) | 60 | 62.1 | yes | 2 Ag–O, 2 Ag–Tl, 2 Au–O, 6 Tl–O | 2.01 | 1.418 | 0.837 | 0.837 |
| (1 1 −1) | 60 | 77.1 | no | 4 As–O, 5 Tl–O, 1 Au–O, 1 Ag–O | 1.48 | 1.507 | 0.845 | 0.845 |
| (010) | 90 | 91.8 | yes | 12 As–O | 1.15 | 1.950 | 0.847 | 0.847 |
| (301) | 180 | 225.8 | yes | 4 Ag–O, 4 Ag–Tl, 12 Tl–O, 12 As–O, 4 Au–O | 2.04 | 1.558 | 0.856 | 0.856 |
| (111) | 90 | 86.3 | no | 4 As–O, 2 Au–O, 6 Tl–O, 1 Ag–O | 1.18 | 1.470 | 0.918 | 0.918 |
| (3 1 −1) | 90 | 101.6 | yes | 16 Tl–O, 6 As–O, 2 Ag–O | 2.91 | 1.878 | 0.921 | 0.921 |
| (201) | 90 | 91.2 | no | 6 Tl–O, 1 Ag–Tl, 2 Ag–O, 4 As–O, 2 Au–O | 1.90 | 1.590 | 0.931 | 0.929 |
| (310) | 90 | 93.4 | no | 6 As–O, 3 Tl–O, 2 Ag–Tl | 1.13 | 1.437 | 0.970 | 0.970 |
| (001) | 60 | 62.1 | yes | 2 Au–O, 2 Ag–O, 6 Tl–O | 1.77 | 1.444 | 0.988 | 0.988 |
| (001) | 60 | 62.1 | no | 2 Ag–O, 1 Ag–Tl, 2 Au–O, 6 Tl–O | 2.12 | 1.465 | 0.996 | 0.996 |
| (111) | 90 | 86.3 | no | 4 As–O, 7 Tl–O, 2 Au–O, 1 Ag–O | 2.69 | 1.613 | 1.043 | 1.043 |
| (100) | 60 | 54.3 | no | 4 As–O, 1 Tl–O, 2 Ag–Tl | 1.24 | 1.669 | 1.043 | 1.043 |
| (310) | 90 | 93.4 | no | 6 As–O, 5 Tl–O, 2 Ag–Tl | 1.21 | 1.583 | 1.048 | 1.048 |
| (1 1 −1) | 60 | 77.1 | no | 4 As–O, 6 Tl–O, 1 Ag–Tl, 1 Au–O, 1 Ag–O | 2.28 | 1.551 | 1.069 | 1.069 |
| (111) | 90 | 86.3 | no | 6 As–O, 6 Tl–O, 1 Ag–Tl, 1 Au–O, 1 Ag–O | 1.37 | 1.664 | 1.072 | 1.072 |
| (3 1 −1) | 90 | 101.6 | no | 6 As–O, 4 Tl–O, 2 Ag–O, 1 Ag–Tl | 2.00 | 1.522 | 1.076 | rejected |
| (001) | 60 | 62.1 | no | 2 As–O, 1 Au–O, 6 Tl–O, 2 Ag–O | 2.41 | 1.753 | 1.087 | 1.087 |
| (310) | 90 | 93.4 | yes | 6 As–O, 2 Tl–O, 2 Ag–Tl | 0.79 | 1.433 | 1.099 | 1.099 |
| (1 1 −1) | 60 | 77.1 | yes | 2 Au–O, 4 As–O, 2 Ag–O, 2 Tl–O | 1.46 | 1.737 | 1.105 | 1.105 |
| (110) | 120 | 106.6 | no | 8 Tl–O, 8 As–O | 1.69 | 1.808 | 1.149 | 1.149 |
| (3 1 −1) | 90 | 101.6 | yes | 6 As–O, 6 Tl–O, 2 Ag–O, 2 Ag–Tl | 1.52 | 1.652 | 1.165 | 1.165 |
| (201) | 90 | 91.2 | no | 2 Ag–O, 1 Ag–Tl, 4 As–O, 8 Tl–O, 2 Au–O | 2.41 | 1.894 | 1.419 | 1.170 |
| (2 0 −1) | 120 | 145.5 | yes | 12 As–O, 8 Tl–O, 4 Ag–O, 4 Ag–Tl | 1.41 | 2.008 | 1.172 | 1.172 |
| (010) | 90 | 91.8 | no | 12 As–O, 2 Tl–O | 2.06 | 2.040 | 1.172 | 1.172 |
| (111) | 180 | 172.7 | no | 3 Ag–O, 12 As–O, 12 Tl–O, 2 Ag–Tl, 2 Au–O | 1.91 | 1.751 | 1.177 | 1.176 |
| (010) | 90 | 91.8 | no | 12 As–O, 2 Tl–O | 1.65 | 2.081 | 1.181 | 1.181 |
| (310) | 90 | 93.4 | no | 6 As–O, 3 Tl–O, 2 Ag–Tl | 0.71 | 1.550 | 1.224 | 1.224 |
| (110) | 120 | 106.6 | yes | 12 As–O | 2.29 | 1.844 | 1.242 | 1.242 |
| (310) | 90 | 93.4 | yes | 10 Tl–O, 6 As–O | 1.62 | 1.839 | 1.259 | 1.258 |
| (110) | 60 | 53.3 | no | 4 As–O, 1 Tl–O | 1.92 | 1.657 | 1.259 | rejected |
| (100) | 60 | 54.3 | yes | 6 As–O, 2 Au–O, 2 Tl–O | 2.32 | 2.428 | 1.259 | 1.259 |
| (010) | 90 | 91.8 | no | 6 As–O, 4 Tl–O | 0.38 | 1.477 | 1.265 | 1.225 |
| (2 0 −1) | 120 | 145.5 | yes | 12 As–O, 8 Tl–O, 4 Ag–O, 4 Ag–Tl | 2.02 | 1.772 | 1.270 | 1.269 |
| (3 1 −1) | 90 | 101.6 | no | 6 As–O, 5 Tl–O, 2 Ag–O, 2 Ag–Tl | 1.56 | 1.666 | 1.293 | 1.293 |
| (100) | 60 | 54.3 | no | 4 Tl–O, 4 As–O | 1.23 | 1.999 | 1.316 | 1.267 |
| (100) | 60 | 54.3 | no | 4 As–O, 1 Ag–Tl, 2 Tl–O | 0.88 | 1.695 | 1.327 | 1.306 |
| (201) | 90 | 91.2 | no | 10 Tl–O, 2 Ag–O, 4 As–O, 2 Au–O | 2.37 | 2.035 | 1.480 | 1.331 |
| (001) | 60 | 62.1 | no | 6 Tl–O, 2 Ag–O, 2 Au–O | 1.76 | 1.861 | 1.340 | 1.303 |
| (2 0 −1) | 60 | 72.8 | no | 6 Tl–O, 4 As–O, 2 Ag–O, 2 Ag–Tl | 1.05 | 1.645 | 1.405 | 1.405 |
| (111) | 180 | 172.7 | yes | 12 As–O, 4 Ag–O, 12 Tl–O, 4 Au–O | 1.04 | 2.006 | 1.417 | 1.417 |
| (301) | 180 | 225.8 | no | 12 As–O, 18 Tl–O, 4 Ag–O, 3 Ag–Tl, 4 Au–O | 1.71 | 1.896 | 1.462 | rejected |
| (2 0 −1) | 120 | 145.5 | yes | 12 As–O, 8 Tl–O, 4 Ag–O, 4 Ag–Tl | 0.70 | 1.767 | 1.487 | 1.487 |
| (2 0 −1) | 60 | 72.8 | yes | 6 As–O, 4 Tl–O, 2 Ag–O, 2 Ag–Tl | 0.70 | 1.767 | 1.487 | 1.487 |
| (301) | 180 | 225.8 | no | 24 Tl–O, 4 Ag–O, 12 As–O, 4 Au–O | 1.80 | 2.058 | 1.646 | rejected |
| (001) | 60 | 62.1 | yes | 18 As–O | 0.93 | 3.979 | 2.326 (cut to 15 steps, as more were rejected) | rejected |

A face's best cut is its lowest, though a tie within 5% goes to one with like sides, and then to the one with fewest atoms.

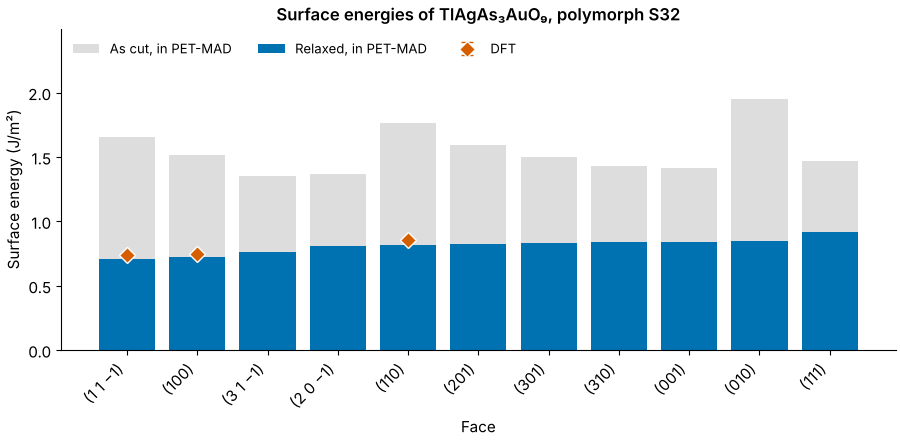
The energy of each face's best cut, before and after relaxing in PET-MAD, and in DFT for the faces that were run there, with their numerical errors where those are larger than the markers.

### The equilibrium shape

By Wulff's construction, the shape of least surface energy for its volume has each face at a distance from the centre in proportion to its γ. A face whose plane lies outside the others' doesn't appear. Where a slab's sides differ, both get their mean energy.

| Face | γ (J/m²) | Share of the area |
| --- | --- | --- |
| (1 1 −1) | 0.710 | 33% |
| (100) | 0.723 | 14% |
| (3 1 −1) | 0.760 | 12% |
| (2 0 −1) | 0.807 | 2% |
| (110) | 0.816 | 16% |
| (201) | 0.821 | 8% |
| (301) | 0.835 | under 1% |
| (310) | 0.837 | 4% |
| (001) | 0.837 | 4% |
| (010) | 0.847 | 4% |
| (111) | 0.918 | 3% |

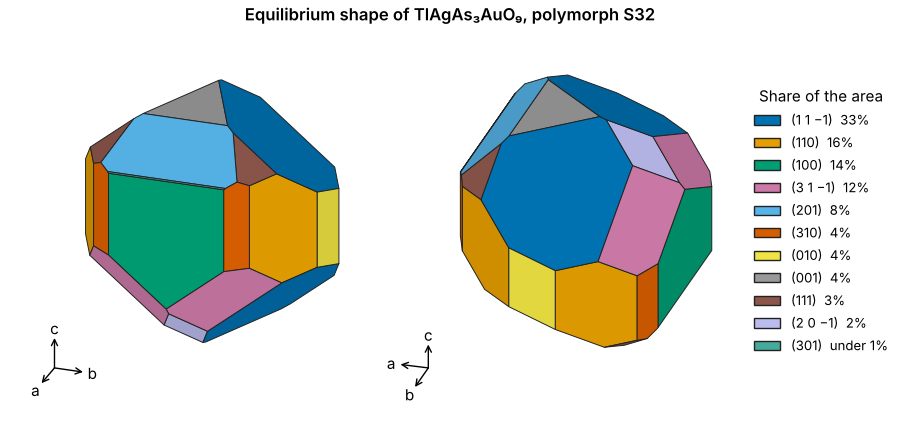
The equilibrium shape by Wulff's construction from PET-MAD's surface energies, seen from two directions. Faces that symmetry makes equal share a colour with their opposites, and the arrows are the cell's edges.

The mean over the area is Σ share × γ = 0.767 J/m², and the faces' spread about it is 7% of that. With the distances in units of γ, the shape has an area of 9.009 and a volume of 2.305, so its shape factor A/V^(2/3) is 5.16, against (36π)^(1/3) = 4.84 for a sphere. The crystal has 12.94 Å³ an atom, so a particle whose volume is that of a cube of side L has a surface energy per atom of 47.90 meV/Å² × 5.16 × 12.94 Å³/L, which is 64 meV for 5 nm, 16 meV for 20 nm and 3 meV for 100 nm.

### Slabs in DFT

The faces (1 1 −1), (100) and (110) are calculated in r²SCAN+rVV10, in VASP with a 600 eV cutoff. Each run starts from PET-MAD's slab. After each DFT point, the next geometry is the least of PET-MAD's energy with its slope corrected to DFT's forces, within 0.2 Å.

#### The (1 1 −1) face

The slab has 60 atoms in 2 repeats of the crystal, and as cut is 10.2 Å thick between its outermost atoms, with 14.4 Å of vacuum. Its surface cell is 8.474 by 9.584 Å at 71.7°, with an area of 77.11 Å², and its k-mesh is 3×2×1. The cut breaks 2 Ag–O bonds, 6 As–O bonds and 4 Tl–O bonds in each surface cell. For speed the projectors are applied in real space, here and in the crystal's run. A symmetry turns one side into the other, so the slab has no dipole. The 28 atoms nearest the middle are held.

The crystal itself is calculated first, in a cell with the same surface vectors and a 3×2×4 mesh, so that errors of the mesh cancel. VASP printed:

```
  FREE ENERGIE OF THE ION-ELECTRON SYSTEM (eV)
  ---------------------------------------------------
  free  energy   TOTEN  =      -463.60661995 eV

  energy  without entropy=     -463.60661995  energy(sigma->0) =     -463.60661995

 POSITION                                       TOTAL-FORCE (eV/Angst)
 -----------------------------------------------------------------------------------
      2.89648      6.98992      2.45072        -0.003529     -0.004318     -0.001610
      4.49565      8.90281      0.46364        -0.001172     -0.001964      0.005977
      1.89051      5.14689      4.07035        -0.003823     -0.002083     -0.003148
      1.82946      7.91374      4.32388        -0.004057     -0.008212     -0.005288
      2.91073      9.74081      2.68056         0.005374     -0.003337     -0.000969
      1.49910      2.06483      1.16042        -0.001511      0.006946      0.000227
      7.16332      8.72877      0.71092         0.004057      0.008212      0.005288
      4.48802      5.47741      3.87438         0.001511     -0.006946     -0.000227
      6.08205      6.90169      2.35424        -0.005374      0.003337      0.000969
      6.09630      9.65258      2.58408         0.003529      0.004318      0.001610
      4.09661      2.39535      0.96445         0.003823      0.002083      0.003148
      4.49713      7.73970      4.57116         0.001172      0.001964     -0.005977
      7.11042      5.14834      4.07579        -0.000554     -0.002262     -0.001930
      8.74423      7.19026      2.13984        -0.001356     -0.005194     -0.000209
     10.37100      8.74530      0.78699        -0.003476     -0.000655     -0.006170
      7.35031      2.39390      0.95901         0.000554      0.002262      0.001930
      7.09539      7.89721      4.24781         0.003476      0.000655      0.006170
      8.72217      9.45224      2.89497         0.001356      0.005194      0.000209
      3.06581      6.53811      4.23471         0.001932      0.003677     -0.008697
      1.63725      8.34014      2.53221         0.008449     -0.004543     -0.000931
      7.35553      8.30236      2.50259        -0.008449      0.004543      0.000931
      2.92130      1.00413      0.80010        -0.001932     -0.003677      0.008697
      0.06947      1.01379      0.82362         0.003976     -0.005016      0.004739
      5.91764      6.52845      4.21118        -0.003976      0.005016     -0.004739
      2.99109      5.56954      0.86792         0.006879      0.009744      0.004542
      6.00169     11.07296      4.16688        -0.006879     -0.009744     -0.004542
      3.09211     11.19407      4.10207         0.000056     -0.000070      0.000067
      5.90067      5.44844      0.93273        -0.000056      0.000070     -0.000067
      5.57939      2.97914      3.06446         0.011578      0.006212     -0.003140
      8.88134      4.56310      1.97034        -0.011578     -0.006212      0.003140
 -----------------------------------------------------------------------------------
    total drift:                               -0.000029     -0.001801     -0.000214
```

Its 30 atoms have −463.6066 eV, or −15.45355 eV each, and its largest force is 0.014 eV/Å. Those leftover forces are taken off the slab's, and the work that they do is added back to its energy, so that only the face moves the atoms.

The slab's point 1:

```
       N       E                     dE             d eps       ncg     rms          rms(c)
DAV:   1    -0.919925213214E+03   -0.91993E+03   -0.12664E+01  3840   0.184E+01    0.582E+00
DAV:   2    -0.920091622844E+03   -0.16641E+00   -0.20980E+00  5128   0.643E+00    0.676E+00
DAV:   3    -0.920134718522E+03   -0.43096E-01   -0.13672E-01  5400   0.181E+00    0.784E+00
DAV:   4    -0.920052474332E+03    0.82244E-01   -0.30504E-01  4920   0.471E+00    0.168E+00
DAV:   5    -0.920059445814E+03   -0.69715E-02   -0.80545E-02  4528   0.964E-01    0.829E-01
DAV:   6    -0.920056176651E+03    0.32692E-02   -0.88524E-03  5264   0.811E-01    0.437E-01
DAV:   7    -0.920056531552E+03   -0.35490E-03   -0.71943E-03  5056   0.467E-01    0.167E-01
DAV:   8    -0.920056577807E+03   -0.46255E-04   -0.10833E-03  4808   0.267E-01    0.112E-01
DAV:   9    -0.920056775820E+03   -0.19801E-03   -0.35463E-04  4504   0.121E-01    0.314E-02
DAV:  10    -0.920056836289E+03   -0.60469E-04   -0.14546E-04  2680   0.649E-02    0.325E-02
DAV:  11    -0.920056933452E+03   -0.97163E-04   -0.41622E-05  2504   0.463E-02    0.156E-02
DAV:  12    -0.920056971171E+03   -0.37719E-04   -0.34101E-05  2392   0.293E-02    0.131E-02
DAV:  13    -0.920057026157E+03   -0.54986E-04   -0.13392E-05  2112   0.255E-02    0.891E-03
DAV:  14    -0.920057096799E+03   -0.70643E-04   -0.27047E-05  2344   0.255E-02    0.703E-03
DAV:  15    -0.920057145493E+03   -0.48694E-04   -0.23030E-05  2320   0.226E-02    0.118E-02
DAV:  16    -0.920057203045E+03   -0.57552E-04   -0.33145E-05  2472   0.206E-02    0.657E-03
DAV:  17    -0.920057226811E+03   -0.23766E-04   -0.13700E-05  2312   0.204E-02    0.102E-02
DAV:  18    -0.920057232144E+03   -0.53329E-05   -0.14849E-05  2240   0.178E-02
   1 F= -.92005723E+03 E0= -.92005723E+03  d E =-.103579-108

  FREE ENERGIE OF THE ION-ELECTRON SYSTEM (eV)
  ---------------------------------------------------
  free  energy   TOTEN  =      -920.05723214 eV

  energy  without entropy=     -920.05723214  energy(sigma->0) =     -920.05723214

 POSITION                                       TOTAL-FORCE (eV/Angst)
 -----------------------------------------------------------------------------------
      2.94063      7.08139      7.17691        -0.007630      0.114907      0.072767
      8.70022      0.72253      7.40052        -0.010167      0.017692      0.119974
      9.16039      8.98011      6.61632         0.049976     -0.056013      0.000315
      4.49113      5.49168      8.49886        -0.026902      0.000102      0.012515
      1.88015      5.16256      8.80306        -0.015254      0.009102     -0.017818
      7.05481      5.06704      8.84116         0.025154      0.007042     -0.027760
      6.71929      7.63356      8.16657         0.096920      0.005732     -0.020543
     10.25850      7.97074      9.07731        -0.000632      0.008860     -0.068901
      4.43653      7.66701      9.41865        -0.037519      0.084059     -0.005321
      8.72399      3.58061     10.28912         0.027469     -0.116891     -0.109281
      2.91440      3.39963     10.49500        -0.121650     -0.021762      0.102478
      6.12208      3.41616     10.57107        -0.340337     -0.214662      0.029599
      6.10706      6.16502     10.74308        -0.102656      0.331074      0.242863
      2.85335      6.16648     10.74853        -0.044705     -0.025134     -0.158883
      8.72946      5.83596     10.94449        -0.187257      0.357830      0.027479
      4.49531      1.86112     11.92391        -0.008343     -0.042349     -0.063003
      1.83313      1.57255     12.13831         0.224417      0.087026      0.166255
      7.12118      1.66078     12.23480         0.054195     -0.123729     -0.403133
      1.84738      4.32344     12.36815        -0.054195      0.123729      0.403133
      7.13543      4.41167     12.46464        -0.224417     -0.087026     -0.166255
      4.47325      4.12310     12.67904         0.008343      0.042349      0.063003
      0.23910      0.14827     13.65846         0.187257     -0.357830     -0.027479
      9.12087      8.91801     13.85443         0.044705      0.025134      0.158883
      5.86716      8.91947     13.85987         0.102656     -0.331074     -0.242863
      2.84647      2.56807     14.03189         0.340337      0.214662     -0.029599
      6.05416      2.58460     14.10796         0.121650      0.021762     -0.102478
      8.71819      2.40361     14.31383        -0.027469      0.116891      0.109281
      7.53769      7.41747     15.18430         0.037519     -0.084059      0.005321
     10.18935      7.11375     15.52564         0.000632     -0.008860      0.068901
      5.25493      7.45093     16.43638        -0.096920     -0.005732      0.020543
      1.91374      0.91719     15.76179        -0.025154     -0.007042      0.027760
      7.08841      0.82167     15.79990         0.015254     -0.009102      0.017818
      4.47743      0.49254     16.10409         0.026902     -0.000102     -0.012515
      2.81383      6.10438     17.98664        -0.049976      0.056013     -0.000315
      8.74196      5.26170     17.20243         0.010167     -0.017692     -0.119974
      9.03359      8.00310     17.42605         0.007630     -0.114907     -0.072767
     10.50220      8.56762      7.39602        -0.092843      0.032123     -0.041035
      5.90944      6.44261      8.98383        -0.024217     -0.150657     -0.005002
      3.02224      6.52816      8.95737         0.040554     -0.128198     -0.024566
      1.67804      4.77525     10.58417         0.230727     -0.419972     -0.214201
      7.29984      4.78492     10.60769         0.844521     -0.537963     -0.238994
      3.10661      2.97322     12.28667        -0.313454      0.310862     -0.910198
      5.86195      3.01100     12.31628         0.313454     -0.310862      0.910198
      1.66872      1.19931     13.99526        -0.844521      0.537963      0.238994
      7.29052      1.20898     14.01878        -0.230727      0.419972      0.214201
      8.95198      8.55633     15.64558        -0.040554      0.128198      0.024566
      6.06479      8.64187     15.61912         0.024217      0.150657      0.005002
      9.94565      6.51686     17.20693         0.092843     -0.032123      0.041035
      2.42496      0.22619      7.69744         0.000453      0.084442      0.057077
      7.21579      0.24040     10.65200         0.082132      0.416655      0.470107
     10.22639      5.74382     13.95096        -0.082132     -0.416655     -0.470107
      6.54359      5.75803     16.90551        -0.000453     -0.084442     -0.057077
      8.67459      2.12154      8.87738         0.036356      0.045119      0.038044
      1.65175      0.11930     10.71680        -0.098656      0.041008      0.209933
      7.31681      5.86493     13.88615         0.098656     -0.041008     -0.209933
      8.76759      3.86268     15.72557        -0.036356     -0.045119     -0.038044
      4.49378      2.83409      8.59748        -0.018615     -0.047485     -0.023664
      7.63809      8.33422     11.75442         0.036127      0.066771      0.017294
      4.33614      6.75026     12.84854        -0.036127     -0.066771     -0.017294
      4.47478      3.15014     16.00547         0.018615      0.047485      0.023664
 -----------------------------------------------------------------------------------
    total drift:                               -0.000301     -0.001098     -0.001197
```

The slab's point 2, which is its lowest:

```
       N       E                     dE             d eps       ncg     rms          rms(c)
DAV:   1    -0.904092314267E+03   -0.90409E+03   -0.11226E+03  4544   0.102E+02    0.132E+01
DAV:   2    -0.918484303805E+03   -0.14392E+02   -0.15296E+02  4384   0.294E+01    0.366E+00
DAV:   3    -0.920064658894E+03   -0.15804E+01   -0.14499E+01  5520   0.976E+00    0.262E+00
DAV:   4    -0.920120203952E+03   -0.55545E-01   -0.76826E-01  5168   0.279E+00    0.234E+00
DAV:   5    -0.920105804047E+03    0.14400E-01   -0.60506E-02  5272   0.802E-01    0.175E+00
DAV:   6    -0.920097963629E+03    0.78404E-02   -0.14671E-01  4688   0.166E+00    0.591E-01
DAV:   7    -0.920101202661E+03   -0.32390E-02   -0.33896E-02  4776   0.496E-01    0.587E-01
DAV:   8    -0.920095863894E+03    0.53388E-02   -0.63007E-03  4728   0.391E-01    0.379E-01
DAV:   9    -0.920094875648E+03    0.98825E-03   -0.10331E-02  4400   0.342E-01    0.182E-01
DAV:  10    -0.920095170920E+03   -0.29527E-03   -0.18615E-03  4040   0.167E-01    0.166E-01
DAV:  11    -0.920095173177E+03   -0.22571E-05   -0.31370E-04  3544   0.649E-02    0.133E-01
DAV:  12    -0.920095241826E+03   -0.68649E-04   -0.18713E-04  3664   0.515E-02    0.691E-02
DAV:  13    -0.920095352208E+03   -0.11038E-03   -0.62101E-05  2928   0.345E-02    0.213E-02
DAV:  14    -0.920095400350E+03   -0.48142E-04   -0.17729E-05  2368   0.296E-02    0.140E-02
DAV:  15    -0.920095457023E+03   -0.56673E-04   -0.41988E-05  2640   0.210E-02    0.194E-02
DAV:  16    -0.920095495610E+03   -0.38587E-04   -0.17927E-05  2304   0.270E-02    0.101E-02
DAV:  17    -0.920095553203E+03   -0.57594E-04   -0.43349E-05  2712   0.209E-02    0.851E-03
DAV:  18    -0.920095578812E+03   -0.25609E-04   -0.13837E-05  2312   0.262E-02    0.757E-03
DAV:  19    -0.920095594594E+03   -0.15782E-04   -0.11531E-05  2224   0.175E-02
   1 F= -.92009559E+03 E0= -.92009559E+03  d E =-.133591-109

  FREE ENERGIE OF THE ION-ELECTRON SYSTEM (eV)
  ---------------------------------------------------
  free  energy   TOTEN  =      -920.09559459 eV

  energy  without entropy=     -920.09559459  energy(sigma->0) =     -920.09559459

 POSITION                                       TOTAL-FORCE (eV/Angst)
 -----------------------------------------------------------------------------------
      2.95010      7.09314      7.18755        -0.008580     -0.010648     -0.009618
      8.70305      0.71701      7.43668         0.011493      0.007766     -0.016855
      9.17338      8.96486      6.59295        -0.000555      0.002369     -0.007223
      4.49218      5.48984      8.50180         0.003041     -0.032985     -0.004917
      1.88015      5.16152      8.80183        -0.001768     -0.001297     -0.008748
      7.05914      5.06601      8.83906        -0.000908     -0.000194     -0.009622
      6.73153      7.64393      8.19030        -0.009738     -0.001196     -0.021635
     10.24596      7.96801      9.07776        -0.010875     -0.007396     -0.003818
      4.43261      7.67169      9.41572         0.006072     -0.006175     -0.009997
      8.72809      3.58016     10.28761         0.000198     -0.001381     -0.002485
      2.91440      3.39963     10.49500        -0.093098     -0.035732      0.086283
      6.12208      3.41616     10.57107        -0.347714     -0.228411     -0.015678
      6.10706      6.16502     10.74308        -0.093329      0.285108      0.218804
      2.85335      6.16648     10.74853        -0.050971     -0.039658     -0.172958
      8.72946      5.83596     10.94449        -0.191456      0.338481      0.029966
      4.49531      1.86112     11.92391        -0.009035     -0.041383     -0.068155
      1.83313      1.57255     12.13831         0.225370      0.102950      0.181584
      7.12118      1.66078     12.23480         0.054453     -0.116745     -0.403249
      1.84738      4.32344     12.36815        -0.054453      0.116745      0.403249
      7.13543      4.41167     12.46464        -0.225370     -0.102950     -0.181584
      4.47325      4.12310     12.67904         0.009035      0.041383      0.068155
      0.23910      0.14827     13.65846         0.191456     -0.338481     -0.029966
      9.12087      8.91801     13.85443         0.050971      0.039658      0.172958
      5.86716      8.91947     13.85987         0.093329     -0.285108     -0.218804
      2.84647      2.56807     14.03189         0.347714      0.228411      0.015678
      6.05416      2.58460     14.10796         0.093098      0.035732     -0.086283
      8.71409      2.40406     14.31535        -0.000198      0.001381      0.002485
      7.54161      7.41280     15.18723        -0.006072      0.006175      0.009997
     10.20188      7.11648     15.52519         0.010875      0.007396      0.003818
      5.24269      7.44056     16.41265         0.009738      0.001196      0.021635
      1.90941      0.91822     15.76390         0.000908      0.000194      0.009622
      7.08840      0.82270     15.80112         0.001768      0.001297      0.008748
      4.47637      0.49438     16.10115        -0.003041      0.032985      0.004917
      2.80084      6.11962     18.01001         0.000555     -0.002369      0.007223
      8.73913      5.26721     17.16627        -0.011493     -0.007766      0.016855
      9.02412      7.99135     17.41541         0.008580      0.010648      0.009618
     10.50127      8.57153      7.40281         0.013231     -0.016819      0.001442
      5.91278      6.44028      8.98235        -0.015042     -0.003235      0.012049
      3.02311      6.52605      8.95573         0.003305      0.008260     -0.007974
      1.67804      4.77525     10.58417         0.255123     -0.378243     -0.226855
      7.29984      4.78492     10.60769         0.837456     -0.511923     -0.245365
      3.10661      2.97322     12.28667        -0.311231      0.314367     -0.908193
      5.86195      3.01100     12.31628         0.311231     -0.314367      0.908193
      1.66872      1.19931     13.99526        -0.837456      0.511923      0.245365
      7.29052      1.20898     14.01878        -0.255123      0.378243      0.226855
      8.95112      8.55844     15.64722        -0.003305     -0.008260      0.007974
      6.06145      8.64421     15.62060         0.015042      0.003235     -0.012049
      9.94658      6.51295     17.20015        -0.013231      0.016819     -0.001442
      2.47493      0.32200      7.83361         0.028159      0.039023      0.010892
      7.21579      0.24040     10.65200         0.074943      0.390095      0.449326
     10.22639      5.74382     13.95096        -0.074943     -0.390095     -0.449326
      6.49363      5.66223     16.76935        -0.028159     -0.039023     -0.010892
      8.68362      2.12506      8.88852        -0.007644      0.000110      0.003635
      1.65175      0.11930     10.71680        -0.107948      0.030457      0.264353
      7.31681      5.86493     13.88615         0.107948     -0.030457     -0.264353
      8.75856      3.85917     15.71444         0.007644     -0.000110     -0.003635
      4.48358      2.81613      8.58860        -0.032551      0.004447      0.043168
      7.63809      8.33422     11.75442         0.035804      0.060031      0.013655
      4.33614      6.75026     12.84854        -0.035804     -0.060031     -0.013655
      4.48498      3.16810     16.01436         0.032551     -0.004447     -0.043168
 -----------------------------------------------------------------------------------
    total drift:                               -0.000508     -0.001208     -0.000347
```

For each point the relaxation's driver returned the following. Its force is the largest on a free atom, after the crystal's are taken off.

| Point | Energy (eV) | Work added back (eV) | Largest force (eV/Å) | Surface energy (J/m²) | Expected further fall (J/m²) | Electronic cycles |
| --- | --- | --- | --- | --- | --- | --- |
| 1 | −920.0572 | −0.0012 | 0.165 | 0.7433 | 0.0030 | 18 |
| 2 | −920.0956 | −0.0014 | 0.052 | 0.7393 | 0.0004 | 19 |

At the lowest point, γ = (E_slab + W − N e_crystal)/2A = (−920.0956 + (−0.0014) − 60 × (−15.45355))/(2 × 77.11) = 0.04614 eV/Å², or 0.739 J/m². PET-MAD gave 0.710. The largest force on a held atom is 1.01 eV/Å. The relaxation ends here, since a further step is expected to gain under 0.004 J/m².

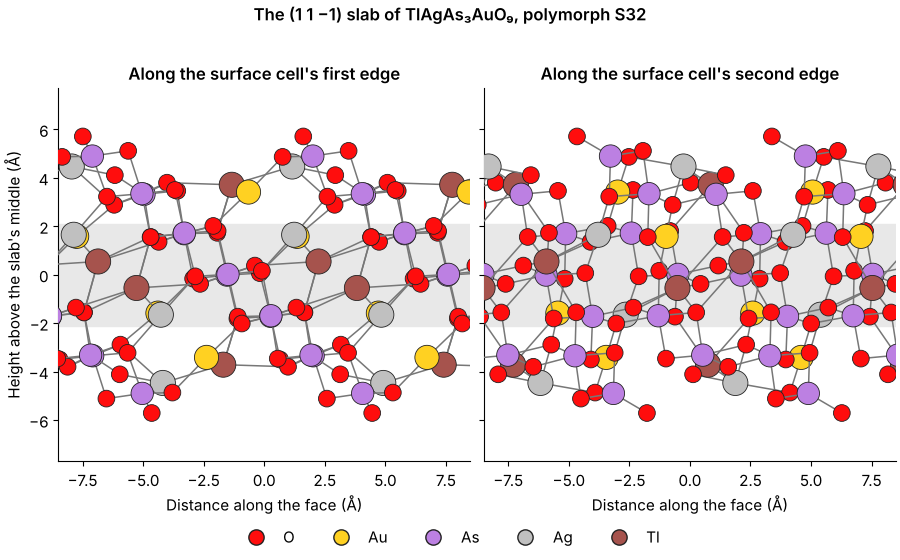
The (1 1 −1) slab at its lowest point in DFT, seen edge on from two directions, with vacuum above and below. The grey band spans the atoms that were held where the crystal has them.

To test the thickness, the same cut is relaxed in PET-MAD with more repeats and a deeper skin of free atoms, in the cut's own symmetry. It returned:

| Atoms | Thickness (Å) | Energy (eV) | Crystal's energy per atom (eV) | γ (J/m²) |
| --- | --- | --- | --- | --- |
| 60 | 10.20 | −363.3521 | −6.169766 | 0.7099 |
| 90 | 15.24 | −548.5735 | −6.169766 | 0.6966 |
| 120 | 20.27 | −733.6992 | −6.169766 | 0.6932 |

To test the mesh, the first point is run again on 4×3×1, with the crystal on 4×3×5. The crystal's energy and then the slab's:

```
  FREE ENERGIE OF THE ION-ELECTRON SYSTEM (eV)
  ---------------------------------------------------
  free  energy   TOTEN  =      -463.60681459 eV

  energy  without entropy=     -463.60681459  energy(sigma->0) =     -463.60681459

  FREE ENERGIE OF THE ION-ELECTRON SYSTEM (eV)
  ---------------------------------------------------
  free  energy   TOTEN  =      -920.05836833 eV

  energy  without entropy=     -920.05836833  energy(sigma->0) =     -920.05836833
```

With −0.0019 eV of work added back, they give 0.7431 J/m² against 0.7433, a change of −0.0002.

Once relaxed it has O outermost. The atom that moved most is Ag 52, by 2.04 Å. The atoms are numbered in the order of VASP's output. In the table x and y lie in the face and z is the height above the slab's middle, all in Å. The move is from the atom's place in the crystal, and a positive outward move is away from the middle. Neighbours are counted out to the bonds' cutoffs.

| Atom | x | y | z | Move | Outward | Neighbours in the crystal, as cut and relaxed |
| --- | --- | --- | --- | --- | --- | --- |
| O 1 | 2.950 | 7.093 | −5.114 | 0.117 | +0.012 | 3, 2, 2 |
| O 2 | 8.703 | 0.717 | −4.865 | 0.333 | −0.007 | 3, 2, 3 |
| O 3 | 6.168 | −0.135 | −5.709 | 1.244 | +1.051 | 3, 2, 1 |
| O 4 | 4.492 | 5.490 | −3.800 | 0.123 | +0.122 | 3, 3, 3 |
| O 5 | 1.880 | 5.162 | −3.500 | 0.025 | +0.018 | 3, 2, 2 |
| O 6 | 7.059 | 5.066 | −3.462 | 0.098 | −0.014 | 4, 3, 2 |
| O 7 | 6.732 | 7.644 | −4.111 | 0.921 | +0.807 | 3, 2, 2 |
| O 8 | 10.246 | 7.968 | −3.224 | 0.079 | −0.005 | 3, 3, 3 |
| O 9 | 4.433 | 7.672 | −2.886 | 0.134 | −0.095 | 3, 3, 4 |
| O 10 | 8.728 | 3.580 | −2.014 | 0.041 | −0.040 | 3, 3, 3 |
| O 11 | 2.914 | 3.400 | −1.806 | held |  | 3, 3, 3 |
| O 12 | 6.122 | 3.416 | −1.730 | held |  | 3, 3, 3 |
| O 13 | 6.107 | 6.165 | −1.558 | held |  | 4, 4, 4 |
| O 14 | 2.853 | 6.166 | −1.553 | held |  | 3, 3, 3 |
| O 15 | 8.729 | 5.836 | −1.357 | held |  | 3, 3, 3 |
| O 16 | 4.495 | 1.861 | −0.378 | held |  | 3, 3, 3 |
| O 17 | 1.833 | 1.573 | −0.163 | held |  | 3, 3, 3 |
| O 18 | 7.121 | 1.661 | −0.067 | held |  | 3, 3, 3 |
| O 19 | 1.847 | 4.323 | 0.067 | held |  | 3, 3, 3 |
| O 20 | 7.135 | 4.412 | 0.163 | held |  | 3, 3, 3 |
| O 21 | 4.473 | 4.123 | 0.378 | held |  | 3, 3, 3 |
| O 22 | 0.239 | 0.148 | 1.357 | held |  | 3, 3, 3 |
| O 23 | 9.121 | 8.918 | 1.553 | held |  | 3, 3, 3 |
| O 24 | 5.867 | 8.919 | 1.558 | held |  | 4, 4, 4 |
| O 25 | 2.846 | 2.568 | 1.730 | held |  | 3, 3, 3 |
| O 26 | 6.054 | 2.585 | 1.806 | held |  | 3, 3, 3 |
| O 27 | 8.714 | 2.404 | 2.014 | 0.041 | −0.040 | 3, 3, 3 |
| O 28 | 7.542 | 7.413 | 2.886 | 0.134 | −0.095 | 3, 3, 4 |
| O 29 | 10.202 | 7.116 | 3.224 | 0.079 | −0.005 | 3, 3, 3 |
| O 30 | 5.243 | 7.441 | 4.111 | 0.921 | +0.807 | 3, 2, 2 |
| O 31 | 1.909 | 0.918 | 3.462 | 0.098 | −0.014 | 4, 3, 2 |
| O 32 | 7.088 | 0.823 | 3.500 | 0.025 | +0.018 | 3, 2, 2 |
| O 33 | 4.476 | 0.494 | 3.800 | 0.123 | +0.122 | 3, 3, 3 |
| O 34 | 2.801 | 6.120 | 5.709 | 1.244 | +1.051 | 3, 2, 1 |
| O 35 | 8.739 | 5.267 | 4.865 | 0.333 | −0.007 | 3, 2, 3 |
| O 36 | 9.024 | 7.991 | 5.114 | 0.117 | +0.012 | 3, 2, 2 |
| As 37 | 10.501 | 8.572 | −4.899 | 0.470 | −0.121 | 6, 4, 4 |
| As 38 | 5.913 | 6.440 | −3.319 | 0.091 | −0.022 | 6, 5, 5 |
| As 39 | 3.023 | 6.526 | −3.346 | 0.053 | +0.028 | 6, 6, 6 |
| As 40 | 1.678 | 4.775 | −1.717 | held |  | 6, 6, 6 |
| As 41 | 7.300 | 4.785 | −1.694 | held |  | 6, 6, 6 |
| As 42 | 3.107 | 2.973 | −0.015 | held |  | 6, 6, 6 |
| As 43 | 5.862 | 3.011 | 0.015 | held |  | 6, 6, 6 |
| As 44 | 1.669 | 1.199 | 1.694 | held |  | 6, 6, 6 |
| As 45 | 7.291 | 1.209 | 1.717 | held |  | 6, 6, 6 |
| As 46 | 8.951 | 8.558 | 3.346 | 0.053 | +0.028 | 6, 6, 6 |
| As 47 | 6.061 | 8.644 | 3.319 | 0.091 | −0.022 | 6, 5, 5 |
| As 48 | 9.947 | 6.513 | 4.899 | 0.470 | −0.121 | 6, 4, 4 |
| Ag 49 | 2.475 | 0.322 | −4.468 | 2.042 | +1.083 | 3, 2, 4 |
| Ag 50 | 7.216 | 0.240 | −1.649 | held |  | 3, 3, 3 |
| Ag 51 | 10.226 | 5.744 | 1.649 | held |  | 3, 3, 3 |
| Ag 52 | 6.494 | 5.662 | 4.468 | 2.042 | +1.083 | 3, 2, 4 |
| Au 53 | 8.684 | 2.125 | −3.413 | 0.133 | −0.037 | 2, 2, 2 |
| Au 54 | 1.652 | 0.119 | −1.585 | held |  | 2, 2, 2 |
| Au 55 | 7.317 | 5.865 | 1.585 | held |  | 2, 2, 2 |
| Au 56 | 8.759 | 3.859 | 3.413 | 0.133 | −0.037 | 2, 2, 2 |
| Tl 57 | 4.484 | 2.816 | −3.713 | 1.352 | −0.775 | 7, 5, 4 |
| Tl 58 | 7.638 | 8.334 | −0.547 | held |  | 7, 7, 6 |
| Tl 59 | 4.336 | 6.750 | 0.547 | held |  | 7, 7, 6 |
| Tl 60 | 4.485 | 3.168 | 3.713 | 1.352 | −0.775 | 7, 5, 4 |

These are the cut slab's bonds that have an atom within 2 Å of the outermost ones, with the same pairs of atoms after relaxing.

| Bond | Count | Mean and range as cut (Å) | Relaxed (Å) |
| --- | --- | --- | --- |
| Ag–O | 2 | 2.130 (2.13) | 4.092 (4.09) |
| Ag–Tl | 2 | 2.984 (2.98) | 3.290 (3.29) |
| As–O | 16 | 1.836 (1.81 to 1.90) | 1.755 (1.60 to 1.86) |
| Au–O | 2 | 2.041 (2.04) | 2.023 (2.02) |
| Tl–O | 10 | 2.802 (2.64 to 2.84) | 3.286 (2.64 to 3.94) |

No surface stress is taken from this slab, since a held atom is under more than 0.5 eV/Å or has lost a neighbour.

By Tersoff and Hamann's rule, an STM's current follows the density of the states between the Fermi level and the bias, at the tip. The tip is set to follow the density that those states have on average 2.5 Å above the outermost atom, or 8 times their largest near 5 Å if that is more. From VASP's partial densities the program returned:

| States | Window on the slab's zero (eV) | Levels in it | Density followed (e/Å³) | Lowest and highest tip (Å) | Corrugation (Å) |
| --- | --- | --- | --- | --- | --- |
| filled | −3.24 to −2.73 | 15 | 1.00e−05 | −0.81 and 2.40 | 3.21 |
| empty | −0.40 to 0.11 | 10 | 1.50e−05 | 0.59 and 3.08 | 2.49 |

The tip is kept between −2.0 and 5 Å. An image that rests on few levels depends on the k-mesh. Narrow numerical spikes, at 1 grid point, were replaced by the median around them. A crystal with a gap would have to be doped, or be a thin film on a conductor, to be imaged.

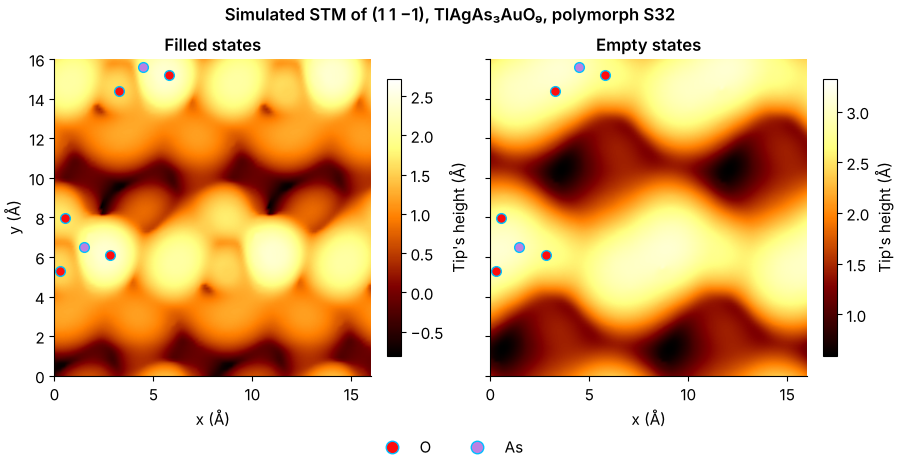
The (1 1 −1) slab's upper side in a simulated constant-current STM, from its filled and empty states within 0.5 eV of the gap. Heights are from the outermost atom, and the atoms within 1.2 Å of that are marked in the left half.

#### The (100) face

The slab has 60 atoms in 2 repeats of the crystal, and as cut is 13.3 Å thick between its outermost atoms, with 14.4 Å of vacuum. Its surface cell is 6.412 by 8.462 Å at 90.0°, with an area of 54.26 Å², and its k-mesh is 3×2×1. The cut breaks 4 As–O bonds and 2 Ag–Tl bonds in each surface cell. For speed the projectors are applied in real space, here and in the crystal's run. A symmetry turns one side into the other, so the slab has no dipole. The 20 atoms nearest the middle are held.

The crystal itself is calculated first, in a cell with the same surface vectors and a 3×2×3 mesh, so that errors of the mesh cancel. VASP printed:

```
  FREE ENERGIE OF THE ION-ELECTRON SYSTEM (eV)
  ---------------------------------------------------
  free  energy   TOTEN  =      -463.60480688 eV

  energy  without entropy=     -463.60480688  energy(sigma->0) =     -463.60480688

 POSITION                                       TOTAL-FORCE (eV/Angst)
 -----------------------------------------------------------------------------------
      1.03803      8.46150      3.97576        -0.006341      0.000000     -0.005873
      0.29273      6.87283      6.63764         0.004098      0.004802     -0.001868
      1.42087      1.62221      1.91329        -0.001238     -0.003365     -0.003102
      3.25901      8.46150      3.22215        -0.003793     -0.000000     -0.004997
      2.83358      6.87284      5.34418        -0.004098      0.004802      0.001868
      3.81149      1.63641      0.51804         0.004776     -0.004004      0.003066
      1.51024      4.23075      1.60400         0.003793     -0.000000      0.004997
      0.95776      2.59434      4.30811        -0.004776      0.004004     -0.003066
      0.29273     10.05017      6.63764         0.004098     -0.004802     -0.001868
      3.73122      4.23075      0.85039         0.006341     -0.000000      0.005873
      3.34838      2.60854      2.91286         0.001238      0.003365      0.003102
      2.83358     10.05018      5.34418        -0.004098     -0.004802      0.001868
      0.41392      4.23076      6.32113        -0.001231      0.000000     -0.000423
      1.42087      6.83929      1.91329        -0.001238      0.003365     -0.003102
      0.95776      5.86716      4.30811        -0.004776     -0.004004     -0.003066
      2.71239      4.23075      5.66070         0.001231      0.000000      0.000423
      3.81149      6.82510      0.51804         0.004776      0.004004      0.003066
      3.34838      5.85297      2.91286         0.001238     -0.003365      0.003102
      2.14025      9.89212      3.58351        -0.001646     -0.019686      0.013709
      2.14025      7.03089      3.58351        -0.001646      0.019686      0.013709
      2.62901      5.66136      1.24263         0.001646     -0.019686     -0.013709
      2.62901      2.80014      1.24263         0.001646      0.019686     -0.013709
      1.56315      5.61493      5.99091        -0.000000      0.000244     -0.000000
      1.56315     11.30808      5.99091         0.000000     -0.000244     -0.000000
      5.35373      8.46150      3.60644         0.007665      0.000000      0.006014
      5.82772      4.23075      1.21971        -0.007665     -0.000000     -0.006014
      4.76925      6.89396      5.99091         0.000000     -0.003442     -0.000000
      4.76925     10.02905      5.99091         0.000000      0.003442      0.000000
      5.05313      4.23076      4.10103        -0.002097      0.000000      0.008991
      6.12832      8.46150      0.72511         0.002097      0.000000     -0.008991
 -----------------------------------------------------------------------------------
    total drift:                               -0.000280     -0.000001      0.001144
```

Its 30 atoms have −463.6048 eV, or −15.45349 eV each, and its largest force is 0.024 eV/Å. Those leftover forces are taken off the slab's, and the work that they do is added back to its energy, so that only the face moves the atoms.

The slab's point 1:

```
       N       E                     dE             d eps       ncg     rms          rms(c)
DAV:   1    -0.921949600665E+03   -0.92195E+03   -0.12418E+01  3600   0.184E+01    0.521E+00
DAV:   2    -0.922143069929E+03   -0.19347E+00   -0.23003E+00  5104   0.670E+00    0.691E+00
DAV:   3    -0.922176076559E+03   -0.33007E-01   -0.13040E-01  5440   0.164E+00    0.773E+00
DAV:   4    -0.922112283087E+03    0.63793E-01   -0.19942E-01  4920   0.391E+00    0.185E+00
DAV:   5    -0.922116863327E+03   -0.45802E-02   -0.64566E-02  4648   0.815E-01    0.904E-01
DAV:   6    -0.922115414748E+03    0.14486E-02   -0.48561E-03  5328   0.403E-01    0.704E-01
DAV:   7    -0.922113742220E+03    0.16725E-02   -0.83450E-03  5112   0.737E-01    0.201E-01
DAV:   8    -0.922113877197E+03   -0.13498E-03   -0.20705E-03  4560   0.232E-01    0.137E-01
DAV:   9    -0.922114039141E+03   -0.16194E-03   -0.36400E-04  4584   0.127E-01    0.521E-02
DAV:  10    -0.922114140263E+03   -0.10112E-03   -0.13379E-04  3672   0.739E-02    0.227E-02
DAV:  11    -0.922114172772E+03   -0.32509E-04   -0.35112E-05  2368   0.742E-02    0.207E-02
DAV:  12    -0.922114215921E+03   -0.43150E-04   -0.25711E-05  2248   0.302E-02    0.165E-02
DAV:  13    -0.922114237214E+03   -0.21293E-04   -0.14041E-05  2184   0.245E-02    0.110E-02
DAV:  14    -0.922114264913E+03   -0.27699E-04   -0.84110E-06  2152   0.176E-02    0.615E-03
DAV:  15    -0.922114296798E+03   -0.31885E-04   -0.72578E-06  2128   0.175E-02    0.101E-02
DAV:  16    -0.922114324779E+03   -0.27981E-04   -0.93149E-06  2168   0.141E-02    0.117E-02
DAV:  17    -0.922114345318E+03   -0.20538E-04   -0.84965E-06  2168   0.157E-02    0.850E-03
DAV:  18    -0.922114355097E+03   -0.97791E-05   -0.12191E-05  2232   0.122E-02
   1 F= -.92211436E+03 E0= -.92211436E+03  d E =-.164695E-30

  FREE ENERGIE OF THE ION-ELECTRON SYSTEM (eV)
  ---------------------------------------------------
  free  energy   TOTEN  =      -922.11435510 eV

  energy  without entropy=     -922.11435510  energy(sigma->0) =     -922.11435510

 POSITION                                       TOTAL-FORCE (eV/Angst)
 -----------------------------------------------------------------------------------
      3.05541      2.40869      6.83408         0.009202      0.057895     -0.022712
      3.05541      6.05282      6.83408         0.009202     -0.057895     -0.022712
      3.55240      0.00000      7.80873         0.098112      0.000000      0.072061
      1.27530      0.00000      7.70326        -0.179357      0.000000     -0.046481
      0.99351      2.43570      8.59997        -0.032663      0.011295     -0.095574
      0.99351      6.02580      8.59997        -0.032663     -0.011295     -0.095574
      2.89266      6.85254      9.70682         0.028596      0.031814      0.015310
      2.89266      1.60897      9.70682         0.028596     -0.031814      0.015310
      2.68277      4.23075      9.90555         0.029559      0.000000     -0.068609
      0.37302      4.23075     10.54461         0.012178      0.000000     -0.026786
      0.31879      6.89318     10.93291        -0.007578     -0.017948     -0.041058
      0.31879      1.56833     10.93291        -0.007578      0.017948     -0.041058
      2.16855      5.86716     11.96085        -0.153250     -0.274878     -0.181753
      2.16855      2.59434     11.96085        -0.153250      0.274878     -0.181753
      2.08828      0.00000     12.29321         0.007295      0.000000      0.032156
      6.27950      0.00000     13.04681         0.057233      0.000000      0.013173
      6.19012      5.85297     13.35610        -0.006195      0.001332     -0.061987
      6.19012      2.60854     13.35610        -0.006195     -0.001332     -0.061987
      1.70544      6.83929     14.35568         0.006195     -0.001332      0.061987
      1.70544      1.62221     14.35568         0.006195      0.001332      0.061987
      1.61607      4.23075     14.66497        -0.057233      0.000000     -0.013173
      5.80728      4.23075     15.41858        -0.007295      0.000000     -0.032156
      5.72701      6.82510     15.75093         0.153250      0.274878      0.181753
      5.72701      1.63641     15.75093         0.153250     -0.274878      0.181753
      1.16457      2.66242     16.77887         0.007578     -0.017948      0.041058
      1.16457      5.79908     16.77887         0.007578      0.017948      0.041058
      1.11035      0.00000     17.16717        -0.012178      0.000000      0.026786
      5.21279      0.00000     17.80623        -0.029559      0.000000      0.068609
      5.00290      2.62178     18.00496        -0.028596      0.031814     -0.015310
      5.00290      5.83972     18.00496        -0.028596     -0.031814     -0.015310
      0.48986      1.79505     19.11182         0.032663     -0.011295      0.095574
      0.48986      6.66645     19.11182         0.032663      0.011295      0.095574
      0.20807      4.23075     20.00852         0.179357      0.000000      0.046481
      4.34316      4.23075     19.90305        -0.098112      0.000000     -0.072061
      4.84015      1.82206     20.87770        -0.009202     -0.057895      0.022712
      4.84015      6.63944     20.87770        -0.009202      0.057895      0.022712
      2.39729      1.43162      7.96405         0.037197      0.113170      0.028801
      2.39729      7.02989      7.96405         0.037197     -0.113170      0.028801
      1.53592      5.60794     10.27089        -0.013414     -0.001880      0.068904
      1.53592      2.85356     10.27089        -0.013414      0.001880      0.068904
      0.98606      1.43061     12.68545         0.193411     -0.042748      0.262327
      0.98606      7.03089     12.68545         0.193411      0.042748      0.262327
      0.49730      5.66136     15.02633        -0.193411     -0.042748     -0.262327
      0.49730      2.80014     15.02633        -0.193411      0.042748     -0.262327
      6.35964      1.37719     17.44089         0.013414     -0.001880     -0.068904
      6.35964      7.08431     17.44089         0.013414      0.001880     -0.068904
      5.49827      5.66237     19.74773        -0.037197      0.113170     -0.028801
      5.49827      2.79914     19.74773        -0.037197     -0.113170     -0.028801
      5.61473      0.00000      8.01054         0.013039      0.000000      0.059986
      4.18478      0.00000     12.66252        -0.049809      0.000000      0.080797
      3.71078      4.23075     15.04926         0.049809      0.000000     -0.080797
      2.28084      4.23075     19.70124        -0.013039      0.000000     -0.059986
      4.81165      6.87014     10.33645        -0.022748      0.059603     -0.038486
      4.81165      1.59136     10.33645        -0.022748     -0.059603     -0.038486
      3.08391      2.63939     17.37533         0.022748      0.059603      0.038486
      3.08391      5.82212     17.37533         0.022748     -0.059603      0.038486
      4.64887      4.23075      7.59322        -0.015400      0.000000      0.031985
      4.48538      4.23075     12.16793        -0.052720      0.000000     -0.126044
      3.41019      0.00000     15.54385         0.052720      0.000000      0.126044
      3.24669      0.00000     20.11856         0.015400      0.000000     -0.031985
 -----------------------------------------------------------------------------------
    total drift:                                0.000203      0.000000      0.002374
```

The slab's point 2, which is its lowest:

```
       N       E                     dE             d eps       ncg     rms          rms(c)
DAV:   1    -0.920327932070E+03   -0.92033E+03   -0.24528E+02  3716   0.431E+01    0.412E+00
DAV:   2    -0.921993449137E+03   -0.16655E+01   -0.15401E+01  4344   0.147E+01    0.110E+00
DAV:   3    -0.922127781113E+03   -0.13433E+00   -0.13265E+00  5320   0.360E+00    0.977E-01
DAV:   4    -0.922130454692E+03   -0.26736E-02   -0.74401E-02  5160   0.111E+00    0.841E-01
DAV:   5    -0.922125142922E+03    0.53118E-02   -0.13549E-02  4680   0.612E-01    0.464E-01
DAV:   6    -0.922127609772E+03   -0.24668E-02   -0.21776E-02  4392   0.572E-01    0.229E-01
DAV:   7    -0.922127026448E+03    0.58332E-03   -0.65981E-03  4464   0.453E-01    0.129E-01
DAV:   8    -0.922127117129E+03   -0.90681E-04   -0.15902E-03  4920   0.135E-01    0.770E-02
DAV:   9    -0.922127160535E+03   -0.43406E-04   -0.20011E-04  3576   0.658E-02    0.544E-02
DAV:  10    -0.922127265879E+03   -0.10534E-03   -0.47922E-04  3968   0.933E-02    0.213E-02
DAV:  11    -0.922127276032E+03   -0.10153E-04   -0.93745E-05  3496   0.480E-02
   1 F= -.92212728E+03 E0= -.92212728E+03  d E =-.382364E-31

  FREE ENERGIE OF THE ION-ELECTRON SYSTEM (eV)
  ---------------------------------------------------
  free  energy   TOTEN  =      -922.12727603 eV

  energy  without entropy=     -922.12727603  energy(sigma->0) =     -922.12727603

 POSITION                                       TOTAL-FORCE (eV/Angst)
 -----------------------------------------------------------------------------------
      3.07686      2.42021      6.84184         0.008117      0.004488     -0.006062
      3.07686      6.04129      6.84184         0.008117     -0.004488     -0.006062
      3.56631      0.00000      7.82783         0.003005      0.000000     -0.005377
      1.28400      0.00000      7.66739        -0.005887      0.000000     -0.016187
      0.99673      2.43368      8.58913        -0.004400      0.002874     -0.008374
      0.99673      6.02783      8.58913        -0.004400     -0.002874     -0.008374
      2.88949      6.85694      9.70864        -0.006823      0.006376      0.003077
      2.88949      1.60456      9.70864        -0.006823     -0.006376      0.003077
      2.68366      4.23075      9.89603         0.004563      0.000000     -0.004613
      0.37488      4.23075     10.53640        -0.003526      0.000000     -0.005998
      0.31722      6.89044     10.92938         0.002203      0.007138     -0.005967
      0.31722      1.57106     10.92938         0.002203     -0.007138     -0.005967
      2.16855      5.86716     11.96085        -0.176372     -0.284859     -0.215608
      2.16855      2.59434     11.96085        -0.176372      0.284859     -0.215608
      2.08828      0.00000     12.29321        -0.004842      0.000000      0.030260
      6.27950      0.00000     13.04681         0.058038      0.000000     -0.001137
      6.19012      5.85297     13.35610        -0.008085      0.001644     -0.065602
      6.19012      2.60854     13.35610        -0.008085     -0.001644     -0.065602
      1.70544      6.83929     14.35568         0.008085     -0.001644      0.065602
      1.70544      1.62221     14.35568         0.008085      0.001644      0.065602
      1.61607      4.23075     14.66497        -0.058038      0.000000      0.001137
      5.80728      4.23075     15.41858         0.004842      0.000000     -0.030260
      5.72701      6.82510     15.75093         0.176372      0.284859      0.215608
      5.72701      1.63641     15.75093         0.176372     -0.284859      0.215608
      1.16615      2.65969     16.78240        -0.002203      0.007138      0.005967
      1.16615      5.80181     16.78240        -0.002203     -0.007138      0.005967
      1.10849      0.00000     17.17538         0.003526      0.000000      0.005998
      5.21190      0.00000     17.81575        -0.004563      0.000000      0.004613
      5.00607      2.62619     18.00315         0.006823      0.006376     -0.003077
      5.00607      5.83532     18.00315         0.006823     -0.006376     -0.003077
      0.48663      1.79707     19.12265         0.004400     -0.002874      0.008374
      0.48663      6.66443     19.12265         0.004400      0.002874      0.008374
      0.19936      4.23075     20.04440         0.005887      0.000000      0.016187
      4.32925      4.23075     19.88395        -0.003005      0.000000      0.005377
      4.81870      1.81054     20.86994        -0.008117     -0.004488      0.006062
      4.81870      6.65097     20.86994        -0.008117      0.004488      0.006062
      2.40678      1.43508      7.95800        -0.028433     -0.035671      0.026653
      2.40678      7.02642      7.95800        -0.028433      0.035671      0.026653
      1.53656      5.60969     10.26709        -0.003845     -0.002676      0.004713
      1.53656      2.85182     10.26709        -0.003845      0.002676      0.004713
      0.98606      1.43061     12.68545         0.200840     -0.016484      0.222238
      0.98606      7.03089     12.68545         0.200840      0.016484      0.222238
      0.49730      5.66136     15.02633        -0.200840     -0.016484     -0.222238
      0.49730      2.80014     15.02633        -0.200840      0.016484     -0.222238
      6.35900      1.37893     17.44470         0.003845     -0.002676     -0.004713
      6.35900      7.08257     17.44470         0.003845      0.002676     -0.004713
      5.48878      5.66583     19.75378         0.028433     -0.035671     -0.026653
      5.48878      2.79567     19.75378         0.028433      0.035671     -0.026653
      5.63166      0.00000      8.03802         0.010477      0.000000     -0.007804
      4.18478      0.00000     12.66252        -0.054007      0.000000      0.088832
      3.71078      4.23075     15.04926         0.054007      0.000000     -0.088832
      2.26390      4.23075     19.67376        -0.010477      0.000000      0.007804
      4.80847      6.87799     10.33465         0.002182     -0.003314     -0.008061
      4.80847      1.58352     10.33465         0.002182      0.003314     -0.008061
      3.08709      2.64723     17.37713        -0.002182     -0.003314      0.008061
      3.08709      5.81427     17.37713        -0.002182      0.003314      0.008061
      4.65905      4.23075      7.65043         0.005694      0.000000      0.006101
      4.48538      4.23075     12.16793        -0.053552      0.000000     -0.137154
      3.41019      0.00000     15.54385         0.053552      0.000000      0.137154
      3.23651      0.00000     20.06135        -0.005694      0.000000     -0.006101
 -----------------------------------------------------------------------------------
    total drift:                                0.000477      0.000000      0.001904
```

For each point the relaxation's driver returned the following. Its force is the largest on a free atom, after the crystal's are taken off.

| Point | Energy (eV) | Work added back (eV) | Largest force (eV/Å) | Surface energy (J/m²) | Expected further fall (J/m²) | Electronic cycles |
| --- | --- | --- | --- | --- | --- | --- |
| 1 | −922.1144 | −0.0050 | 0.181 | 0.7516 | 0.0020 | 18 |
| 2 | −922.1273 | −0.0056 | 0.036 | 0.7496 | 0.0001 | 11 |

At the lowest point, γ = (E_slab + W − N e_crystal)/2A = (−922.1273 + (−0.0056) − 60 × (−15.45349))/(2 × 54.26) = 0.04678 eV/Å², or 0.750 J/m². PET-MAD gave 0.723. The largest force on a held atom is 0.40 eV/Å. The relaxation ends here, since the forces on free atoms are under 0.04 eV/Å.

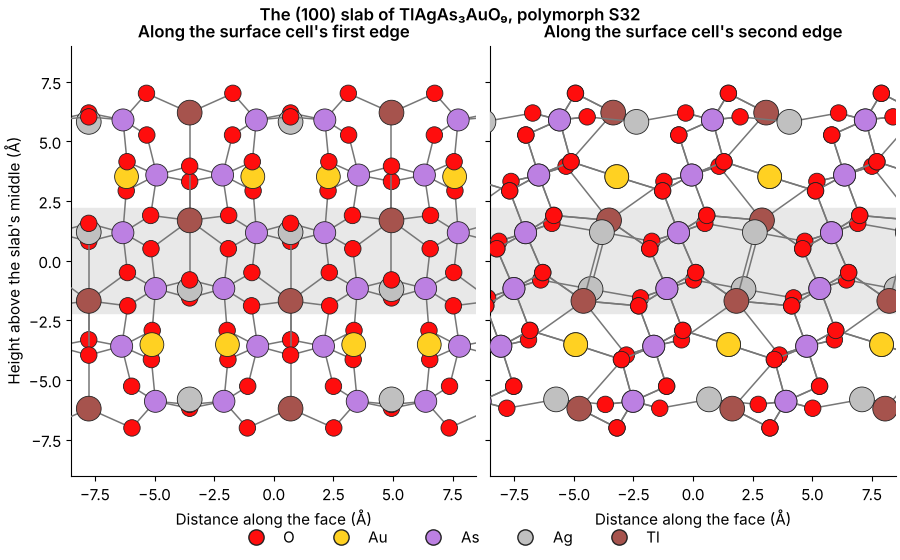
The (100) slab at its lowest point in DFT, seen edge on from two directions, with vacuum above and below. The grey band spans the atoms that were held where the crystal has them.

To test the thickness, the same cut is relaxed in PET-MAD with more repeats and a deeper skin of free atoms, in the cut's own symmetry. It returned:

| Atoms | Thickness (Å) | Energy (eV) | Crystal's energy per atom (eV) | γ (J/m²) |
| --- | --- | --- | --- | --- |
| 60 | 13.31 | −365.2456 | −6.169013 | 0.7228 |
| 90 | 20.47 | −550.3836 | −6.169013 | 0.7128 |
| 120 | 27.62 | −735.4619 | −6.169013 | 0.7116 |

Once relaxed it has O outermost. The atom that moved most is Tl 57, by 0.84 Å. The atoms are numbered in the order of VASP's output. In the table x and y lie in the face and z is the height above the slab's middle, all in Å. The move is from the atom's place in the crystal, and a positive outward move is away from the middle. Neighbours are counted out to the bonds' cutoffs.

| Atom | x | y | z | Move | Outward | Neighbours in the crystal, as cut and relaxed |
| --- | --- | --- | --- | --- | --- | --- |
| O 1 | 3.077 | 2.420 | −7.014 | 0.487 | +0.358 | 3, 2, 2 |
| O 2 | 3.077 | 6.041 | −7.014 | 0.487 | +0.358 | 3, 2, 2 |
| O 3 | 3.566 | 0.000 | −6.028 | 0.443 | −0.319 | 3, 3, 3 |
| O 4 | 1.284 | 0.000 | −6.189 | 0.644 | +0.596 | 3, 3, 3 |
| O 5 | 0.997 | 2.434 | −5.267 | 0.165 | +0.006 | 3, 3, 2 |
| O 6 | 0.997 | 6.028 | −5.267 | 0.165 | +0.006 | 3, 3, 2 |
| O 7 | 2.889 | 6.857 | −4.147 | 0.097 | −0.077 | 3, 3, 3 |
| O 8 | 2.889 | 1.605 | −4.147 | 0.097 | −0.077 | 3, 3, 3 |
| O 9 | 2.684 | 4.231 | −3.960 | 0.059 | +0.052 | 4, 4, 4 |
| O 10 | 0.375 | 4.231 | −3.319 | 0.082 | +0.072 | 4, 4, 3 |
| O 11 | 0.317 | 6.890 | −2.927 | 0.031 | −0.005 | 3, 3, 3 |
| O 12 | 0.317 | 1.571 | −2.927 | 0.031 | −0.005 | 3, 3, 3 |
| O 13 | 2.169 | 5.867 | −1.895 | held |  | 3, 3, 3 |
| O 14 | 2.169 | 2.594 | −1.895 | held |  | 3, 3, 3 |
| O 15 | 2.088 | 0.000 | −1.563 | held |  | 3, 3, 3 |
| O 16 | 6.279 | 0.000 | −0.809 | held |  | 3, 3, 3 |
| O 17 | 6.190 | 5.853 | −0.500 | held |  | 3, 3, 3 |
| O 18 | 6.190 | 2.609 | −0.500 | held |  | 3, 3, 3 |
| O 19 | 1.705 | 6.839 | 0.500 | held |  | 3, 3, 3 |
| O 20 | 1.705 | 1.622 | 0.500 | held |  | 3, 3, 3 |
| O 21 | 1.616 | 4.231 | 0.809 | held |  | 3, 3, 3 |
| O 22 | 5.807 | 4.231 | 1.563 | held |  | 3, 3, 3 |
| O 23 | 5.727 | 6.825 | 1.895 | held |  | 3, 3, 3 |
| O 24 | 5.727 | 1.636 | 1.895 | held |  | 3, 3, 3 |
| O 25 | 1.166 | 2.660 | 2.927 | 0.031 | −0.005 | 3, 3, 3 |
| O 26 | 1.166 | 5.802 | 2.927 | 0.031 | −0.005 | 3, 3, 3 |
| O 27 | 1.108 | 0.000 | 3.319 | 0.082 | +0.072 | 4, 4, 3 |
| O 28 | 5.212 | 0.000 | 3.960 | 0.059 | +0.052 | 4, 4, 4 |
| O 29 | 5.006 | 2.626 | 4.147 | 0.097 | −0.077 | 3, 3, 3 |
| O 30 | 5.006 | 5.835 | 4.147 | 0.097 | −0.077 | 3, 3, 3 |
| O 31 | 0.487 | 1.797 | 5.267 | 0.165 | +0.006 | 3, 3, 2 |
| O 32 | 0.487 | 6.664 | 5.267 | 0.165 | +0.006 | 3, 3, 2 |
| O 33 | 0.199 | 4.231 | 6.189 | 0.644 | +0.596 | 3, 3, 3 |
| O 34 | 4.329 | 4.231 | 6.028 | 0.443 | −0.319 | 3, 3, 3 |
| O 35 | 4.819 | 1.811 | 7.014 | 0.487 | +0.358 | 3, 2, 2 |
| O 36 | 4.819 | 6.651 | 7.014 | 0.487 | +0.358 | 3, 2, 2 |
| As 37 | 2.407 | 1.435 | −5.898 | 0.281 | −0.087 | 6, 5, 5 |
| As 38 | 2.407 | 7.026 | −5.898 | 0.281 | −0.087 | 6, 5, 5 |
| As 39 | 1.537 | 5.610 | −3.589 | 0.029 | +0.011 | 6, 6, 6 |
| As 40 | 1.537 | 2.852 | −3.589 | 0.029 | +0.011 | 6, 6, 6 |
| As 41 | 0.986 | 1.431 | −1.170 | held |  | 6, 6, 6 |
| As 42 | 0.986 | 7.031 | −1.170 | held |  | 6, 6, 6 |
| As 43 | 0.497 | 5.661 | 1.170 | held |  | 6, 6, 6 |
| As 44 | 0.497 | 2.800 | 1.170 | held |  | 6, 6, 6 |
| As 45 | 6.359 | 1.379 | 3.589 | 0.029 | +0.011 | 6, 6, 6 |
| As 46 | 6.359 | 7.083 | 3.589 | 0.029 | +0.011 | 6, 6, 6 |
| As 47 | 5.489 | 5.666 | 5.898 | 0.281 | −0.087 | 6, 5, 5 |
| As 48 | 5.489 | 2.796 | 5.898 | 0.281 | −0.087 | 6, 5, 5 |
| Ag 49 | 5.632 | 0.000 | −5.818 | 0.313 | −0.144 | 3, 2, 2 |
| Ag 50 | 4.185 | 0.000 | −1.193 | held |  | 3, 3, 3 |
| Ag 51 | 3.711 | 4.231 | 1.193 | held |  | 3, 3, 3 |
| Ag 52 | 2.264 | 4.231 | 5.818 | 0.313 | −0.144 | 3, 2, 2 |
| Au 53 | 4.808 | 6.878 | −3.521 | 0.071 | −0.057 | 2, 2, 2 |
| Au 54 | 4.808 | 1.584 | −3.521 | 0.071 | −0.057 | 2, 2, 2 |
| Au 55 | 3.087 | 2.647 | 3.521 | 0.071 | −0.057 | 2, 2, 2 |
| Au 56 | 3.087 | 5.814 | 3.521 | 0.071 | −0.057 | 2, 2, 2 |
| Tl 57 | 4.659 | 4.231 | −6.205 | 0.836 | +0.738 | 7, 6, 3 |
| Tl 58 | 4.485 | 4.231 | −1.688 | held |  | 7, 7, 7 |
| Tl 59 | 3.410 | 0.000 | 1.688 | held |  | 7, 7, 7 |
| Tl 60 | 3.237 | 0.000 | 6.205 | 0.836 | +0.738 | 7, 6, 3 |

These are the cut slab's bonds that have an atom within 2 Å of the outermost ones, with the same pairs of atoms after relaxing.

| Bond | Count | Mean and range as cut (Å) | Relaxed (Å) |
| --- | --- | --- | --- |
| Ag–O | 4 | 2.129 (2.13) | 2.087 (2.08 to 2.10) |
| As–O | 24 | 1.838 (1.81 to 1.90) | 1.800 (1.63 to 1.85) |
| Tl–O | 12 | 2.769 (2.64 to 2.84) | 3.081 (2.54 to 3.59) |

The surface stress f is the face's pull on the crystal along it. VASP printed these stresses for the slab's lowest point and then for the crystal, where a negative one is tension. x and y are those of the coordinates above, in which the surface cell's edges are (6.412, 0.000) and (0.000, 8.462) Å.

```
  Direction    XX          YY          ZZ          XY          YZ          ZX
  in kB      10.70132    -6.20563    -1.19692     0.00000     0.00000     0.78584

  Direction    XX          YY          ZZ          XY          YZ          ZX
  in kB      -3.01893    -2.82276    -2.79303     0.00000     0.00000     0.26333
```

With the slab's cell of 1503.6 Å³, and the 776.5 Å³ that its atoms fill in the crystal, f = −0.01 (σ_slab V_slab − σ_crystal V_crystal)/2A in N/m. So f_xx = −0.01 × (10.701 × 1503.6 − (−3.019) × 776.5)/(2 × 54.26) = −1.70 N/m, and likewise f_yy = 0.66 and f_xy = 0.00. Its principal values are −1.70 and 0.66 N/m. A positive value means that the face would shrink, and each is the mean of the slab's two sides.

At point 1, one step from the lowest, the slab's stress was:

```
  Direction    XX          YY          ZZ          XY          YZ          ZX
  in kB      11.42964    -4.76567    -0.09116     0.00000     0.00000     1.27960
```

That step changes a principal value by at most 0.20 N/m.

The error bar of this face's principal stresses, in N/m, is 0.200 for the last step. It leaves out the mesh, the thickness and the held atoms.

By Tersoff and Hamann's rule, an STM's current follows the density of the states between the Fermi level and the bias, at the tip. The tip is set to follow the density that those states have on average 2.5 Å above the outermost atom, or 8 times their largest near 5 Å if that is more. From VASP's partial densities the program returned:

| States | Window on the slab's zero (eV) | Levels in it | Density followed (e/Å³) | Lowest and highest tip (Å) | Corrugation (Å) |
| --- | --- | --- | --- | --- | --- |
| filled | −1.89 to −1.38 | 9 | 6.65e−06 | −0.77 and 2.53 | at least 3.30 |
| empty | 0.57 to 1.08 | 5 | 7.96e−06 | 1.30 and 2.71 | 1.41 |

The tip is kept between −2.0 and 5 Å. An image that rests on few levels depends on the k-mesh. A crystal with a gap would have to be doped, or be a thin film on a conductor, to be imaged.

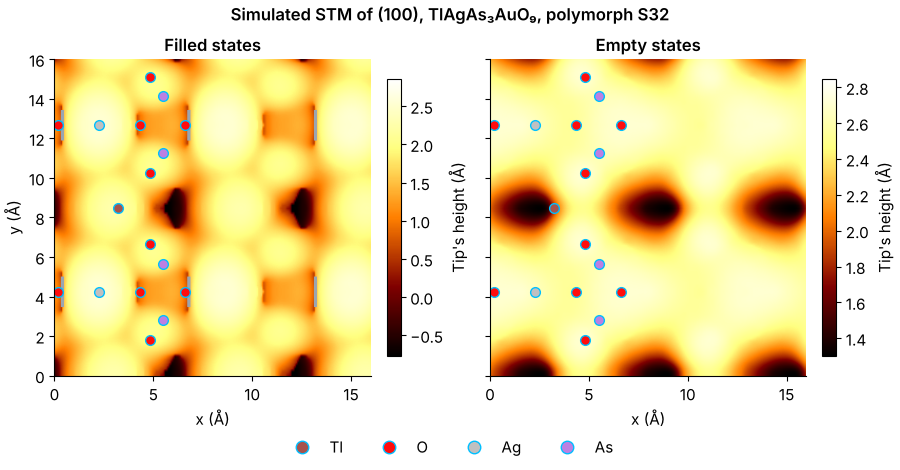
The (100) slab's upper side in a simulated constant-current STM, from its filled and empty states within 0.5 eV of the gap. Heights are from the outermost atom, and the atoms within 1.2 Å of that are marked in the left half. In the grey areas the tip came within 1.5 Å of an atom, or within 0.15 Å of its lowest allowed height, before it reached that current, and gaps of under about 1 Å between such areas are grey too.

#### The (110) face

The slab has 60 atoms in 2 repeats of the crystal, and as cut is 14.9 Å thick between its outermost atoms, with 14.4 Å of vacuum. Its surface cell is 6.412 by 8.474 Å at 78.8°, with an area of 53.30 Å², and its k-mesh is 3×2×1. The cut breaks 4 As–O bonds and 6 Tl–O bonds in each surface cell. For speed the projectors are applied in real space, here and in the crystal's run. A symmetry turns one side into the other, so the slab has no dipole. The 26 atoms nearest the middle are held.

The crystal itself is calculated first, in a cell with the same surface vectors and a 3×2×3 mesh, so that errors of the mesh cancel. VASP printed:

```
  FREE ENERGIE OF THE ION-ELECTRON SYSTEM (eV)
  ---------------------------------------------------
  free  energy   TOTEN  =      -463.60483107 eV

  energy  without entropy=     -463.60483107  energy(sigma->0) =     -463.60483107

 POSITION                                       TOTAL-FORCE (eV/Angst)
 -----------------------------------------------------------------------------------
      1.03803     -0.11854      4.18456        -0.004955      0.005038     -0.002979
      1.93567      5.09438      4.17178         0.002098      0.005780      0.002197
      1.42087      2.48245      4.53128        -0.001717      0.000364     -0.004129
      3.25901      0.53016      3.80102        -0.006209      0.004886     -0.002889
      4.47652      6.20780      3.51349        -0.002098     -0.000860      0.006123
      3.81149      3.69071      3.83340         0.003512     -0.003666     -0.002476
      1.51024      4.07628      6.61930         0.006209     -0.004886      0.002889
      0.95776      0.91574      6.58692        -0.003512      0.003666      0.002476
      0.29273     -1.60135      6.90683         0.002098      0.000860     -0.006123
      3.73122      4.72499      6.23576         0.004955     -0.005038      0.002979
      3.34838      2.12400      5.88904         0.001717     -0.000364      0.004129
      2.83358     -0.48794      6.24854        -0.002098     -0.005780     -0.002197
      2.05686      4.02218      1.73639        -0.001308      0.001785     -0.001056
      1.42087      0.83122      1.73848        -0.001717      0.003793      0.001671
      2.60070      6.58781      2.12050        -0.003512     -0.000403     -0.004405
      4.35534      4.59067      1.40027         0.001308     -0.001785      0.001056
      3.81149      2.02503      1.01616         0.003512      0.000403      0.004405
      3.34838     -0.53120      1.39818         0.001717     -0.003793     -0.001671
      2.14025      0.94720      5.21640         0.006593     -0.019875      0.002644
      2.14025     -0.50900      2.75346         0.006593     -0.011895      0.016140
      2.62901      0.80902      0.38320        -0.006593      0.011895     -0.016140
      2.62901      3.65924      5.20392        -0.006593      0.019875     -0.002644
      3.20610      5.01089      2.75983        -0.000000      0.005760      0.009743
      3.20610      3.60196      0.37683        -0.000000     -0.005760     -0.009743
      5.35373      0.19937      3.99660         0.008851     -0.010598      0.006266
      5.82772      4.40708      6.42372        -0.008851      0.010598     -0.006266
      6.41220      5.66184      3.86082         0.000000      0.000234      0.000396
      4.76925     -1.05540      6.55950         0.000000     -0.000234     -0.000396
      6.69607      5.93323      0.60649        -0.001375     -0.012108      0.007159
      6.12832      2.67961      2.53017         0.001375      0.012108     -0.007159
 -----------------------------------------------------------------------------------
    total drift:                               -0.001076      0.002297     -0.000339
```

Its 30 atoms have −463.6048 eV, or −15.45349 eV each, and its largest force is 0.021 eV/Å. Those leftover forces are taken off the slab's, and the work that they do is added back to its energy, so that only the face moves the atoms.

The slab's point 1:

```
       N       E                     dE             d eps       ncg     rms          rms(c)
DAV:   1    -0.921332796848E+03   -0.92133E+03   -0.12596E+01  3680   0.187E+01    0.542E+00
DAV:   2    -0.921520577953E+03   -0.18778E+00   -0.22630E+00  5016   0.713E+00    0.698E+00
DAV:   3    -0.921556568123E+03   -0.35990E-01   -0.14159E-01  5392   0.183E+00    0.790E+00
DAV:   4    -0.921492320314E+03    0.64248E-01   -0.22673E-01  4944   0.471E+00    0.152E+00
DAV:   5    -0.921496858277E+03   -0.45380E-02   -0.64851E-02  4464   0.970E-01    0.792E-01
DAV:   6    -0.921494969346E+03    0.18889E-02   -0.63274E-03  5224   0.478E-01    0.663E-01
DAV:   7    -0.921494173475E+03    0.79587E-03   -0.83518E-03  5280   0.714E-01    0.165E-01
DAV:   8    -0.921494300847E+03   -0.12737E-03   -0.19529E-03  4824   0.334E-01    0.158E-01
DAV:   9    -0.921494478085E+03   -0.17724E-03   -0.42794E-04  4512   0.266E-01    0.327E-02
DAV:  10    -0.921494545561E+03   -0.67476E-04   -0.19343E-04  4080   0.829E-02    0.241E-02
DAV:  11    -0.921494563521E+03   -0.17961E-04   -0.20057E-05  2192   0.423E-02
   1 F= -.92149456E+03 E0= -.92149456E+03  d E =-.998510E-40

  FREE ENERGIE OF THE ION-ELECTRON SYSTEM (eV)
  ---------------------------------------------------
  free  energy   TOTEN  =      -921.49456352 eV

  energy  without entropy=     -921.49456352  energy(sigma->0) =     -921.49456352

 POSITION                                       TOTAL-FORCE (eV/Angst)
 -----------------------------------------------------------------------------------
      2.01978      0.51475      7.27596        -0.019391      0.053988      0.017880
      2.61596      4.11167      7.28143        -0.008768     -0.030150      0.028640
      2.33035      6.64445      8.02490        -0.060348      0.016227      0.044004
      4.46877      6.19817      8.85480         0.160339     -0.050107      0.042687
      3.20966      0.42485      9.62727         0.012684     -0.021007     -0.011334
      3.79835      3.82110      9.64984         0.028657     -0.019381     -0.018074
      1.81297      5.07052      9.99344        -0.080534      0.053640      0.051143
      2.60184      8.23947     10.00144        -0.001676     -0.024442      0.040610
      1.43988      2.47565     10.28874         0.000357     -0.009142     -0.051277
      3.35820      2.12225     11.67432         0.003662     -0.010011     -0.025203
      3.73122      4.72499     12.03758        -0.148469      0.109561      0.120966
      4.47652      7.82488     12.05036        -0.199817     -0.040981      0.081288
      0.95776      0.91574     12.38874         0.072376      0.121812     -0.063891
      1.51024      4.07628     12.42112         0.077472     -0.161500     -0.049178
      1.93567      6.71147     12.70865         0.016958      0.006278     -0.025039
      3.81150      6.33145     14.10164         0.004238      0.012369      0.027948
      3.34838      3.77523     14.48366         0.001207     -0.014300      0.012499
      2.71239      0.58427     14.48575        -0.000727      0.000704      0.007517
      0.41392      0.01578     14.82187         0.000727     -0.000704     -0.007517
      1.42087      5.13764     14.82396        -0.001207      0.014300     -0.012499
      0.95776      2.58142     15.20598        -0.004238     -0.012369     -0.027948
      2.83358      2.20140     16.59897        -0.016958     -0.006278      0.025039
      3.25901      4.83659     16.88650        -0.077472      0.161500      0.049178
      3.81150      7.99713     16.91889        -0.072376     -0.121812      0.063891
      0.29273      1.08799     17.25726         0.199817      0.040981     -0.081288
      1.03803      4.18788     17.27005         0.148469     -0.109561     -0.120966
      1.41105      6.79061     17.63330        -0.003662      0.010011      0.025203
      3.32937      6.43721     19.01888        -0.000357      0.009142      0.051277
      2.16741      0.67340     19.30618         0.001676      0.024442     -0.040610
      2.95629      3.84234     19.31419         0.080534     -0.053640     -0.051143
      7.38310      5.09177     19.65778        -0.028657      0.019381      0.018074
      6.32884      0.17519     19.68035        -0.012684      0.021007      0.011334
      6.71268      2.71470     20.45283        -0.160339      0.050107     -0.042687
      2.43891      2.26841     21.28272         0.060348     -0.016227     -0.044004
      2.15329      4.80120     22.02619         0.008768      0.030150     -0.028640
      1.10653      0.08530     22.03166         0.019391     -0.053988     -0.017880
      3.58523      7.81654      8.55947        -0.000940      0.011228     -0.155599
      2.97123      5.05114      8.57646        -0.001237      0.004625     -0.130168
      2.63433      3.65314     11.00627        -0.022682      0.008717      0.083796
      2.14180      0.94829     11.01657         0.019421      0.045458      0.077205
      3.20610      7.90838     13.46231         0.024466     -0.059150      0.020428
      2.62901      5.11544     13.46868         0.049469      0.012165      0.021200
      2.14025      3.79742     15.83894        -0.049469     -0.012165     -0.021200
      1.56315      1.00449     15.84531        -0.024466      0.059150     -0.020428
      2.62745      7.96458     18.29106        -0.019421     -0.045458     -0.077205
      2.13493      5.25973     18.30135         0.022682     -0.008717     -0.083796
      1.79803      3.86173     20.73116         0.001237     -0.004625      0.130168
      1.18403      1.09633     20.74816         0.000940     -0.011228      0.155599
      5.28872      0.22352      9.81892         0.010531      0.025840      0.009353
      5.82772      4.40708     12.22554         0.022959      0.042534     -0.104149
      5.35373      4.50579     17.08208        -0.022959     -0.042534      0.104149
      4.24979      0.37653     19.48870        -0.010531     -0.025840     -0.009353
      6.30735      5.65984      9.59011        -0.032058      0.011105     -0.044433
      6.41220      7.25742     12.36132         0.013875     -0.049679      0.005474
      4.76925      1.65544     16.94630        -0.013875      0.049679     -0.005474
      4.87410      3.25303     19.71752         0.032058     -0.011105      0.044433
      0.63945      2.62528      7.54893         0.079169     -0.032618     -0.023157
      5.05313      1.92683     13.69197         0.022573     -0.009513      0.031220
      6.12832      6.98603     15.61565        -0.022573      0.009513     -0.031220
      4.12980      6.28759     21.75869        -0.079169      0.032618      0.023157
 -----------------------------------------------------------------------------------
    total drift:                               -0.000146      0.002186      0.001236
```

The slab's point 2, which is its lowest:

```
       N       E                     dE             d eps       ncg     rms          rms(c)
DAV:   1    -0.919845247532E+03   -0.91985E+03   -0.32565E+02  4048   0.453E+01    0.325E+00
DAV:   2    -0.921391619826E+03   -0.15464E+01   -0.13528E+01  4344   0.132E+01    0.118E+00
DAV:   3    -0.921501286585E+03   -0.10967E+00   -0.10760E+00  5312   0.356E+00    0.865E-01
DAV:   4    -0.921504376295E+03   -0.30897E-02   -0.62678E-02  5144   0.109E+00    0.682E-01
DAV:   5    -0.921503092904E+03    0.12834E-02   -0.79775E-03  5128   0.380E-01    0.515E-01
DAV:   6    -0.921504346812E+03   -0.12539E-02   -0.16842E-02  4328   0.632E-01    0.184E-01
DAV:   7    -0.921504823768E+03   -0.47696E-03   -0.47046E-03  4584   0.279E-01    0.149E-01
DAV:   8    -0.921504657943E+03    0.16583E-03   -0.61400E-04  4864   0.122E-01    0.106E-01
DAV:   9    -0.921504649204E+03    0.87391E-05   -0.19141E-04  3648   0.534E-02    0.722E-02
DAV:  10    -0.921504684317E+03   -0.35113E-04   -0.28413E-04  3944   0.765E-02    0.233E-02
DAV:  11    -0.921504753114E+03   -0.68798E-04   -0.81049E-05  3120   0.341E-02    0.122E-02
DAV:  12    -0.921504786311E+03   -0.33196E-04   -0.12983E-05  2192   0.216E-02    0.108E-02
DAV:  13    -0.921504857319E+03   -0.71008E-04   -0.12901E-05  2192   0.200E-02    0.671E-03
DAV:  14    -0.921504894464E+03   -0.37145E-04   -0.15018E-05  2272   0.197E-02    0.678E-03
DAV:  15    -0.921504932248E+03   -0.37784E-04   -0.13111E-05  2256   0.175E-02    0.581E-03
DAV:  16    -0.921504973956E+03   -0.41708E-04   -0.16261E-05  2272   0.185E-02    0.619E-03
DAV:  17    -0.921504984146E+03   -0.10190E-04   -0.13341E-05  2280   0.175E-02
   1 F= -.92150498E+03 E0= -.92150498E+03  d E =-.932027E-19

  FREE ENERGIE OF THE ION-ELECTRON SYSTEM (eV)
  ---------------------------------------------------
  free  energy   TOTEN  =      -921.50498415 eV

  energy  without entropy=     -921.50498415  energy(sigma->0) =     -921.50498415

 POSITION                                       TOTAL-FORCE (eV/Angst)
 -----------------------------------------------------------------------------------
      2.04114      0.51696      7.27035        -0.001011      0.003637     -0.002277
      2.64878      4.11433      7.27326        -0.001685     -0.001690     -0.002962
      2.34176      6.64771      8.02846        -0.004121     -0.000220     -0.004935
      4.49254      6.19717      8.83876         0.007455     -0.004270      0.001943
      3.22096      0.42086      9.62907         0.007484      0.003859     -0.011538
      3.80691      3.82288      9.65084         0.005173      0.000801     -0.002686
      1.82143      5.07536      9.99087        -0.005641      0.010371      0.001658
      2.61432      8.23623     10.00005        -0.009409      0.002116     -0.005680
      1.44775      2.47493     10.27940        -0.005563      0.001074     -0.006866
      3.36184      2.12331     11.67175         0.002384      0.000049      0.003127
      3.73122      4.72499     12.03758        -0.140669      0.119668      0.134905
      4.47652      7.82488     12.05036        -0.182679     -0.035242      0.089905
      0.95776      0.91574     12.38874         0.094020      0.146122     -0.104850
      1.51024      4.07628     12.42112         0.077460     -0.174974     -0.080767
      1.93567      6.71147     12.70865         0.018323      0.003455     -0.024731
      3.81150      6.33145     14.10164         0.004304      0.010106      0.027719
      3.34838      3.77523     14.48366        -0.000616     -0.013362      0.011779
      2.71239      0.58427     14.48575        -0.000345      0.001988      0.006837
      0.41392      0.01578     14.82187         0.000345     -0.001988     -0.006837
      1.42087      5.13764     14.82396         0.000616      0.013362     -0.011779
      0.95776      2.58142     15.20598        -0.004304     -0.010106     -0.027719
      2.83358      2.20140     16.59897        -0.018323     -0.003455      0.024731
      3.25901      4.83659     16.88650        -0.077460      0.174974      0.080767
      3.81150      7.99713     16.91889        -0.094020     -0.146122      0.104850
      0.29273      1.08799     17.25726         0.182679      0.035242     -0.089905
      1.03803      4.18788     17.27005         0.140669     -0.119668     -0.134905
      1.40742      6.78955     17.63588        -0.002384     -0.000049     -0.003127
      3.32150      6.43794     19.02822         0.005563     -0.001074      0.006866
      2.15494      0.67664     19.30758         0.009409     -0.002116      0.005680
      2.94782      3.83751     19.31676         0.005641     -0.010371     -0.001658
      7.37454      5.08999     19.65678        -0.005173     -0.000801      0.002686
      6.31755      0.17919     19.67855        -0.007484     -0.003859      0.011538
      6.68890      2.71569     20.46886        -0.007455      0.004270     -0.001943
      2.42749      2.26516     21.27916         0.004121      0.000220      0.004935
      2.12047      4.79854     22.03437         0.001685      0.001690      0.002962
      1.08517      0.08308     22.03728         0.001011     -0.003637      0.002277
      3.60181      7.81833      8.55347        -0.005164     -0.037984      0.035622
      2.98917      5.05318      8.57214        -0.001065      0.004766      0.003991
      2.63542      3.65548     11.00531        -0.006993      0.014657      0.003695
      2.14617      0.94990     11.01720         0.007897     -0.020009      0.010483
      3.20610      7.90838     13.46231         0.023556     -0.060285      0.014250
      2.62901      5.11544     13.46868         0.051680      0.021384      0.027523
      2.14025      3.79742     15.83894        -0.051680     -0.021384     -0.027523
      1.56315      1.00449     15.84531        -0.023556      0.060285     -0.014250
      2.62308      7.96296     18.29042        -0.007897      0.020009     -0.010483
      2.13383      5.25738     18.30231         0.006993     -0.014657     -0.003695
      1.78008      3.85969     20.73548         0.001065     -0.004766     -0.003991
      1.16745      1.09454     20.75416         0.005164      0.037984     -0.035622
      5.30273      0.24539      9.82575         0.013046     -0.000883      0.010978
      5.82772      4.40708     12.22554         0.025769      0.051155     -0.121138
      5.35373      4.50579     17.08208        -0.025769     -0.051155      0.121138
      4.23577      0.35466     19.48187        -0.013046      0.000883     -0.010978
      6.32249      5.66428      9.57777         0.001880      0.002305     -0.007808
      6.41220      7.25742     12.36132         0.015509     -0.046604     -0.006693
      4.76925      1.65544     16.94630        -0.015509      0.046604      0.006693
      4.85895      3.24859     19.72985        -0.001880     -0.002305      0.007808
      0.69083      2.61995      7.49815         0.004249     -0.005783      0.003633
      5.05313      1.92683     13.69197         0.026911     -0.009778      0.035170
      6.12832      6.98603     15.61565        -0.026911      0.009778     -0.035170
      4.07843      6.29292     21.80947        -0.004249      0.005783     -0.003633
 -----------------------------------------------------------------------------------
    total drift:                               -0.000125      0.002405      0.000887
```

For each point the relaxation's driver returned the following. Its force is the largest on a free atom, after the crystal's are taken off.

| Point | Energy (eV) | Work added back (eV) | Largest force (eV/Å) | Surface energy (J/m²) | Expected further fall (J/m²) | Electronic cycles |
| --- | --- | --- | --- | --- | --- | --- |
| 1 | −921.4946 | −0.0072 | 0.174 | 0.8578 | 0.0016 | 11 |
| 2 | −921.5050 | −0.0079 | 0.035 | 0.8562 | 0.0000 | 17 |

At the lowest point, γ = (E_slab + W − N e_crystal)/2A = (−921.5050 + (−0.0079) − 60 × (−15.45349))/(2 × 53.30) = 0.05344 eV/Å², or 0.856 J/m². PET-MAD gave 0.816. The largest force on a held atom is 0.23 eV/Å. The relaxation ends here, since the forces on free atoms are under 0.04 eV/Å.

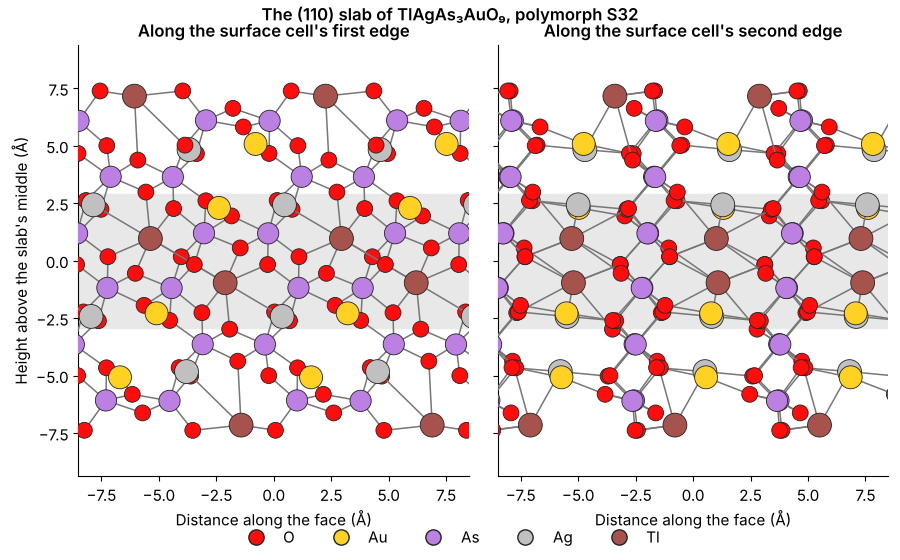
The (110) slab at its lowest point in DFT, seen edge on from two directions, with vacuum above and below. The grey band spans the atoms that were held where the crystal has them.

To test the thickness, the same cut is relaxed in PET-MAD with more repeats and a deeper skin of free atoms, in the cut's own symmetry. It returned:

| Atoms | Thickness (Å) | Energy (eV) | Crystal's energy per atom (eV) | γ (J/m²) |
| --- | --- | --- | --- | --- |
| 60 | 14.91 | −364.7104 | −6.168964 | 0.8157 |
| 90 | 22.19 | −549.8075 | −6.168964 | 0.8114 |
| 120 | 29.47 | −734.8803 | −6.168964 | 0.8109 |

Once relaxed it has O and Tl outermost. The atom that moved most is O 1, by 1.68 Å. The atoms are numbered in the order of VASP's output. In the table x and y lie in the face and z is the height above the slab's middle, all in Å. The move is from the atom's place in the crystal, and a positive outward move is away from the middle. Neighbours are counted out to the bonds' cutoffs.

| Atom | x | y | z | Move | Outward | Neighbours in the crystal, as cut and relaxed |
| --- | --- | --- | --- | --- | --- | --- |
| O 1 | 3.684 | 8.830 | −7.383 | 1.677 | −0.070 | 3, 1, 2 |
| O 2 | 2.649 | 4.114 | −7.381 | 0.655 | +0.265 | 4, 2, 2 |
| O 3 | 2.342 | 6.648 | −6.625 | 0.286 | −0.106 | 3, 2, 2 |
| O 4 | 4.493 | 6.197 | −5.815 | 0.477 | +0.477 | 3, 3, 3 |
| O 5 | 3.221 | 0.421 | −5.025 | 0.119 | −0.026 | 3, 3, 3 |
| O 6 | 3.807 | 3.823 | −5.003 | 0.133 | −0.016 | 3, 3, 2 |
| O 7 | 1.821 | 5.075 | −4.663 | 0.117 | −0.017 | 3, 3, 3 |
| O 8 | 2.614 | 8.236 | −4.654 | 0.080 | −0.014 | 3, 3, 3 |
| O 9 | 1.448 | 2.475 | −4.374 | 0.061 | +0.054 | 3, 3, 3 |
| O 10 | 3.362 | 2.123 | −2.982 | 0.023 | +0.019 | 3, 3, 3 |
| O 11 | 3.731 | 4.725 | −2.616 | held |  | 3, 3, 3 |
| O 12 | 4.477 | 7.825 | −2.603 | held |  | 3, 3, 3 |
| O 13 | 0.958 | 0.916 | −2.265 | held |  | 3, 3, 3 |
| O 14 | 1.510 | 4.076 | −2.233 | held |  | 3, 3, 3 |
| O 15 | 1.936 | 6.711 | −1.945 | held |  | 3, 3, 3 |
| O 16 | 3.812 | 6.331 | −0.552 | held |  | 3, 3, 3 |
| O 17 | 3.348 | 3.775 | −0.170 | held |  | 3, 3, 3 |
| O 18 | 2.712 | 0.584 | −0.168 | held |  | 4, 4, 4 |
| O 19 | 0.414 | 0.016 | 0.168 | held |  | 4, 4, 4 |
| O 20 | 1.421 | 5.138 | 0.170 | held |  | 3, 3, 3 |
| O 21 | 0.958 | 2.581 | 0.552 | held |  | 3, 3, 3 |
| O 22 | 2.834 | 2.201 | 1.945 | held |  | 3, 3, 3 |
| O 23 | 3.259 | 4.837 | 2.233 | held |  | 3, 3, 3 |
| O 24 | 3.812 | 7.997 | 2.265 | held |  | 3, 3, 3 |
| O 25 | 0.293 | 1.088 | 2.603 | held |  | 3, 3, 3 |
| O 26 | 1.038 | 4.188 | 2.616 | held |  | 3, 3, 3 |
| O 27 | 1.407 | 6.790 | 2.982 | 0.023 | +0.019 | 3, 3, 3 |
| O 28 | 3.321 | 6.438 | 4.374 | 0.061 | +0.054 | 3, 3, 3 |
| O 29 | 2.155 | 0.677 | 4.654 | 0.080 | −0.014 | 3, 3, 3 |
| O 30 | 2.948 | 3.838 | 4.663 | 0.117 | −0.017 | 3, 3, 3 |
| O 31 | 7.375 | 5.090 | 5.003 | 0.133 | −0.016 | 3, 3, 2 |
| O 32 | 6.318 | 0.179 | 5.025 | 0.119 | −0.026 | 3, 3, 3 |
| O 33 | 6.689 | 2.716 | 5.815 | 0.477 | +0.477 | 3, 3, 3 |
| O 34 | 2.427 | 2.265 | 6.625 | 0.286 | −0.106 | 3, 2, 2 |
| O 35 | 2.120 | 4.799 | 7.381 | 0.655 | +0.265 | 4, 2, 2 |
| O 36 | 7.497 | 0.083 | 7.383 | 1.677 | −0.070 | 3, 1, 2 |
| As 37 | 3.602 | 7.818 | −6.100 | 0.182 | +0.002 | 6, 5, 5 |
| As 38 | 2.989 | 5.053 | −6.082 | 0.221 | −0.010 | 6, 5, 5 |
| As 39 | 2.635 | 3.655 | −3.649 | 0.007 | 0.000 | 6, 6, 6 |
| As 40 | 2.146 | 0.950 | −3.637 | 0.007 | +0.001 | 6, 6, 6 |
| As 41 | 3.206 | 7.908 | −1.192 | held |  | 6, 6, 6 |
| As 42 | 2.629 | 5.115 | −1.185 | held |  | 6, 6, 6 |
| As 43 | 2.140 | 3.797 | 1.185 | held |  | 6, 6, 6 |
| As 44 | 1.563 | 1.004 | 1.191 | held |  | 6, 6, 6 |
| As 45 | 2.623 | 7.963 | 3.637 | 0.007 | +0.001 | 6, 6, 6 |
| As 46 | 2.134 | 5.257 | 3.648 | 0.007 | 0.000 | 6, 6, 6 |
| As 47 | 1.780 | 3.860 | 6.082 | 0.221 | −0.010 | 6, 5, 5 |
| As 48 | 1.167 | 1.095 | 6.100 | 0.182 | +0.002 | 6, 5, 5 |
| Ag 49 | 5.303 | 0.245 | −4.828 | 0.074 | −0.027 | 3, 3, 3 |
| Ag 50 | 5.828 | 4.407 | −2.428 | held |  | 3, 3, 3 |
| Ag 51 | 5.354 | 4.506 | 2.428 | held |  | 3, 3, 3 |
| Ag 52 | 4.236 | 0.355 | 4.828 | 0.074 | −0.027 | 3, 3, 3 |
| Au 53 | 6.322 | 5.664 | −5.076 | 0.124 | +0.085 | 2, 2, 2 |
| Au 54 | 6.412 | 7.257 | −2.292 | held |  | 2, 2, 2 |
| Au 55 | 4.769 | 1.655 | 2.292 | held |  | 2, 2, 2 |
| Au 56 | 4.859 | 3.249 | 5.076 | 0.124 | +0.085 | 2, 2, 2 |
| Tl 57 | 7.103 | 2.620 | −7.156 | 1.284 | +0.834 | 7, 4, 4 |
| Tl 58 | 5.053 | 1.927 | −0.962 | held |  | 7, 7, 7 |
| Tl 59 | 6.128 | 6.986 | 0.962 | held |  | 7, 7, 7 |
| Tl 60 | 4.078 | 6.293 | 7.156 | 1.284 | +0.834 | 7, 4, 4 |

These are the cut slab's bonds that have an atom within 2 Å of the outermost ones, with the same pairs of atoms after relaxing.

| Bond | Count | Mean and range as cut (Å) | Relaxed (Å) |
| --- | --- | --- | --- |
| Ag–Tl | 2 | 2.984 (2.98) | 3.781 (3.78) |
| As–O | 20 | 1.847 (1.81 to 1.90) | 1.802 (1.64 to 1.91) |
| Au–O | 2 | 2.041 (2.04) | 2.044 (2.04) |
| Tl–O | 6 | 2.764 (2.64 to 2.84) | 3.159 (2.47 to 4.12) |

The surface stress f is the face's pull on the crystal along it. VASP printed these stresses for the slab's lowest point and then for the crystal, where a negative one is tension. x and y are those of the coordinates above, in which the surface cell's edges are (6.412, 0.000) and (1.643, 8.313) Å.

```
  Direction    XX          YY          ZZ          XY          YZ          ZX
  in kB      -1.95050    -5.50714    -1.25395     1.50861    -0.02940     0.24380

  Direction    XX          YY          ZZ          XY          YZ          ZX
  in kB      -3.26287    -3.08527    -3.10409    -0.07951    -0.01711     0.04705
```

With the slab's cell of 1562.2 Å³, and the 776.5 Å³ that its atoms fill in the crystal, f = −0.01 (σ_slab V_slab − σ_crystal V_crystal)/2A in N/m. So f_xx = −0.01 × (−1.950 × 1562.2 − (−3.263) × 776.5)/(2 × 53.30) = 0.05 N/m, and likewise f_yy = 0.58 and f_xy = −0.23. Its principal values are −0.04 and 0.67 N/m. A positive value means that the face would shrink, and each is the mean of the slab's two sides.

At point 1, one step from the lowest, the slab's stress was:

```
  Direction    XX          YY          ZZ          XY          YZ          ZX
  in kB      -1.79848    -4.77951     0.18113     1.57514    -0.13117    -0.29781
```

That step changes a principal value by at most 0.09 N/m.

The error bar of this face's principal stresses, in N/m, is 0.088 for the last step. It leaves out the mesh, the thickness and the held atoms.

By Tersoff and Hamann's rule, an STM's current follows the density of the states between the Fermi level and the bias, at the tip. The tip is set to follow the density that those states have on average 2.5 Å above the outermost atom, or 8 times their largest near 5 Å if that is more. From VASP's partial densities the program returned:

| States | Window on the slab's zero (eV) | Levels in it | Density followed (e/Å³) | Lowest and highest tip (Å) | Corrugation (Å) |
| --- | --- | --- | --- | --- | --- |
| filled | −2.11 to −1.60 | 6 | 4.31e−06 | −0.15 and 3.19 | at least 3.34 |
| empty | 0.13 to 0.64 | 4 | 3.63e−06 | −0.36 and 2.85 | at least 3.21 |

The tip is kept between −2.0 and 5 Å. An image that rests on few levels depends on the k-mesh. A crystal with a gap would have to be doped, or be a thin film on a conductor, to be imaged.

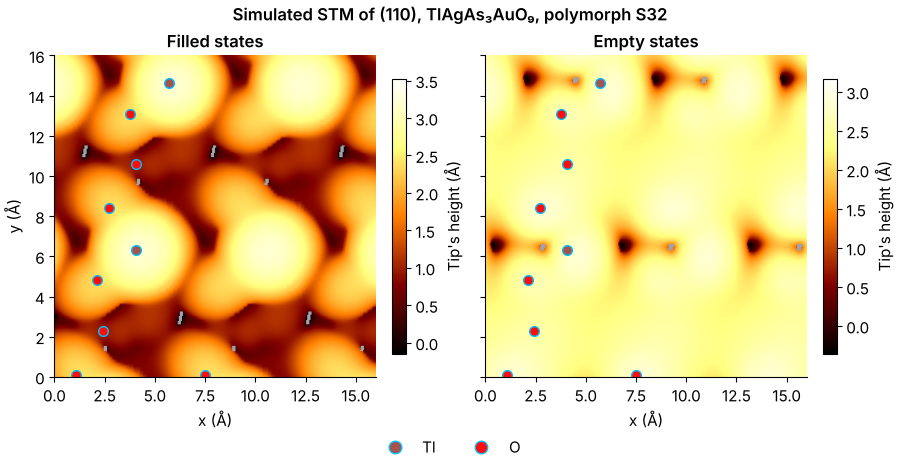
The (110) slab's upper side in a simulated constant-current STM, from its filled and empty states within 0.5 eV of the gap. Heights are from the outermost atom, and the atoms within 1.2 Å of that are marked in the left half. In the grey areas the tip came within 1.5 Å of an atom, or within 0.15 Å of its lowest allowed height, before it reached that current, and gaps of under about 1 Å between such areas are grey too.

### What the slabs give

| Face | DFT (J/m²) | PET-MAD (J/m²) | Ratio | 2γ in DFT (meV/Å²) |
| --- | --- | --- | --- | --- |
| (1 1 −1) | 0.739 | 0.710 | 1.04 | 92.3 |
| (100) | 0.750 | 0.723 | 1.04 | 93.6 |
| (110) | 0.856 | 0.816 | 1.05 | 106.9 |

The errors of (1 1 −1) in J/m² are 0.000 for further relaxation, 0.017 for the thickness and 0.000 for the mesh, which combine as √(0.000² + 0.017² + 0.000²) = 0.017. The errors of (100) in J/m² are 0.000 for further relaxation, 0.011 for the thickness and 0.000 for the mesh, which combine as √(0.000² + 0.011² + 0.000²) = 0.011. The errors of (110) in J/m² are 0.000 for further relaxation, 0.005 for the thickness and 0.000 for the mesh, which combine as √(0.000² + 0.005² + 0.000²) = 0.005. The mesh's was found on (1 1 −1), and is taken for every face. The error bars cover further relaxation, the thickness and the mesh. They don't cover the functional's own error.

The least work that parts the crystal along (1 1 −1) is that of making two faces, 2γ = 1.479 J/m². A real crack takes more.

### Result

Of the 3 faces calculated in r²SCAN+rVV10, the lowest is (1 1 −1) at 0.74 ± 0.02 J/m², with O outermost. Its cut breaks 2 Ag–O bonds, 6 As–O bonds and 4 Tl–O bonds in each surface cell. Making two such faces takes 2γ = 1.48 J/m², or 92 meV/Å². Next come (100) at 0.75 ± 0.01 and (110) at 0.86 ± 0.01 J/m². Within the error bars (1 1 −1) ties with (100). PET-MAD gives 0.71, 0.72 and 0.82 for these. The error bars cover further relaxation, the thickness and the mesh. They don't cover the functional's own error. In PET-MAD the 11 faces run from 0.71 to 0.92 J/m².

By PET-MAD's energies the equilibrium crystal has the most area on (1 1 −1) (33% of its area), (110) (16%) and (100) (14%), with a mean of 0.77 J/m².

### Limits

The faces are clean, in vacuum and at 0 K, and have the crystal's own composition. A rearrangement that one shake missed, a reconstruction in a larger cell, another termination or adsorbed molecules could lower them. In PET-MAD an atom moves over 2 Å on (2 0 −1), (201) and (001), which may be a reaction. DFT didn't check that, and the ranking depends on it. Spin–orbit coupling is left out, though it is strong in Au and Tl.

Further known sources of error: the slab's atoms that were held still.

## Band edges against the vacuum of TlAgAs₃AuO₉, polymorph S32

### Set-up

The slabs are cut from polymorph S32, as DFT relaxed it. The slabs are those of the surface energies, with the same indices.

A crystal's levels have no zero of their own, so a slab ties them to the vacuum. A thin slab's own levels are moved by its faces and by confinement, so the crystal's edges are carried into it instead, by the potential at the cores of the atoms in its middle. The ionisation energy runs from the valence top to the vacuum, and the electron affinity from the conduction bottom. Both depend on the face, through its dipole.

### The crystal

In r²SCAN+rVV10 on a 4×3×3 mesh, VASP printed the potential at each atom's core, and the levels at the k-points of the two edges:

```
 average (electrostatic) potential at core
       1-120.8161       2-121.0592       3-120.3756       4-120.8084       5-121.0591
       6-120.4385       7-120.8084       8-120.4385       9-121.0591      10-120.8161
      11-120.3756      12-121.0592      13-120.3788      14-120.3757      15-120.4386
      16-120.3788      17-120.4386      18-120.3757      19 -39.7671      20 -39.7672
      21 -39.7672      22 -39.7671      23 -39.7464      24 -39.7464      25 -94.7374
      26 -94.7374      27 -95.3928      28 -95.3928      29 -53.8112      30 -53.8112

 k-point    14 :       0.5000    0.3333    0.3333
  band No.  band energies     occupation 
    150       2.6231      2.00000
    151       3.2077      2.00000
    152       3.6555      2.00000
    153       6.6673      0.00000
    154       6.8018      0.00000
    155       6.8730      0.00000

 k-point     1 :       0.0000    0.0000    0.0000
  band No.  band energies     occupation 
    150       2.5559      2.00000
    151       2.6208      2.00000
    152       2.8402      2.00000
    153       5.2800      0.00000
    154       6.5506      0.00000
    155       6.6132      0.00000
```

The highest filled level is 3.655 eV and the lowest empty one 5.280, on the crystal's own zero. The band structure of this state, which has more k-points and is given with its DFT results, found its top 0.000 eV above the mesh's, so at 3.655 eV, and a gap of 1.624.

### The (1 1 −1) face

The slab has 60 atoms in 2 repeats of the crystal, and as cut is 10.2 Å thick. No thicker one was run in DFT.

This is VASP's electrostatic energy of an electron, averaged over planes, on the slab's own zero. Each pair is a height above the slab's middle in Å and the energy in eV.

```
−11.80 4.202; −11.30 4.202; −10.80 4.202; −10.30 4.202; −9.80 4.203; −9.30 4.203; −8.80 4.204; −8.30 4.204; −7.80 4.203; −7.30 4.195; −6.80 4.142; −6.30 3.811; −5.80 2.086; −5.30 0.125; −4.80 −1.798; −4.30 −3.519; −3.80 −6.918; −3.30 −7.018; −2.80 −4.026; −2.30 −3.707; −1.80 −9.070; −1.30 −7.727; −0.80 −3.350; −0.30 −6.287; 0.20 −6.893; 0.70 −3.527; 1.20 −6.496; 1.70 −9.622; 2.20 −4.764; 2.70 −3.353; 3.20 −6.570; 3.70 −7.328; 4.20 −4.280; 4.70 −1.985; 5.20 −0.355; 5.70 1.669; 6.20 3.594; 6.70 4.113; 7.20 4.191; 7.70 4.203; 8.20 4.204; 8.70 4.204; 9.20 4.203; 9.70 4.203; 10.20 4.202; 10.70 4.202; 11.20 4.202; 11.70 4.202
```

The vacuum level, read 1.5 Å from the cell's edge, is 4.202 eV. It changes by 0.000 eV over the next 0.7 Å inward.

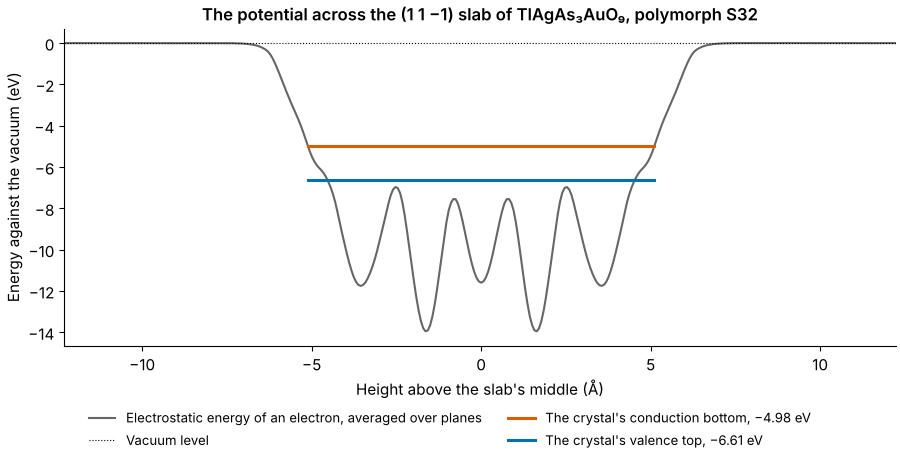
The potential across the (1 1 −1) slab in r²SCAN+rVV10, with the crystal's band edges placed on it.

VASP printed the potential at each atom's core, and the levels at the k-points of the slab's highest filled one and its lowest empty one:

```
 average (electrostatic) potential at core
       1-126.5655       2-126.7110       3-125.2305       4-126.9408       5-126.2274
       6-126.1288       7-125.6504       8-127.1270       9-126.9831      10-126.9841
      11-126.3408      12-126.7407      13-126.8626      14-126.3911      15-126.4441
      16-126.4731      17-127.1105      18-126.7321      19-126.7322      20-127.1105
      21-126.4731      22-126.4441      23-126.3911      24-126.8626      25-126.7407
      26-126.3408      27-126.9841      28-126.9831      29-127.1271      30-125.6504
      31-126.1288      32-126.2274      33-126.9408      34-125.2305      35-126.7111
      36-126.5655      37 -45.1870      38 -45.4883      39 -45.9081      40 -45.6609
      41 -45.8192      42 -45.7957      43 -45.7957      44 -45.8193      45 -45.6610
      46 -45.9081      47 -45.4882      48 -45.1870      49-100.1825      50-100.8463
      51-100.8463      52-100.1825      53-100.9843      54-101.4051      55-101.4051
      56-100.9843      57 -60.3942      58 -60.0981      59 -60.0981      60 -60.3942

 k-point     4 :       0.3333    0.5000    0.0000
  band No.  band energies     occupation 
    302      -3.1235      2.00000
    303      -3.0241      2.00000
    304      -2.7391      2.00000
    305      -0.3442      0.00000
    306      -0.1853      0.00000
    307       0.1665      0.00000

 k-point     3 :       0.0000    0.5000    0.0000
  band No.  band energies     occupation 
    302      -3.1976      2.00000
    303      -3.0950      2.00000
    304      -2.9018      2.00000
    305      -0.3895      0.00000
    306      -0.3738      0.00000
    307      -0.0684      0.00000
```

The potential at each atom's core, in eV, is compared with that at the same site of the crystal. The atoms marked as inner give the shift between the two zeros, and the others show how far the face's influence reaches.

| Atom | Height (Å) | In the slab | In the crystal | Shift | Inner |
| --- | --- | --- | --- | --- | --- |
| O 3 | −5.71 | −125.231 | −120.376 | −4.855 |  |
| O 1 | −5.11 | −126.566 | −120.816 | −5.749 |  |
| As 37 | −4.90 | −45.187 | −39.767 | −5.420 |  |
| O 2 | −4.86 | −126.711 | −121.059 | −5.652 |  |
| Ag 49 | −4.47 | −100.183 | −94.737 | −5.445 |  |
| O 7 | −4.11 | −125.650 | −120.439 | −5.212 |  |
| O 4 | −3.80 | −126.941 | −120.439 | −6.502 |  |
| Tl 57 | −3.71 | −60.394 | −53.811 | −6.583 |  |
| O 5 | −3.50 | −126.227 | −120.376 | −5.852 |  |
| O 6 | −3.46 | −126.129 | −120.379 | −5.750 |  |
| Au 53 | −3.41 | −100.984 | −95.393 | −5.592 |  |
| As 39 | −3.35 | −45.908 | −39.767 | −6.141 |  |
| As 38 | −3.32 | −45.488 | −39.746 | −5.742 |  |
| O 8 | −3.22 | −127.127 | −120.808 | −6.319 |  |
| O 9 | −2.89 | −126.983 | −121.059 | −5.924 |  |
| O 10 | −2.01 | −126.984 | −121.059 | −5.925 |  |
| O 11 | −1.81 | −126.341 | −120.808 | −5.532 | yes |
| O 12 | −1.73 | −126.741 | −120.439 | −6.302 | yes |
| As 40 | −1.72 | −45.661 | −39.767 | −5.894 | yes |
| As 41 | −1.69 | −45.819 | −39.746 | −6.073 | yes |
| Ag 50 | −1.65 | −100.846 | −94.737 | −6.109 | yes |
| Au 54 | −1.58 | −101.405 | −95.393 | −6.012 | yes |
| O 13 | −1.56 | −126.863 | −120.379 | −6.484 | yes |
| O 14 | −1.55 | −126.391 | −120.376 | −6.015 | yes |
| O 15 | −1.36 | −126.444 | −120.439 | −6.006 | yes |
| Tl 58 | −0.55 | −60.098 | −53.811 | −6.287 | yes |
| O 16 | −0.38 | −126.473 | −120.376 | −6.097 | yes |
| O 17 | −0.16 | −127.111 | −121.059 | −6.051 | yes |
| O 18 | −0.07 | −126.732 | −120.816 | −5.916 | yes |
| As 42 | −0.01 | −45.796 | −39.767 | −6.028 | yes |
| As 43 | 0.01 | −45.796 | −39.767 | −6.028 | yes |
| O 19 | 0.07 | −126.732 | −120.816 | −5.916 | yes |
| O 20 | 0.16 | −127.111 | −121.059 | −6.051 | yes |
| O 21 | 0.38 | −126.473 | −120.376 | −6.097 | yes |
| Tl 59 | 0.55 | −60.098 | −53.811 | −6.287 | yes |
| O 22 | 1.36 | −126.444 | −120.439 | −6.006 | yes |
| O 23 | 1.55 | −126.391 | −120.376 | −6.015 | yes |
| O 24 | 1.56 | −126.863 | −120.379 | −6.484 | yes |
| Au 55 | 1.58 | −101.405 | −95.393 | −6.012 | yes |
| Ag 51 | 1.65 | −100.846 | −94.737 | −6.109 | yes |
| As 44 | 1.69 | −45.819 | −39.746 | −6.073 | yes |
| As 45 | 1.72 | −45.661 | −39.767 | −5.894 | yes |
| O 25 | 1.73 | −126.741 | −120.439 | −6.302 | yes |
| O 26 | 1.81 | −126.341 | −120.808 | −5.532 | yes |
| O 27 | 2.01 | −126.984 | −121.059 | −5.925 |  |
| O 28 | 2.89 | −126.983 | −121.059 | −5.924 |  |
| O 29 | 3.22 | −127.127 | −120.808 | −6.319 |  |
| As 47 | 3.32 | −45.488 | −39.746 | −5.742 |  |
| As 46 | 3.35 | −45.908 | −39.767 | −6.141 |  |
| Au 56 | 3.41 | −100.984 | −95.393 | −5.592 |  |
| O 31 | 3.46 | −126.129 | −120.379 | −5.750 |  |
| O 32 | 3.50 | −126.227 | −120.376 | −5.852 |  |
| Tl 60 | 3.71 | −60.394 | −53.811 | −6.583 |  |
| O 33 | 3.80 | −126.941 | −120.439 | −6.502 |  |
| O 30 | 4.11 | −125.650 | −120.439 | −5.212 |  |
| Ag 52 | 4.47 | −100.183 | −94.737 | −5.445 |  |
| O 35 | 4.86 | −126.711 | −121.059 | −5.652 |  |
| As 48 | 4.90 | −45.187 | −39.767 | −5.420 |  |
| O 36 | 5.11 | −126.566 | −120.816 | −5.749 |  |
| O 34 | 5.71 | −125.231 | −120.376 | −4.855 |  |

The 28 inner atoms' mean shift is −6.058 eV, with a scatter of 0.212.

So the crystal's valence top lies at 3.655 + (−6.058) = −2.403 eV on the slab's zero. The ionisation energy is 4.202 − (−2.403) = 6.605 eV. The electron affinity is that less the gap, 6.605 − 1.624 = 4.981 eV.

To test the mesh, the slab's starting geometry is run on 3×2×1 and on 4×3×1. The cores' potentials and the planar averages, on each in turn:

```
 average (electrostatic) potential at core
       1-126.5964       2-126.7655       3-125.2345       4-126.9127       5-126.2105
       6-126.1010       7-125.6672       8-127.1691       9-126.9983      10-126.9446
      11-126.3119      12-126.7101      13-126.8541      14-126.3773      15-126.4203
      16-126.4444      17-127.0817      18-126.7059      19-126.7059      20-127.0817
      21-126.4444      22-126.4204      23-126.3773      24-126.8541      25-126.7101
      26-126.3120      27-126.9447      28-126.9983      29-127.1691      30-125.6672
      31-126.1010      32-126.2105      33-126.9127      34-125.2345      35-126.7655
      36-126.5964      37 -45.2174      38 -45.4773      39 -45.9118      40 -45.6390
      41 -45.7906      42 -45.7672      43 -45.7671      44 -45.7907      45 -45.6391
      46 -45.9118      47 -45.4772      48 -45.2174      49-100.0741      50-100.8259
      51-100.8259      52-100.0741      53-100.9192      54-101.3537      55-101.3537
      56-100.9192      57 -60.2681      58 -60.0822      59 -60.0822      60 -60.2681

−10.80 4.184; −9.30 4.182; −7.80 4.177; −6.30 3.793; −4.80 −1.952; −3.30 −6.912; −1.80 −9.050; −0.30 −6.261; 1.20 −6.471; 2.70 −3.315; 4.20 −3.985; 5.70 1.556; 7.20 4.163; 8.70 4.181; 10.20 4.183

 average (electrostatic) potential at core
       1-126.5967       2-126.7659       3-125.2347       4-126.9135       5-126.2109
       6-126.1017       7-125.6680       8-127.1695       9-126.9989      10-126.9450
      11-126.3125      12-126.7107      13-126.8547      14-126.3777      15-126.4209
      16-126.4454      17-127.0822      18-126.7063      19-126.7063      20-127.0822
      21-126.4454      22-126.4209      23-126.3777      24-126.8547      25-126.7108
      26-126.3125      27-126.9450      28-126.9989      29-127.1696      30-125.6680
      31-126.1017      32-126.2109      33-126.9135      34-125.2347      35-126.7659
      36-126.5968      37 -45.2177      38 -45.4779      39 -45.9123      40 -45.6396
      41 -45.7913      42 -45.7677      43 -45.7677      44 -45.7914      45 -45.6397
      46 -45.9123      47 -45.4778      48 -45.2178      49-100.0744      50-100.8267
      51-100.8267      52-100.0744      53-100.9197      54-101.3543      55-101.3543
      56-100.9197      57 -60.2686      58 -60.0830      59 -60.0830      60 -60.2686

−10.80 4.184; −9.30 4.182; −7.80 4.177; −6.30 3.793; −4.80 −1.952; −3.30 −6.912; −1.80 −9.050; −0.30 −6.261; 1.20 −6.472; 2.70 −3.315; 4.20 −3.985; 5.70 1.556; 7.20 4.163; 8.70 4.181; 10.20 4.184
```

The vacuum level less the inner cores' mean is 4.184 − (−100.883) = 105.067 eV on the first, and 4.184 − (−100.884) = 105.068 on the second.

At each point of the relaxation the driver returned the mean vacuum level and the held cores' mean potential, in eV.

| Point | Vacuum | Cores | Difference |
| --- | --- | --- | --- |
| 1 | 4.184 | −100.883 | 105.067 |
| 2 | 4.202 | −100.909 | 105.111 |

For both energies the error in eV is 0.212 for the inner cores' scatter, 0.044 for the last step of the relaxation and 0.001 for the mesh, which combine as √(0.212² + 0.044² + 0.001²) = 0.217. The slab's highest filled level lies 0.34 eV below the crystal's valence top. Within the atoms' spheres it is 31% Au d, 23% O p and 20% Ag d, with 21% on the 47% of the atoms that lie within 2.5 Å of the outermost. The slab's lowest empty level lies 0.39 eV above the crystal's conduction bottom. Within the atoms' spheres it is 27% O p, 14% Au d and 10% O s, with 69% on the 47% of the atoms that lie within 2.5 Å of the outermost.

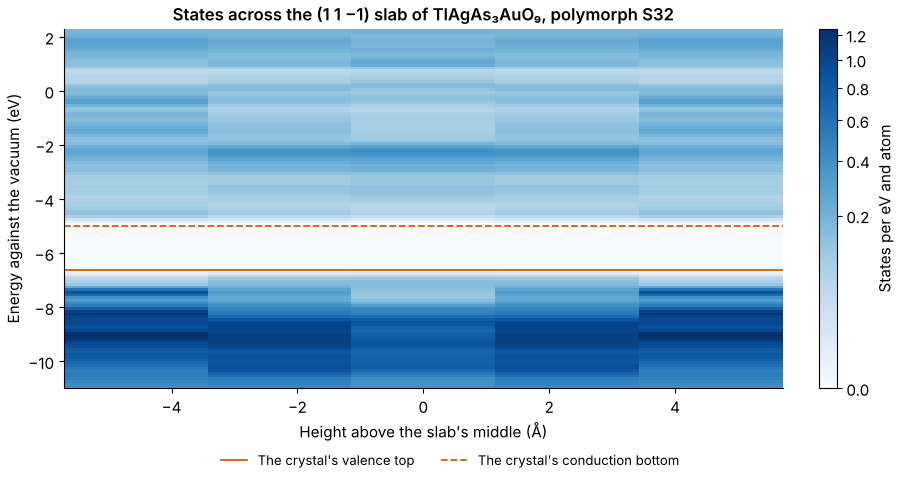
The density of states in slices across the (1 1 −1) slab in r²SCAN+rVV10, counting only what lies within the atoms' spheres, with each atom shared between its two nearest slices. It comes from a 3×2×1 mesh with each level broadened by a Gaussian of 0.1 eV, so edges are blurred and a wide band can show false dips. The colour scale is stretched at its low end, so that faint states show.

These are the states per eV and atom near the edges, by slices of height in Å, for the upper half of the slab. Energies are in eV from the crystal's valence top.

| Energy | −1.1 to 1.1 | 1.1 to 3.4 | 3.4 to 5.7 |
| --- | --- | --- | --- |
| −2.34 | 0.735 | 1.043 | 1.202 |
| −2.14 | 0.744 | 1.036 | 0.903 |
| −1.94 | 0.852 | 0.993 | 1.000 |
| −1.74 | 0.637 | 0.671 | 1.040 |
| −1.54 | 0.478 | 0.517 | 1.060 |
| −1.34 | 0.323 | 0.395 | 0.520 |
| −1.14 | 0.152 | 0.259 | 0.322 |
| −0.94 | 0.112 | 0.279 | 0.683 |
| −0.74 | 0.139 | 0.279 | 0.593 |
| −0.54 | 0.158 | 0.166 | 0.112 |
| −0.34 | 0.125 | 0.118 | 0.057 |
| −0.14 | 0.010 | 0.009 | 0.004 |
| 0.06 | 0.000 | 0.000 | 0.000 |
| 0.26 | 0.000 | 0.000 | 0.000 |
| 0.46 | 0.000 | 0.000 | 0.000 |
| 0.66 | 0.000 | 0.000 | 0.000 |
| 0.86 | 0.000 | 0.000 | 0.000 |
| 1.06 | 0.000 | 0.000 | 0.000 |
| 1.26 | 0.000 | 0.000 | 0.000 |
| 1.46 | 0.000 | 0.000 | 0.000 |
| 1.66 | 0.000 | 0.000 | 0.000 |
| 1.86 | 0.008 | 0.014 | 0.020 |
| 2.06 | 0.067 | 0.103 | 0.137 |
| 2.26 | 0.054 | 0.075 | 0.100 |
| 2.46 | 0.071 | 0.075 | 0.085 |
| 2.66 | 0.104 | 0.086 | 0.069 |
| 2.86 | 0.135 | 0.120 | 0.096 |
| 3.06 | 0.138 | 0.129 | 0.099 |
| 3.26 | 0.121 | 0.100 | 0.092 |
| 3.46 | 0.116 | 0.109 | 0.092 |
| 3.66 | 0.203 | 0.192 | 0.149 |
| 3.86 | 0.207 | 0.182 | 0.140 |
| 4.06 | 0.287 | 0.271 | 0.194 |

### The (100) face

The slab has 60 atoms in 2 repeats of the crystal, and as cut is 13.3 Å thick. No thicker one was run in DFT.

This is VASP's electrostatic energy of an electron, averaged over planes, on the slab's own zero. Each pair is a height above the slab's middle in Å and the energy in eV.

```
−13.36 5.290; −12.86 5.290; −12.36 5.290; −11.86 5.289; −11.36 5.289; −10.86 5.289; −10.36 5.289; −9.86 5.289; −9.36 5.288; −8.86 5.279; −8.36 5.223; −7.86 4.868; −7.36 2.396; −6.86 −1.443; −6.36 −5.422; −5.86 −6.648; −5.36 −5.603; −4.86 0.032; −4.36 −3.732; −3.86 −8.884; −3.36 −8.837; −2.86 −5.563; −2.36 −0.738; −1.86 −6.401; −1.36 −6.263; −0.86 −6.159; −0.36 −2.595; 0.14 0.076; 0.64 −5.892; 1.14 −5.621; 1.64 −7.515; 2.14 −2.589; 2.64 −2.282; 3.14 −8.791; 3.64 −8.467; 4.14 −7.382; 4.64 0.349; 5.14 −3.498; 5.64 −6.152; 6.14 −7.017; 6.64 −2.509; 7.14 0.261; 7.64 4.394; 8.14 5.145; 8.64 5.267; 9.14 5.286; 9.64 5.289; 10.14 5.289; 10.64 5.289; 11.14 5.289; 11.64 5.289; 12.14 5.289; 12.64 5.290; 13.14 5.290
```

The vacuum level, read 1.5 Å from the cell's edge, is 5.290 eV. It changes by 0.001 eV over the next 0.7 Å inward.

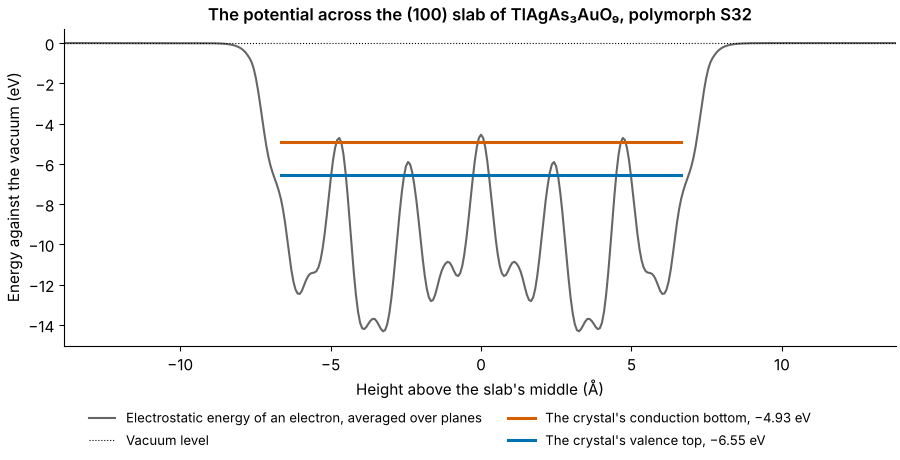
The potential across the (100) slab in r²SCAN+rVV10, with the crystal's band edges placed on it.

VASP printed the potential at each atom's core, and the levels at the k-points of the slab's highest filled one and its lowest empty one:

```
 average (electrostatic) potential at core
       1-124.2327       2-124.2327       3-125.5421       4-126.4575       5-125.2773
       6-125.2773       7-126.4027       8-126.4027       9-125.4372      10-125.4643
      11-126.1966      12-126.1966      13-125.3308      14-125.3308      15-125.7320
      16-125.7336      17-125.3210      18-125.3210      19-125.3210      20-125.3210
      21-125.7336      22-125.7320      23-125.3308      24-125.3308      25-126.1965
      26-126.1965      27-125.4643      28-125.4372      29-126.4027      30-126.4027
      31-125.2772      32-125.2772      33-126.4575      34-125.5421      35-124.2327
      36-124.2327      37 -44.4732      38 -44.4732      39 -44.7985      40 -44.7985
      41 -44.7107      42 -44.7107      43 -44.7107      44 -44.7107      45 -44.7985
      46 -44.7985      47 -44.4732      48 -44.4732      49 -99.2740      50 -99.6097
      51 -99.6096      52 -99.2740      53-100.2600      54-100.2600      55-100.2600
      56-100.2600      57 -58.6538      58 -58.7061      59 -58.7061      60 -58.6537

 k-point     2 :       0.3333    0.0000    0.0000
  band No.  band energies     occupation 
    302      -1.9304      2.00000
    303      -1.7498      2.00000
    304      -1.3912      2.00000
    305       0.8895      0.00000
    306       1.1605      0.00000
    307       1.7354      0.00000

 k-point     1 :       0.0000    0.0000    0.0000
  band No.  band energies     occupation 
    302      -2.2403      2.00000
    303      -2.0781      2.00000
    304      -1.7596      2.00000
    305       0.5770      0.00000
    306       0.8035      0.00000
    307       1.4310      0.00000
```

The potential at each atom's core, in eV, is compared with that at the same site of the crystal. The atoms marked as inner give the shift between the two zeros, and the others show how far the face's influence reaches.

| Atom | Height (Å) | In the slab | In the crystal | Shift | Inner |
| --- | --- | --- | --- | --- | --- |
| O 1 | −7.01 | −124.233 | −120.376 | −3.857 |  |
| O 2 | −7.01 | −124.233 | −120.376 | −3.857 |  |
| Tl 57 | −6.21 | −58.654 | −53.811 | −4.843 |  |
| O 4 | −6.19 | −126.457 | −120.816 | −5.641 |  |
| O 3 | −6.03 | −125.542 | −120.808 | −4.734 |  |
| As 37 | −5.90 | −44.473 | −39.767 | −4.706 |  |
| As 38 | −5.90 | −44.473 | −39.767 | −4.706 |  |
| Ag 49 | −5.82 | −99.274 | −94.737 | −4.537 |  |
| O 5 | −5.27 | −125.277 | −120.439 | −4.839 |  |
| O 6 | −5.27 | −125.277 | −120.439 | −4.839 |  |
| O 7 | −4.15 | −126.403 | −121.059 | −5.344 |  |
| O 8 | −4.15 | −126.403 | −121.059 | −5.343 |  |
| O 9 | −3.96 | −125.437 | −120.379 | −5.058 |  |
| As 39 | −3.59 | −44.798 | −39.746 | −5.052 |  |
| As 40 | −3.59 | −44.798 | −39.746 | −5.052 |  |
| Au 53 | −3.52 | −100.260 | −95.393 | −4.867 |  |
| Au 54 | −3.52 | −100.260 | −95.393 | −4.867 |  |
| O 10 | −3.32 | −125.464 | −120.379 | −5.085 |  |
| O 11 | −2.93 | −126.197 | −121.059 | −5.137 |  |
| O 12 | −2.93 | −126.197 | −121.059 | −5.138 |  |
| O 13 | −1.90 | −125.331 | −120.439 | −4.892 | yes |
| O 14 | −1.90 | −125.331 | −120.439 | −4.892 | yes |
| Tl 58 | −1.69 | −58.706 | −53.811 | −4.895 | yes |
| O 15 | −1.56 | −125.732 | −120.816 | −4.916 | yes |
| Ag 50 | −1.19 | −99.610 | −94.737 | −4.872 | yes |
| As 41 | −1.17 | −44.711 | −39.767 | −4.944 | yes |
| As 42 | −1.17 | −44.711 | −39.767 | −4.944 | yes |
| O 16 | −0.81 | −125.734 | −120.808 | −4.925 | yes |
| O 17 | −0.50 | −125.321 | −120.376 | −4.945 | yes |
| O 18 | −0.50 | −125.321 | −120.376 | −4.945 | yes |
| O 19 | 0.50 | −125.321 | −120.376 | −4.945 | yes |
| O 20 | 0.50 | −125.321 | −120.376 | −4.945 | yes |
| O 21 | 0.81 | −125.734 | −120.808 | −4.925 | yes |
| As 43 | 1.17 | −44.711 | −39.767 | −4.944 | yes |
| As 44 | 1.17 | −44.711 | −39.767 | −4.944 | yes |
| Ag 51 | 1.19 | −99.610 | −94.737 | −4.872 | yes |
| O 22 | 1.56 | −125.732 | −120.816 | −4.916 | yes |
| Tl 59 | 1.69 | −58.706 | −53.811 | −4.895 | yes |
| O 23 | 1.90 | −125.331 | −120.439 | −4.892 | yes |
| O 24 | 1.90 | −125.331 | −120.439 | −4.892 | yes |
| O 25 | 2.93 | −126.197 | −121.059 | −5.137 |  |
| O 26 | 2.93 | −126.197 | −121.059 | −5.137 |  |
| O 27 | 3.32 | −125.464 | −120.379 | −5.085 |  |
| Au 55 | 3.52 | −100.260 | −95.393 | −4.867 |  |
| Au 56 | 3.52 | −100.260 | −95.393 | −4.867 |  |
| As 45 | 3.59 | −44.798 | −39.746 | −5.052 |  |
| As 46 | 3.59 | −44.798 | −39.746 | −5.052 |  |
| O 28 | 3.96 | −125.437 | −120.379 | −5.058 |  |
| O 29 | 4.15 | −126.403 | −121.059 | −5.343 |  |
| O 30 | 4.15 | −126.403 | −121.059 | −5.344 |  |
| O 31 | 5.27 | −125.277 | −120.439 | −4.839 |  |
| O 32 | 5.27 | −125.277 | −120.439 | −4.839 |  |
| Ag 52 | 5.82 | −99.274 | −94.737 | −4.537 |  |
| As 47 | 5.90 | −44.473 | −39.767 | −4.706 |  |
| As 48 | 5.90 | −44.473 | −39.767 | −4.706 |  |
| O 34 | 6.03 | −125.542 | −120.808 | −4.734 |  |
| O 33 | 6.19 | −126.457 | −120.816 | −5.641 |  |
| Tl 60 | 6.21 | −58.654 | −53.811 | −4.843 |  |
| O 35 | 7.01 | −124.233 | −120.376 | −3.857 |  |
| O 36 | 7.01 | −124.233 | −120.376 | −3.857 |  |

The 20 inner atoms' mean shift is −4.917 eV, with a scatter of 0.026.

So the crystal's valence top lies at 3.655 + (−4.917) = −1.262 eV on the slab's zero. The ionisation energy is 5.290 − (−1.262) = 6.552 eV. The electron affinity is that less the gap, 6.552 − 1.624 = 4.928 eV.

At each point of the relaxation the driver returned the mean vacuum level and the held cores' mean potential, in eV.

| Point | Vacuum | Cores | Difference |
| --- | --- | --- | --- |
| 1 | 5.268 | −100.014 | 105.282 |
| 2 | 5.290 | −100.051 | 105.341 |

For both energies the error in eV is 0.026 for the inner cores' scatter, 0.059 for the last step of the relaxation and 0.001 for the mesh, which combine as √(0.026² + 0.059² + 0.001²) = 0.064, with the mesh's taken from (1 1 −1). The slab's highest filled level lies 0.13 eV below the crystal's valence top. Within the atoms' spheres it is 36% Ag d, 29% O p and 14% Tl s, with 30% on the 33% of the atoms that lie within 2.5 Å of the outermost. The slab's lowest empty level lies 0.21 eV above the crystal's conduction bottom. Within the atoms' spheres it is 30% O p, 16% As s and 15% O s, with 27% on the 33% of the atoms that lie within 2.5 Å of the outermost.

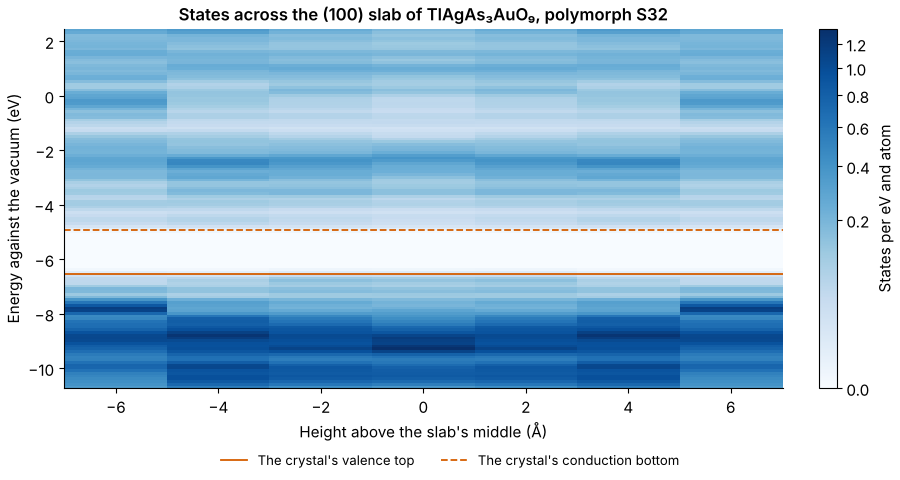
The density of states in slices across the (100) slab in r²SCAN+rVV10, counting only what lies within the atoms' spheres, with each atom shared between its two nearest slices. It comes from a 3×2×1 mesh with each level broadened by a Gaussian of 0.1 eV, so edges are blurred and a wide band can show false dips. The colour scale is stretched at its low end, so that faint states show.

These are the states per eV and atom near the edges, by slices of height in Å, for the upper half of the slab. Energies are in eV from the crystal's valence top.

| Energy | −1.0 to 1.0 | 1.0 to 3.0 | 3.0 to 5.0 | 5.0 to 7.0 |
| --- | --- | --- | --- | --- |
| −2.33 | 1.176 | 1.023 | 1.171 | 1.062 |
| −2.13 | 0.897 | 0.936 | 1.137 | 0.939 |
| −1.93 | 0.713 | 0.855 | 0.875 | 0.684 |
| −1.73 | 0.496 | 0.621 | 0.817 | 0.634 |
| −1.53 | 0.382 | 0.474 | 0.606 | 0.463 |
| −1.33 | 0.287 | 0.256 | 0.291 | 1.103 |
| −1.13 | 0.198 | 0.224 | 0.304 | 0.879 |
| −0.93 | 0.178 | 0.197 | 0.229 | 0.384 |
| −0.73 | 0.119 | 0.114 | 0.086 | 0.120 |
| −0.53 | 0.142 | 0.157 | 0.143 | 0.192 |
| −0.33 | 0.104 | 0.119 | 0.077 | 0.054 |
| −0.13 | 0.099 | 0.107 | 0.059 | 0.049 |
| 0.07 | 0.007 | 0.007 | 0.004 | 0.005 |
| 0.27 | 0.000 | 0.000 | 0.000 | 0.000 |
| 0.47 | 0.000 | 0.000 | 0.000 | 0.000 |
| 0.67 | 0.000 | 0.000 | 0.000 | 0.000 |
| 0.87 | 0.000 | 0.000 | 0.000 | 0.000 |
| 1.07 | 0.000 | 0.000 | 0.000 | 0.000 |
| 1.27 | 0.000 | 0.000 | 0.000 | 0.000 |
| 1.47 | 0.000 | 0.000 | 0.000 | 0.000 |
| 1.67 | 0.004 | 0.005 | 0.006 | 0.004 |
| 1.87 | 0.029 | 0.041 | 0.055 | 0.040 |
| 2.07 | 0.040 | 0.053 | 0.069 | 0.054 |
| 2.27 | 0.024 | 0.030 | 0.036 | 0.031 |
| 2.47 | 0.061 | 0.069 | 0.076 | 0.083 |
| 2.67 | 0.074 | 0.093 | 0.111 | 0.102 |
| 2.87 | 0.085 | 0.114 | 0.110 | 0.066 |
| 3.07 | 0.152 | 0.193 | 0.189 | 0.117 |
| 3.27 | 0.117 | 0.144 | 0.131 | 0.076 |
| 3.47 | 0.108 | 0.161 | 0.205 | 0.139 |
| 3.67 | 0.201 | 0.243 | 0.265 | 0.192 |
| 3.87 | 0.239 | 0.272 | 0.288 | 0.213 |
| 4.07 | 0.285 | 0.368 | 0.486 | 0.278 |

### The (110) face

The slab has 60 atoms in 2 repeats of the crystal, and as cut is 14.9 Å thick. No thicker one was run in DFT.

This is VASP's electrostatic energy of an electron, averaged over planes, on the slab's own zero. Each pair is a height above the slab's middle in Å and the energy in eV.

```
−14.15 5.087; −13.65 5.087; −13.15 5.086; −12.65 5.085; −12.15 5.085; −11.65 5.083; −11.15 5.082; −10.65 5.081; −10.15 5.079; −9.65 5.073; −9.15 5.049; −8.65 4.920; −8.15 4.189; −7.65 0.781; −7.15 −1.308; −6.65 −2.916; −6.15 −2.365; −5.65 −4.438; −5.15 −7.141; −4.65 −8.401; −4.15 −3.615; −3.65 −0.762; −3.15 −3.687; −2.65 −8.318; −2.15 −9.104; −1.65 −5.115; −1.15 −2.707; −0.65 −4.251; −0.15 −4.825; 0.35 −4.675; 0.85 −3.602; 1.35 −3.066; 1.85 −6.916; 2.35 −9.753; 2.85 −6.736; 3.35 −2.051; 3.85 −1.212; 4.35 −5.742; 4.85 −9.035; 5.35 −5.767; 5.85 −3.633; 6.35 −2.621; 6.85 −1.964; 7.35 −1.302; 7.85 2.645; 8.35 4.628; 8.85 4.996; 9.35 5.063; 9.85 5.076; 10.35 5.080; 10.85 5.081; 11.35 5.083; 11.85 5.084; 12.35 5.085; 12.85 5.086; 13.35 5.086; 13.85 5.087; 14.35 5.087
```

The vacuum level, read 1.5 Å from the cell's edge, is 5.086 eV. It changes by 0.001 eV over the next 0.7 Å inward.

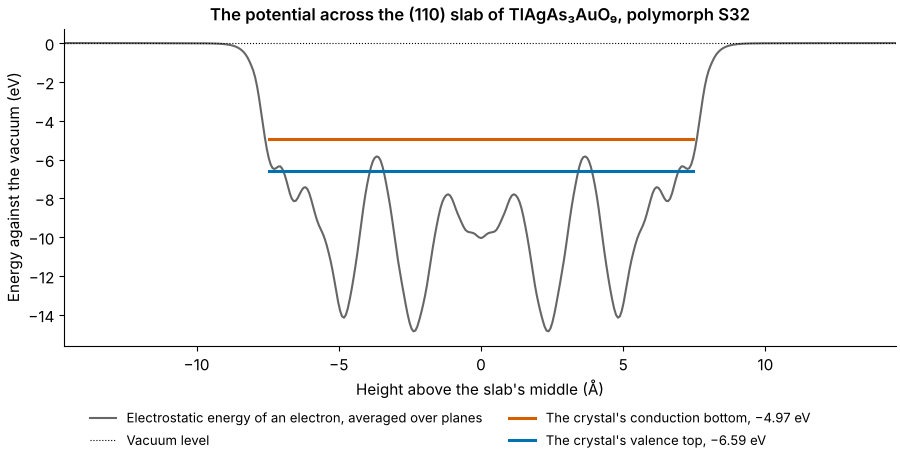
The potential across the (110) slab in r²SCAN+rVV10, with the crystal's band edges placed on it.

VASP printed the potential at each atom's core, and the levels at the k-points of the slab's highest filled one and its lowest empty one:

```
 average (electrostatic) potential at core
       1-124.4377       2-124.3923       3-125.3835       4-126.8729       5-125.8590
       6-125.4298       7-126.5153       8-126.3269       9-125.5682      10-125.6832
      11-125.9956      12-126.2444      13-125.6416      14-125.9812      15-126.2262
      16-125.5890      17-125.5409      18-125.5522      19-125.5522      20-125.5409
      21-125.5890      22-126.2263      23-125.9812      24-125.6416      25-126.2444
      26-125.9956      27-125.6832      28-125.5682      29-126.3269      30-126.5153
      31-125.4298      32-125.8590      33-126.8729      34-125.3835      35-124.3923
      36-124.4377      37 -44.6680      38 -44.6159      39 -44.9775      40 -44.9981
      41 -44.9198      42 -44.9301      43 -44.9301      44 -44.9198      45 -44.9980
      46 -44.9775      47 -44.6159      48 -44.6680      49 -99.6362      50 -99.8186
      51 -99.8187      52 -99.6362      53-100.1647      54-100.4932      55-100.4932
      56-100.1647      57 -58.9107      58 -58.9758      59 -58.9758      60 -58.9107

 k-point     4 :       0.3333    0.5000    0.0000
  band No.  band energies     occupation 
    302      -2.1042      2.00000
    303      -1.9156      2.00000
    304      -1.6080      2.00000
    305       0.9577      0.00000
    306       1.0309      0.00000
    307       1.4569      0.00000

 k-point     1 :       0.0000    0.0000    0.0000
  band No.  band energies     occupation 
    302      -2.3318      2.00000
    303      -2.1443      2.00000
    304      -2.1381      2.00000
    305       0.1429      0.00000
    306       0.2841      0.00000
    307       1.0818      0.00000
```

The potential at each atom's core, in eV, is compared with that at the same site of the crystal. The atoms marked as inner give the shift between the two zeros, and the others show how far the face's influence reaches.

| Atom | Height (Å) | In the slab | In the crystal | Shift | Inner |
| --- | --- | --- | --- | --- | --- |
| O 1 | −7.38 | −124.438 | −120.376 | −4.062 |  |
| O 2 | −7.38 | −124.392 | −120.379 | −4.014 |  |
| Tl 57 | −7.16 | −58.911 | −53.811 | −5.099 |  |
| O 3 | −6.63 | −125.383 | −120.439 | −4.945 |  |
| As 37 | −6.10 | −44.668 | −39.767 | −4.901 |  |
| As 38 | −6.08 | −44.616 | −39.746 | −4.870 |  |
| O 4 | −5.82 | −126.873 | −121.059 | −5.814 |  |
| Au 53 | −5.08 | −100.165 | −95.393 | −4.772 |  |
| O 5 | −5.02 | −125.859 | −120.808 | −5.051 |  |
| O 6 | −5.00 | −125.430 | −120.439 | −4.991 |  |
| Ag 49 | −4.83 | −99.636 | −94.737 | −4.899 |  |
| O 7 | −4.66 | −126.515 | −121.059 | −5.456 |  |
| O 8 | −4.65 | −126.327 | −120.816 | −5.511 |  |
| O 9 | −4.37 | −125.568 | −120.376 | −5.193 |  |
| As 39 | −3.65 | −44.977 | −39.767 | −5.210 |  |
| As 40 | −3.64 | −44.998 | −39.767 | −5.231 |  |
| O 10 | −2.98 | −125.683 | −120.376 | −5.308 |  |
| O 11 | −2.62 | −125.996 | −120.816 | −5.179 | yes |
| O 12 | −2.60 | −126.244 | −121.059 | −5.185 | yes |
| Ag 50 | −2.43 | −99.819 | −94.737 | −5.081 | yes |
| Au 54 | −2.29 | −100.493 | −95.393 | −5.100 | yes |
| O 13 | −2.27 | −125.642 | −120.439 | −5.203 | yes |
| O 14 | −2.23 | −125.981 | −120.808 | −5.173 | yes |
| O 15 | −1.95 | −126.226 | −121.059 | −5.167 | yes |
| As 41 | −1.19 | −44.920 | −39.746 | −5.173 | yes |
| As 42 | −1.19 | −44.930 | −39.767 | −5.163 | yes |
| Tl 58 | −0.96 | −58.976 | −53.811 | −5.165 | yes |
| O 16 | −0.55 | −125.589 | −120.439 | −5.150 | yes |
| O 17 | −0.17 | −125.541 | −120.376 | −5.165 | yes |
| O 18 | −0.17 | −125.552 | −120.379 | −5.173 | yes |
| O 19 | 0.17 | −125.552 | −120.379 | −5.173 | yes |
| O 20 | 0.17 | −125.541 | −120.376 | −5.165 | yes |
| O 21 | 0.55 | −125.589 | −120.439 | −5.150 | yes |
| Tl 59 | 0.96 | −58.976 | −53.811 | −5.165 | yes |
| As 43 | 1.19 | −44.930 | −39.767 | −5.163 | yes |
| As 44 | 1.19 | −44.920 | −39.746 | −5.173 | yes |
| O 22 | 1.95 | −126.226 | −121.059 | −5.167 | yes |
| O 23 | 2.23 | −125.981 | −120.808 | −5.173 | yes |
| O 24 | 2.27 | −125.642 | −120.439 | −5.203 | yes |
| Au 55 | 2.29 | −100.493 | −95.393 | −5.100 | yes |
| Ag 51 | 2.43 | −99.819 | −94.737 | −5.081 | yes |
| O 25 | 2.60 | −126.244 | −121.059 | −5.185 | yes |
| O 26 | 2.62 | −125.996 | −120.816 | −5.179 | yes |
| O 27 | 2.98 | −125.683 | −120.376 | −5.308 |  |
| As 45 | 3.64 | −44.998 | −39.767 | −5.231 |  |
| As 46 | 3.65 | −44.977 | −39.767 | −5.210 |  |
| O 28 | 4.37 | −125.568 | −120.376 | −5.193 |  |
| O 29 | 4.65 | −126.327 | −120.816 | −5.511 |  |
| O 30 | 4.66 | −126.515 | −121.059 | −5.456 |  |
| Ag 52 | 4.83 | −99.636 | −94.737 | −4.899 |  |
| O 31 | 5.00 | −125.430 | −120.439 | −4.991 |  |
| O 32 | 5.02 | −125.859 | −120.808 | −5.051 |  |
| Au 56 | 5.08 | −100.165 | −95.393 | −4.772 |  |
| O 33 | 5.82 | −126.873 | −121.059 | −5.814 |  |
| As 47 | 6.08 | −44.616 | −39.746 | −4.870 |  |
| As 48 | 6.10 | −44.668 | −39.767 | −4.901 |  |
| O 34 | 6.63 | −125.383 | −120.439 | −4.945 |  |
| Tl 60 | 7.16 | −58.911 | −53.811 | −5.099 |  |
| O 35 | 7.38 | −124.392 | −120.379 | −4.014 |  |
| O 36 | 7.38 | −124.438 | −120.376 | −4.062 |  |

The 26 inner atoms' mean shift is −5.160 eV, with a scatter of 0.032.

So the crystal's valence top lies at 3.655 + (−5.160) = −1.505 eV on the slab's zero. The ionisation energy is 5.086 − (−1.505) = 6.591 eV. The electron affinity is that less the gap, 6.591 − 1.624 = 4.967 eV.

At each point of the relaxation the driver returned the mean vacuum level and the held cores' mean potential, in eV.

| Point | Vacuum | Cores | Difference |
| --- | --- | --- | --- |
| 1 | 5.122 | −104.333 | 109.455 |
| 2 | 5.086 | −104.301 | 109.387 |

For both energies the error in eV is 0.032 for the inner cores' scatter, 0.068 for the last step of the relaxation and 0.001 for the mesh, which combine as √(0.032² + 0.068² + 0.001²) = 0.075, with the mesh's taken from (1 1 −1). The slab's highest filled level lies 0.10 eV below the crystal's valence top. Within the atoms' spheres it is 28% Ag d, 27% O p and 19% Au d, with 4% on the 33% of the atoms that lie within 2.5 Å of the outermost. The slab's lowest empty level lies 0.02 eV above the crystal's conduction bottom. Within the atoms' spheres it is 28% O p, 16% Au d and 15% O s, with 44% on the 33% of the atoms that lie within 2.5 Å of the outermost.

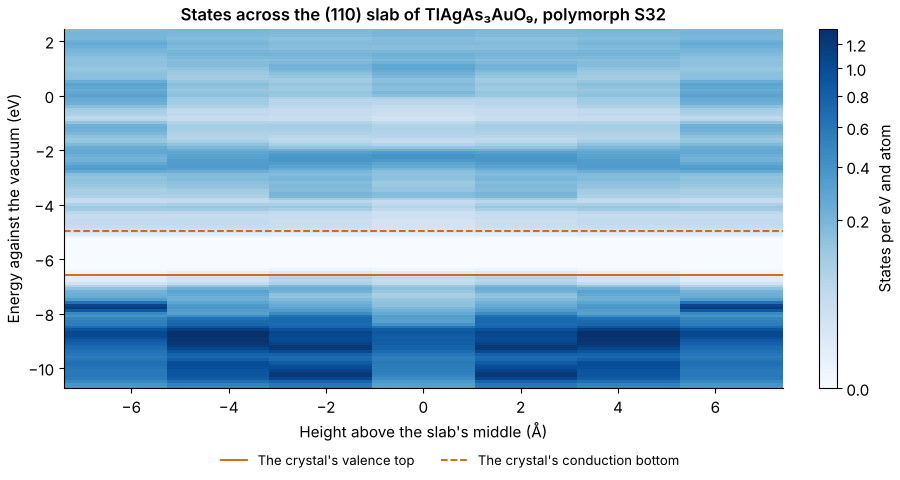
The density of states in slices across the (110) slab in r²SCAN+rVV10, counting only what lies within the atoms' spheres, with each atom shared between its two nearest slices. It comes from a 3×2×1 mesh with each level broadened by a Gaussian of 0.1 eV, so edges are blurred and a wide band can show false dips. The colour scale is stretched at its low end, so that faint states show.

These are the states per eV and atom near the edges, by slices of height in Å, for the upper half of the slab. Energies are in eV from the crystal's valence top.

| Energy | −1.1 to 1.1 | 1.1 to 3.2 | 3.2 to 5.3 | 5.3 to 7.4 |
| --- | --- | --- | --- | --- |
| −2.30 | 0.826 | 1.015 | 1.278 | 0.960 |
| −2.10 | 0.880 | 1.076 | 1.340 | 1.056 |
| −1.90 | 0.626 | 0.757 | 0.905 | 0.690 |
| −1.70 | 0.311 | 0.730 | 0.722 | 0.536 |
| −1.50 | 0.325 | 0.638 | 0.445 | 0.389 |
| −1.30 | 0.223 | 0.335 | 0.336 | 0.871 |
| −1.10 | 0.154 | 0.252 | 0.356 | 1.087 |
| −0.90 | 0.129 | 0.174 | 0.233 | 0.339 |
| −0.70 | 0.093 | 0.153 | 0.270 | 0.234 |
| −0.50 | 0.150 | 0.245 | 0.235 | 0.146 |
| −0.30 | 0.050 | 0.081 | 0.044 | 0.022 |
| −0.10 | 0.051 | 0.080 | 0.026 | 0.007 |
| 0.10 | 0.007 | 0.011 | 0.003 | 0.001 |
| 0.30 | 0.000 | 0.000 | 0.000 | 0.000 |
| 0.50 | 0.000 | 0.000 | 0.000 | 0.000 |
| 0.70 | 0.000 | 0.000 | 0.000 | 0.000 |
| 0.90 | 0.000 | 0.000 | 0.000 | 0.000 |
| 1.10 | 0.000 | 0.000 | 0.000 | 0.000 |
| 1.30 | 0.000 | 0.000 | 0.000 | 0.000 |
| 1.50 | 0.004 | 0.005 | 0.006 | 0.006 |
| 1.70 | 0.017 | 0.026 | 0.031 | 0.030 |
| 1.90 | 0.020 | 0.036 | 0.046 | 0.048 |
| 2.10 | 0.029 | 0.037 | 0.045 | 0.043 |
| 2.30 | 0.027 | 0.046 | 0.057 | 0.057 |
| 2.50 | 0.067 | 0.122 | 0.131 | 0.124 |
| 2.70 | 0.042 | 0.061 | 0.048 | 0.042 |
| 2.90 | 0.163 | 0.191 | 0.085 | 0.080 |
| 3.10 | 0.135 | 0.166 | 0.106 | 0.089 |
| 3.30 | 0.124 | 0.182 | 0.144 | 0.126 |
| 3.50 | 0.142 | 0.197 | 0.175 | 0.149 |
| 3.70 | 0.147 | 0.177 | 0.174 | 0.164 |
| 3.90 | 0.203 | 0.255 | 0.317 | 0.349 |
| 4.10 | 0.289 | 0.337 | 0.343 | 0.261 |

### The hybrid's correction

A semilocal functional usually puts a crystal's filled levels too high and its gap too narrow. The effect of the hybrid HSE06 is found on a thin slab of 30 atoms cut on (100) and relaxed in PET-MAD, and on the crystal. Each is run in both functionals at one geometry, cutoff (500 eV) and mesh, so that those errors cancel. The slab gives the move of the valence top against the vacuum, and the crystal the change of the gap.

The thin slab in r²SCAN+rVV10, with its cycles, its levels at the two edges and its planar average:

```
       N       E                     dE             d eps       ncg     rms          rms(c)
DAV:   1    -0.458243617169E+03   -0.45824E+03   -0.65723E+00  1920   0.164E+01    0.482E+00
DAV:   2    -0.458280450235E+03   -0.36833E-01   -0.70488E-01  2400   0.452E+00    0.454E+00
DAV:   3    -0.458252719050E+03    0.27731E-01   -0.10368E-01  2700   0.255E+00    0.293E+00
DAV:   4    -0.458261172118E+03   -0.84531E-02   -0.90254E-02  2520   0.179E+00    0.909E-01
DAV:   5    -0.458252415629E+03    0.87565E-02   -0.80553E-02  2340   0.229E+00    0.269E-01
DAV:   6    -0.458252193914E+03    0.22172E-03   -0.84523E-03  2025   0.595E-01    0.971E-02
DAV:   7    -0.458252204172E+03   -0.10258E-04   -0.10707E-03  2700   0.189E-01    0.496E-02
DAV:   8    -0.458252191806E+03    0.12365E-04   -0.25155E-04  2055   0.782E-02    0.377E-02
DAV:   9    -0.458252364050E+03   -0.17224E-03   -0.59537E-05  1785   0.434E-02    0.244E-02
DAV:  10    -0.458252516477E+03   -0.15243E-03   -0.70100E-05  1620   0.425E-02    0.126E-02
DAV:  11    -0.458252745907E+03   -0.22943E-03   -0.38647E-05  1590   0.318E-02    0.113E-02
DAV:  12    -0.458252711080E+03    0.34827E-04   -0.73064E-05  1680   0.370E-02    0.119E-02
DAV:  13    -0.458252681984E+03    0.29096E-04   -0.36284E-05  1515   0.275E-02    0.931E-03
DAV:  14    -0.458252885491E+03   -0.20351E-03   -0.20344E-05  1260   0.257E-02    0.698E-03
DAV:  15    -0.458252861759E+03    0.23732E-04   -0.16245E-05  1230   0.232E-02    0.697E-03
DAV:  16    -0.458252887982E+03   -0.26223E-04   -0.77278E-06  1110   0.237E-02    0.714E-03
DAV:  17    -0.458252938646E+03   -0.50664E-04   -0.52482E-06  1065   0.167E-02    0.447E-03
DAV:  18    -0.458252948935E+03   -0.10289E-04   -0.55054E-06  1035   0.200E-02    0.618E-03
DAV:  19    -0.458252904230E+03    0.44705E-04   -0.33980E-06  1020   0.152E-02    0.440E-03
DAV:  20    -0.458252934073E+03   -0.29843E-04   -0.40284E-06  1035   0.131E-02    0.425E-03
DAV:  21    -0.458252952411E+03   -0.18338E-04   -0.50538E-06  1125   0.135E-02    0.329E-03
DAV:  22    -0.458252991531E+03   -0.39120E-04   -0.26797E-06  1020   0.119E-02    0.291E-03
DAV:  23    -0.458253000250E+03   -0.87189E-05   -0.17887E-06  1050   0.105E-02
   1 F= -.45825300E+03 E0= -.45825300E+03  d E =-.211557-117

 k-point     2 :       0.3333    0.0000    0.0000
  band No.  band energies     occupation 
    150      -3.8501      2.00000
    151      -3.7853      2.00000
    152      -3.2699      2.00000
    153      -0.7466      0.00000
    154       0.1370      0.00000
    155       0.5987      0.00000

 k-point     3 :       0.0000    0.5000    0.0000
  band No.  band energies     occupation 
    150      -4.1056      2.00000
    151      -3.8197      2.00000
    152      -3.7153      2.00000
    153      -1.0914      0.00000
    154      -0.6127      0.00000
    155      -0.1176      0.00000

−9.78 3.561; −9.28 3.561; −8.78 3.561; −8.28 3.561; −7.78 3.561; −7.28 3.561; −6.78 3.561; −6.28 3.560; −5.78 3.558; −5.28 3.546; −4.78 3.476; −4.28 3.046; −3.78 0.151; −3.28 −3.305; −2.78 −7.696; −2.28 −8.235; −1.78 −6.668; −1.28 −1.599; −0.78 −5.654; −0.28 −10.551; 0.22 −10.396; 0.72 −6.699; 1.22 −1.292; 1.72 −6.283; 2.22 −7.909; 2.72 −8.264; 3.22 −3.528; 3.72 −0.432; 4.22 2.932; 4.72 3.458; 5.22 3.543; 5.72 3.557; 6.22 3.560; 6.72 3.561; 7.22 3.561; 7.72 3.561; 8.22 3.561; 8.72 3.561; 9.22 3.561; 9.72 3.561
```

The crystal in r²SCAN+rVV10:

```
       N       E                     dE             d eps       ncg     rms          rms(c)
DAV:   1    -0.463510682333E+03   -0.46351E+03   -0.65202E+00  2640   0.176E+01    0.603E+00
DAV:   2    -0.463539741742E+03   -0.29059E-01   -0.57183E-01  3420   0.399E+00    0.376E+00
DAV:   3    -0.463536706537E+03    0.30352E-02   -0.11041E-01  3795   0.216E+00    0.582E-01
DAV:   4    -0.463533167425E+03    0.35391E-02   -0.17315E-02  3000   0.102E+00    0.272E-01
DAV:   5    -0.463532173459E+03    0.99397E-03   -0.88079E-03  3900   0.520E-01    0.647E-02
DAV:   6    -0.463532201488E+03   -0.28029E-04   -0.75838E-04  3150   0.216E-01    0.298E-02
DAV:   7    -0.463532229996E+03   -0.28508E-04   -0.10600E-04  3330   0.732E-02    0.177E-02
DAV:   8    -0.463532234207E+03   -0.42110E-05   -0.98536E-06  1620   0.536E-02
   1 F= -.46353223E+03 E0= -.46353223E+03  d E =-.115440E-41

 k-point     6 :       0.5000    0.0000    0.5000
  band No.  band energies     occupation 
    150       2.3954      2.00000
    151       3.3459      2.00000
    152       3.6390      2.00000
    153       6.4962      0.00000
    154       6.8847      0.00000
    155       6.9864      0.00000

 k-point     1 :       0.0000    0.0000    0.0000
  band No.  band energies     occupation 
    150       2.5555      2.00000
    151       2.6232      2.00000
    152       2.8424      2.00000
    153       5.2808      0.00000
    154       6.5504      0.00000
    155       6.6138      0.00000
```

The thin slab in HSE06, with its cycles, its levels at the two edges and its planar average:

```
       N       E                     dE             d eps       ncg     rms          rms(c)
DAV:   1    -0.191630429119E+03   -0.19163E+03   -0.84052E+00  1980   0.245E+01    0.395E+00
DAV:   2    -0.191886853824E+03   -0.25642E+00   -0.20679E+00  2020   0.797E+00    0.439E+00
DAV:   3    -0.192088949224E+03   -0.20210E+00   -0.52351E-01  2580   0.336E+00    0.646E+00
DAV:   4    -0.191826147393E+03    0.26280E+00   -0.24729E-01  2400   0.466E+00    0.242E+00
DAV:   5    -0.191810367029E+03    0.15780E-01   -0.79473E-02  2320   0.117E+00    0.154E+00
DAV:   6    -0.191813006555E+03   -0.26395E-02   -0.75777E-03  2720   0.374E-01    0.146E+00
DAV:   7    -0.191804887479E+03    0.81191E-02   -0.12113E-02  2600   0.647E-01    0.118E+00
DAV:   8    -0.191808087152E+03   -0.31997E-02   -0.19468E-03  2560   0.421E-01    0.123E+00
DAV:   9    -0.191987429916E+03   -0.17934E+00   -0.62472E-01  2480   0.550E+00    0.339E+00
DAV:  10    -0.192071149872E+03   -0.83720E-01   -0.20210E-01  2400   0.201E+00    0.442E+00
DAV:  11    -0.191889695208E+03    0.18145E+00   -0.10017E-01  2360   0.247E+00    0.308E+00
DAV:  12    -0.191798175732E+03    0.91519E-01   -0.22517E-01  2560   0.259E+00    0.145E+00
DAV:  13    -0.191789579458E+03    0.85963E-02   -0.15904E-01  2560   0.203E+00    0.316E-01
DAV:  14    -0.191798500038E+03   -0.89206E-02   -0.34931E-02  2620   0.866E-01    0.363E-01
DAV:  15    -0.191797759107E+03    0.74093E-03   -0.53143E-03  2200   0.657E-01    0.330E-01
DAV:  16    -0.191798189101E+03   -0.42999E-03   -0.24530E-03  2560   0.207E-01    0.345E-01
DAV:  17    -0.191798242946E+03   -0.53846E-04   -0.20865E-04  2340   0.587E-02    0.348E-01
DAV:  18    -0.191798253053E+03   -0.10106E-04   -0.16784E-05  1960   0.240E-02    0.349E-01
DAV:  19    -0.191797669909E+03    0.58314E-03   -0.36654E-03  2520   0.473E-01    0.229E-01
DAV:  20    -0.191798492443E+03   -0.82253E-03   -0.35775E-03  2600   0.358E-01    0.300E-01
DAV:  21    -0.191797462086E+03    0.10304E-02   -0.13579E-03  2460   0.279E-01    0.219E-01
DAV:  22    -0.191797389508E+03    0.72577E-04   -0.11901E-03  2460   0.155E-01    0.188E-01
DAV:  23    -0.191797451009E+03   -0.61501E-04   -0.84854E-05  2180   0.780E-02    0.178E-01
DAV:  24    -0.191797473288E+03   -0.22279E-04   -0.14944E-04  2460   0.736E-02    0.176E-01
DAV:  25    -0.191797124427E+03    0.34886E-03   -0.75121E-04  2260   0.187E-01    0.132E-01
DAV:  26    -0.191797285374E+03   -0.16095E-03   -0.97266E-04  2480   0.133E-01    0.149E-01
DAV:  27    -0.191797341061E+03   -0.55688E-04   -0.12631E-04  2180   0.413E-02    0.155E-01
DAV:  28    -0.191797300230E+03    0.40831E-04   -0.50082E-06  1240   0.216E-02    0.145E-01
DAV:  29    -0.191797258296E+03    0.41934E-04   -0.16746E-05  1800   0.238E-02    0.132E-01
DAV:  30    -0.191797146812E+03    0.11148E-03   -0.18639E-04  2480   0.823E-02    0.929E-02
DAV:  31    -0.191797136583E+03    0.10229E-04   -0.12407E-04  2500   0.702E-02    0.667E-02
DAV:  32    -0.191797145910E+03   -0.93276E-05   -0.15444E-05  1600   0.277E-02    0.629E-02
DAV:  33    -0.191797161059E+03   -0.15149E-04   -0.24862E-05  2120   0.308E-02    0.722E-02
DAV:  34    -0.191797135637E+03    0.25422E-04   -0.22598E-05  1960   0.358E-02    0.517E-02
DAV:  35    -0.191797130043E+03    0.55940E-05   -0.20468E-05  1960   0.296E-02    0.333E-02
DAV:  36    -0.191797121081E+03    0.89620E-05   -0.22071E-05  1800   0.288E-02    0.191E-02
DAV:  37    -0.191797121459E+03   -0.37791E-06   -0.33008E-05  2240   0.344E-02    0.900E-03
DAV:  38    -0.191797136906E+03   -0.15448E-04   -0.55657E-05  2380   0.441E-02    0.328E-02
DAV:  39    -0.191797134581E+03    0.23253E-05   -0.46968E-06  1200   0.175E-02
   1 F= -.19179713E+03 E0= -.19179713E+03  d E =-.288214E-21

 k-point     2 :       0.3333    0.0000    0.0000
  band No.  band energies     occupation 
    150      -4.4653      2.00000
    151      -4.4310      2.00000
    152      -3.9018      2.00000
    153      -0.3018      0.00000
    154       0.6196      0.00000
    155       1.1020      0.00000

 k-point     3 :       0.0000    0.5000    0.0000
  band No.  band energies     occupation 
    150      -4.5456      2.00000
    151      -4.5165      2.00000
    152      -4.1963      2.00000
    153      -0.6767      0.00000
    154      -0.2143      0.00000
    155       0.3732      0.00000

−9.78 3.572; −9.28 3.572; −8.78 3.572; −8.28 3.572; −7.78 3.571; −7.28 3.571; −6.78 3.571; −6.28 3.570; −5.78 3.567; −5.28 3.555; −4.78 3.483; −4.28 3.049; −3.78 0.150; −3.28 −3.305; −2.78 −7.693; −2.28 −8.257; −1.78 −6.701; −1.28 −1.629; −0.78 −5.677; −0.28 −10.564; 0.22 −10.409; 0.72 −6.721; 1.22 −1.321; 1.72 −6.316; 2.22 −7.932; 2.72 −8.263; 3.22 −3.527; 3.72 −0.433; 4.22 2.935; 4.72 3.465; 5.22 3.551; 5.72 3.567; 6.22 3.570; 6.72 3.571; 7.22 3.571; 7.72 3.571; 8.22 3.572; 8.72 3.572; 9.22 3.572; 9.72 3.572
```

The crystal in HSE06:

```
       N       E                     dE             d eps       ncg     rms          rms(c)
DAV:   1    -0.194291537174E+03   -0.19429E+03   -0.72927E+00  2730   0.242E+01    0.337E+00
DAV:   2    -0.194578550360E+03   -0.28701E+00   -0.22962E+00  2925   0.812E+00    0.445E+00
DAV:   3    -0.194764510887E+03   -0.18596E+00   -0.44087E-01  3930   0.346E+00    0.671E+00
DAV:   4    -0.194514062288E+03    0.25045E+00   -0.21549E-01  3360   0.443E+00    0.245E+00
DAV:   5    -0.194489144176E+03    0.24918E-01   -0.20098E-01  3780   0.272E+00    0.870E-01
DAV:   6    -0.194494203697E+03   -0.50595E-02   -0.16787E-02  3630   0.852E-01    0.622E-01
DAV:   7    -0.194493912426E+03    0.29127E-03   -0.48177E-03  3825   0.548E-01    0.357E-01
DAV:   8    -0.194493273332E+03    0.63909E-03   -0.99697E-04  3915   0.257E-01    0.201E-01
DAV:   9    -0.194493234720E+03    0.38613E-04   -0.25892E-03  3795   0.294E-01    0.896E-02
DAV:  10    -0.194493165682E+03    0.69038E-04   -0.25623E-04  2850   0.142E-01    0.297E-02
DAV:  11    -0.194493200936E+03   -0.35254E-04   -0.34666E-04  3585   0.102E-01    0.502E-02
DAV:  12    -0.194493184135E+03    0.16801E-04   -0.95673E-05  3165   0.829E-02    0.307E-02
DAV:  13    -0.194493184655E+03   -0.52039E-06   -0.28323E-05  3180   0.312E-02
   1 F= -.19449318E+03 E0= -.19449318E+03  d E =-.431052E-16

 k-point     6 :       0.5000    0.0000    0.5000
  band No.  band energies     occupation 
    150       1.8445      2.00000
    151       2.8856      2.00000
    152       3.1765      2.00000
    153       6.9423      0.00000
    154       7.1344      0.00000
    155       7.3809      0.00000

 k-point     1 :       0.0000    0.0000    0.0000
  band No.  band energies     occupation 
    150       1.9166      2.00000
    151       2.0296      2.00000
    152       2.4201      2.00000
    153       5.6499      0.00000
    154       6.9801      0.00000
    155       7.0007      0.00000
```

| eV | r²SCAN+rVV10 | HSE06 |
| --- | --- | --- |
| Slab (3×2×1): vacuum level | 3.561 | 3.572 |
| Slab: highest filled level | −3.270 | −3.902 |
| Slab: their difference | 6.831 | 7.474 |
| Crystal (2×2×2): highest filled level | 3.639 | 3.176 |
| Crystal: lowest empty level | 5.281 | 5.650 |
| Crystal: gap on that mesh | 1.642 | 2.474 |

HSE06 changes the ionisation energy by 7.474 − 6.831 = +0.643 eV, and the gap by +0.832 eV, to 2.46. The electron affinity therefore changes by −0.189 eV. These changes are applied to every face, which assumes that the thin slab's levels respond as the crystal's do. As a test, the thin slab's own gap goes from 2.179 to 3.225 eV, a change that differs from the crystal's by 0.214 eV. That is taken as the error of the shift, though it tests the gap and not the valence top alone.

### The alignment

| Face | Ionisation energy, r²SCAN+rVV10 (eV) | Electron affinity (eV) | Ionisation energy, shifted by HSE06 (eV) | Electron affinity (eV) |
| --- | --- | --- | --- | --- |
| (1 1 −1) | 6.61 | 4.98 | 7.25 | 4.79 |
| (100) | 6.55 | 4.93 | 7.20 | 4.74 |
| (110) | 6.59 | 4.97 | 7.23 | 4.78 |

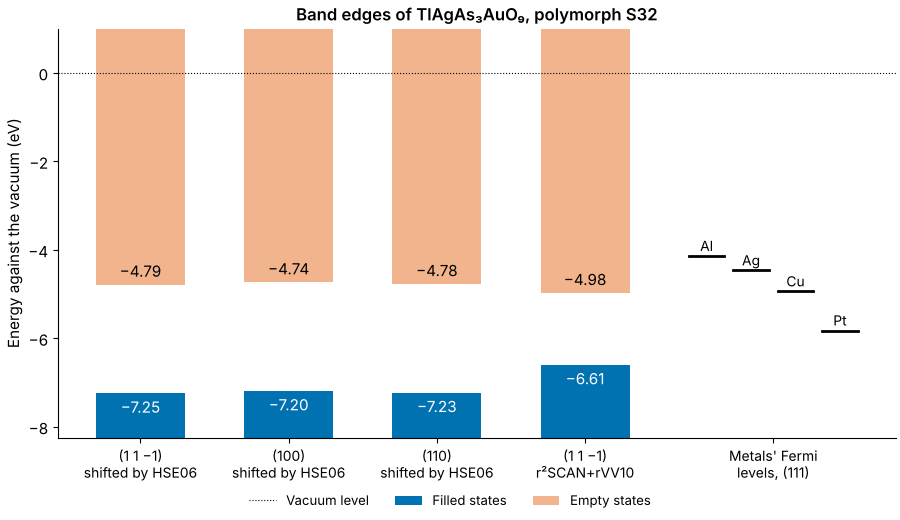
The band edges against the vacuum, face by face, beside the Fermi levels of metals as calculated in r²SCAN+rVV10.

In r²SCAN+rVV10 the (1 1 −1) slab has no state as much as 0.15 eV inside the crystal's gap, on its k-mesh.

By the Schottky–Mott rule a metal of work function Φ has a barrier of Φ less the affinity for electrons, and of the ionisation energy less Φ for holes. A negative barrier means that carriers spill in. Real interfaces have states of their own, which draw the barriers toward a common value. The metals' work functions come from (111) slabs, calculated in r²SCAN+rVV10 by the same method. For each, the Fermi level and the planar average were:

```
Al, 9 layers, 20×20×1 mesh

 E-fermi :   4.0038     XC(G=0):  -7.6679     alpha+bet : -9.9940

−14.64 8.146; −13.14 8.146; −11.64 8.032; −10.14 3.371; −8.64 −3.695; −7.14 −11.490; −5.64 3.044; −4.14 −6.661; −2.64 −9.401; −1.14 3.188; 0.36 −9.142; 1.86 −6.858; 3.36 3.047; 4.86 −11.383; 6.36 −4.547; 7.86 2.814; 9.36 −13.411; 10.86 7.278; 12.36 8.130; 13.86 8.147; 15.36 8.145
```

So Al has 8.146 − (4.004) = 4.14 eV.

```
Ag, 9 layers, 20×20×1 mesh

 E-fermi :   3.0705     XC(G=0):  -8.9833     alpha+bet : -6.3007

−15.12 7.538; −13.62 7.537; −12.12 7.489; −10.62 5.384; −9.12 −10.134; −7.62 −4.396; −6.12 2.654; −4.62 −13.264; −3.12 0.235; −1.62 −0.237; −0.12 −13.071; 1.38 2.918; 2.88 −5.026; 4.38 −9.917; 5.88 3.656; 7.38 −9.875; 8.88 −4.741; 10.38 3.585; 11.88 7.450; 13.38 7.536; 14.88 7.538
```

So Ag has 7.538 − (3.070) = 4.47 eV.

```
Cu, 10 layers, 22×22×1 mesh

 E-fermi :   1.7365     XC(G=0):  -9.4817     alpha+bet : -7.3724

−14.81 6.679; −13.31 6.674; −11.81 6.627; −10.31 4.255; −8.81 −5.879; −7.31 −8.695; −5.81 −1.137; −4.31 0.255; −2.81 −7.567; −1.31 −7.301; 0.19 0.661; 1.69 −1.623; 3.19 −9.003; 4.69 −5.147; 6.19 1.355; 7.69 −3.765; 9.19 −9.046; 10.69 5.743; 12.19 6.656; 13.69 6.675; 15.19 6.680
```

So Cu has 6.679 − (1.736) = 4.94 eV.

```
Pt, 9 layers, 20×20×1 mesh

 E-fermi :   4.3449     XC(G=0): -10.1580     alpha+bet : -9.2344

−14.69 10.172; −13.19 10.170; −11.69 10.127; −10.19 6.765; −8.69 −10.223; −7.19 −10.721; −5.69 3.965; −4.19 −12.144; −2.69 −10.215; −1.19 3.995; 0.31 −12.902; 1.81 −9.117; 3.31 3.831; 4.81 −13.684; 6.31 −8.427; 7.81 4.113; 9.31 −14.334; 10.81 9.616; 12.31 10.164; 13.81 10.171; 15.31 10.172
```

So Pt has 10.172 − (4.345) = 5.83 eV.

The barriers are those on (1 1 −1) in the HSE06-shifted levels, whose ionisation energy is 7.25 eV and affinity 4.79 eV. Another face's differ as its edges do.

| Metal | Φ on (111) (eV) | Barrier for electrons (eV) | Barrier for holes (eV) |
| --- | --- | --- | --- |
| Al | 4.14 | −0.65 | 3.11 |
| Ag | 4.47 | −0.32 | 2.78 |
| Cu | 4.94 | 0.15 | 2.31 |
| Pt | 5.83 | 1.04 | 1.42 |



### Result

On (1 1 −1), the lowest of the faces that give band edges in DFT, the ionisation energy is 7.25 ± 0.30 eV and the electron affinity 4.79 ± 0.30 eV in the HSE06-shifted levels, with a gap of 2.46 eV. The error in eV is 0.212 for the inner cores' scatter, 0.044 for the last step of the relaxation, 0.001 for the mesh and 0.214 for the hybrid's shift, which combine as √(0.212² + 0.044² + 0.001² + 0.214²) = 0.304, and leaves out the functional's own. In r²SCAN+rVV10 they are 6.61 and 4.98 eV, which shows how much the functional matters. In the HSE06-shifted levels they are 7.20 and 4.74 eV on (100) and 7.23 and 4.78 eV on (110).

By the Schottky–Mott rule, which ignores the interface's own states, the barrier for electrons from Al is none, and that for holes from Pt is 1.42 eV. Water's redox levels weren't simulated, so nothing is claimed about splitting it.

### Limits

The faces are clean and in vacuum. Water, adsorbates or another termination add dipoles, which would move these levels. Spin–orbit coupling is left out, and would move an edge that lies on a heavy element. The (1 1 −1) slab's highest filled level is 31% Au d, so spin–orbit coupling could move that edge, and the gap and barriers that rest on it.

## Adsorption of small molecules on TlAgAs₃AuO₉, polymorph S32

### Set-up

The slabs are cut from polymorph S32, as DFT relaxed it. Its indices are those of the surface energies.

The adsorption energy is E = E_both − E_slab − E_molecule, which is negative where the molecule binds. It bears on how the crystal takes to air, and on its use as a sensor or a catalyst.

The face is (1 1 −1), on its best cut. It is in a slab of 60 atoms whose surface cell is 8.47 by 9.58 Å at 71.7°, with one molecule in it. The sites are searched in PET-MAD, an open machine-learned potential trained on r²SCAN, with the D3 dispersion correction added. In each try the molecule is turned at random, lowered at a random place until it touches, and relaxed together with 20 of the slab's atoms. Those over 4 Å under the top are held. Water is also started split, as OH and H. A molecule counts as split if its own bonds have changed. After each try the molecule is taken away and the face relaxed again. If that lies over 0.05 eV under the clean face, the molecule has also set off a change of the face, and E_slab is the changed face's energy. A try doesn't count if it gains over 6 eV, if it only swaps an H with the slab, or if the molecule or a piece of it ends over 4.5 Å from the slab.

### The search

PET-MAD returned −363.3889 eV for the clean slab, and the following for the molecules alone.

| Molecule | Energy (eV) | Bonds (Å) |
| --- | --- | --- |
| H₂O | −15.3019 | O–H 0.96, O–H 0.96 |
| CO₂ | −24.7570 | C–O 1.16, C–O 1.16 |
| CO | −16.0395 | O–C 1.13 |
| NH₃ | −20.7768 | N–H 1.01, N–H 1.01, N–H 1.01 |

#### H₂O

The contacts are the shortest distance from each of the molecule's elements to the slab, and name the molecule's atom first. The height is its mean above the face's outermost atom.

| Started | Ended | Energy (eV) | E_slab (eV) | Adsorption energy (eV) | Its bonds (Å) | Closest contacts (Å) | Height (Å) | Face's largest move (Å) | Counts |
| --- | --- | --- | --- | --- | --- | --- | --- | --- | --- |
| split | split | −379.9430 | −363.3889 | −1.252 | O–H 0.96 | H–O 0.99, O–As 1.76 | 1.09 | 0.80 | yes |
| split | whole | −379.7384 | −363.3889 | −1.048 | O–H 0.96, O–H 0.99 | H–O 1.64, O–Ag 2.32 | 0.58 | 0.30 | yes |
| whole | whole | −379.7383 | −363.3889 | −1.047 | O–H 0.96, O–H 0.99 | H–O 1.64, O–Ag 2.32 | 0.60 | 0.29 | yes |
| split | whole | −379.7375 | −363.3889 | −1.047 | O–H 0.96, O–H 0.99 | H–O 1.64, O–Ag 2.32 | 0.60 | 0.28 | yes |
| whole | whole | −379.7374 | −363.3889 | −1.047 | O–H 0.96, O–H 0.99 | H–O 1.64, O–Ag 2.32 | 0.59 | 0.27 | yes |
| split | whole | −379.5438 | −363.3889 | −0.853 | O–H 0.96, O–H 0.99 | H–O 1.86, O–Ag 2.31 | −0.62 | 1.21 | yes |
| split | whole | −379.5435 | −363.3889 | −0.853 | O–H 0.96, O–H 0.99 | H–O 1.85, O–Ag 2.31 | −0.61 | 1.17 | yes |
| split | whole | −379.5428 | −363.3889 | −0.852 | O–H 0.96, O–H 0.99 | H–O 1.85, O–Ag 2.31 | −0.64 | 1.17 | yes |
| whole | whole | −379.5426 | −363.3889 | −0.852 | O–H 0.96, O–H 0.99 | H–O 1.85, O–Ag 2.29 | −0.63 | 1.22 | yes |
| whole | whole | −379.5424 | −363.3889 | −0.852 | O–H 0.96, O–H 0.98 | H–O 1.86, O–Ag 2.32 | −0.60 | 1.18 | yes |
| whole | whole | −379.4759 | −363.3889 | −0.785 | O–H 0.97, O–H 0.97 | H–O 2.04, O–Ag 2.30 | −0.10 | 0.46 | yes |
| whole | whole | −379.3979 | −363.3889 | −0.707 | O–H 0.96, O–H 0.98 | H–O 1.79, O–Tl 2.60 | −0.11 | 0.55 | yes |
| split | whole | −379.3960 | −363.3889 | −0.705 | O–H 0.96, O–H 0.98 | H–O 1.82, O–Tl 2.58 | −0.18 | 0.58 | yes |
| split | whole | −379.3861 | −363.3889 | −0.695 | O–H 0.97, O–H 0.98 | H–O 1.81, O–Tl 2.52 | −0.49 | 0.96 | yes |
| whole | whole | −379.2890 | −363.3889 | −0.598 | O–H 0.96, O–H 0.99 | H–O 1.71, O–O 2.68 | 0.43 | 0.47 | yes |
| whole | whole | −379.2842 | −363.3889 | −0.593 | O–H 0.96, O–H 0.98 | H–O 1.72, O–O 2.70 | 0.72 | 0.26 | yes |
| whole | whole | −379.1874 | −363.3889 | −0.497 | O–H 0.96, O–H 0.97 | H–O 1.86, O–Au 2.74 | −0.43 | 0.10 | yes |
| whole | whole | −379.1302 | −363.3889 | −0.439 | O–H 0.96, O–H 0.96 | H–O 2.17, O–O 3.00 | 0.06 | 0.15 | yes |
| whole | whole | −379.0541 | −363.3889 | −0.363 | O–H 0.96, O–H 0.96 | H–O 2.06, O–O 2.80 | 0.31 | 0.11 | yes |
| whole | whole | −379.0405 | −363.3889 | −0.350 | O–H 0.96, O–H 0.97 | H–O 2.23, O–As 2.46 | 1.87 | 0.14 | yes |
| whole | whole | −378.9408 | −363.3889 | −0.250 | O–H 0.96, O–H 0.97 | H–O 2.02, O–O 2.96 | 1.94 | 0.17 | yes |
| whole | whole | −378.8933 | −363.3889 | −0.202 | O–H 0.96, O–H 0.96 | H–O 2.15, O–O 2.99 | 1.88 | 0.13 | yes |
| split | split | −378.7529 | −363.3889 | −0.062 | O–H 0.97 | H–O 0.98, O–As 1.82 | −0.65 | 1.19 | yes |
| split | split | −378.3496 | −363.3889 | 0.341 | O–H 0.96 | H–O 1.07, O–As 1.74 | 0.12 | 1.01 | yes |
| split | split | −377.4917 | −363.3889 | 1.199 | O–H 0.98 | H–Au 1.70, O–Ag 2.07 | −1.49 | 1.35 | yes |
| split | split | −377.0881 | −363.3889 | 1.603 | O–H 0.97 | H–Ag 1.55, O–As 1.75 | 1.28 | 1.64 | yes |
| split | split | −376.0557 | −363.3889 | 2.635 | O–H 0.99 | O–O 1.42, H–Au 1.61 | −0.85 | 2.38 | yes |
| split | split | −374.1997 | −363.3889 | 4.491 | O–H 0.99 | H–O 0.98, O–O 1.45 | −1.57 | 1.16 | yes |

#### CO₂

| Started | Ended | Energy (eV) | E_slab (eV) | Adsorption energy (eV) | Its bonds (Å) | Closest contacts (Å) | Height (Å) | Face's largest move (Å) | Counts |
| --- | --- | --- | --- | --- | --- | --- | --- | --- | --- |
| whole | whole | −388.7591 | −363.3889 | −0.613 | C–O 1.15, C–O 1.17 | O–Ag 2.53, C–O 2.67 | 1.34 | 0.17 | yes |
| whole | whole | −388.7574 | −363.3889 | −0.612 | C–O 1.15, C–O 1.17 | O–Ag 2.53, C–O 2.66 | 1.25 | 0.21 | yes |
| whole | whole | −388.6609 | −363.3889 | −0.515 | C–O 1.15, C–O 1.17 | O–Ag 2.65, C–O 2.88 | 0.59 | 0.16 | yes |
| whole | whole | −388.6602 | −363.3889 | −0.514 | C–O 1.15, C–O 1.17 | O–Ag 2.70, C–O 2.95 | 0.54 | 0.15 | yes |
| whole | whole | −388.6577 | −363.3889 | −0.512 | C–O 1.15, C–O 1.17 | O–Ag 2.56, C–O 2.83 | 0.75 | 0.16 | yes |
| whole | whole | −388.6253 | −363.3889 | −0.479 | C–O 1.16, C–O 1.16 | O–Ag 2.69, C–O 2.97 | 1.15 | 0.15 | yes |
| whole | whole | −388.6077 | −363.3889 | −0.462 | C–O 1.16, C–O 1.17 | O–Ag 2.56, C–O 3.12 | 1.39 | 0.32 | yes, though still falling |
| whole | whole | −388.5955 | −363.3889 | −0.450 | C–O 1.16, C–O 1.17 | O–Ag 2.61, C–O 3.23 | 1.41 | 0.17 | yes, though still falling |
| whole | whole | −388.5499 | −363.3889 | −0.404 | C–O 1.15, C–O 1.17 | O–Ag 2.77, C–O 3.50 | 0.86 | 0.13 | yes |
| whole | whole | −388.5444 | −363.3889 | −0.399 | C–O 1.16, C–O 1.16 | C–O 2.70, O–O 2.92 | 1.52 | 0.07 | yes |
| whole | whole | −388.5295 | −363.3889 | −0.384 | C–O 1.16, C–O 1.17 | O–Ag 2.51, C–Ag 3.50 | 1.43 | 0.14 | yes |
| whole | whole | −388.5045 | −363.3889 | −0.359 | C–O 1.16, C–O 1.16 | C–O 2.70, O–O 2.96 | 2.35 | 0.03 | yes |
| whole | whole | −388.4797 | −363.3889 | −0.334 | C–O 1.16, C–O 1.16 | C–O 2.80, O–O 2.96 | 0.53 | 0.05 | yes |
| whole | whole | −388.4573 | −363.3889 | −0.311 | C–O 1.16, C–O 1.16 | O–O 3.02, C–O 3.14 | 2.42 | 0.13 | yes |

#### CO

| Started | Ended | Energy (eV) | E_slab (eV) | Adsorption energy (eV) | Its bonds (Å) | Closest contacts (Å) | Height (Å) | Face's largest move (Å) | Counts |
| --- | --- | --- | --- | --- | --- | --- | --- | --- | --- |
| whole | whole | −380.4454 | −363.3889 | −1.017 | O–C 1.13 | C–Ag 1.98, O–Ag 3.10 | 1.12 | 1.65 | yes |
| whole | whole | −380.4451 | −363.3889 | −1.017 | O–C 1.13 | C–Ag 1.98, O–Ag 3.10 | 1.12 | 1.63 | yes |
| whole | whole | −380.4451 | −363.3889 | −1.017 | O–C 1.13 | C–Ag 1.98, O–Ag 3.10 | 1.12 | 1.64 | yes |
| whole | whole | −380.4445 | −363.3889 | −1.016 | O–C 1.13 | C–Ag 1.98, O–Ag 3.10 | 1.08 | 1.65 | yes |
| whole | whole | −380.3096 | −363.3889 | −0.881 | O–C 1.13 | C–Ag 2.03, O–Ag 3.15 | 1.44 | 0.60 | yes |
| whole | whole | −380.1420 | −363.3889 | −0.714 | O–C 1.13 | C–Ag 2.07, O–Ag 3.07 | 2.02 | 0.66 | yes, though still falling |
| whole | whole | −379.6787 | −363.3889 | −0.250 | O–C 1.13 | O–O 3.15, C–O 3.21 | 0.65 | 0.11 | yes |
| whole | whole | −379.6587 | −363.3889 | −0.230 | O–C 1.13 | O–Ag 2.68, C–Ag 3.75 | 1.35 | 0.11 | yes |
| whole | whole | −379.6483 | −363.3889 | −0.220 | O–C 1.12 | C–O 3.23, O–O 3.33 | 1.07 | 0.04 | yes |
| whole | whole | −379.6473 | −363.3889 | −0.219 | O–C 1.12 | C–O 3.25, O–O 3.38 | 1.11 | 0.05 | yes |
| whole | whole | −379.6454 | −363.3889 | −0.217 | O–C 1.12 | C–O 3.16, O–O 3.37 | 1.14 | 0.04 | yes |
| whole | whole | −379.6250 | −363.3889 | −0.197 | O–C 1.13 | O–O 3.09, C–O 3.17 | 1.16 | 0.13 | yes |
| whole | whole | −379.5974 | −363.3889 | −0.169 | O–C 1.12 | O–O 3.28, C–O 3.30 | 1.45 | 0.15 | yes |
| whole | whole | −379.5852 | −363.3889 | −0.157 | O–C 1.13 | C–O 3.17, O–O 3.23 | 0.74 | 0.05 | yes |

#### NH₃

| Started | Ended | Energy (eV) | E_slab (eV) | Adsorption energy (eV) | Its bonds (Å) | Closest contacts (Å) | Height (Å) | Face's largest move (Å) | Counts |
| --- | --- | --- | --- | --- | --- | --- | --- | --- | --- |
| whole | whole | −385.4416 | −363.3889 | −1.276 | N–H 1.01, N–H 1.02, N–H 1.02 | H–O 2.12, N–Ag 2.15 | 0.37 | 0.70 | yes |
| whole | whole | −385.4414 | −363.3889 | −1.276 | N–H 1.01, N–H 1.02, N–H 1.02 | H–O 2.05, N–Ag 2.15 | 0.34 | 0.75 | yes |
| whole | whole | −385.4376 | −363.3889 | −1.272 | N–H 1.01, N–H 1.02, N–H 1.02 | N–Ag 2.15, H–O 2.24 | 0.43 | 0.71 | yes |
| whole | whole | −385.4241 | −363.3889 | −1.258 | N–H 1.01, N–H 1.01, N–H 1.03 | H–O 1.80, N–Ag 2.25 | 0.79 | 0.31 | yes, though still falling |
| whole | whole | −385.4237 | −363.3889 | −1.258 | N–H 1.01, N–H 1.01, N–H 1.02 | H–O 1.81, N–Ag 2.25 | 0.74 | 0.38 | yes |
| whole | whole | −385.4236 | −363.3889 | −1.258 | N–H 1.01, N–H 1.01, N–H 1.02 | H–O 1.82, N–Ag 2.25 | 0.75 | 0.41 | yes |
| whole | whole | −385.3829 | −363.3889 | −1.217 | N–H 1.01, N–H 1.01, N–H 1.03 | H–O 1.84, N–Ag 2.18 | 1.02 | 1.80 | yes |
| whole | whole | −384.9399 | −363.3889 | −0.774 | N–H 1.01, N–H 1.01, N–H 1.02 | H–O 2.14, N–Tl 2.55 | 0.01 | 0.52 | yes |
| whole | whole | −384.9368 | −363.3889 | −0.771 | N–H 1.01, N–H 1.01, N–H 1.02 | H–O 2.06, N–Tl 2.53 | −0.15 | 0.82 | yes |
| whole | whole | −384.7971 | −363.3889 | −0.631 | N–H 1.01, N–H 1.01, N–H 1.01 | H–O 2.09, N–Au 2.52 | −0.16 | 0.08 | yes |
| whole | whole | −384.7694 | −363.3889 | −0.604 | N–H 1.01, N–H 1.01, N–H 1.01 | H–O 2.06, N–Au 2.50 | −0.15 | 0.11 | yes |
| whole | whole | −384.3823 | −363.3889 | −0.217 | N–H 1.01, N–H 1.01, N–H 1.01 | H–O 2.60, N–O 3.37 | 1.00 | 0.08 | yes |
| whole | whole | −384.3009 | −363.3889 | −0.135 | N–H 1.01, N–H 1.01, N–H 1.01 | H–O 2.44, N–O 3.22 | 2.28 | 0.02 | yes |
| whole | whole | −384.2504 | −363.3889 | −0.085 | N–H 1.01, N–H 1.01, N–H 1.01 | H–O 3.76, N–O 4.49 | 3.42 | 0.04 | yes |

For the most strongly bound try, NH₃, E = −385.4416 − (−363.3889) − (−20.7768) = −1.276 eV.

### The check in DFT

These lowest tries are run as they are in r²SCAN+rVV10, with a dipole correction, a 600 eV cutoff and a 2×2×1 mesh. Forces remain, since DFT relaxes nothing here and the held atoms never moved. For the clean slab VASP printed:

```
       N       E                     dE             d eps       ncg     rms          rms(c)
DAV:   1    -0.920039334780E+03   -0.92004E+03   -0.13179E+01  4104   0.188E+01    0.871E+00
DAV:   2    -0.920096853992E+03   -0.57519E-01   -0.12642E+00  4816   0.508E+00    0.506E+00
DAV:   3    -0.920090628907E+03    0.62251E-02   -0.27768E-01  4792   0.298E+00    0.105E+00
DAV:   4    -0.920085868911E+03    0.47600E-02   -0.44464E-02  4064   0.144E+00    0.577E-01
DAV:   5    -0.920084305759E+03    0.15632E-02   -0.26334E-02  5408   0.650E-01    0.229E-01
DAV:   6    -0.920084603210E+03   -0.29745E-03   -0.26702E-03  4000   0.386E-01    0.498E-02
DAV:   7    -0.920084831727E+03   -0.22852E-03   -0.75491E-04  3896   0.130E-01    0.479E-02
DAV:   8    -0.920084927148E+03   -0.95421E-04   -0.17872E-04  2296   0.690E-02    0.113E-02
DAV:   9    -0.920084997223E+03   -0.70075E-04   -0.36817E-05  2088   0.594E-02    0.802E-03
DAV:  10    -0.920085053659E+03   -0.56436E-04   -0.29447E-05  2080   0.331E-02
   1 F= -.92008505E+03 E0= -.92008505E+03  d E =-.656687E-36

  FREE ENERGIE OF THE ION-ELECTRON SYSTEM (eV)
  ---------------------------------------------------
  free  energy   TOTEN  =      -920.08505366 eV

  energy  without entropy=     -920.08505366  energy(sigma->0) =     -920.08505366

 dipolmoment           0.000000      0.000000     -0.017248 electrons x Angstroem
```

With NH₃:

```
       N       E                     dE             d eps       ncg     rms          rms(c)
DAV:   1    -0.941445224639E+03   -0.94145E+03   -0.13382E+01  4200   0.187E+01    0.870E+00
DAV:   2    -0.941505966387E+03   -0.60742E-01   -0.12754E+00  5000   0.499E+00    0.513E+00
DAV:   3    -0.941500070152E+03    0.58962E-02   -0.27584E-01  4880   0.295E+00    0.918E-01
DAV:   4    -0.941494884426E+03    0.51857E-02   -0.48639E-02  4176   0.146E+00    0.531E-01
DAV:   5    -0.941493561423E+03    0.13230E-02   -0.24730E-02  5512   0.615E-01    0.218E-01
DAV:   6    -0.941493852050E+03   -0.29063E-03   -0.27230E-03  4248   0.373E-01    0.525E-02
DAV:   7    -0.941494014276E+03   -0.16223E-03   -0.69325E-04  3896   0.127E-01    0.393E-02
DAV:   8    -0.941494106629E+03   -0.92353E-04   -0.15992E-04  2456   0.800E-02    0.115E-02
DAV:   9    -0.941494157827E+03   -0.51198E-04   -0.50599E-05  2280   0.586E-02
   1 F= -.94149416E+03 E0= -.94149416E+03  d E =-.180712E-42

  FREE ENERGIE OF THE ION-ELECTRON SYSTEM (eV)
  ---------------------------------------------------
  free  energy   TOTEN  =      -941.49415783 eV

  energy  without entropy=     -941.49415783  energy(sigma->0) =     -941.49415783

 dipolmoment           0.000000      0.000000     -0.458838 electrons x Angstroem

 POSITION                                       TOTAL-FORCE (eV/Angst)
 -----------------------------------------------------------------------------------
      6.14621      3.66003     19.23723        -0.034727     -0.032878      0.105051
      6.82270      3.18065     17.82160         0.007368     -0.028301      0.021032
      7.60511      4.27633     18.73476         0.019806     -0.020939      0.025015
      6.67829      3.97830     18.43788         0.001433      0.023649     -0.059427
      2.94063      7.08139      7.42913        -0.009239      0.113335      0.067232
      8.70022      0.72253      7.65274        -0.011952      0.017094      0.110400
      9.16040      8.98011      6.86854         0.052006     -0.056993      0.011959
      4.49113      5.49168      8.75108        -0.026560     -0.000148      0.000831
      1.88015      5.16256      9.05528        -0.015438      0.008708     -0.018532
      7.05481      5.06704      9.09338         0.026882      0.006207     -0.035328
      6.71929      7.63356      8.41879         0.102183      0.007031     -0.028875
     10.25850      7.97074      9.32953         0.001138      0.006954     -0.073124
      4.43653      7.66701      9.67087        -0.038127      0.081803     -0.004905
      8.72399      3.58061     10.54134         0.027593     -0.119972     -0.111949
      2.91440      3.39963     10.74722        -0.123523     -0.021170      0.090940
      6.12208      3.41616     10.82329        -0.337542     -0.217930      0.024890
      6.10706      6.16502     10.99530        -0.100329      0.333418      0.238623
      2.85335      6.16648     11.00075        -0.046331     -0.027494     -0.162296
      8.72946      5.83596     11.19671        -0.179482      0.356076      0.019986
      4.49531      1.86112     12.17613         0.005383     -0.043271     -0.052042
      1.83313      1.57255     12.39053         0.181428      0.124897      0.209927
      7.12118      1.66078     12.48702         0.007555     -0.096449     -0.294472
      1.84738      4.32344     12.62037        -0.063878      0.108344      0.373511
      7.13543      4.41167     12.71686        -0.195737     -0.023068     -0.210848
      4.47325      4.12310     12.93126        -0.011030      0.053225      0.036063
      0.23910      0.14827     13.91068        -0.260010     -0.025275      0.190468
      9.12087      8.91801     14.10665        -0.080435      0.075839      0.343095
      5.86716      8.91947     14.11209        -0.020347     -0.108799     -0.341727
      2.85042      2.57416     14.26820        -0.004137      0.011330      0.040100
      6.05315      2.60374     14.36055        -0.045785      0.027435      0.083929
      8.71203      2.42418     14.55210         0.030832      0.098261      0.150576
      7.53906      7.38003     15.49422        -0.001470     -0.049251     -0.081442
     10.25936      7.16425     15.74083         0.008464     -0.109137      0.021584
      5.16924      7.50169     16.63004        -0.027510     -0.023401      0.040977
      1.94079      0.95235     16.00823        -0.011379      0.002964      0.081558
      7.07539      0.84616     16.05416         0.038345      0.008684      0.033476
      4.48502      0.47087     16.38256         0.003037      0.075212      0.017241
      2.97745      6.19128     18.18709        -0.051838      0.064848      0.026919
      8.92140      5.28379     17.41391         0.008705     -0.071878     -0.116432
      9.13154      8.00768     17.66799        -0.025766     -0.031361      0.125792
     10.50220      8.56762      7.64824        -0.095779      0.051589     -0.040189
      5.90944      6.44261      9.23605        -0.014189     -0.140681      0.020036
      3.02224      6.52816      9.20959         0.033518     -0.135263     -0.052272
      1.67804      4.77525     10.83639         0.217112     -0.421663     -0.215062
      7.29984      4.78492     10.85991         0.846852     -0.523882     -0.208176
      3.10661      2.97322     12.53889        -0.254643      0.364052     -1.238543
      5.86195      3.01100     12.56850         0.261007     -0.181652      0.850382
      1.62433      1.22066     14.25340         0.079808      0.112408     -0.024374
      7.26252      1.23395     14.28167         0.006058      0.059944     -0.052697
      8.95926      8.54865     15.90107        -0.013648      0.021117      0.009481
      6.08041      8.64113     15.84612         0.010573      0.055463      0.031613
     10.07508      6.54260     17.41590         0.138999      0.045411     -0.023125
      2.42496      0.22619      7.94966        -0.002242      0.083814      0.060275
      7.21579      0.24040     10.90422         0.081355      0.406541      0.472375
     10.22639      5.74382     14.20318        -0.035569     -0.285814     -0.562318
      5.89987      5.72143     17.44339        -0.056417     -0.015667     -0.134352
      8.67459      2.12154      9.12960         0.040259      0.041535      0.036250
      1.65175      0.11930     10.96902        -0.101944      0.039915      0.228455
      7.31681      5.86493     14.13837         0.106652      0.053075      0.021531
      8.86638      3.90351     15.93828        -0.081096     -0.067702     -0.004624
      4.49378      2.83409      8.84970        -0.018225     -0.044668     -0.020270
      7.63809      8.33422     12.00664         0.017964      0.050922      0.009788
      4.33614      6.75026     13.10076        -0.016719     -0.050351     -0.016107
      4.18285      3.16239     16.25973         0.050726     -0.016041     -0.047855
 -----------------------------------------------------------------------------------
    total drift:                               -0.047476      0.041580      0.032174
```

For NH₃ alone:

```
  FREE ENERGIE OF THE ION-ELECTRON SYSTEM (eV)
  ---------------------------------------------------
  free  energy   TOTEN  =       -20.19720939 eV

  energy  without entropy=      -20.19720939  energy(sigma->0) =      -20.19720939
```

So E = −941.4942 − (−920.0851) − (−20.1972) = −1.212 eV, against PET-MAD's −1.276. The largest force on the molecule's atoms is 0.12 eV/Å.

With H₂O, split:

```
       N       E                     dE             d eps       ncg     rms          rms(c)
DAV:   1    -0.936443611400E+03   -0.93644E+03   -0.13351E+01  4120   0.186E+01    0.867E+00
DAV:   2    -0.936509156208E+03   -0.65545E-01   -0.13012E+00  4976   0.487E+00    0.518E+00
DAV:   3    -0.936504207105E+03    0.49491E-02   -0.29554E-01  4896   0.308E+00    0.916E-01
DAV:   4    -0.936497572772E+03    0.66343E-02   -0.49443E-02  4104   0.148E+00    0.550E-01
DAV:   5    -0.936495995747E+03    0.15770E-02   -0.26164E-02  5376   0.677E-01    0.236E-01
DAV:   6    -0.936496353650E+03   -0.35790E-03   -0.30872E-03  4368   0.370E-01    0.493E-02
DAV:   7    -0.936496517163E+03   -0.16351E-03   -0.81477E-04  3880   0.151E-01    0.317E-02
DAV:   8    -0.936496616794E+03   -0.99631E-04   -0.20655E-04  2416   0.870E-02    0.166E-02
DAV:   9    -0.936496670467E+03   -0.53673E-04   -0.82785E-05  2336   0.563E-02
   1 F= -.93649667E+03 E0= -.93649667E+03  d E =-.249688E-49

  FREE ENERGIE OF THE ION-ELECTRON SYSTEM (eV)
  ---------------------------------------------------
  free  energy   TOTEN  =      -936.49667047 eV

  energy  without entropy=     -936.49667047  energy(sigma->0) =     -936.49667047

 dipolmoment           0.000000      0.000000     -0.214424 electrons x Angstroem

 POSITION                                       TOTAL-FORCE (eV/Angst)
 -----------------------------------------------------------------------------------
      9.28665      6.98326     19.74081         0.008073      0.070291      0.060050
      3.73599      6.66770     17.08986         0.011725      0.023720     -0.025581
      2.94063      7.08139      7.42913        -0.009423      0.111844      0.066315
      8.70022      0.72253      7.65274        -0.011914      0.016532      0.109082
      9.16040      8.98011      6.86854         0.051469     -0.058126      0.010969
      4.49113      5.49168      8.75108        -0.025460     -0.000964      0.001500
      1.88015      5.16256      9.05528        -0.016650      0.011466     -0.015372
      7.05481      5.06704      9.09338         0.024824      0.008241     -0.032956
      6.71929      7.63356      8.41879         0.101172      0.004614     -0.028624
     10.25850      7.97074      9.32953         0.000276      0.006557     -0.071553
      4.43653      7.66701      9.67087        -0.038556      0.079776     -0.004293
      8.72399      3.58061     10.54134         0.021854     -0.117518     -0.112932
      2.91440      3.39963     10.74722        -0.115624     -0.022860      0.084083
      6.12208      3.41616     10.82329        -0.332706     -0.209527      0.026603
      6.10706      6.16502     10.99530        -0.105563      0.327857      0.250154
      2.85335      6.16648     11.00075        -0.037051     -0.020219     -0.156543
      8.72946      5.83596     11.19671        -0.193291      0.359038      0.028057
      4.49531      1.86112     12.17613         0.022321     -0.045854     -0.045403
      1.83313      1.57255     12.39053         0.216687      0.181551      0.273293
      7.12118      1.66078     12.48702         0.002067     -0.107179     -0.328738
      1.84738      4.32344     12.62037        -0.047951      0.102227      0.382865
      7.13543      4.41167     12.71686        -0.203277     -0.071228     -0.189040
      4.47325      4.12310     12.93126         0.031162      0.043856      0.035132
      0.23910      0.14827     13.91068        -0.112983     -0.091141      0.095134
      9.12087      8.91801     14.10665        -0.060448      0.064170      0.013083
      5.86716      8.91947     14.11209        -0.203375     -0.093353     -0.312726
      2.85956      2.57233     14.28911         0.006987     -0.002008      0.034215
      6.06237      2.60219     14.35476        -0.000426     -0.010257      0.025321
      8.70726      2.42171     14.55164         0.008036      0.121550      0.168518
      7.52127      7.41112     15.43421        -0.035274     -0.071147     -0.022718
     10.14230      7.12228     15.81064         0.023917     -0.075662     -0.086063
      5.28220      7.42110     16.68846        -0.040639     -0.035792      0.067546
      1.88890      0.89704     16.01974         0.022606     -0.041481      0.049142
      7.07579      0.83602     16.04605         0.041760      0.032953      0.019867
      4.46964      0.47336     16.34949        -0.012714      0.071177      0.023996
      3.15918      5.99059     17.51808         0.076040     -0.068809      0.015427
      8.90281      5.21021     17.47689         0.013839     -0.061680     -0.073003
      9.03622      8.04862     17.65840        -0.019479      0.004700      0.023567
     10.07625      6.53919     19.41114         0.017942     -0.038096     -0.058022
     10.50220      8.56762      7.64824        -0.096434      0.052952     -0.040617
      5.90944      6.44261      9.23605        -0.017093     -0.137420      0.011578
      3.02224      6.52816      9.20959         0.033012     -0.134149     -0.054152
      1.67804      4.77525     10.83639         0.230159     -0.443398     -0.194398
      7.29984      4.78492     10.85991         0.850727     -0.536161     -0.233465
      3.10661      2.97322     12.53889        -0.322679      0.294748     -0.870095
      5.86195      3.01100     12.56850         0.272676     -0.205002      0.712081
      1.63054      1.22598     14.25805         0.028542      0.111879     -0.011056
      7.26853      1.21883     14.27843         0.006346      0.085137      0.009188
      8.97697      8.52236     15.89064        -0.034812      0.095307      0.105758
      6.06953      8.63847     15.84733         0.052725      0.173704     -0.016422
      9.98740      6.54658     17.64893        -0.040136      0.017559      0.054351
      2.42496      0.22619      7.94966        -0.002742      0.082978      0.060050
      7.21579      0.24040     10.90422         0.079125      0.410388      0.476201
     10.22639      5.74382     14.20318        -0.052075     -0.082494     -0.090762
      6.68222      5.71544     17.08902        -0.015169     -0.063808     -0.076212
      8.67459      2.12154      9.12960         0.040572      0.042084      0.036401
      1.65175      0.11930     10.96902        -0.100323      0.042396      0.235252
      7.31681      5.86493     14.13837         0.050049     -0.118603     -0.341819
      8.82064      3.88645     15.95665         0.004351     -0.097310     -0.010548
      4.49378      2.83409      8.84970        -0.020820     -0.045365     -0.018858
      7.63809      8.33422     12.00664         0.030219      0.078036      0.022278
      4.33614      6.75026     13.10076        -0.065111     -0.070027     -0.049866
      4.50448      3.09683     16.28504         0.008935      0.047352     -0.015221
 -----------------------------------------------------------------------------------
    total drift:                               -0.006709      0.082087      0.040009
```

For H₂O alone:

```
  FREE ENERGIE OF THE ION-ELECTRON SYSTEM (eV)
  ---------------------------------------------------
  free  energy   TOTEN  =       -15.06444121 eV

  energy  without entropy=      -15.06444121  energy(sigma->0) =      -15.06444121
```

So E = −936.4967 − (−920.0851) − (−15.0644) = −1.347 eV, against PET-MAD's −1.252. The largest force on the molecule's atoms is 0.09 eV/Å.

With H₂O:

```
       N       E                     dE             d eps       ncg     rms          rms(c)
DAV:   1    -0.936114166231E+03   -0.93611E+03   -0.13293E+01  4192   0.186E+01    0.862E+00
DAV:   2    -0.936176803199E+03   -0.62637E-01   -0.12937E+00  4984   0.507E+00    0.513E+00
DAV:   3    -0.936171877748E+03    0.49255E-02   -0.29297E-01  4840   0.299E+00    0.964E-01
DAV:   4    -0.936165702903E+03    0.61748E-02   -0.49130E-02  4136   0.148E+00    0.571E-01
DAV:   5    -0.936164004711E+03    0.16982E-02   -0.28493E-02  5280   0.705E-01    0.276E-01
DAV:   6    -0.936164367698E+03   -0.36299E-03   -0.35193E-03  4144   0.464E-01    0.549E-02
DAV:   7    -0.936164613407E+03   -0.24571E-03   -0.15435E-03  4280   0.151E-01    0.490E-02
DAV:   8    -0.936164692974E+03   -0.79567E-04   -0.15629E-04  2384   0.104E-01    0.134E-02
DAV:   9    -0.936164750096E+03   -0.57122E-04   -0.68335E-05  2336   0.609E-02
   1 F= -.93616475E+03 E0= -.93616475E+03  d E =-.560129E-52

  FREE ENERGIE OF THE ION-ELECTRON SYSTEM (eV)
  ---------------------------------------------------
  free  energy   TOTEN  =      -936.16475010 eV

  energy  without entropy=     -936.16475010  energy(sigma->0) =     -936.16475010

 dipolmoment           0.000000      0.000000     -0.249956 electrons x Angstroem

 POSITION                                       TOTAL-FORCE (eV/Angst)
 -----------------------------------------------------------------------------------
      5.34870      5.40263     19.60136        -0.032963      0.014301      0.082018
      4.19649      5.53101     18.56808         0.067133      0.008015      0.081309
      2.94063      7.08139      7.42913        -0.009070      0.111682      0.066270
      8.70022      0.72253      7.65274        -0.011123      0.017034      0.109560
      9.16040      8.98011      6.86854         0.049355     -0.057321      0.010245
      4.49113      5.49168      8.75108        -0.025260     -0.001680      0.001610
      1.88015      5.16256      9.05528        -0.018671      0.007686     -0.018924
      7.05481      5.06704      9.09338         0.026129      0.007902     -0.034406
      6.71929      7.63356      8.41879         0.102249      0.006149     -0.028714
     10.25850      7.97074      9.32953        -0.000996      0.007764     -0.070226
      4.43653      7.66701      9.67087        -0.035355      0.080590     -0.004544
      8.72399      3.58061     10.54134         0.022969     -0.117473     -0.110966
      2.91440      3.39963     10.74722        -0.122481     -0.022668      0.086255
      6.12208      3.41616     10.82329        -0.330157     -0.212535      0.025235
      6.10706      6.16502     10.99530        -0.101070      0.331216      0.249003
      2.85335      6.16648     11.00075        -0.047729     -0.023724     -0.164231
      8.72946      5.83596     11.19671        -0.193362      0.364332      0.029274
      4.49531      1.86112     12.17613         0.027001     -0.054121     -0.053476
      1.83313      1.57255     12.39053         0.171411      0.155597      0.180397
      7.12118      1.66078     12.48702         0.016691     -0.115825     -0.329424
      1.84738      4.32344     12.62037        -0.085707      0.144950      0.340767
      7.13543      4.41167     12.71686        -0.223426     -0.054992     -0.186516
      4.47325      4.12310     12.93126         0.057388      0.042789      0.016280
      0.23910      0.14827     13.91068        -0.151290      0.034732      0.147145
      9.12087      8.91801     14.10665        -0.018091      0.019006      0.113377
      5.86716      8.91947     14.11209        -0.165821     -0.010482     -0.225646
      2.85152      2.58130     14.27752         0.028152      0.012665      0.061979
      6.06186      2.59992     14.35650        -0.044775      0.007320      0.069191
      8.70014      2.42698     14.56088         0.004694      0.069636      0.137916
      7.55272      7.39330     15.45850        -0.021359     -0.087576     -0.055597
     10.23665      7.13446     15.79610         0.011344     -0.085441     -0.032140
      5.24598      7.44742     16.65512        -0.033754     -0.058107      0.047949
      1.90016      0.94512     16.00979        -0.011263     -0.024998      0.072028
      7.06811      0.83120     16.05332         0.019496      0.031489      0.035309
      4.45947      0.48682     16.34443         0.014277      0.070987     -0.004880
      2.78424      6.34041     18.40219        -0.112794      0.046966     -0.029096
      8.86279      5.25481     17.47284        -0.010210     -0.035298     -0.061575
      9.00879      8.01849     17.66351        -0.012831     -0.019835      0.091120
      5.03849      5.04238     18.76686        -0.013400     -0.052051     -0.122347
     10.50220      8.56762      7.64824        -0.096144      0.052370     -0.040870
      5.90944      6.44261      9.23605        -0.018996     -0.137934      0.012457
      3.02224      6.52816      9.20959         0.032779     -0.135381     -0.050817
      1.67804      4.77525     10.83639         0.231891     -0.436866     -0.195898
      7.29984      4.78492     10.85991         0.843810     -0.535687     -0.238454
      3.10661      2.97322     12.53889        -0.275713      0.344500     -0.956991
      5.86195      3.01100     12.56850         0.240227     -0.204884      0.761706
      1.63284      1.22957     14.25333         0.024976      0.126825     -0.007877
      7.27213      1.22608     14.27993         0.016280      0.073277     -0.018596
      8.93048      8.56147     15.88800        -0.013655      0.070290      0.053726
      6.03670      8.64823     15.85936         0.037191      0.034654      0.062653
      9.96164      6.57352     17.46773         0.131338      0.039532      0.012689
      2.42496      0.22619      7.94966        -0.001949      0.083376      0.059327
      7.21579      0.24040     10.90422         0.079628      0.411264      0.473216
     10.22639      5.74382     14.20318        -0.063228     -0.277441     -0.320069
      6.52526      5.57343     17.06644        -0.026374     -0.018711     -0.128207
      8.67459      2.12154      9.12960         0.039003      0.040434      0.036632
      1.65175      0.11930     10.96902        -0.105469      0.042043      0.236625
      7.31681      5.86493     14.13837         0.150899     -0.047208     -0.158850
      8.79283      3.88300     15.97907        -0.007903     -0.060939     -0.037495
      4.49378      2.83409      8.84970        -0.020170     -0.046041     -0.019446
      7.63809      8.33422     12.00664         0.006614      0.076200      0.016303
      4.33614      6.75026     13.10076        -0.026129     -0.041747     -0.003993
      4.44109      3.12591     16.29596         0.035766     -0.010606     -0.069299
 -----------------------------------------------------------------------------------
    total drift:                               -0.010723      0.077269      0.035575
```

So E = −936.1648 − (−920.0851) − (−15.0644) = −1.015 eV, against PET-MAD's −1.048. The largest force on the molecule's atoms is 0.13 eV/Å.

With CO₂:

```
       N       E                     dE             d eps       ncg     rms          rms(c)
DAV:   1    -0.945706646546E+03   -0.94571E+03   -0.13517E+01  4168   0.187E+01    0.871E+00
DAV:   2    -0.945762105168E+03   -0.55459E-01   -0.13262E+00  4952   0.484E+00    0.512E+00
DAV:   3    -0.945756685157E+03    0.54200E-02   -0.29110E-01  4888   0.298E+00    0.102E+00
DAV:   4    -0.945751323787E+03    0.53614E-02   -0.48862E-02  4248   0.143E+00    0.566E-01
DAV:   5    -0.945749551310E+03    0.17725E-02   -0.26502E-02  5464   0.685E-01    0.228E-01
DAV:   6    -0.945749915633E+03   -0.36432E-03   -0.32239E-03  4176   0.399E-01    0.490E-02
DAV:   7    -0.945750109004E+03   -0.19337E-03   -0.89795E-04  4136   0.130E-01    0.456E-02
DAV:   8    -0.945750240009E+03   -0.13101E-03   -0.12003E-04  2320   0.899E-02    0.140E-02
DAV:   9    -0.945750306879E+03   -0.66870E-04   -0.58929E-05  2272   0.505E-02    0.149E-02
DAV:  10    -0.945750359164E+03   -0.52285E-04   -0.44134E-05  2312   0.347E-02
   1 F= -.94575036E+03 E0= -.94575036E+03  d E =-.131469E-43

  FREE ENERGIE OF THE ION-ELECTRON SYSTEM (eV)
  ---------------------------------------------------
  free  energy   TOTEN  =      -945.75035916 eV

  energy  without entropy=     -945.75035916  energy(sigma->0) =     -945.75035916

 dipolmoment           0.000000      0.000000     -0.057251 electrons x Angstroem

 POSITION                                       TOTAL-FORCE (eV/Angst)
 -----------------------------------------------------------------------------------
      4.94877      6.97536     19.60103        -0.064058      0.050308      0.044433
      2.94063      7.08139      7.42913        -0.009088      0.111861      0.066463
      8.70022      0.72253      7.65274        -0.011853      0.016735      0.110360
      9.16040      8.98011      6.86854         0.049320     -0.056740      0.010850
      4.49113      5.49168      8.75108        -0.026045     -0.001554      0.002458
      1.88015      5.16256      9.05528        -0.017914      0.009237     -0.017386
      7.05481      5.06704      9.09338         0.026349      0.007420     -0.033586
      6.71929      7.63356      8.41879         0.101820      0.005551     -0.027448
     10.25850      7.97074      9.32953        -0.000284      0.006797     -0.070237
      4.43653      7.66701      9.67087        -0.037899      0.079515     -0.005556
      8.72399      3.58061     10.54134         0.024292     -0.116896     -0.110654
      2.91440      3.39963     10.74722        -0.122353     -0.017602      0.088346
      6.12208      3.41616     10.82329        -0.332208     -0.211463      0.025698
      6.10706      6.16502     10.99530        -0.101699      0.330110      0.247988
      2.85335      6.16648     11.00075        -0.046352     -0.024465     -0.161989
      8.72946      5.83596     11.19671        -0.190920      0.361899      0.029434
      4.49531      1.86112     12.17613         0.029397     -0.047780     -0.053270
      1.83313      1.57255     12.39053         0.200144      0.190461      0.257036
      7.12118      1.66078     12.48702        -0.000043     -0.102440     -0.309005
      1.84738      4.32344     12.62037        -0.075089      0.141788      0.374769
      7.13543      4.41167     12.71686        -0.216922     -0.071760     -0.187471
      4.47325      4.12310     12.93126         0.060073      0.052636      0.023769
      0.23910      0.14827     13.91068        -0.106293     -0.023419      0.143765
      9.12087      8.91801     14.10665        -0.025991      0.041495      0.149408
      5.86716      8.91947     14.11209        -0.202008     -0.002299     -0.199098
      2.85793      2.58112     14.28123         0.011045      0.001523      0.097664
      6.05985      2.59923     14.35768        -0.021983     -0.007491      0.072175
      8.70244      2.42317     14.55557        -0.019939      0.102657      0.175055
      7.53886      7.40905     15.44903        -0.023436     -0.097170     -0.027836
     10.20133      7.12431     15.78365         0.015024     -0.077760     -0.006591
      5.24268      7.46307     16.67269        -0.042523     -0.058579      0.085574
      1.90456      0.94091     16.01380        -0.016975     -0.015600      0.053406
      7.07553      0.82837     16.05332         0.006057      0.017409      0.038895
      4.46676      0.49495     16.34602         0.039228      0.050913      0.031719
      2.78701      6.13857     18.27462        -0.007669      0.005590      0.004450
      8.74750      5.27288     17.44068        -0.016674     -0.061547     -0.068773
      9.01829      8.00567     17.66611        -0.026382      0.001953      0.107535
      5.44231      5.94278     19.37401         0.155140     -0.226910     -0.135833
      4.50376      8.00093     19.88200        -0.077644      0.196485      0.015037
     10.50220      8.56762      7.64824        -0.096466      0.051818     -0.039786
      5.90944      6.44261      9.23605        -0.018121     -0.137797      0.014133
      3.02224      6.52816      9.20959         0.033565     -0.134194     -0.051908
      1.67804      4.77525     10.83639         0.230433     -0.436554     -0.203701
      7.29984      4.78492     10.85991         0.843389     -0.533474     -0.239075
      3.10661      2.97322     12.53889        -0.287008      0.314637     -0.944433
      5.86195      3.01100     12.56850         0.250230     -0.218434      0.748334
      1.63306      1.22875     14.25849         0.033519      0.134474     -0.074899
      7.27140      1.22106     14.27950         0.013606      0.072349     -0.042688
      8.93992      8.55470     15.89405        -0.029159      0.110141      0.010265
      6.04937      8.65184     15.85805         0.069725      0.075954      0.020625
      9.93278      6.52665     17.45718         0.093835      0.039166     -0.032607
      2.42496      0.22619      7.94966        -0.001952      0.081917      0.062931
      7.21579      0.24040     10.90422         0.078224      0.411488      0.473932
     10.22639      5.74382     14.20318        -0.066416     -0.345856     -0.413596
      6.47601      5.63376     17.08074        -0.052559     -0.063344     -0.120143
      8.67459      2.12154      9.12960         0.038534      0.041668      0.038221
      1.65175      0.11930     10.96902        -0.099482      0.044471      0.241834
      7.31681      5.86493     14.13837         0.092423     -0.004330     -0.168230
      8.75642      3.88076     15.97120        -0.014200     -0.078280     -0.039769
      4.49378      2.83409      8.84970        -0.019636     -0.047411     -0.020287
      7.63809      8.33422     12.00664         0.012694      0.073983      0.021360
      4.33614      6.75026     13.10076        -0.028777     -0.040052     -0.010383
      4.46403      3.13683     16.29668         0.045953      0.026795     -0.071685
 -----------------------------------------------------------------------------------
    total drift:                               -0.009081      0.065573      0.023641
```

For CO₂ alone:

```
  FREE ENERGIE OF THE ION-ELECTRON SYSTEM (eV)
  ---------------------------------------------------
  free  energy   TOTEN  =       -25.19075556 eV

  energy  without entropy=      -25.19075556  energy(sigma->0) =      -25.19075556
```

So E = −945.7504 − (−920.0851) − (−25.1908) = −0.475 eV, against PET-MAD's −0.613. The largest force on the molecule's atoms is 0.31 eV/Å.

### Result

| Molecule | PET-MAD (eV) | DFT at that geometry, where checked (eV) | Closest contacts (Å) |
| --- | --- | --- | --- |
| NH₃ | −1.28 | −1.21 | H–O 2.12, N–Ag 2.15 |
| H₂O, split | −1.25 | −1.35 | H–O 0.99, O–As 1.76 |
| H₂O | −1.05 | −1.02 | H–O 1.64, O–Ag 2.32 |
| CO | −1.02 |  | C–Ag 1.98, O–Ag 3.10 |
| CO₂ | −0.61 | −0.47 | O–Ag 2.53, C–O 2.67 |

DFT differs from PET-MAD by +0.06, −0.09, +0.03 and +0.14 eV. The largest in size, 0.14 eV, is taken as PET-MAD's error bar for the molecules that were checked.

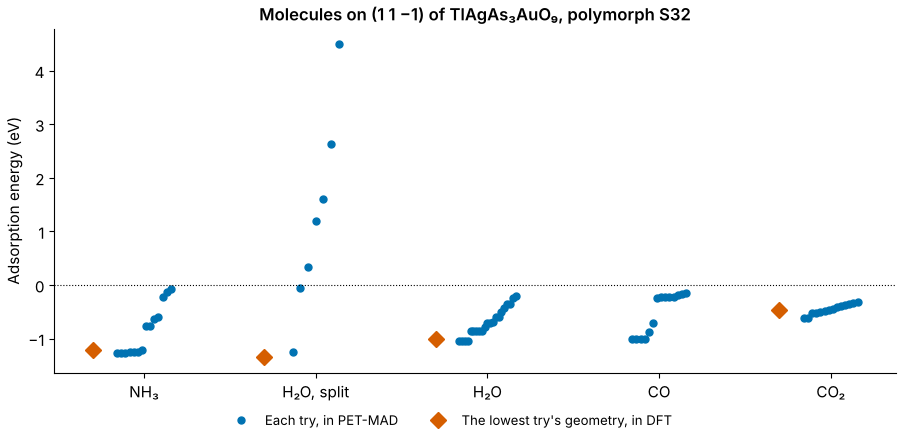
The adsorption energy at the end of each try that counts. Below zero the molecule is bound.

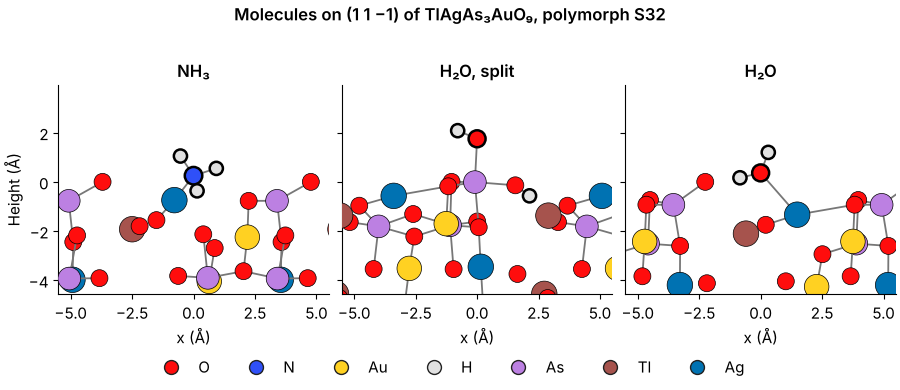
The geometries of the most strongly bound molecules in PET-MAD, seen along y, with a slice of the slab 7.2 Å deep. The molecule's atoms have heavy outlines and are drawn in front, and heights are from the face's outermost atom, which can lie outside the slice.

### Limits

These are static energies at 0 K for one molecule in each cell, with no zero-point energy or entropy. No barrier to splitting was calculated, and a search from random starts can miss the lowest site. Molecules with a spin, such as O₂, were left out, as PET-MAD has none. CO₂ was only started straight, and its lowest try stayed nearly so. Bent and bonded to the face, it might bind far more strongly. Under CO an atom of the face moves 1.6 Å. Spin–orbit coupling is left out, though it is strong in Au and Tl.
